# Simulated properties of HfMo3F22, polymorph S2 (part 1 of 2)

The nominal charges in HfMo3F22 are Hf +4, Mo +6 and F -1. A structure search gave the polymorphs and their orderings their names. “The learned potential” is the interatomic potential of that search. PET-MAD and PET-OMat are open learned potentials, and are named wherever they're used. Our DFT code, like VASP, is a plane-wave DFT code. These logs supplement a report on the compound, whose other calculations supply the inputs that aren't derived here.

S2, an ordered state, as relaxed in r²SCAN+rVV10 with no U, in fractional coordinates:
P1; a 5.008, b 12.181, c 12.401, α 111.4, β 90.4, γ 90.1
Hf 0.319 0.087 0.968
Hf 0.820 0.938 0.042
Mo 0.819 0.876 0.572
Mo 0.820 0.335 0.843
Mo 0.320 0.149 0.438
Mo 0.319 0.690 0.166
Mo 0.320 0.604 0.707
Mo 0.819 0.422 0.303
F 0.474 0.458 0.662
F 0.123 0.484 0.386
F 0.019 0.626 0.082
F 0.460 0.001 0.398
F 0.968 0.893 0.444
F 0.676 0.483 0.889
F 0.985 0.790 0.978
F 0.620 0.751 0.252
F 0.175 0.297 0.481
F 0.657 0.939 0.178
F 0.483 0.086 0.831
F 0.149 0.038 0.106
F 0.154 0.236 0.031
F 0.520 0.356 0.217
F 0.970 0.188 0.803
F 0.120 0.939 0.657
F 0.171 0.751 0.752
F 0.673 0.858 0.699
F 0.667 0.313 0.968
F 0.121 0.399 0.927
F 0.965 0.729 0.528
F 0.514 0.814 0.490
F 0.520 0.275 0.757
F 0.968 0.352 0.716
F 0.679 0.024 0.612
F 0.649 0.111 0.069
F 0.463 0.543 0.120
F 0.171 0.674 0.294
F 0.020 0.087 0.353
F 0.467 0.168 0.311
F 0.473 0.713 0.042
F 0.170 0.837 0.207
F 0.172 0.133 0.566
F 0.625 0.212 0.520
F 0.178 0.579 0.832
F 0.619 0.670 0.793
F 0.968 0.275 0.258
F 0.674 0.402 0.430
F 0.018 0.541 0.623
F 0.466 0.624 0.580
F 0.960 0.446 0.177
F 0.666 0.568 0.348
F 0.990 0.988 0.904
F 0.490 0.914 0.941
Hf has 6 F at 1.88–2.19 Å; Mo has 6 F at 1.83–1.84 Å.
By those neighbours, the Hf polyhedra share edges with one another and form chains; no two Mo share an anion. All the bonds between cations and anions together form isolated groups and chains.

A calculation below may use another cell or other axes, or relax the structure again.

## Elastic constants of HfMo3F22, polymorph S2

The elastic tensor says how hard the crystal is to deform in each way, and so whether it is mechanically stable, how stiff a polycrystal or a film of it would be, and how fast sound travels in it. It is found here by straining the cell a little, relaxing the atoms and reading the stress.

### The set-up

The calculations are in VASP, with the projector augmented-wave method, plane waves up to 600 eV and r²SCAN+rVV10. The cell has 52 atoms, and its k-mesh is 4×2×2, centred on Γ. There is no spin polarisation or spin–orbit coupling. Every distorted cell keeps that mesh and the same Fourier grids, of which the finer is 72×180×180, so that the errors of the grids cancel between cells. VASP calculates one fixed geometry at a time, which is called a point, and a quasi-Newton optimiser outside it moves the atoms between points, with a first guess at the curvatures that it corrects as it goes. The first point of a run starts from rough orbitals in PBE.

These settings move the minimum a little, so the cell was relaxed again, from where an earlier relaxation had ended, and then the atoms alone. The points' volumes were 704.40, 690.41, 705.72, 705.72, 705.72, 705.72, 705.72, 705.72, 705.72, 705.72, 705.72, 705.72 and 705.72 Å³. The second is a deliberate change, which tests the stress against the energy. A soft crystal's stress depends strongly on where its atoms sit, so the limit on forces is 3 meV/Å, or 6 after eight points. VASP's input for the last of these points was:

```
ENCUT = 600
PREC = Normal
LASPH = True
GGA_COMPAT = False
LMAXMIX = 6
LREAL = False
ISIF = 2
ALGO = Normal
EDIFF = 2.6e-06
NELM = 100
NELMIN = 14
NBANDS = 255
ISMEAR = 0
SIGMA = 0.03
NGXF = 72
NGYF = 180
NGZF = 180
NGX = 32
NGY = 80
NGZ = 80
AMIX = 0.4
AMIX_MAG = 0.6
BMIX_MAG = 0.3
AMIN = 0.1
METAGGA = R2SCAN
LUSE_VDW = True
IVDW_NL = 2
BPARAM = 11.95
CPARAM = 0.0093
```

At the first point the electrons settled in these cycles, whose columns are the step, the energy in eV, its change, the change of the band energy, the number of evaluations, and the residuals of the orbitals and of the density:

```
DAV:   1    -0.531949241419E+03   -0.53195E+03   -0.92701E+00  8320   0.172E+01    0.472E+01
DAV:   2    -0.531443301431E+03    0.50594E+00   -0.15509E+00  9912   0.102E+01    0.342E+01
DAV:   3    -0.532239361664E+03   -0.79606E+00   -0.20075E+00  9168   0.112E+01    0.632E+00
DAV:   4    -0.531334823984E+03    0.90454E+00   -0.96748E-01  9048   0.823E+00    0.285E+00
DAV:   5    -0.531361553273E+03   -0.26729E-01   -0.13757E-01  9240   0.150E+00    0.106E+00
DAV:   6    -0.531361432066E+03    0.12121E-03   -0.34440E-03  9656   0.361E-01    0.108E+00
DAV:   7    -0.531361389094E+03    0.42973E-04   -0.14322E-04  9352   0.501E-02    0.572E-01
DAV:   8    -0.531360981916E+03    0.40718E-03   -0.92434E-04  9664   0.209E-01    0.272E-01
DAV:   9    -0.531360992614E+03   -0.10698E-04   -0.73597E-05  9072   0.426E-02    0.198E-01
DAV:  10    -0.531361001267E+03   -0.86535E-05   -0.49755E-06  4472   0.217E-02    0.724E-02
DAV:  11    -0.531361007364E+03   -0.60965E-05   -0.35897E-05  8464   0.339E-02    0.406E-02
DAV:  12    -0.531361006511E+03    0.85320E-06   -0.95335E-06  5368   0.182E-02
```

For each point the next listing has VASP's last cycle, its energy in eV and its stress, and then the largest force. The stress is in kbar, in the order xx, yy, zz, xy, yz, zx, and is positive in compression. Below, stresses are multiplied by −0.1, to be in GPa and positive in tension, and are put in the order xx, yy, zz, yz, xz, xy.

```
point 1
DAV:  12    -0.531361006511E+03    0.85320E-06   -0.95335E-06  5368   0.182E-02
   1 F= -.53136101E+03 E0= -.53136101E+03  d E =-.431982E-17
  in kB      -4.97850    -4.66115    -4.59133     0.12954     0.11478     0.28305
  largest force 28.0 meV/Å
point 2
DAV:  11    -0.531344362683E+03   -0.12854E-05   -0.12422E-06  3544   0.678E-03
   1 F= -.53134436E+03 E0= -.53134436E+03  d E =-.151465E-19
  in kB      -0.80228    -0.55944    -0.39718     0.10405     0.07967     0.26891
  largest force 32.9 meV/Å
point 3
DAV:  10    -0.531362471395E+03    0.20847E-05   -0.75392E-06  4312   0.129E-02
   1 F= -.53136247E+03 E0= -.53136247E+03  d E =-.117630E-16
  in kB      -5.06694    -4.76584    -4.72003     0.03274    -0.04675     0.04430
  largest force 12.5 meV/Å
point 4
DAV:   5    -0.531362469077E+03    0.18546E-06   -0.58636E-07  3360   0.444E-03
   1 F= -.53136247E+03 E0= -.53136247E+03  d E =-.141076E-16
  in kB      -5.20800    -4.90365    -4.85457     0.03259    -0.04928     0.04639
  largest force 12.8 meV/Å
point 5
DAV:   8    -0.531362484634E+03    0.40161E-06   -0.21886E-05  8896   0.309E-02
   1 F= -.53136248E+03 E0= -.53136248E+03  d E =-.100736E-16
  in kB      -4.70550    -4.90430    -4.74930     0.02067     0.20961    -0.05622
  largest force 9.9 meV/Å
point 6
DAV:   6    -0.531362742773E+03   -0.24146E-05   -0.12939E-05  6464   0.179E-02
   1 F= -.53136274E+03 E0= -.53136274E+03  d E =-.135418E-16
  in kB      -4.84355    -4.86721    -4.72612     0.03298     0.16207    -0.02999
  largest force 8.1 meV/Å
point 7
DAV:  11    -0.531321550884E+03    0.43387E-07   -0.10628E-05  6368   0.316E-02
   1 F= -.53132155E+03 E0= -.53132155E+03  d E =-.514368E-14
  in kB     -11.58183    -7.67975    -7.53980     0.48010    -1.34235     0.44062
  largest force 325.8 meV/Å
point 8
DAV:  14    -0.531362885460E+03   -0.32168E-06   -0.21627E-06  3360   0.104E-02
   1 F= -.53136289E+03 E0= -.53136289E+03  d E =-.179213E-16
  in kB      -5.08448    -4.79773    -4.73737     0.02131     0.08234     0.04143
  largest force 6.7 meV/Å
point 9
DAV:  14    -0.531362944962E+03    0.50204E-08   -0.41850E-08  3288   0.939E-04
   1 F= -.53136294E+03 E0= -.53136294E+03  d E =-.156361E-16
  in kB      -5.12424    -4.90457    -4.80832     0.04116     0.08117     0.00971
  largest force 8.8 meV/Å
point 10
DAV:  14    -0.531362968161E+03   -0.60681E-08   -0.31725E-08  3240   0.100E-03
   1 F= -.53136297E+03 E0= -.53136297E+03  d E =-.143557E-16
  in kB      -5.06061    -4.90460    -4.79053     0.03855     0.08445     0.00347
  largest force 7.2 meV/Å
point 11
DAV:  14    -0.531362983253E+03   -0.68903E-08   -0.42531E-08  3216   0.131E-03
   1 F= -.53136298E+03 E0= -.53136298E+03  d E =-.140153E-16
  in kB      -5.00158    -4.86278    -4.76012     0.04126     0.08969     0.00861
  largest force 3.3 meV/Å
point 12
DAV:  14    -0.531362989085E+03   -0.42128E-08   -0.22379E-08  3192   0.931E-04
   1 F= -.53136299E+03 E0= -.53136299E+03  d E =-.131269E-16
  in kB      -4.94244    -4.80426    -4.71484     0.03811     0.09501     0.01505
  largest force 0.9 meV/Å
point 13
DAV:  14    -0.531362989091E+03   -0.29104E-10   -0.41082E-10  3192   0.146E-04
   1 F= -.53136299E+03 E0= -.53136299E+03  d E =-.131467E-16
  in kB      -4.94355    -4.80532    -4.71595     0.03811     0.09497     0.01508
  largest force 0.8 meV/Å
```

The last point's cell, and its atoms' positions in Å and forces in eV/Å, follow. The atoms are in the order 44 F, 6 Mo and 2 Hf.

```
  volume of cell :      705.72
      direct lattice vectors                 reciprocal lattice vectors
     5.001399025 -0.000131971  0.003790647     0.199942928  0.000377287  0.001499402
    -0.022997879 12.199393509 -0.002939491    -0.000022190  0.081978989  0.032131679
    -0.078191203 -4.533913288 11.567521598    -0.000065526  0.000020709  0.086456616

 POSITION                                       TOTAL-FORCE (eV/Angst)
 -----------------------------------------------------------------------------------
      2.31723      2.58770      7.66005         0.000192      0.000045      0.000050
      0.56395      4.17012      4.46477        -0.000067     -0.000114      0.000011
      0.07293      7.26072      0.95356         0.000102     -0.000042     -0.000066
      2.28798     -1.77808      4.60328         0.000125     -0.000013      0.000017
      4.79064      8.88426      5.14315         0.000066     -0.000077      0.000073
      3.29324      1.84827     10.28629        -0.000016     -0.000006     -0.000034
      4.83035      5.19969     11.31631         0.000061      0.000011     -0.000009
      3.06063      8.02594      2.91513        -0.000029      0.000070      0.000013
      0.81853      1.43210      5.56350        -0.000118      0.000011     -0.000029
      3.24619     10.65205      2.06303        -0.000031      0.000009      0.000015
      2.34987     -2.71935      9.61723         0.000037     -0.000052      0.000018
      0.73664     -0.01984      1.21893        -0.000026     -0.000025     -0.000047
      0.76715      2.73153      0.36445        -0.000049     -0.000013     -0.000062
      2.57927      3.35687      2.51052         0.000254      0.000110     -0.000073
      4.79073     -1.34720      9.29515        -0.000012     -0.000009      0.000002
      0.51781      8.48532      7.60499        -0.000180      0.000149      0.000219
      0.77195      5.74537      8.68760        -0.000154     -0.000001      0.000029
      3.28164      7.29667      8.07915        -0.000150      0.000001     -0.000052
      3.25422     -0.57446     11.20125        -0.000008     -0.000009     -0.000006
      0.52317      0.67091     10.72289         0.000031     -0.000074      0.000038
      4.77758      6.50484      6.11700         0.000241      0.000003      0.000258
      2.52026      7.70660      5.65700         0.000210     -0.000272     -0.000112
      2.53652     -0.09286      8.76505         0.000006      0.000072      0.000008
      4.77915      1.04096      8.28600         0.000005     -0.000042      0.000027
      3.33292     -2.48338      7.07961        -0.000226     -0.000090     -0.000231
      3.23819      1.04181      0.79817         0.000015      0.000059     -0.000013
      2.30342      6.08344      1.39462         0.000076      0.000032      0.000143
      0.81816      6.89299      3.39498         0.000013      0.000141     -0.000000
      0.07761     -0.54819      4.07188         0.000084     -0.000102     -0.000185
      2.31531      0.64068      3.60120         0.000097      0.000165      0.000064
      2.34370      8.50618      0.47881         0.000041     -0.000055     -0.000052
      0.80627      9.27964      2.38388         0.000000      0.000045     -0.000163
      0.80703     -0.94835      6.53683        -0.000121     -0.000068     -0.000072
      3.07622      0.23170      6.02377        -0.000088      0.000164      0.000165
      0.81243      3.29860      9.62136         0.000062     -0.000035     -0.000096
      3.01607      4.57761      9.17021        -0.000226      0.000118      0.000143
      4.82307      2.18961      2.99390        -0.000141      0.000122     -0.000078
      3.32191      2.95954      4.96299         0.000061      0.000011     -0.000146
      0.03004      3.76618      7.21140        -0.000011     -0.000073     -0.000075
      2.27309      4.97822      6.71831         0.000016      0.000017      0.000136
      4.78293      4.63584      2.05825        -0.000035      0.000012      0.000058
      3.27870      5.34863      4.01882         0.000080     -0.000126      0.000141
      4.85989      7.95073     10.46096         0.000019     -0.000022     -0.000005
      2.35857      6.88951     10.88117        -0.000010     -0.000013     -0.000040
      4.02970      8.10189      6.61330         0.000410     -0.000003      0.000220
      4.02966      0.25956      9.75909        -0.000113     -0.000122      0.000001
      1.56726     -0.16456      5.06708        -0.000686     -0.000215     -0.000210
      1.56767      7.67273      1.92109         0.000211      0.000233     -0.000056
      1.53321      4.15905      8.17894        -0.000716     -0.000161      0.000158
      4.06214      3.77648      3.50130         0.000692      0.000123     -0.000126
      1.52041     -3.32460     11.19662        -0.000002      0.000005     -0.000020
      4.07606     11.25570      0.48322         0.000008      0.000106      0.000054
 -----------------------------------------------------------------------------------
    total drift:                               -0.005616      0.007811      0.005958
```

This is the unstrained structure of polymorph S2. Reduced by its symmetry, with the conventional cell in Å and degrees and one atom of each site, it is:

```
P-1; a 5.001, b 12.199, c 12.425, α 111.4, β 90.3, γ 90.1
Hf 2i 0.250 0.075 0.963
Mo 2i 0.749 0.864 0.567
Mo 2i 0.751 0.322 0.839
Mo 2i 0.251 0.591 0.702
F 2i 0.406 0.446 0.657
F 2i 0.051 0.473 0.381
F 2i 0.949 0.613 0.078
F 2i 0.394 0.989 0.393
F 2i 0.899 0.881 0.440
F 2i 0.605 0.469 0.884
F 2i 0.915 0.777 0.973
F 2i 0.550 0.739 0.247
F 2i 0.103 0.283 0.476
F 2i 0.586 0.927 0.174
F 2i 0.079 0.025 0.101
F 2i 0.451 0.343 0.212
F 2i 0.902 0.175 0.798
F 2i 0.048 0.927 0.653
F 2i 0.100 0.737 0.746
F 2i 0.601 0.845 0.694
F 2i 0.597 0.300 0.963
F 2i 0.446 0.801 0.484
F 2i 0.899 0.339 0.711
F 2i 0.579 0.098 0.064
F 2i 0.108 0.567 0.827
F 2i 0.603 0.389 0.424
Hf has 6 F at 1.88–2.19 Å; Mo has 6 F at 1.83–1.84 Å.
```

Tensors and directions refer to the frame that has x along a and y along b. In it the conventional cell's vectors, in Å, are:

```
a = 5.0014 -0.0001 0.0038
b = -0.0230 12.1994 -0.0029
c = -0.0782 -4.5339 11.5675
```

### The strained cells

Hooke's law in Voigt's notation is σ = C ε, where the indices 1 to 6 stand for xx, yy, zz, yz, xz and xy, and a shear is the engineering strain, twice the tensor's entry. The symmetry of this cell leaves 21 independent constants. Each strain gives six stresses, and 6 strains fix them all. Each is taken with both signs, and half the difference of the two stresses is used, which cancels the stress at rest and the term of second order. In each run the first point has the atoms carried along by the strain, and the later ones relax them at a fixed cell. The last geometry is calculated again, from its own orbitals, since the stress settles later than the energy. The forces' change between such repeats is their noise, and can take them a little over the limit.

Strain 1 is ε₁ = 1%.

```
point 1
DAV:  12    -0.531311114417E+03    0.99032E-06   -0.77132E-06  4944   0.157E-02
   1 F= -.53131111E+03 E0= -.53131111E+03  d E =-.587610E-40
  in kB     -28.05777   -13.27187   -15.56042    -1.88630    -1.00257    -4.79800
  largest force 396.9 meV/Å
point 2
DAV:   9    -0.531356601185E+03   -0.24016E-06   -0.33622E-06  3952   0.107E-02
   1 F= -.53135660E+03 E0= -.53135660E+03  d E =-.729397E-50
  in kB      -6.16686    -5.32386    -4.74202     0.15414     0.45301     0.36778
  largest force 31.3 meV/Å
point 3
DAV:   7    -0.531356997127E+03   -0.55836E-06   -0.22054E-06  3752   0.113E-02
   1 F= -.53135700E+03 E0= -.53135700E+03  d E =-.372203E-49
  in kB      -7.67864    -5.81592    -5.47192     0.00846     0.25138     0.00954
  largest force 4.8 meV/Å
point 4
DAV:   8    -0.531355573654E+03    0.97549E-07   -0.47737E-06  4168   0.200E-02
   1 F= -.53135557E+03 E0= -.53135557E+03  d E =-.610784E-49
  in kB      -8.65858    -6.01542    -5.87471    -0.02042     0.05523    -0.07702
  largest force 17.5 meV/Å
point 5
DAV:  14    -0.531356861153E+03    0.10441E-07   -0.48289E-08  3304   0.119E-03
   1 F= -.53135686E+03 E0= -.53135686E+03  d E =-.354615E-49
  in kB      -7.72269    -5.73979    -5.44966     0.01683     0.20901     0.01976
  largest force 4.3 meV/Å
point 6
DAV:  14    -0.531356962543E+03    0.10914E-08   -0.20697E-08  3216   0.706E-04
   1 F= -.53135696E+03 E0= -.53135696E+03  d E =-.348547E-49
  in kB      -7.65004    -5.75187    -5.44160     0.01759     0.23134     0.02128
  largest force 2.1 meV/Å
point 7
DAV:  14    -0.531357014582E+03    0.98589E-08   -0.25698E-08  3264   0.830E-04
   1 F= -.53135701E+03 E0= -.53135701E+03  d E =-.306980E-49
  in kB      -7.55679    -5.76785    -5.42441     0.01250     0.26344     0.01683
  largest force 1.0 meV/Å
point 8
DAV:  14    -0.531357014587E+03    0.18917E-09   -0.69437E-10  3216   0.171E-04
   1 F= -.53135701E+03 E0= -.53135701E+03  d E =-.308238E-49
  in kB      -7.55559    -5.76649    -5.42313     0.01250     0.26344     0.01689
  largest force 0.9 meV/Å
```

The last point's cell, positions and forces are:

```
  volume of cell :      712.78
      direct lattice vectors                 reciprocal lattice vectors
     5.051413000 -0.000132000  0.003790600     0.197963296  0.000377288  0.001499402
    -0.023227900 12.199393500 -0.002939500    -0.000021970  0.081978989  0.032131679
    -0.078973100 -4.533913300 11.567521600    -0.000064877  0.000020709  0.086456616

 POSITION                                       TOTAL-FORCE (eV/Angst)
 -----------------------------------------------------------------------------------
      2.33099      2.58636      7.65895         0.000110      0.000063     -0.000041
      0.55961      4.16771      4.45888         0.000339      0.000059     -0.000060
      0.08474      7.26495      0.95734        -0.000215     -0.000080     -0.000062
      2.29934     -1.77871      4.60198        -0.000404     -0.000009     -0.000112
      4.82911      8.88060      5.14075        -0.000036     -0.000247     -0.000248
      3.33769      1.84724     10.28955         0.000090      0.000158      0.000348
      4.86143      5.20426     11.31314        -0.000006     -0.000182     -0.000118
      3.08042      8.02708      2.90840         0.000274     -0.000127      0.000096
      0.83221      1.43263      5.56327         0.000317      0.000182      0.000183
      3.29550     10.65862      2.06278        -0.000003     -0.000101      0.000153
      2.35709     -2.72426      9.61778         0.000004      0.000019     -0.000320
      0.73788     -0.02346      1.21641         0.000033      0.000003      0.000137
      0.79258      2.72791      0.36768        -0.000005     -0.000066      0.000016
      2.61664      3.35971      2.51490        -0.000266     -0.000163      0.000252
      4.82628     -1.35139      9.29441         0.000030     -0.000156     -0.000245
      0.51227      8.48404      7.60040         0.000240     -0.000117     -0.000179
      0.79134      5.74548      8.69189        -0.000180     -0.000051      0.000152
      3.32495      7.29765      8.08221         0.000017      0.000254      0.000237
      3.29939     -0.57627     11.20527        -0.000066      0.000054     -0.000154
      0.51842      0.66609     10.71819         0.000198     -0.000027     -0.000021
      4.81710      6.50244      6.11876        -0.000223     -0.000238      0.000069
      2.55826      7.70614      5.66188        -0.000219      0.000142      0.000011
      2.57239     -0.09251      8.77220        -0.000382      0.000084     -0.000205
      4.81669      1.03735      8.28473         0.000069      0.000130      0.000145
      3.37621     -2.48343      7.08018         0.000392      0.000132     -0.000171
      3.26446      1.04356      0.79357         0.000102      0.000006      0.000178
      2.31703      6.08611      1.39077        -0.000082     -0.000239     -0.000090
      0.83695      6.89643      3.39550        -0.000131      0.000063     -0.000116
      0.08663     -0.54835      4.07677        -0.000091      0.000170      0.000228
      2.32446      0.63972      3.59848        -0.000051     -0.000164      0.000119
      2.35484      8.50999      0.47520         0.000116     -0.000218     -0.000005
      0.82554      9.28381      2.38438         0.000096      0.000157      0.000090
      0.82250     -0.94736      6.53895         0.000174      0.000271     -0.000000
      3.09172      0.23125      6.01891         0.000152     -0.000294     -0.000186
      0.83353      3.29833      9.62532         0.000072     -0.000219     -0.000023
      3.03705      4.57620      9.16454         0.000329      0.000163     -0.000097
      4.86044      2.18875      2.98982         0.000005      0.000220      0.000100
      3.36641      2.96096      4.96425         0.000289      0.000116      0.000233
      0.04148      3.76711      7.21907        -0.000153     -0.000041      0.000025
      2.28464      4.97663      6.71632        -0.000239      0.000216     -0.000060
      4.82195      4.63559      2.05541        -0.000262     -0.000122     -0.000110
      3.32327      5.35024      4.01938        -0.000162     -0.000151     -0.000062
      4.91475      7.95527     10.46329        -0.000095     -0.000081     -0.000186
      2.38843      6.88856     10.88567        -0.000105      0.000060     -0.000114
      4.07078      8.10081      6.61366         0.000244      0.000455     -0.000695
      4.07027      0.25710      9.76042        -0.000368     -0.000414      0.000326
      1.57971     -0.16479      5.06688        -0.000237      0.000268      0.000392
      1.58338      7.67591      1.91947         0.000037     -0.000298     -0.000302
      1.54945      4.15828      8.18002         0.000523     -0.000129      0.000283
      4.10369      3.77704      3.50034        -0.000036      0.000464      0.000094
      1.53581     -3.33342     11.20006        -0.000316      0.000043      0.000026
      4.11685     11.26541      0.47962         0.000082     -0.000018      0.000089
 -----------------------------------------------------------------------------------
    total drift:                               -0.009929      0.009433      0.005534
```

Strain 1 reversed is ε₁ = −1%.

```
point 1
DAV:   9    -0.531310080940E+03   -0.23546E-05   -0.69598E-06  4504   0.270E-02
   1 F= -.53131008E+03 E0= -.53131008E+03  d E =-.254721E-26
  in kB      19.55419     4.18793     6.95068     2.23226     1.34428     5.51043
  largest force 426.4 meV/Å
point 2
DAV:  10    -0.531355774827E+03    0.12110E-05   -0.22014E-05  8376   0.224E-02
   1 F= -.53135577E+03 E0= -.53135577E+03  d E =-.519318E-17
  in kB      -2.86411    -3.89811    -4.40533     0.15639    -0.28907     0.32745
  largest force 19.6 meV/Å
point 3
DAV:  10    -0.531354235484E+03   -0.43149E-06   -0.79058E-06  4360   0.152E-02
   1 F= -.53135424E+03 E0= -.53135424E+03  d E =-.861674E-17
  in kB      -2.57498    -4.30087    -4.38093    -0.16624     0.04196    -0.60277
  largest force 31.9 meV/Å
point 4
DAV:  10    -0.531357135170E+03   -0.13364E-06   -0.38902E-06  3592   0.929E-03
   1 F= -.53135714E+03 E0= -.53135714E+03  d E =-.514586E-17
  in kB      -1.90856    -3.47205    -3.77493     0.07915    -0.14791     0.14179
  largest force 6.0 meV/Å
point 5
DAV:  14    -0.531356970821E+03    0.75743E-08   -0.56206E-08  3336   0.143E-03
   1 F= -.53135697E+03 E0= -.53135697E+03  d E =-.495392E-17
  in kB      -1.84412    -3.76103    -3.95928     0.04359    -0.03545    -0.05148
  largest force 5.9 meV/Å
point 6
DAV:  14    -0.531357251885E+03   -0.65120E-08   -0.86334E-08  3312   0.167E-03
   1 F= -.53135725E+03 E0= -.53135725E+03  d E =-.593461E-17
  in kB      -1.98437    -3.66503    -3.93680     0.05920    -0.11714     0.06772
  largest force 1.6 meV/Å
point 7
DAV:  14    -0.531357244790E+03    0.34051E-08   -0.37336E-08  3240   0.918E-04
   1 F= -.53135724E+03 E0= -.53135724E+03  d E =-.588635E-17
  in kB      -1.98448    -3.68650    -3.95273     0.06099    -0.10136     0.05408
  largest force 1.6 meV/Å
point 8
DAV:  14    -0.531357244779E+03    0.58208E-10   -0.41142E-10  3216   0.139E-04
   1 F= -.53135724E+03 E0= -.53135724E+03  d E =-.588228E-17
  in kB      -1.98573    -3.68777    -3.95392     0.06094    -0.10133     0.05404
  largest force 1.4 meV/Å
```

The last point's cell, positions and forces are:

```
  volume of cell :      698.66
      direct lattice vectors                 reciprocal lattice vectors
     4.951385000 -0.000132000  0.003790600     0.201962555  0.000377287  0.001499402
    -0.022767900 12.199393500 -0.002939500    -0.000022413  0.081978989  0.032131679
    -0.077409300 -4.533913300 11.567521600    -0.000066187  0.000020709  0.086456616

 POSITION                                       TOTAL-FORCE (eV/Angst)
 -----------------------------------------------------------------------------------
      2.30025      2.58864      7.66051        -0.000145     -0.000196      0.000323
      0.57281      4.17205      4.47102         0.000101     -0.000144      0.000219
      0.06227      7.25570      0.94891        -0.000597      0.000890      0.000809
      2.27502     -1.77816      4.60348         0.001072      0.000009      0.000222
      4.75192      8.88611      5.14805        -0.000425      0.000175     -0.000075
      3.24907      1.84909     10.28032         0.001129      0.000112      0.000083
      4.79900      5.19535     11.31932         0.000124     -0.000089     -0.000267
      3.03766      8.02917      2.92509         0.000622     -0.000743     -0.000564
      0.80503      1.43175      5.56200        -0.001446      0.000114     -0.000027
      3.19546     10.64733      2.06275         0.000054      0.000098      0.000171
      2.34640     -2.71545      9.61822        -0.000138     -0.000038     -0.000050
      0.73560     -0.01636      1.22125         0.000111      0.000105      0.000092
      0.74136      2.73502      0.36083        -0.000073     -0.000058      0.000191
      2.54821      3.35505      2.50342        -0.000186     -0.000128     -0.000115
      4.75902     -1.34262      9.29654        -0.000758     -0.000073     -0.000280
      0.51932      8.48561      7.61388         0.000065      0.000466      0.000065
      0.74760      5.74347      8.68430        -0.000002      0.000087     -0.000667
      3.23331      7.29514      8.07676        -0.000344     -0.000128      0.000076
      3.20929     -0.57185     11.19628         0.000291      0.000372      0.000266
      0.52814      0.67643     10.72835         0.000490     -0.000620     -0.000818
      4.73600      6.50618      6.11830         0.000955     -0.000082     -0.000063
      2.48081      7.70664      5.65249        -0.000214     -0.000480     -0.000012
      2.50386     -0.09586      8.75571        -0.000774      0.000521      0.000486
      4.74364      1.04439      8.28678         0.000105     -0.000336     -0.000327
      3.28788     -2.48350      7.07915        -0.000860      0.000250     -0.000045
      3.21199      1.04031      0.80291        -0.000034     -0.000031      0.000079
      2.29181      6.08305      1.40133        -0.001003      0.000026     -0.000118
      0.79781      6.89026      3.39498         0.000016      0.000175      0.000289
      0.06897     -0.54717      4.06382         0.000292     -0.000599     -0.000408
      2.30717      0.64165      3.60284         0.000518      0.000229      0.000235
      2.33281      8.50409      0.48446        -0.000312     -0.000258     -0.000310
      0.78250      9.27576      2.38284         0.000763      0.000134      0.000373
      0.78987     -0.94898      6.53245         0.000075     -0.000173     -0.000069
      3.06001      0.23142      6.02751        -0.000125      0.000531      0.000330
      0.78985      3.29706      9.61820        -0.000410      0.000231      0.000037
      2.99117      4.57889      9.17658         0.000169      0.000127      0.000026
      4.79183      2.19137      2.99640         0.000415     -0.000115      0.000326
      3.28106      2.95714      4.95923        -0.000669      0.000004      0.000264
      0.01529      3.76372      7.20432        -0.000011     -0.000006     -0.000225
      2.25805      4.97981      6.72128         0.000635     -0.000325     -0.000206
      4.74919      4.63751      2.06092         0.000362     -0.000034     -0.000048
      3.23949      5.34697      4.01842         0.000007      0.000089     -0.000284
      4.80530      7.94655     10.45854        -0.000138     -0.000139     -0.000103
      2.32872      6.89040     10.87666        -0.000008      0.000058     -0.000106
      3.98624      8.10209      6.61482         0.000333     -0.000161     -0.000227
      3.99061      0.26179      9.75699        -0.000207      0.000026      0.000432
      1.55442     -0.16435      5.06544        -0.000274     -0.000125      0.000420
      1.55100      7.67098      1.92391         0.000217      0.000064     -0.000296
      1.51349      4.15895      8.17831         0.000800     -0.000274      0.000239
      4.02581      3.77616      3.50129        -0.000598      0.000357     -0.000164
      1.50530     -3.31580     11.19329         0.000205      0.000148     -0.000466
      4.03531     11.24638      0.48656        -0.000176     -0.000043      0.000289
 -----------------------------------------------------------------------------------
    total drift:                                0.001121      0.006641      0.006439
```

Strain 2 is ε₂ = 1%.

```
point 1
DAV:  10    -0.531305153414E+03   -0.79903E-06   -0.11655E-05  6224   0.223E-02
   1 F= -.53130515E+03 E0= -.53130515E+03  d E =-.199403E-51
  in kB     -13.62543   -30.67196   -13.28934     5.53743    -2.56167     3.18188
  largest force 449.8 meV/Å
point 2
DAV:  10    -0.531356602214E+03    0.30444E-06   -0.83062E-06  4640   0.140E-02
   1 F= -.53135660E+03 E0= -.53135660E+03  d E =-.934656E-14
  in kB      -5.30280    -5.51807    -4.87981    -0.34610     0.55467    -0.13662
  largest force 36.6 meV/Å
point 3
DAV:   7    -0.531356928208E+03   -0.65103E-06   -0.36613E-06  3952   0.132E-02
   1 F= -.53135693E+03 E0= -.53135693E+03  d E =-.332886E-13
  in kB      -5.93128    -7.47503    -5.62236     0.10095     0.30823     0.04418
  largest force 6.0 meV/Å
point 4
DAV:   6    -0.531356750262E+03   -0.10663E-05   -0.10289E-05  5200   0.175E-02
   1 F= -.53135675E+03 E0= -.53135675E+03  d E =-.390509E-13
  in kB      -5.89493    -7.53157    -5.65050     0.09654     0.32194     0.03132
  largest force 4.3 meV/Å
point 5
DAV:  14    -0.531356899733E+03    0.30486E-08   -0.23204E-08  3264   0.847E-04
   1 F= -.53135690E+03 E0= -.53135690E+03  d E =-.356901E-13
  in kB      -5.89619    -7.42882    -5.59941     0.09948     0.30794     0.04683
  largest force 3.1 meV/Å
point 6
DAV:  14    -0.531356932009E+03   -0.37471E-08   -0.41203E-08  3216   0.128E-03
   1 F= -.53135693E+03 E0= -.53135693E+03  d E =-.347020E-13
  in kB      -5.93571    -7.42941    -5.62579     0.10105     0.30285     0.05125
  largest force 4.0 meV/Å
point 7
DAV:  14    -0.531357014289E+03   -0.22555E-09   -0.40357E-08  3288   0.106E-03
   1 F= -.53135701E+03 E0= -.53135701E+03  d E =-.293983E-13
  in kB      -5.93058    -7.27243    -5.56356     0.08251     0.29856     0.05806
  largest force 2.8 meV/Å
point 8
DAV:  14    -0.531357014282E+03    0.21828E-10   -0.70876E-10  3216   0.177E-04
   1 F= -.53135701E+03 E0= -.53135701E+03  d E =-.293717E-13
  in kB      -5.93086    -7.27285    -5.56397     0.08248     0.29855     0.05804
  largest force 2.6 meV/Å
```

The last point's cell, positions and forces are:

```
  volume of cell :      712.78
      direct lattice vectors                 reciprocal lattice vectors
     5.001399000 -0.000133300  0.003790600     0.199942929  0.000373552  0.001499402
    -0.022997900 12.321387400 -0.002939500    -0.000022190  0.081167316  0.032131679
    -0.078191200 -4.579252400 11.567521600    -0.000065526  0.000020504  0.086456616

 POSITION                                       TOTAL-FORCE (eV/Angst)
 -----------------------------------------------------------------------------------
      2.31538      2.62736      7.66477        -0.000404      0.000000     -0.000322
      0.56442      4.21108      4.46727         0.000388     -0.000326     -0.000399
      0.07624      7.34221      0.94656         0.000181      0.000225      0.000009
      2.29088     -1.77832      4.60346         0.000214     -0.000063      0.000336
      4.79464      8.96764      5.14944        -0.000417     -0.000794      0.000377
      3.28831      1.84969     10.28446        -0.000093      0.000602      0.000298
      4.83259      5.27311     11.32028         0.000444     -0.000405     -0.000270
      3.06046      8.10860      2.91466         0.000173      0.000112     -0.000091
      0.81913      1.43125      5.56298        -0.000195      0.000193      0.000193
      3.24193     10.76039      2.05319         0.000047      0.000224      0.000195
      2.35391     -2.74819      9.62732         0.000185      0.000084     -0.000176
      0.73374     -0.01830      1.21988        -0.000086     -0.000091      0.000247
      0.76349      2.73877      0.35983        -0.000124      0.000648      0.000380
      2.58804      3.39645      2.50029         0.000813     -0.000000      0.000103
      4.78940     -1.34313      9.28965         0.000040     -0.000204      0.000182
      0.51361      8.56281      7.61215        -0.000344     -0.000489     -0.000704
      0.76507      5.78497      8.68618        -0.000158     -0.000283      0.000193
      3.27726      7.37133      8.07695        -0.000201     -0.000321     -0.000415
      3.25366     -0.57401     11.20220        -0.000269      0.000121      0.000309
      0.51921      0.66977     10.73040        -0.000357      0.000018      0.000304
      4.77827      6.58397      6.11683         0.000114     -0.000741     -0.000090
      2.52257      7.78479      5.65288         0.000183     -0.000385      0.000113
      2.53632     -0.09523      8.76561        -0.000314      0.000244      0.000161
      4.78005      1.04972      8.29229        -0.000008     -0.000047      0.000106
      3.32851     -2.52885      7.08070        -0.000387      0.000044     -0.000190
      3.23633      1.04154      0.80225        -0.000165      0.000034      0.000304
      2.30811      6.16265      1.39633         0.000607     -0.000254     -0.000240
      0.81711      6.96447      3.38857         0.000165     -0.000079     -0.000070
      0.08208     -0.54725      4.06478         0.000419      0.000176      0.000570
      2.32124      0.64250      3.60403         0.000227     -0.000148      0.000412
      2.34383      8.58533      0.47721        -0.000095      0.000335     -0.000143
      0.80770      9.35645      2.38866        -0.000290      0.000716     -0.000111
      0.80224     -0.95222      6.53153         0.000161      0.000391     -0.000209
      3.07434      0.22990      6.02850        -0.000109     -0.000103     -0.000049
      0.80231      3.33732      9.62174         0.000208      0.000178     -0.000422
      3.00749      4.61770      9.18044        -0.000740     -0.000338     -0.000841
      4.83119      2.22988      2.99427         0.000520     -0.000305     -0.000075
      3.32057      2.99611      4.95452         0.000788     -0.000108     -0.000680
      0.03008      3.80454      7.20851        -0.000083      0.000248      0.000352
      2.27500      5.02020      6.72589        -0.000170     -0.000419      0.000501
      4.79274      4.67678      2.05713         0.000372      0.000022      0.000246
      3.28140      5.38824      4.01413         0.000383     -0.000019     -0.000023
      4.86235      8.02985     10.46050        -0.000293     -0.000098      0.000165
      2.35986      6.97033     10.87776        -0.000217     -0.000028     -0.000044
      4.02891      8.17999      6.61433         0.001423      0.002101      0.000667
      4.02833      0.26093      9.76089         0.000047     -0.000815     -0.000980
      1.56829     -0.16527      5.06652        -0.001037     -0.000186     -0.001417
      1.56872      7.75188      1.91920        -0.000498     -0.000383      0.000423
      1.52923      4.19821      8.18229         0.000477      0.000404      0.000049
      4.06674      3.81667      3.49748        -0.001980      0.000397      0.000937
      1.52000     -3.36491     11.19995         0.000579     -0.000675     -0.000431
      4.07598     11.37663      0.48038        -0.000122      0.000583      0.000260
 -----------------------------------------------------------------------------------
    total drift:                               -0.003632      0.003323     -0.001010
```

Strain 2 reversed is ε₂ = −1%.

```
point 1
DAV:   9    -0.531303106532E+03   -0.54346E-06   -0.69532E-06  4528   0.285E-02
   1 F= -.53130311E+03 E0= -.53130311E+03  d E =-.437062E-15
  in kB       4.12843    22.55101     4.15695    -6.21835     3.17149    -3.49567
  largest force 485.2 meV/Å
point 2
DAV:  10    -0.531355775470E+03    0.39116E-06   -0.22500E-05  8456   0.220E-02
   1 F= -.53135578E+03 E0= -.53135578E+03  d E =-.376823E-68
  in kB      -3.84543    -2.36712    -4.00048    -0.18367    -0.06244    -0.12462
  largest force 19.6 meV/Å
point 3
DAV:  10    -0.531355060129E+03    0.29031E-08   -0.37110E-06  3840   0.956E-03
   1 F= -.53135506E+03 E0= -.53135506E+03  d E =-.738152E-20
  in kB      -4.35779    -2.22840    -3.85220     0.25866    -0.34045     0.24957
  largest force 20.6 meV/Å
point 4
DAV:   8    -0.531356639527E+03    0.24040E-05   -0.17954E-05  7968   0.282E-02
   1 F= -.53135664E+03 E0= -.53135664E+03  d E =-.195013E-68
  in kB      -3.81928    -2.03260    -3.77431    -0.04418    -0.11823    -0.07959
  largest force 4.3 meV/Å
point 5
DAV:  14    -0.531356533986E+03    0.83819E-08   -0.42658E-08  3288   0.103E-03
   1 F= -.53135653E+03 E0= -.53135653E+03  d E =-.199109E-68
  in kB      -3.68634    -1.96232    -3.66375    -0.04532    -0.09356    -0.11197
  largest force 4.3 meV/Å
point 6
DAV:  14    -0.531356614794E+03   -0.52387E-09   -0.23020E-08  3240   0.813E-04
   1 F= -.53135661E+03 E0= -.53135661E+03  d E =-.203626E-68
  in kB      -3.76564    -2.02076    -3.72174    -0.06821    -0.11371    -0.10533
  largest force 2.5 meV/Å
point 7
DAV:  14    -0.531356701367E+03    0.75306E-08   -0.27904E-08  3240   0.909E-04
   1 F= -.53135670E+03 E0= -.53135670E+03  d E =-.313221E-68
  in kB      -3.91219    -2.06789    -3.80916    -0.04181    -0.14765    -0.06978
  largest force 2.6 meV/Å
point 8
DAV:  14    -0.531356701366E+03    0.31287E-09   -0.40824E-10  3216   0.136E-04
   1 F= -.53135670E+03 E0= -.53135670E+03  d E =-.312164E-68
  in kB      -3.91044    -2.06618    -3.80748    -0.04176    -0.14764    -0.06979
  largest force 2.7 meV/Å
```

The last point's cell, positions and forces are:

```
  volume of cell :      698.66
      direct lattice vectors                 reciprocal lattice vectors
     5.001399000 -0.000130700  0.003790600     0.199942929  0.000381098  0.001499402
    -0.022997900 12.077399600 -0.002939500    -0.000022189  0.082807059  0.032131679
    -0.078191200 -4.488574200 11.567521600    -0.000065526  0.000020918  0.086456616

 POSITION                                       TOTAL-FORCE (eV/Angst)
 -----------------------------------------------------------------------------------
      2.32109      2.54844      7.65534        -0.000882      0.000646      0.000586
      0.56317      4.13087      4.46315        -0.001421     -0.000714     -0.001032
      0.06996      7.17991      0.96057         0.001129      0.001112      0.000917
      2.28312     -1.77945      4.60175         0.000187      0.002145      0.000830
      4.78641      8.79856      5.13686        -0.000760     -0.000874      0.001453
      3.29935      1.84866     10.28750         0.000449     -0.001170     -0.000625
      4.82659      5.12619     11.31174        -0.000441      0.002010      0.000657
      3.06082      7.94523      2.91551        -0.000684     -0.000451     -0.000483
      0.81895      1.43232      5.56404        -0.000418     -0.001901     -0.000893
      3.25017     10.54578      2.07299         0.000694      0.000490     -0.001208
      2.34548     -2.69088      9.60687        -0.000348     -0.000048      0.000851
      0.73951     -0.02072      1.21791        -0.000329     -0.000132     -0.000838
      0.76952      2.72437      0.36919         0.000282     -0.001976     -0.000721
      2.57090      3.31768      2.52108         0.001655      0.000583      0.001118
      4.79156     -1.35058      9.30117        -0.000703     -0.000255     -0.000140
      0.52290      8.40560      7.59717        -0.001757     -0.000321     -0.000323
      0.77909      5.70531      8.68895         0.000409     -0.000974     -0.000718
      3.28649      7.22056      8.08218         0.000762      0.001015     -0.001284
      3.25369     -0.57360     11.20027        -0.000211      0.000313     -0.000884
      0.52669      0.67216     10.71568        -0.001377     -0.001131     -0.000814
      4.77654      6.42278      6.11785         0.000358      0.001145      0.000578
      2.51808      7.62624      5.66153         0.001783      0.000040      0.000540
      2.53594     -0.08958      8.76494         0.000929      0.000672      0.000236
      4.77809      1.03164      8.27921        -0.000119     -0.000650      0.000661
      3.33762     -2.44062      7.07908        -0.000210     -0.002091     -0.000624
      3.24032      1.04322      0.79347         0.000034     -0.001049      0.000095
      2.29938      6.00588      1.39310        -0.000933      0.000638      0.000895
      0.81954      6.82312      3.40149         0.000019      0.000878     -0.000839
      0.07205     -0.54891      4.07890         0.002056      0.000067      0.000761
      2.30893      0.63759      3.59785        -0.000697     -0.000929      0.001490
      2.34361      8.42822      0.48015         0.000333     -0.000331      0.000550
      0.80415      9.20411      2.37810         0.000660     -0.000018      0.000009
      0.81149     -0.94522      6.54195         0.000814      0.001248     -0.001515
      3.07847      0.23101      6.01785        -0.002068     -0.000148     -0.000262
      0.82477      3.25914      9.62130         0.000511      0.001414     -0.001531
      3.02535      4.53858      9.15948        -0.001768     -0.000188     -0.000811
      4.81632      2.15081      2.99406        -0.000690      0.001086      0.000725
      3.32354      2.92287      4.97175         0.000504      0.000948     -0.001205
      0.03052      3.72631      7.21512         0.001410      0.000205      0.000778
      2.27080      4.93577      6.70996        -0.000473     -0.001155      0.001160
      4.77255      4.59609      2.05994        -0.000466     -0.001712      0.001335
      3.27506      5.30921      4.02421         0.000904     -0.001217     -0.000536
      4.85754      7.87173     10.46132         0.000166     -0.000128      0.000622
      2.35685      6.80922     10.88510         0.000004      0.001113      0.000061
      4.03084      8.02131      6.61248        -0.000733      0.000863      0.000530
      4.03053      0.25903      9.75727         0.001825      0.000926      0.001706
      1.56575     -0.16502      5.06716         0.000830     -0.000431     -0.000522
      1.56679      7.59498      1.92295        -0.001624     -0.000290     -0.001247
      1.53794      4.11968      8.17552        -0.000061      0.000208      0.001762
      4.05769      3.73701      3.50576         0.000398      0.000444     -0.002165
      1.52065     -3.28361     11.19344        -0.000428      0.001567     -0.000366
      4.07610     11.13537      0.48583         0.000497     -0.001490      0.000675
 -----------------------------------------------------------------------------------
    total drift:                               -0.006088      0.011025      0.009170
```

Strain 3 is ε₃ = 1%.

```
point 1
DAV:  12    -0.531310620657E+03    0.28576E-06   -0.19638E-05  6984   0.200E-02
   1 F= -.53131062E+03 E0= -.53131062E+03  d E =-.121739E-12
  in kB     -15.98564   -13.30861   -28.08411    -3.18830     3.94531     2.64561
  largest force 390.7 meV/Å
point 2
DAV:   9    -0.531356025068E+03   -0.94830E-06   -0.72228E-06  4440   0.144E-02
   1 F= -.53135603E+03 E0= -.53135603E+03  d E =-.205533E-13
  in kB      -4.82937    -5.06162    -6.07629     0.23789    -0.70589    -0.16954
  largest force 37.7 meV/Å
point 3
DAV:   6    -0.531356298013E+03   -0.17316E-05   -0.14532E-05  6496   0.213E-02
   1 F= -.53135630E+03 E0= -.53135630E+03  d E =-.224096E-12
  in kB      -5.65782    -5.69444    -7.53694     0.01139    -0.26477     0.11364
  largest force 4.5 meV/Å
point 4
DAV:   7    -0.531356001898E+03   -0.79842E-06   -0.26850E-06  3736   0.138E-02
   1 F= -.53135600E+03 E0= -.53135600E+03  d E =-.553936E-12
  in kB      -5.92587    -5.94356    -8.07039    -0.03593    -0.12585     0.15994
  largest force 12.6 meV/Å
point 5
DAV:  14    -0.531356282592E+03   -0.29977E-08   -0.59621E-08  3304   0.138E-03
   1 F= -.53135628E+03 E0= -.53135628E+03  d E =-.412583E-12
  in kB      -5.64082    -5.68543    -7.54388     0.01730    -0.26859     0.09559
  largest force 2.9 meV/Å
point 6
DAV:  14    -0.531356282592E+03   -0.15280E-09   -0.96145E-10  3240   0.186E-04
   1 F= -.53135628E+03 E0= -.53135628E+03  d E =-.414007E-12
  in kB      -5.63857    -5.68338    -7.54171     0.01739    -0.26855     0.09571
  largest force 2.5 meV/Å
```

The last point's cell, positions and forces are:

```
  volume of cell :      712.78
      direct lattice vectors                 reciprocal lattice vectors
     5.001399000 -0.000132000  0.003828500     0.199942929  0.000377287  0.001484556
    -0.022997900 12.199393500 -0.002968900    -0.000022189  0.081978989  0.031813544
    -0.078191200 -4.533913300 11.683196800    -0.000065526  0.000020709  0.085600610

 POSITION                                       TOTAL-FORCE (eV/Angst)
 -----------------------------------------------------------------------------------
      2.31773      2.58847      7.74123        -0.000729     -0.000420      0.000527
      0.56263      4.16994      4.50201        -0.000004      0.000247      0.000260
      0.07448      7.25891      0.97331         0.000349     -0.001148      0.000868
      2.29089     -1.77610      4.65011         0.000190     -0.000073      0.000406
      4.79004      8.88418      5.20853        -0.000503     -0.000914      0.001594
      3.29182      1.84656     10.38221        -0.000016      0.000629     -0.001528
      4.82591      5.19790     11.43635         0.000064     -0.000364     -0.000007
      3.05852      8.03045      2.93867        -0.001263      0.000072     -0.000539
      0.81924      1.43282      5.61391        -0.000239     -0.000182     -0.000353
      3.25079     10.66186      2.07501         0.000762      0.000340     -0.000887
      2.34532     -2.72846      9.72279        -0.000782     -0.000251      0.000726
      0.73728     -0.01732      1.22012        -0.000372      0.000210     -0.000461
      0.77180      2.73141      0.36251        -0.000366      0.000267     -0.000006
      2.57841      3.35538      2.54696         0.001114      0.000494      0.000890
      4.79159     -1.34994      9.39683        -0.000107      0.000642      0.000630
      0.51722      8.48544      7.66998        -0.000421      0.000524      0.000220
      0.77090      5.74551      8.77013         0.000253     -0.000316     -0.002163
      3.27980      7.29850      8.14531         0.000436      0.000361     -0.000394
      3.25488     -0.57447     11.29989         0.000567      0.001763     -0.001165
      0.52190      0.67263     10.82193        -0.000430      0.000916     -0.000787
      4.77492      6.50392      6.18328         0.000643      0.000161      0.000812
      2.52155      7.70815      5.71796         0.000835     -0.000734      0.000823
      2.53886     -0.09642      8.85997         0.001023     -0.000208      0.000127
      4.78140      1.03539      8.38182        -0.000123     -0.000387      0.000572
      3.33028     -2.48418      7.14842        -0.000122     -0.000377     -0.000109
      3.23792      1.04361      0.79605        -0.000369     -0.000076      0.000199
      2.30633      6.08605      1.41651        -0.000291     -0.000208      0.001505
      0.81741      6.89610      3.41736         0.000148      0.001276     -0.000431
      0.07763     -0.54863      4.12242         0.000761     -0.000528      0.000176
      2.31511      0.64055      3.65065        -0.000257     -0.000615      0.000823
      2.34245      8.50764      0.49943        -0.000400     -0.001885      0.000175
      0.80460      9.28127      2.40287         0.000220     -0.000090     -0.001492
      0.80726     -0.94876      6.58672         0.000402      0.000615     -0.000708
      3.07398      0.23173      6.07816        -0.000464      0.000232     -0.000221
      0.81351      3.30259      9.70375        -0.000072      0.001035     -0.001295
      3.01725      4.58024      9.24913        -0.001466     -0.000601     -0.001023
      4.82248      2.18781      3.02961        -0.000197      0.000652      0.000949
      3.32188      2.96165      5.00053         0.000384      0.001016     -0.000598
      0.03211      3.76581      7.28947         0.000264     -0.000432     -0.000171
      2.27175      4.97923      6.79709         0.000085     -0.001833      0.000299
      4.78381      4.62933      2.09061        -0.000040     -0.000431      0.001278
      3.28070      5.34972      4.05109         0.000419      0.000177      0.000331
      4.85957      7.94660     10.57673         0.000130     -0.000028      0.000220
      2.35928      6.88657     10.99979         0.000005      0.000335     -0.000438
      4.02865      8.10218      6.67900        -0.000834      0.000823     -0.002179
      4.03006      0.25813      9.85640        -0.000922     -0.001943      0.000938
      1.56744     -0.16423      5.11703        -0.000239      0.000099      0.000286
      1.56749      7.67414      1.94261         0.001634      0.001481      0.001089
      1.53365      4.16039      8.25911         0.001269      0.001568      0.001102
      4.06212      3.77529      3.53669        -0.001007     -0.001566     -0.001630
      1.52072     -3.32641     11.30810         0.000644      0.000034     -0.000474
      4.07594     11.25624      0.48864        -0.000567     -0.000359      0.001234
 -----------------------------------------------------------------------------------
    total drift:                               -0.002397      0.006406      0.001088
```

Strain 3 reversed is ε₃ = −1%.

```
point 1
DAV:  16    -0.531308326412E+03    0.17802E-05   -0.49659E-06  3840   0.155E-02
   1 F= -.53130833E+03 E0= -.53130833E+03  d E =-.352947E-16
  in kB       6.63739     3.96862    19.66809     3.64662    -4.28734    -3.00603
  largest force 418.4 meV/Å
point 2
DAV:  10    -0.531354569061E+03   -0.17038E-06   -0.63404E-06  4064   0.150E-02
   1 F= -.53135457E+03 E0= -.53135457E+03  d E =-.102576E-70
  in kB      -4.34041    -4.18939    -1.90395     0.06521     0.61238    -0.12836
  largest force 15.7 meV/Å
point 3
DAV:   8    -0.531354486090E+03    0.12055E-05   -0.65258E-06  4560   0.184E-02
   1 F= -.53135449E+03 E0= -.53135449E+03  d E =-.185391E-71
  in kB      -4.47173    -3.83680    -1.55385     0.01563     0.50204    -0.03488
  largest force 7.4 meV/Å
point 4
DAV:   7    -0.531354837483E+03   -0.12658E-05   -0.26050E-06  3664   0.117E-02
   1 F= -.53135484E+03 E0= -.53135484E+03  d E =-.140584E-71
  in kB      -4.17863    -3.91513    -1.46766     0.04858     0.54859    -0.10145
  largest force 6.4 meV/Å
point 5
DAV:  14    -0.531339257448E+03   -0.22726E-06   -0.10743E-06  3360   0.615E-03
   1 F= -.53133926E+03 E0= -.53133926E+03  d E =-.744397E-70
  in kB      -3.56802    -4.99058    -2.13245    -0.08832     0.91561    -0.39909
  largest force 63.5 meV/Å
point 6
DAV:  14    -0.531354557956E+03    0.12694E-06   -0.13508E-06  3464   0.556E-03
   1 F= -.53135456E+03 E0= -.53135456E+03  d E =-.199923E-71
  in kB      -3.90729    -3.84436    -1.37112     0.04537     0.58335    -0.14972
  largest force 7.8 meV/Å
point 7
DAV:  14    -0.531354815186E+03   -0.56098E-08   -0.64649E-08  3296   0.159E-03
   1 F= -.53135482E+03 E0= -.53135482E+03  d E =-.156949E-71
  in kB      -4.09591    -3.88344    -1.44384     0.05075     0.55709    -0.11556
  largest force 2.5 meV/Å
point 8
DAV:  14    -0.531354815178E+03   -0.29831E-09   -0.58691E-10  3216   0.149E-04
   1 F= -.53135482E+03 E0= -.53135482E+03  d E =-.154755E-71
  in kB      -4.09614    -3.88394    -1.44421     0.05081     0.55716    -0.11554
  largest force 2.2 meV/Å
```

The last point's cell, positions and forces are:

```
  volume of cell :      698.66
      direct lattice vectors                 reciprocal lattice vectors
     5.001399000 -0.000132000  0.003752700     0.199942929  0.000377287  0.001514547
    -0.022997900 12.199393500 -0.002910100    -0.000022189  0.081978989  0.032456241
    -0.078191200 -4.533913300 11.451846400    -0.000065526  0.000020709  0.087329915

 POSITION                                       TOTAL-FORCE (eV/Angst)
 -----------------------------------------------------------------------------------
      2.31760      2.58910      7.57753         0.000129     -0.000015      0.000713
      0.56788      4.16878      4.42482        -0.000624      0.000141      0.000391
      0.07345      7.26322      0.93435         0.000292      0.000485     -0.000713
      2.28123     -1.78059      4.55656         0.001127      0.000732      0.000134
      4.78943      8.88269      5.07457        -0.000155      0.000211      0.000831
      3.29510      1.85000     10.19360         0.000021     -0.000968     -0.000662
      4.83530      5.20039     11.19938         0.000283      0.000050     -0.000118
      3.06550      8.02124      2.89131        -0.000611     -0.000242      0.000471
      0.81824      1.43255      5.51373        -0.000643     -0.000620     -0.000353
      3.24312     10.64351      2.05315        -0.000227      0.000050      0.000054
      2.35378     -2.71093      9.51074         0.000297     -0.000043     -0.000038
      0.73618     -0.02203      1.21793         0.000201     -0.000020      0.000177
      0.76242      2.73128      0.36401        -0.000181     -0.000072      0.000150
      2.58151      3.35769      2.47288         0.000507      0.000134     -0.000573
      4.78740     -1.34422      9.19192         0.000197      0.000048      0.000775
      0.51991      8.48462      7.53596        -0.001288      0.000304      0.000778
      0.77170      5.74483      8.60825         0.000121      0.000003     -0.000463
      3.28327      7.29701      8.01259        -0.000824     -0.000902     -0.000398
      3.25411     -0.57602     11.10371        -0.000825      0.000002     -0.000913
      0.52461      0.66820     10.62266        -0.000723     -0.000386      0.001265
      4.77778      6.50458      6.05052         0.000463      0.000629      0.000067
      2.51730      7.70610      5.59626         0.000332     -0.000588     -0.000641
      2.53041     -0.08784      8.67397         0.001396     -0.000043     -0.000994
      4.77257      1.04700      8.18989         0.001523     -0.000317      0.001256
      3.33772     -2.48119      7.00890        -0.001202     -0.000734     -0.000060
      3.23925      1.04023      0.79891         0.000122      0.000051      0.000144
      2.30299      6.08218      1.37162        -0.000358      0.000191      0.000253
      0.82236      6.88742      3.37298        -0.000914      0.000448     -0.000300
      0.07391     -0.54657      4.02416         0.001036     -0.000486     -0.000837
      2.31237      0.64014      3.55083         0.000573      0.000677      0.000417
      2.34577      8.50844      0.46066         0.000584      0.000001     -0.000025
      0.80874      9.27677      2.36912         0.000028      0.000624     -0.000322
      0.80626     -0.94702      6.48814        -0.000229     -0.000058     -0.000957
      3.07809      0.23099      5.96773        -0.000559      0.000579      0.000614
      0.81328      3.29271      9.53899        -0.000339      0.000388      0.000056
      3.01506      4.57686      9.09053        -0.000189     -0.000007      0.000468
      4.82442      2.19012      2.95648         0.000064      0.000146      0.000639
      3.32432      2.95651      4.92417        -0.000922      0.000513     -0.000249
      0.02676      3.76742      7.13506         0.000593     -0.000174     -0.000084
      2.27161      4.98031      6.64015         0.000729     -0.000479      0.000183
      4.78358      4.64170      2.02435         0.000559     -0.000202      0.000046
      3.27875      5.34666      3.98510        -0.000126      0.000148     -0.000727
      4.86057      7.95318     10.34528        -0.000074      0.000012     -0.000250
      2.35755      6.89108     10.76424        -0.000003     -0.000064     -0.000196
      4.03036      8.10179      6.54611         0.001773      0.000614     -0.000798
      4.02791      0.26092      9.66265        -0.001528      0.001471     -0.000409
      1.56531     -0.16462      5.01737        -0.001597     -0.000494      0.000949
      1.56957      7.67164      1.90060         0.001109     -0.001345      0.000060
      1.53230      4.15854      8.09928        -0.000863      0.000190      0.000236
      4.06391      3.77680      3.46432         0.000943     -0.000570     -0.000289
      1.52034     -3.32369     11.08450         0.000173      0.000206     -0.000021
      4.07641     11.25488      0.47877        -0.000173     -0.000220      0.000263
 -----------------------------------------------------------------------------------
    total drift:                               -0.006159      0.008247      0.004310
```

Strain 4 is ε₄ = 1.5%.

```
point 1
DAV:  12    -0.531320666830E+03    0.18475E-05   -0.11025E-05  5624   0.199E-02
   1 F= -.53132067E+03 E0= -.53132067E+03  d E =-.938180E-14
  in kB      -6.40063    -8.71960     1.83746     5.17788   -12.87266    -5.18923
  largest force 341.9 meV/Å
point 2
DAV:   9    -0.531358678352E+03   -0.46331E-06   -0.47548E-06  4360   0.155E-02
   1 F= -.53135868E+03 E0= -.53135868E+03  d E =-.141755E-15
  in kB      -4.27949    -3.92459    -5.36026    -0.07685    -0.75953    -0.11032
  largest force 26.6 meV/Å
point 3
DAV:   7    -0.531358999621E+03   -0.14797E-05   -0.41099E-06  4080   0.150E-02
   1 F= -.53135900E+03 E0= -.53135900E+03  d E =-.204065E-15
  in kB      -4.78623    -4.43352    -5.41807     0.05666    -1.08467     0.05913
  largest force 7.9 meV/Å
point 4
DAV:   8    -0.531356391335E+03   -0.11838E-05   -0.20594E-05  8072   0.306E-02
   1 F= -.53135639E+03 E0= -.53135639E+03  d E =-.260339E-15
  in kB      -5.27796    -4.66246    -5.29506     0.22392    -1.67834     0.20342
  largest force 18.3 meV/Å
point 5
DAV:  14    -0.531358861441E+03    0.51514E-08   -0.77986E-08  3336   0.196E-03
   1 F= -.53135886E+03 E0= -.53135886E+03  d E =-.225909E-15
  in kB      -4.72584    -4.36272    -5.21547     0.11981    -1.31787     0.02147
  largest force 4.7 meV/Å
point 6
DAV:  14    -0.531359003402E+03    0.37689E-08   -0.21693E-08  3264   0.746E-04
   1 F= -.53135900E+03 E0= -.53135900E+03  d E =-.209956E-15
  in kB      -4.72301    -4.38785    -5.26148     0.10770    -1.30059    -0.00527
  largest force 3.2 meV/Å
point 7
DAV:  14    -0.531359063969E+03    0.28740E-08   -0.31726E-08  3264   0.103E-03
   1 F= -.53135906E+03 E0= -.53135906E+03  d E =-.186236E-15
  in kB      -4.64276    -4.35824    -5.29922     0.08174    -1.21376    -0.03137
  largest force 1.4 meV/Å
point 8
DAV:  14    -0.531359063976E+03   -0.29831E-09   -0.48936E-10  3216   0.137E-04
   1 F= -.53135906E+03 E0= -.53135906E+03  d E =-.186663E-15
  in kB      -4.64190    -4.35735    -5.29836     0.08170    -1.21380    -0.03127
  largest force 1.3 meV/Å
```

The last point's cell, positions and forces are:

```
  volume of cell :      705.68
      direct lattice vectors                 reciprocal lattice vectors
     5.001399000 -0.000103600  0.003789600     0.199942929  0.000366062  0.001496657
    -0.022997900 12.199371500  0.088556000    -0.000022189  0.081742599  0.031518609
    -0.078191200 -4.447156900 11.533517300    -0.000065525 -0.000627752  0.086461323

 POSITION                                       TOTAL-FORCE (eV/Angst)
 -----------------------------------------------------------------------------------
      2.30796      2.65077      7.68744         0.000101     -0.000035      0.000140
      0.57095      4.18836      4.48906        -0.000327      0.000011      0.000209
      0.07625      7.27471      1.00696         0.000039     -0.000093     -0.000081
      2.28027     -1.74112      4.59751        -0.000033      0.000189      0.000012
      4.79059      8.93239      5.20044        -0.000562      0.000048      0.000052
      3.29189      1.92036     10.29684        -0.000021     -0.000342      0.000180
      4.82428      5.29152     11.35126        -0.000030     -0.000066     -0.000096
      3.06313      8.03372      2.97128        -0.000108      0.000010      0.000061
      0.82212      1.47027      5.57039         0.000110     -0.000448     -0.000063
      3.25141     10.65506      2.15384        -0.000039      0.000052      0.000097
      2.34468     -2.63407      9.58575        -0.000014      0.000108     -0.000014
      0.73669     -0.02357      1.21892        -0.000029      0.000171      0.000179
      0.77344      2.72965      0.38945         0.000030     -0.000085      0.000169
      2.57851      3.38735      2.54174         0.000462     -0.000101      0.000108
      4.78994     -1.27298      9.29846         0.000053      0.000411     -0.000515
      0.52460      8.52757      7.65949        -0.000144      0.000298     -0.000228
      0.77371      5.81067      8.72406        -0.000010      0.000015     -0.000506
      3.28432      7.34777      8.13956         0.000338     -0.000047      0.000056
      3.25031     -0.50689     11.20081         0.000331     -0.000612     -0.000045
      0.51940      0.74657     10.72924         0.000173     -0.000007     -0.000028
      4.77298      6.55161      6.17030        -0.000152      0.000134      0.000016
      2.51989      7.76003      5.71798         0.000302     -0.000242      0.000439
      2.53514     -0.01362      8.76733        -0.000138      0.000166      0.000029
      4.77881      1.11316      8.28995        -0.000316      0.000574      0.000535
      3.34258     -2.43408      7.05399         0.000096     -0.000246      0.000001
      3.23966      1.04104      0.80092        -0.000127      0.000060      0.000072
      2.30504      6.10055      1.44125         0.000013     -0.000101      0.000185
      0.81968      6.90671      3.44963        -0.000185      0.000416     -0.000081
      0.07131     -0.50755      4.07775         0.000317      0.000020      0.000163
      2.31057      0.67646      3.60031        -0.000102      0.000052     -0.000054
      2.34646      8.52865      0.53876        -0.000059     -0.000441      0.000161
      0.80788      9.29304      2.44319        -0.000079      0.000202     -0.000160
      0.80857     -0.91092      6.54021         0.000592      0.000087     -0.000209
      3.07720      0.26493      6.02146        -0.000254      0.000130     -0.000331
      0.80938      3.36545      9.65469        -0.000267      0.000315     -0.000146
      3.01584      4.63748      9.19880        -0.000283     -0.000019      0.000030
      4.81865      2.21089      3.01618         0.000036     -0.000043      0.000392
      3.32685      2.98419      4.99249        -0.000995      0.000520     -0.000685
      0.02454      3.83340      7.24512         0.000183     -0.000167     -0.000202
      2.26825      5.04165      6.74838         0.000615     -0.000556      0.000201
      4.78615      4.65632      2.08405         0.000849     -0.000721      0.000626
      3.29006      5.37389      4.05160        -0.000134      0.000262     -0.000232
      4.85835      8.04457     10.52039        -0.000053     -0.000066     -0.000117
      2.35569      6.97952     10.93804         0.000008      0.000001     -0.000113
      4.03221      8.15024      6.67208        -0.000539      0.000050     -0.000696
      4.02808      0.33389      9.76313        -0.000111      0.000613     -0.000604
      1.56486     -0.12738      5.06820         0.000311      0.000075      0.001039
      1.56943      7.68681      1.97641         0.000120     -0.000394      0.000497
      1.52995      4.22391      8.21054         0.000570      0.000403     -0.000203
      4.06547      3.79932      3.52901        -0.000073     -0.000592     -0.000127
      1.51960     -3.23500     11.16930        -0.000557     -0.000015     -0.000111
      4.07572     11.25567      0.56979         0.000093      0.000048     -0.000001
 -----------------------------------------------------------------------------------
    total drift:                               -0.001784      0.000727      0.000917
```

Strain 4 reversed is ε₄ = −1.5%.

```
point 1
DAV:  12    -0.531318949788E+03    0.22151E-05   -0.97419E-06  5504   0.190E-02
   1 F= -.53131895E+03 E0= -.53131895E+03  d E =-.166614E-16
  in kB      -2.89169    -0.13799   -10.54843    -5.10164    12.99511     4.94419
  largest force 346.8 meV/Å
point 2
DAV:   9    -0.531356217543E+03   -0.78241E-06   -0.63131E-06  4584   0.186E-02
   1 F= -.53135622E+03 E0= -.53135622E+03  d E =-.133085E-17
  in kB      -5.37792    -4.79546    -3.46662     0.15568     0.90259    -0.22708
  largest force 22.4 meV/Å
point 3
DAV:  10    -0.531356021433E+03    0.38863E-06   -0.51211E-06  4080   0.997E-03
   1 F= -.53135602E+03 E0= -.53135602E+03  d E =-.115846E-17
  in kB      -4.87250    -5.19370    -3.73051     0.11941     1.32920    -0.19476
  largest force 15.4 meV/Å
point 4
DAV:   8    -0.531356872237E+03    0.10143E-05   -0.94247E-06  6424   0.254E-02
   1 F= -.53135687E+03 E0= -.53135687E+03  d E =-.129574E-17
  in kB      -5.32012    -5.04664    -4.21121    -0.06284     1.53700     0.08910
  largest force 3.8 meV/Å
point 5
DAV:  14    -0.531356832567E+03   -0.50277E-08   -0.38457E-08  3288   0.124E-03
   1 F= -.53135683E+03 E0= -.53135683E+03  d E =-.146646E-17
  in kB      -5.22552    -4.94847    -4.04591    -0.03644     1.48914     0.04834
  largest force 4.5 meV/Å
point 6
DAV:  14    -0.531356872067E+03   -0.26484E-08   -0.20481E-08  3216   0.892E-04
   1 F= -.53135687E+03 E0= -.53135687E+03  d E =-.147879E-17
  in kB      -5.23193    -4.96684    -4.01737    -0.02192     1.46879     0.02277
  largest force 3.8 meV/Å
point 7
DAV:  14    -0.531356941967E+03    0.19863E-08   -0.32885E-08  3264   0.113E-03
   1 F= -.53135694E+03 E0= -.53135694E+03  d E =-.156239E-17
  in kB      -5.19321    -5.04871    -4.01713    -0.01123     1.49564    -0.02017
  largest force 3.0 meV/Å
point 8
DAV:  14    -0.531356941976E+03    0.72760E-11   -0.64046E-10  3216   0.167E-04
   1 F= -.53135694E+03 E0= -.53135694E+03  d E =-.156290E-17
  in kB      -5.19106    -5.04654    -4.01491    -0.01124     1.49570    -0.02006
  largest force 2.8 meV/Å
```

The last point's cell, positions and forces are:

```
  volume of cell :      705.68
      direct lattice vectors                 reciprocal lattice vectors
     5.001399000 -0.000160400  0.003791600     0.199942929  0.000388555  0.001502316
    -0.022997900 12.199415500 -0.094435000    -0.000022190  0.082224602  0.032748364
    -0.078191200 -4.620669700 11.601525900    -0.000065526  0.000669171  0.086461635

 POSITION                                       TOTAL-FORCE (eV/Angst)
 -----------------------------------------------------------------------------------
      2.32268      2.52396      7.63101         0.000522      0.000664      0.001108
      0.56161      4.14927      4.43849        -0.000331      0.000741      0.000313
      0.06835      7.24883      0.90105         0.000606     -0.000324     -0.000250
      2.29646     -1.81570      4.60851        -0.001335      0.001486     -0.000152
      4.79122      8.83601      5.08796        -0.000205     -0.000174     -0.000572
      3.29562      1.77628     10.27328        -0.000732     -0.000354      0.000328
      4.83598      5.11005     11.28100        -0.000060     -0.000076      0.000300
      3.05945      8.01787      2.85681        -0.000515      0.000193      0.000352
      0.81408      1.39265      5.55546         0.000664     -0.001384     -0.000132
      3.24163     10.64941      1.97197        -0.000872     -0.000612      0.001378
      2.35606     -2.80338      9.64983         0.000821      0.000515     -0.001236
      0.73676     -0.01413      1.21927        -0.000341     -0.000221      0.000425
      0.76150      2.73581      0.34026         0.000214      0.000051     -0.000271
      2.58084      3.32862      2.48124         0.000268      0.000138     -0.000231
      4.79268     -1.42246      9.29324         0.000184      0.000740      0.000102
      0.51054      8.44121      7.55259        -0.001148     -0.000425     -0.000551
      0.76752      5.67878      8.65272        -0.000180     -0.001026     -0.000265
      3.27728      7.24377      8.01874         0.000020      0.000283      0.000473
      3.25924     -0.64101     11.20191        -0.000505     -0.000364      0.000267
      0.52796      0.59600     10.71499        -0.000611      0.000105      0.000175
      4.78300      6.45738      6.06521        -0.001047      0.000829     -0.000058
      2.52146      7.65256      5.59562         0.001337      0.000146      0.000581
      2.53862     -0.17405      8.76278         0.000457      0.000159     -0.000008
      4.77991      0.96599      8.28008         0.000325      0.000577     -0.000234
      3.32264     -2.53415      7.10674         0.001388     -0.001401     -0.000043
      3.23666      1.04416      0.79649         0.000135      0.000137      0.000147
      2.30017      6.06672      1.34743         0.000850      0.000366     -0.000149
      0.81760      6.88049      3.34064        -0.000382     -0.000953      0.000280
      0.08463     -0.58983      4.06382         0.001297      0.000154      0.000517
      2.32091      0.60491      3.60220        -0.000094     -0.000333     -0.000119
      2.33969      8.48423      0.41779         0.000485      0.000411     -0.000325
      0.80588      9.26755      2.32508        -0.000280     -0.000939     -0.000040
      0.80452     -0.98726      6.53175         0.000264      0.000222      0.000380
      3.07438      0.19717      6.02635        -0.001171     -0.000476     -0.000803
      0.81350      3.23003      9.58815        -0.000580     -0.000849      0.000978
      3.01389      4.51594      9.14026        -0.000434      0.000474      0.000592
      4.82836      2.16912      2.96805         0.000097      0.001066      0.000417
      3.32148      2.93299      4.93343        -0.000741     -0.000285      0.001020
      0.03126      3.69810      7.17872         0.000635     -0.000436     -0.000407
      2.27299      4.91466      6.68795         0.001007      0.000441     -0.000813
      4.77953      4.61784      2.03267         0.000725      0.000598     -0.001049
      3.27156      5.32314      3.99004        -0.000598     -0.000534     -0.001184
      4.86132      7.85952     10.40244         0.000268      0.000200     -0.000343
      2.36126      6.80177     10.82499        -0.000191      0.000049      0.000112
      4.02710      8.05248      6.55578         0.000348      0.000732     -0.001184
      4.03204      0.18472      9.75437        -0.000436     -0.000473      0.000080
      1.56952     -0.20274      5.06496        -0.000392     -0.000010      0.001263
      1.56579      7.65961      1.86539        -0.000234     -0.000135     -0.000323
      1.53300      4.09312      8.14723         0.001421      0.002405     -0.000184
      4.06132      3.75395      3.47379        -0.000869     -0.002129     -0.000075
      1.52132     -3.41195     11.22492        -0.001195      0.000233      0.000252
      4.07649     11.25773      0.39683         0.001146     -0.000205     -0.000841
 -----------------------------------------------------------------------------------
    total drift:                               -0.003075      0.003821      0.002474
```

Strain 5 is ε₅ = 1.5%.

```
point 1
DAV:   9    -0.531306423420E+03   -0.76552E-06   -0.11939E-05  5976   0.297E-02
   1 F= -.53130642E+03 E0= -.53130642E+03  d E =-.127089E-71
  in kB     -12.39634     0.22166    -0.21404    -1.37864    -5.00141   -17.07192
  largest force 383.8 meV/Å
point 2
DAV:   9    -0.531357974272E+03   -0.16680E-05   -0.18931E-05  7272   0.249E-02
   1 F= -.53135797E+03 E0= -.53135797E+03  d E =-.212636E-16
  in kB      -4.52565    -4.54178    -4.11932     0.30895     0.18243    -0.32205
  largest force 30.0 meV/Å
point 3
DAV:   8    -0.531358282026E+03    0.14062E-05   -0.14595E-05  7528   0.228E-02
   1 F= -.53135828E+03 E0= -.53135828E+03  d E =-.136333E-16
  in kB      -4.74753    -4.92452    -4.67746     0.20673     0.21265    -1.20098
  largest force 8.0 meV/Å
point 4
DAV:   6    -0.531358446749E+03   -0.13503E-05   -0.89385E-06  4960   0.163E-02
   1 F= -.53135845E+03 E0= -.53135845E+03  d E =-.137944E-16
  in kB      -4.90151    -4.74933    -4.50663     0.11871     0.14489    -1.43148
  largest force 4.3 meV/Å
point 5
DAV:  14    -0.531295799242E+03   -0.21071E-07   -0.13709E-06  3552   0.819E-03
   1 F= -.53129580E+03 E0= -.53129580E+03  d E =-.322270E-15
  in kB     -13.21676    -5.19358    -4.39699    -1.78368    -1.64796    -6.55711
  largest force 258.1 meV/Å
point 6
DAV:  14    -0.531358500052E+03   -0.11805E-05   -0.73276E-06  4808   0.115E-02
   1 F= -.53135850E+03 E0= -.53135850E+03  d E =-.148463E-16
  in kB      -4.97562    -4.42255    -4.17423     0.06545     0.05876    -1.63635
  largest force 12.3 meV/Å
point 7
DAV:  14    -0.531358522453E+03   -0.82582E-08   -0.32990E-08  3288   0.966E-04
   1 F= -.53135852E+03 E0= -.53135852E+03  d E =-.146276E-16
  in kB      -5.14413    -4.63885    -4.35975     0.06453     0.06247    -1.59258
  largest force 10.4 meV/Å
point 8
DAV:  14    -0.531358560454E+03   -0.30632E-08   -0.37216E-08  3240   0.118E-03
   1 F= -.53135856E+03 E0= -.53135856E+03  d E =-.155146E-16
  in kB      -5.13692    -4.74929    -4.46283     0.09409     0.08064    -1.49565
  largest force 8.3 meV/Å
point 9
DAV:  14    -0.531358623280E+03   -0.64756E-09   -0.20119E-08  3216   0.797E-04
   1 F= -.53135862E+03 E0= -.53135862E+03  d E =-.149564E-16
  in kB      -5.05497    -4.82781    -4.55979     0.13712     0.11276    -1.31965
  largest force 5.0 meV/Å
point 10
DAV:  14    -0.531358623274E+03   -0.54570E-09   -0.43216E-10  3216   0.136E-04
   1 F= -.53135862E+03 E0= -.53135862E+03  d E =-.149450E-16
  in kB      -5.05698    -4.82981    -4.56175     0.13709     0.11281    -1.31969
  largest force 4.9 meV/Å
```

The last point's cell, positions and forces are:

```
  volume of cell :      705.68
      direct lattice vectors                 reciprocal lattice vectors
     5.001427400 -0.000132000  0.041301100     0.199942932  0.000377286 -0.000000170
    -0.023019900 12.199393500 -0.003112000    -0.000263192  0.081978989  0.032133653
     0.008565200 -4.533913300 11.566935200    -0.000713991  0.000020709  0.086461970

 POSITION                                       TOTAL-FORCE (eV/Angst)
 -----------------------------------------------------------------------------------
      2.38255      2.58666      7.67390        -0.000015      0.002673      0.002124
      0.58580      4.17157      4.46022        -0.003057     -0.000197     -0.000705
      0.08921      7.25936      0.95956         0.001636      0.000541      0.000419
      2.32348     -1.77893      4.62593        -0.000391      0.002698      0.001119
      4.84614      8.88521      5.17072         0.000908     -0.001999      0.001619
      3.36502      1.84856     10.31414         0.000252     -0.003704     -0.000790
      4.92361      5.19727     11.35543         0.000015      0.001042      0.000003
      3.07047      8.02696      2.93031        -0.002562      0.000382     -0.000918
      0.84865      1.43261      5.57318         0.000363     -0.002314     -0.002289
      3.24545     10.65331      2.09161        -0.000251     -0.000096      0.000486
      2.43884     -2.72200      9.63166         0.000186     -0.000031     -0.000687
      0.72835     -0.02100      1.22440        -0.000592     -0.000101     -0.000088
      0.75994      2.73261      0.36648        -0.000321     -0.000710     -0.000022
      2.60574      3.35532      2.53683         0.001655      0.000372     -0.000056
      4.86940     -1.34424      9.32592         0.000435      0.001027      0.000112
      0.57052      8.49226      7.59726        -0.003275     -0.000504     -0.000373
      0.83583      5.74605      8.69457         0.001388     -0.003136     -0.000972
      3.33788      7.29666      8.10673        -0.000961      0.002008     -0.001356
      3.32700     -0.57679     11.22967         0.000754     -0.000375     -0.000348
      0.59394      0.67248     10.72135        -0.002020     -0.001006     -0.000254
      4.83662      6.50648      6.14812        -0.000646      0.002659      0.002739
      2.57851      7.70325      5.68189         0.003237     -0.000178      0.001400
      2.61343     -0.09394      8.79234         0.002783     -0.000255      0.000857
      4.85522      1.04460      8.31902        -0.001088     -0.000456      0.002927
      3.38301     -2.48301      7.10137         0.001021     -0.003001     -0.001698
      3.23448      1.04181      0.82068        -0.000512      0.000115     -0.000371
      2.31915      6.08385      1.40837        -0.000795      0.003530      0.001300
      0.82912      6.88953      3.40408         0.000580      0.000709     -0.001949
      0.11171     -0.55349      4.08509         0.002942      0.000196     -0.000014
      2.34775      0.63875      3.61553         0.000319     -0.001498      0.001898
      2.35789      8.50944      0.49286        -0.000279      0.000198      0.000209
      0.81448      9.27696      2.39506        -0.000139     -0.000963     -0.000414
      0.83777     -0.94623      6.55271        -0.000189      0.001740     -0.002760
      3.10518      0.23547      6.04163        -0.002450     -0.000257     -0.001238
      0.87701      3.29822      9.63218         0.000166      0.001746     -0.002596
      3.07934      4.57892      9.18437        -0.002289      0.000046      0.000086
      4.84991      2.19007      3.02709        -0.000892      0.001656      0.000601
      3.34504      2.95859      4.99151        -0.000887      0.001095     -0.002608
      0.09642      3.76569      7.22065         0.003838     -0.000145      0.000535
      2.33967      4.97679      6.72972         0.000456     -0.000634      0.003815
      4.80757      4.63748      2.08923        -0.000264     -0.001767      0.002055
      3.30096      5.34860      4.04696         0.000195     -0.001918     -0.001954
      4.95462      7.95017     10.49727         0.000474      0.000138      0.000346
      2.44834      6.88773     10.90091         0.000674     -0.000191      0.000414
      4.08515      8.10304      6.64101        -0.001837     -0.000813      0.000494
      4.10430      0.25993      9.78963        -0.001992      0.002437     -0.002792
      1.59908     -0.16500      5.08203         0.000935      0.000671     -0.000271
      1.57996      7.67261      1.93269         0.003106     -0.002024      0.002097
      1.59838      4.15866      8.19026        -0.004858     -0.000337     -0.000503
      4.08620      3.77691      3.53108         0.004096      0.000776      0.000495
      1.60896     -3.32479     11.21138         0.000538     -0.000050      0.000284
      4.07380     11.25427      0.51039        -0.000386      0.000208     -0.000407
 -----------------------------------------------------------------------------------
    total drift:                               -0.004930      0.007478      0.005587
```

Strain 5 reversed is ε₅ = −1.5%.

```
point 1
DAV:  13    -0.531305434574E+03    0.25365E-05   -0.14568E-06  3640   0.830E-03
   1 F= -.53130543E+03 E0= -.53130543E+03  d E =-.330869E-13
  in kB       3.23398    -9.60478    -8.49814     1.74281     5.12991    17.35591
  largest force 377.6 meV/Å
point 2
DAV:   9    -0.531357618431E+03   -0.93420E-06   -0.39950E-06  4224   0.127E-02
   1 F= -.53135762E+03 E0= -.53135762E+03  d E =-.243235E-17
  in kB      -4.72254    -4.54423    -4.19874     0.10988     0.04670     0.79414
  largest force 24.6 meV/Å
point 3
DAV:   8    -0.531357877338E+03    0.68902E-06   -0.43969E-06  4240   0.216E-02
   1 F= -.53135788E+03 E0= -.53135788E+03  d E =-.114343E-16
  in kB      -5.12944    -4.82848    -4.79285    -0.07716     0.02297     1.24012
  largest force 6.3 meV/Å
point 4
DAV:   7    -0.531358115978E+03   -0.60517E-06   -0.15582E-06  3560   0.100E-02
   1 F= -.53135812E+03 E0= -.53135812E+03  d E =-.116023E-16
  in kB      -4.98941    -4.91888    -4.83586    -0.01389     0.15295     1.40531
  largest force 6.7 meV/Å
point 5
DAV:  14    -0.531325267826E+03    0.13123E-06   -0.15155E-06  3432   0.613E-03
   1 F= -.53132527E+03 E0= -.53132527E+03  d E =-.496347E-17
  in kB      -5.71622    -7.31396    -6.14799     0.55562     0.88852     1.57022
  largest force 175.7 meV/Å
point 6
DAV:  14    -0.531357998240E+03    0.17527E-06   -0.10697E-06  3504   0.657E-03
   1 F= -.53135800E+03 E0= -.53135800E+03  d E =-.741635E-17
  in kB      -4.74073    -4.75092    -4.67158     0.00900     0.23615     1.41274
  largest force 10.3 meV/Å
point 7
DAV:  14    -0.531358092852E+03    0.76907E-08   -0.29069E-08  3288   0.108E-03
   1 F= -.53135809E+03 E0= -.53135809E+03  d E =-.884405E-17
  in kB      -4.88405    -4.84851    -4.73356     0.00782     0.17241     1.38039
  largest force 2.3 meV/Å
point 8
DAV:  14    -0.531358121120E+03    0.13242E-08   -0.26149E-08  3216   0.842E-04
   1 F= -.53135812E+03 E0= -.53135812E+03  d E =-.932636E-17
  in kB      -4.99888    -4.89683    -4.77839     0.01478     0.12567     1.36402
  largest force 5.0 meV/Å
point 9
DAV:  14    -0.531358127691E+03   -0.41618E-08   -0.26964E-08  3216   0.102E-03
   1 F= -.53135813E+03 E0= -.53135813E+03  d E =-.983626E-17
  in kB      -4.92628    -4.85082    -4.74019     0.00508     0.14446     1.37790
  largest force 0.7 meV/Å
point 10
DAV:  14    -0.531358127695E+03    0.36380E-10   -0.42414E-10  3216   0.127E-04
   1 F= -.53135813E+03 E0= -.53135813E+03  d E =-.984052E-17
  in kB      -4.92748    -4.85205    -4.74140     0.00508     0.14448     1.37796
  largest force 0.5 meV/Å
```

The last point's cell, positions and forces are:

```
  volume of cell :      705.68
      direct lattice vectors                 reciprocal lattice vectors
     5.001370600 -0.000132000 -0.033719900     0.199965422  0.000377288  0.002999143
    -0.022975900 12.199393500 -0.002767000     0.000218811  0.081978989  0.032133320
    -0.164947600 -4.533913300 11.568108000     0.000582932  0.000020708  0.086460988

 POSITION                                       TOTAL-FORCE (eV/Angst)
 -----------------------------------------------------------------------------------
      2.25180      2.58903      7.64326         0.000024      0.000099     -0.000004
      0.54516      4.16672      4.46795        -0.000005      0.000025      0.000008
      0.05305      7.26146      0.94776        -0.000024     -0.000121      0.000079
      2.24979     -1.77776      4.58015         0.000035      0.000170     -0.000217
      4.73383      8.88654      5.11641         0.000077      0.000032     -0.000072
      3.22494      1.85104     10.25688         0.000005     -0.000047     -0.000135
      4.73706      5.20150     11.27658        -0.000043      0.000178      0.000072
      3.04698      8.02364      2.90081         0.000059      0.000134     -0.000162
      0.78613      1.43068      5.55536        -0.000052     -0.000092      0.000010
      3.24468     10.64845      2.03217         0.000081      0.000040     -0.000264
      2.26505     -2.71597      9.60594        -0.000054     -0.000013      0.000278
      0.74553     -0.01987      1.21353         0.000009      0.000006     -0.000150
      0.77430      2.73025      0.36194         0.000025     -0.000098     -0.000045
      2.55368      3.35797      2.48539         0.000019      0.000033     -0.000115
      4.71355     -1.34918      9.26602        -0.000050      0.000004      0.000192
      0.46486      8.48080      7.61321        -0.000230     -0.000026      0.000163
      0.70991      5.74545      8.67971        -0.000000     -0.000188      0.000195
      3.22707      7.29515      8.05136        -0.000041     -0.000011      0.000092
      3.18304     -0.56805     11.17415        -0.000006      0.000025     -0.000011
      0.45515      0.67099     10.72461        -0.000011      0.000069     -0.000051
      4.72059      6.50568      6.08444        -0.000038      0.000065     -0.000034
      2.46176      7.71032      5.63314         0.000306      0.000038     -0.000019
      2.46186     -0.09003      8.73838        -0.000094     -0.000135      0.000108
      4.70625      1.03758      8.25310        -0.000081     -0.000111      0.000083
      3.28080     -2.48391      7.05935        -0.000004     -0.000047      0.000140
      3.24214      1.04078      0.77671         0.000032     -0.000071     -0.000014
      2.28365      6.08090      1.38334         0.000001      0.000036      0.000115
      0.80232      6.89688      3.38624         0.000118      0.000032     -0.000105
      0.04059     -0.54296      4.05886         0.000456      0.000147     -0.000156
      2.27989      0.64277      3.58743         0.000083      0.000109     -0.000085
      2.32728      8.49976      0.46462        -0.000019      0.000028      0.000028
      0.79553      9.28229      2.37130         0.000029     -0.000075     -0.000225
      0.77356     -0.95198      6.52083        -0.000081     -0.000085      0.000118
      3.04495      0.22653      6.00580        -0.000421     -0.000042      0.000110
      0.75145      3.29899      9.60966         0.000031      0.000035     -0.000031
      2.95494      4.57709      9.15313        -0.000007      0.000018      0.000056
      4.79800      2.18890      2.95878        -0.000003      0.000148     -0.000086
      3.30178      2.95764      4.93410        -0.000018      0.000107     -0.000097
     -0.03677      3.76850      7.20260        -0.000017     -0.000089      0.000005
      2.20719      4.97973      6.70451        -0.000047     -0.000091      0.000079
      4.75781      4.63484      2.02709        -0.000081     -0.000113      0.000087
      3.25885      5.34728      3.99329         0.000009     -0.000156     -0.000056
      4.76570      7.95126     10.42496        -0.000011     -0.000005      0.000187
      2.26937      6.89113     10.86104        -0.000048      0.000057      0.000071
      3.97436      8.10180      6.58595        -0.000255     -0.000083      0.000163
      3.95741      0.26092      9.72917         0.000005      0.000159     -0.000032
      1.53270     -0.16486      5.05240         0.000372     -0.000121     -0.000242
      1.55190      7.67183      1.90966        -0.000004     -0.000114      0.000042
      1.46946      4.16006      8.16598        -0.000064      0.000154     -0.000185
      4.03973      3.77518      3.47158         0.000065      0.000012      0.000229
      1.43227     -3.32483     11.18260         0.000044      0.000012     -0.000093
      4.07879     11.25645      0.45583        -0.000078     -0.000038     -0.000025
 -----------------------------------------------------------------------------------
    total drift:                               -0.002341      0.008226      0.004831
```

Strain 6 is ε₆ = 1.5%.

```
point 1
DAV:   9    -0.531317195337E+03   -0.35659E-06   -0.11842E-05  6064   0.307E-02
   1 F= -.53131720E+03 E0= -.53131720E+03  d E =-.477146E-20
  in kB      -7.97102     4.20657    -9.77748   -13.91324     5.31156    -1.56527
  largest force 363.0 meV/Å
point 2
DAV:   9    -0.531357606535E+03    0.23424E-05   -0.15612E-05  7040   0.275E-02
   1 F= -.53135761E+03 E0= -.53135761E+03  d E =-.282131E-16
  in kB      -4.82200    -4.85970    -4.71688    -0.60909    -0.00905     0.15946
  largest force 26.0 meV/Å
point 3
DAV:   8    -0.531358564338E+03    0.19671E-05   -0.13070E-05  6624   0.295E-02
   1 F= -.53135856E+03 E0= -.53135856E+03  d E =-.179620E-16
  in kB      -4.85589    -4.80286    -4.45343    -1.04353     0.01583     0.10905
  largest force 12.3 meV/Å
point 4
DAV:   7    -0.531358647789E+03   -0.50635E-06   -0.17595E-06  3568   0.110E-02
   1 F= -.53135865E+03 E0= -.53135865E+03  d E =-.153285E-16
  in kB      -4.94140    -4.66841    -4.70087    -1.43233     0.14414     0.09785
  largest force 5.6 meV/Å
point 5
DAV:  14    -0.531348524687E+03   -0.86657E-07   -0.22231E-07  3360   0.437E-03
   1 F= -.53134852E+03 E0= -.53134852E+03  d E =-.129655E-16
  in kB      -5.96322    -4.47666    -6.86139    -3.48296     0.92983    -0.04265
  largest force 85.3 meV/Å
point 6
DAV:  14    -0.531358695038E+03   -0.63905E-07   -0.23921E-07  3376   0.427E-03
   1 F= -.53135870E+03 E0= -.53135870E+03  d E =-.143230E-16
  in kB      -4.97174    -4.51648    -4.83089    -1.62222     0.21305     0.07640
  largest force 11.0 meV/Å
point 7
DAV:  14    -0.531358772577E+03   -0.16007E-08   -0.43597E-08  3312   0.112E-03
   1 F= -.53135877E+03 E0= -.53135877E+03  d E =-.178258E-16
  in kB      -5.03764    -4.58751    -4.91260    -1.56672     0.22296     0.07050
  largest force 9.0 meV/Å
point 8
DAV:  14    -0.531358821932E+03   -0.17171E-08   -0.27560E-08  3272   0.858E-04
   1 F= -.53135882E+03 E0= -.53135882E+03  d E =-.227961E-16
  in kB      -4.93167    -4.66354    -4.69723    -1.27609     0.12463     0.09391
  largest force 2.3 meV/Å
point 9
DAV:  14    -0.531358821942E+03   -0.25466E-09   -0.43898E-10  3216   0.145E-04
   1 F= -.53135882E+03 E0= -.53135882E+03  d E =-.228108E-16
  in kB      -4.93271    -4.66480    -4.69821    -1.27619     0.12453     0.09391
  largest force 2.3 meV/Å
```

The last point's cell, positions and forces are:

```
  volume of cell :      705.68
      direct lattice vectors                 reciprocal lattice vectors
     5.001398000  0.037378500  0.003790600     0.199951347 -0.001122349  0.001499401
     0.068497600 12.199221000 -0.002939500    -0.000637068  0.081983767  0.032131679
    -0.112195500 -4.534499700 11.567521600    -0.000065685  0.000021201  0.086456616

 POSITION                                       TOTAL-FORCE (eV/Angst)
 -----------------------------------------------------------------------------------
      2.35156      2.60135      7.64499        -0.000830      0.001613      0.001020
      0.59193      4.16210      4.46966         0.000468      0.000226     -0.000111
      0.13263      7.27455      0.94965        -0.000224      0.000049     -0.000161
      2.28404     -1.76591      4.59297        -0.000089      0.000231     -0.000536
      4.85364      8.92390      5.15066         0.000060      0.000170     -0.000590
      3.29581      1.87945     10.28588         0.001308     -0.000008     -0.000601
      4.88320      5.23641     11.30291        -0.000844      0.000760      0.001401
      3.11780      8.03752      2.91600         0.000328      0.000143     -0.000349
      0.81634      1.43939      5.57070         0.000147     -0.000365      0.000353
      3.32944     10.66719      2.05500        -0.000052      0.000226     -0.000608
      2.32542     -2.69362      9.62627         0.000163     -0.000481      0.000213
      0.74070     -0.01865      1.21812         0.000178      0.000225     -0.000154
      0.77171      2.73688      0.37861         0.000594     -0.000747     -0.001172
      2.60973      3.39716      2.50762        -0.000459     -0.000161     -0.000282
      4.78607     -1.32339      9.30428        -0.001181      0.000538      0.000575
      0.57872      8.47422      7.61169         0.000460      0.000168      0.000285
      0.80461      5.75149      8.69305         0.001176     -0.001878     -0.000427
      3.34167      7.31980      8.07627        -0.000091     -0.000321      0.000627
      3.24574     -0.53948     11.20195        -0.000305      0.000089      0.000046
      0.52148      0.66090     10.72705         0.000306      0.000222     -0.000132
      4.84080      6.53916      6.11049        -0.000331      0.000048     -0.000528
      2.58309      7.74062      5.65736        -0.000381     -0.000322     -0.000038
      2.53864     -0.06335      8.76260        -0.000296     -0.000062      0.000355
      4.78406      1.06629      8.28976         0.000035     -0.000468      0.000372
      3.30416     -2.45446      7.08971         0.000236     -0.000321      0.000364
      3.23038      1.06417      0.80240        -0.000003     -0.000164     -0.000617
      2.35957      6.09390      1.39375        -0.001376      0.000408      0.000708
      0.87295      6.90836      3.39088        -0.000073      0.000519     -0.000192
      0.07665     -0.53257      4.06413        -0.000219     -0.000141     -0.000274
      2.31515      0.65952      3.60411        -0.000005      0.000334     -0.000835
      2.40942      8.51321      0.47721         0.000129     -0.000191      0.000009
      0.86982      9.29687      2.37578         0.001081     -0.000215     -0.000942
      0.80284     -0.94639      6.52860         0.000309     -0.000117      0.000639
      3.07369      0.23740      6.02279         0.000211      0.000282     -0.000013
      0.84377      3.29433      9.61019        -0.000063      0.000428     -0.000519
      3.04625      4.58158      9.17339        -0.000548      0.000323     -0.000219
      4.85112      2.22657      2.98901        -0.000292      0.000120     -0.000672
      3.34791      2.98375      4.95879         0.000035     -0.000328     -0.000041
      0.06305      3.78019      7.20643         0.000371     -0.000116      0.000901
      2.30795      4.99729      6.72235        -0.000404     -0.000324      0.001125
      4.81284      4.68196      2.06861         0.000189      0.000607     -0.000481
      3.30605      5.37872      4.03352         0.000421     -0.000036      0.000668
      4.91422      7.99187     10.46316        -0.000267     -0.000370      0.000224
      2.42453      6.90939     10.87865        -0.000043     -0.000059      0.000622
      4.09186      8.13261      6.61571         0.000281      0.000954     -0.000125
      4.02848      0.28841      9.76178        -0.000485      0.000068      0.000071
      1.56482     -0.15395      5.06428        -0.000634     -0.000527      0.000779
      1.62742      7.68526      1.91781         0.000920     -0.000472      0.000219
      1.56623      4.16787      8.17643         0.000033      0.000447     -0.001316
      4.09016      3.81103      3.50381        -0.000094     -0.000795      0.000578
      1.48158     -3.31545     11.19178         0.000451      0.000962      0.000378
      4.17330     11.28888      0.48941        -0.000298     -0.001169     -0.000593
 -----------------------------------------------------------------------------------
    total drift:                               -0.005602      0.003625      0.002600
```

Strain 6 reversed is ε₆ = −1.5%.

```
point 1
DAV:  13    -0.531317191207E+03    0.14956E-05   -0.17307E-06  3648   0.906E-03
   1 F= -.53131719E+03 E0= -.53131719E+03  d E =-.369168E-14
  in kB      -1.67190   -13.24963     0.60960    13.79408    -4.95230     1.54815
  largest force 363.2 meV/Å
point 2
DAV:   9    -0.531357301518E+03    0.26863E-06   -0.70833E-06  4744   0.207E-02
   1 F= -.53135730E+03 E0= -.53135730E+03  d E =-.122370E-16
  in kB      -4.74340    -4.36148    -4.80096     0.53491     0.22183    -0.12191
  largest force 25.0 meV/Å
point 3
DAV:   8    -0.531358223146E+03    0.27666E-06   -0.76717E-06  5176   0.237E-02
   1 F= -.53135822E+03 E0= -.53135822E+03  d E =-.160377E-16
  in kB      -5.00179    -4.64117    -4.74600     1.14041     0.11742    -0.05679
  largest force 12.3 meV/Å
point 4
DAV:   7    -0.531358197256E+03   -0.60224E-06   -0.15609E-06  3608   0.108E-02
   1 F= -.53135820E+03 E0= -.53135820E+03  d E =-.189837E-16
  in kB      -4.91169    -4.87105    -4.68079     1.49182     0.02300    -0.05607
  largest force 5.3 meV/Å
point 5
DAV:  14    -0.531356981736E+03    0.18248E-07   -0.79709E-08  3360   0.224E-03
   1 F= -.53135698E+03 E0= -.53135698E+03  d E =-.247222E-16
  in kB      -4.80835    -5.71705    -4.74974     2.15737    -0.20596    -0.06117
  largest force 33.5 meV/Å
point 6
DAV:  14    -0.531358308337E+03    0.65847E-08   -0.77748E-08  3360   0.206E-03
   1 F= -.53135831E+03 E0= -.53135831E+03  d E =-.202575E-16
  in kB      -4.85811    -5.04048    -4.68215     1.57788    -0.03874    -0.03819
  largest force 10.3 meV/Å
point 7
DAV:  14    -0.531358368114E+03   -0.67521E-08   -0.33432E-08  3264   0.875E-04
   1 F= -.53135837E+03 E0= -.53135837E+03  d E =-.182562E-16
  in kB      -4.85448    -5.02179    -4.69005     1.48318    -0.02668    -0.02410
  largest force 7.7 meV/Å
point 8
DAV:  14    -0.531358400490E+03   -0.69194E-08   -0.44650E-08  3240   0.117E-03
   1 F= -.53135840E+03 E0= -.53135840E+03  d E =-.174744E-16
  in kB      -4.84985    -4.80176    -4.66701     1.31437     0.03477    -0.04479
  largest force 1.2 meV/Å
point 9
DAV:  14    -0.531358400521E+03   -0.54570E-09   -0.57244E-10  3216   0.139E-04
   1 F= -.53135840E+03 E0= -.53135840E+03  d E =-.175383E-16
  in kB      -4.85193    -4.80362    -4.66907     1.31432     0.03487    -0.04490
  largest force 1.2 meV/Å
```

The last point's cell, positions and forces are:

```
  volume of cell :      705.68
      direct lattice vectors                 reciprocal lattice vectors
     5.001400000 -0.037642500  0.003790600     0.199957006  0.001876966  0.001499403
    -0.114493400 12.199566000 -0.002939500     0.000592687  0.081983434  0.032131679
    -0.044186900 -4.533326900 11.567521600    -0.000065374  0.000020218  0.086456616

 POSITION                                       TOTAL-FORCE (eV/Angst)
 -----------------------------------------------------------------------------------
      2.28117      2.57319      7.67565         0.000423     -0.000888     -0.000026
      0.53931      4.17933      4.45881        -0.000464     -0.000479      0.000200
      0.01394      7.24983      0.95662         0.000092      0.000322     -0.000122
      2.29038     -1.79053      4.61507         0.000149     -0.000447     -0.000244
      4.72784      8.84291      5.13577        -0.000217      0.000246      0.000342
      3.28823      1.81425     10.28715        -0.000043      0.000574      0.000517
      4.77851      5.16451     11.32964        -0.000243     -0.000924     -0.000075
      3.00358      8.01773      2.91385        -0.000253     -0.000129      0.000143
      0.81861      1.42454      5.55641        -0.000165      0.000440      0.000249
      3.16366     10.63885      2.07167        -0.000155      0.000149     -0.000003
      2.37471     -2.74637      9.60811         0.000059     -0.000303      0.000112
      0.73329     -0.02007      1.22020        -0.000079     -0.000013     -0.000225
      0.76011      2.72532      0.35001         0.000027      0.001000      0.000229
      2.55302      3.31628      2.51172         0.000131      0.000416     -0.000384
      4.79415     -1.37318      9.28651         0.000691     -0.000153     -0.000221
      0.45731      8.49651      7.59807        -0.000181     -0.000346     -0.000088
      0.73687      5.73820      8.68172        -0.000367      0.000843      0.000239
      3.22185      7.27268      8.08238        -0.000051     -0.000119     -0.000165
      3.26034     -0.61279     11.20035         0.000436     -0.000102     -0.000542
      0.52212      0.67893     10.72026        -0.000036     -0.000165      0.000199
      4.71652      6.46916      6.12520         0.000446     -0.000420     -0.000373
      2.45900      7.66902      5.65619         0.000149      0.000286      0.000061
      2.53305     -0.12468      8.76726         0.000432      0.000084     -0.000021
      4.77301      1.01326      8.28316         0.000097      0.000203      0.000198
      3.36106     -2.51441      7.06892        -0.000392      0.000215      0.000442
      3.24712      1.02027      0.79403        -0.000305      0.000056     -0.000261
      2.24870      6.07711      1.39484        -0.000029     -0.000400     -0.000606
      0.76356      6.88085      3.39808         0.000010     -0.000524     -0.000239
      0.07759     -0.56455      4.07961         0.000217      0.000378      0.000193
      2.31512      0.62168      3.59978         0.000032     -0.000149      0.000168
      2.27813      8.50311      0.47976        -0.000501      0.000458      0.000700
      0.74306      9.26594      2.39138        -0.000646      0.000346      0.000474
      0.80860     -0.94995      6.54542         0.000124      0.000125     -0.000329
      3.07655      0.22569      6.02629        -0.000064     -0.000512     -0.000167
      0.77964      3.30154      9.63229        -0.000287      0.000023     -0.000125
      2.98375      4.57401      9.16734        -0.000069     -0.000133      0.000241
      4.79906      2.15329      2.99965         0.000474     -0.001018     -0.000402
      3.29809      2.93790      4.96608        -0.000233     -0.000378     -0.000275
     -0.00441      3.75130      7.21604         0.000270      0.000346     -0.000281
      2.23728      4.95742      6.71436         0.000338      0.000179      0.000004
      4.75674      4.58976      2.04643         0.000312      0.000033      0.000184
      3.25501      5.31983      4.00136        -0.000348      0.000807      0.000236
      4.80649      7.90963     10.45918        -0.000003      0.000008      0.000144
      2.29279      6.87040     10.88459         0.000131     -0.000037      0.000212
      3.96818      8.06950      6.61116        -0.000006     -0.000272      0.000059
      4.02903      0.22828      9.75679        -0.000250     -0.000005     -0.000275
      1.56803     -0.17535      5.07052        -0.000057      0.000387     -0.000082
      1.50828      7.66373      1.92372         0.000402     -0.000406     -0.000044
      1.49846      4.14946      8.18157        -0.000116     -0.000143     -0.000281
      4.03767      3.74281      3.49759         0.000035      0.000461      0.000475
      1.55993     -3.33307     11.20194         0.000101     -0.000649     -0.000503
      3.97943     11.22335      0.47752        -0.000021      0.000731      0.000336
 -----------------------------------------------------------------------------------
    total drift:                               -0.004724      0.004942      0.001764
```

### From the stresses to their changes

With a finite basis, VASP's normal stresses carry an offset, which its energies don't, and which falls as one over the volume. It can be read from any strain that changes the volume, provided that both its cells settled and stayed in the same state. Between the two signs, Simpson's rule gives the work per volume as (σ₊ + 4σ₀ + σ₋)·ε/3, and the excess of that over the rise in energy per volume, divided by the change in relative volume, is the offset.

| strain | work (MPa) | rise in energy (MPa) | change in relative volume | offset (GPa) |
| --- | --- | --- | --- | --- |
| 1 | 9.77 | 0.05 | 0.020 | 0.486 |
| 2 | 9.52 | -0.07 | 0.020 | 0.480 |
| 3 | 9.28 | -0.33 | 0.020 | 0.481 |

Their median, 0.481 GPa, times the unstrained volume over the cell's own, is taken off every normal stress from here on. The values span 0.006 GPa. That leaves the unstrained cell with a stress of 0.014 0.000 -0.009 -0.009 -0.002 -0.004 GPa.

Strain 1. Less the offset, the relaxed stress is 0.280 0.101 0.066 -0.026 -0.002 -0.001 GPa, and the opposite strain's -0.287 -0.117 -0.090 0.010 -0.005 -0.006. Half their difference is 0.283 0.109 0.078 -0.018 0.002 0.002 GPa. From the first points, with the atoms clamped, it is 2.385 0.878 1.130 0.117 0.515 0.206 GPa. The atoms relaxed away from where the strain put them. Taking half the difference between the two signs, the root mean square and the largest shift of each element are, in mÅ: F 12.5 and 18.7; Mo 2.8 and 3.4; Hf 9.8 and 10.1.

Strain 2. Less the offset, the relaxed stress is 0.117 0.251 0.080 -0.030 -0.006 -0.008 GPa, and the opposite strain's -0.095 -0.279 -0.105 0.015 0.007 0.004. Half their difference is 0.106 0.265 0.093 -0.022 -0.006 -0.006 GPa. From the first points, with the atoms clamped, it is 0.893 2.666 0.877 0.287 -0.334 -0.588 GPa. The atoms relaxed away from where the strain put them. Taking half the difference between the two signs, the root mean square and the largest shift of each element are, in mÅ: F 12.8 and 22.1; Mo 4.1 and 6.5; Hf 8.3 and 8.5.

Strain 3. Less the offset, the relaxed stress is 0.088 0.092 0.278 0.027 -0.010 -0.002 GPa, and the opposite strain's -0.076 -0.097 -0.341 -0.056 0.012 -0.005. Half their difference is 0.082 0.095 0.310 0.041 -0.011 0.002 GPa. From the first points, with the atoms clamped, it is 1.136 0.869 2.392 -0.412 -0.283 0.342 GPa. The atoms relaxed away from where the strain put them. Taking half the difference between the two signs, the root mean square and the largest shift of each element are, in mÅ: F 10.4 and 16.1; Mo 1.8 and 2.4; Hf 1.1 and 1.4.

Strain 4. Less the offset, the relaxed stress is -0.017 -0.045 0.049 0.121 0.003 -0.008 GPa, and the opposite strain's 0.038 0.024 -0.079 -0.150 0.002 0.001. Half their difference is -0.027 -0.034 0.064 0.135 0.001 -0.005 GPa. From the first points, with the atoms clamped, it is 0.175 0.429 -0.619 1.293 0.507 -0.514 GPa. The atoms relaxed away from where the strain put them. Taking half the difference between the two signs, the root mean square and the largest shift of each element are, in mÅ: F 12.7 and 19.2; Mo 3.7 and 4.4; Hf 5.3 and 5.4.

Strain 5. Less the offset, the relaxed stress is 0.025 0.002 -0.025 -0.011 0.132 -0.014 GPa, and the opposite strain's 0.012 0.004 -0.007 -0.014 -0.138 -0.001. Half their difference is 0.006 -0.001 -0.009 0.002 0.135 -0.007 GPa. From the first points, with the atoms clamped, it is 0.782 -0.491 -0.414 0.507 1.721 0.156 GPa. The atoms relaxed away from where the strain put them. Taking half the difference between the two signs, the root mean square and the largest shift of each element are, in mÅ: F 12.6 and 19.8; Mo 4.0 and 6.4; Hf 6.2 and 7.0.

Strain 6. Less the offset, the relaxed stress is 0.012 -0.014 -0.011 -0.012 -0.009 0.128 GPa, and the opposite strain's 0.004 0.000 -0.014 -0.003 0.004 -0.131. Half their difference is 0.004 -0.007 0.001 -0.004 -0.007 0.130 GPa. From the first points, with the atoms clamped, it is 0.315 -0.873 0.519 -0.513 0.156 1.385 GPa. The atoms relaxed away from where the strain put them. Taking half the difference between the two signs, the root mean square and the largest shift of each element are, in mÅ: F 14.5 and 22.3; Mo 3.9 and 5.2; Hf 14.7 and 15.3.

### Checks

The energies give a second estimate of each strain's stiffness, ε·Cε/|ε|², which owes nothing to the stresses. It can be much noisier, since the number of plane waves changes in steps with the cell, and so is only a check against gross errors. The sag is the work done on a cell, by the trapezoid rule, less its rise in energy, as a mean over the two signs. It is near zero if the response is linear, and large if the atoms or electrons fell into another state.

| strain | stiffness from the stresses (GPa) | from the energies (GPa) | mean sag (meV/atom) | largest shift of an atom (mÅ) | largest stress that the fit misses (GPa) |
| --- | --- | --- | --- | --- | --- |
| 1 | 28.3 | 26.6 | 0.007 | 20.4 | 0.002 |
| 2 | 26.5 | 27.8 | -0.006 | 22.3 | 0.004 |
| 3 | 31.0 | 33.8 | -0.012 | 17.3 | 0.003 |
| 4 | 9.0 | 10.1 | -0.010 | 19.5 | 0.001 |
| 5 | 9.0 | 9.3 | -0.003 | 20.9 | 0.003 |
| 6 | 8.6 | 8.8 | -0.002 | 24.3 | 0.001 |

To test the k-mesh, strain 1's relaxed cells were calculated again on a 5×2×2 mesh, without relaxing further. Less the offset, the stress came out, in GPa, as:

```
strain 1          0.2800 0.1013 0.0662 -0.0261 -0.0017 -0.0021
strain 1 reversed -0.2866 -0.1167 -0.0899 0.0099 -0.0052 -0.0052
```

Divided by the strain's smallest component, 1%, the change in half their difference moves a constant by at most 0.09 GPa.

To test the strain's size, strain 6 was repeated at half of it.

For ε₆ = 0.75%, the points were:

```
point 1
DAV:  12    -0.531351175889E+03    0.17276E-05   -0.10380E-05  5472   0.182E-02
   1 F= -.53135118E+03 E0= -.53135118E+03  d E =-.162703E-17
  in kB      -6.32043    -0.19857    -7.10194    -6.91555     2.68423    -0.76712
  largest force 180.9 meV/Å
point 2
DAV:   8    -0.531361335929E+03    0.23035E-05   -0.13820E-05  6232   0.229E-02
   1 F= -.53136134E+03 E0= -.53136134E+03  d E =-.212563E-16
  in kB      -4.93319    -4.84701    -4.68260    -0.28041     0.03098     0.08060
  largest force 11.3 meV/Å
point 3
DAV:   7    -0.531361544091E+03   -0.66002E-06   -0.21263E-06  3616   0.120E-02
   1 F= -.53136154E+03 E0= -.53136154E+03  d E =-.158545E-16
  in kB      -4.97427    -4.82841    -4.70200    -0.49779     0.07976     0.05339
  largest force 7.1 meV/Å
point 4
DAV:  12    -0.531314253426E+03   -0.11295E-05   -0.50481E-06  3936   0.136E-02
   1 F= -.53131425E+03 E0= -.53131425E+03  d E =-.232049E-16
  in kB      -5.88357    -6.78262    -6.24221    -2.99746     0.80687     0.91031
  largest force 154.1 meV/Å
point 5
DAV:  14    -0.531361448829E+03   -0.58717E-08   -0.39619E-06  3624   0.824E-03
   1 F= -.53136145E+03 E0= -.53136145E+03  d E =-.129379E-16
  in kB      -4.84019    -4.57716    -4.57746    -0.73199     0.12588    -0.00087
  largest force 7.8 meV/Å
point 6
DAV:  14    -0.531361516613E+03   -0.48021E-09   -0.22556E-08  3328   0.849E-04
   1 F= -.53136152E+03 E0= -.53136152E+03  d E =-.134031E-16
  in kB      -4.95502    -4.71037    -4.70670    -0.70094     0.12969     0.04835
  largest force 3.8 meV/Å
point 7
DAV:  14    -0.531361533730E+03   -0.49768E-08   -0.39612E-08  3304   0.116E-03
   1 F= -.53136153E+03 E0= -.53136153E+03  d E =-.169789E-16
  in kB      -5.04799    -4.90827    -4.86497    -0.54989     0.12156     0.10527
  largest force 8.0 meV/Å
point 8
DAV:  14    -0.531361568713E+03    0.13897E-08   -0.33566E-08  3216   0.944E-04
   1 F= -.53136157E+03 E0= -.53136157E+03  d E =-.152612E-16
  in kB      -4.95018    -4.74930    -4.72174    -0.62464     0.11634     0.05248
  largest force 1.4 meV/Å
point 9
DAV:  14    -0.531361568694E+03   -0.68394E-09   -0.50029E-10  3216   0.147E-04
   1 F= -.53136157E+03 E0= -.53136157E+03  d E =-.152535E-16
  in kB      -4.95196    -4.75104    -4.72348    -0.62463     0.11634     0.05244
  largest force 1.0 meV/Å
```

For ε₆ = −0.75%, the points were:

```
point 1
DAV:  12    -0.531351446171E+03    0.99622E-06   -0.10398E-05  5528   0.198E-02
   1 F= -.53135145E+03 E0= -.53135145E+03  d E =-.441857E-16
  in kB      -3.24872    -9.00076    -1.99037     6.94027    -2.44885     0.78571
  largest force 181.2 meV/Å
point 2
DAV:   9    -0.531361540657E+03   -0.44559E-06   -0.31216E-06  3640   0.109E-02
   1 F= -.53136154E+03 E0= -.53136154E+03  d E =-.941884E-17
  in kB      -4.87532    -4.62580    -4.74160     0.31922     0.14834    -0.04182
  largest force 11.4 meV/Å
point 3
DAV:   7    -0.531361599007E+03   -0.17163E-05   -0.93949E-06  5432   0.217E-02
   1 F= -.53136160E+03 E0= -.53136160E+03  d E =-.140013E-16
  in kB      -5.17477    -4.78654    -4.93302     0.62165     0.15493    -0.07414
  largest force 8.6 meV/Å
point 4
DAV:   6    -0.531361531314E+03   -0.92656E-06   -0.29461E-06  3512   0.113E-02
   1 F= -.53136153E+03 E0= -.53136153E+03  d E =-.167895E-16
  in kB      -4.99068    -4.83747    -4.74651     0.84664     0.06554    -0.03754
  largest force 4.3 meV/Å
point 5
DAV:  14    -0.531361630512E+03    0.42128E-08   -0.35426E-08  3288   0.954E-04
   1 F= -.53136163E+03 E0= -.53136163E+03  d E =-.186120E-16
  in kB      -4.90635    -5.13558    -4.66327     1.07631    -0.06919     0.02454
  largest force 13.2 meV/Å
point 6
DAV:  14    -0.531361750039E+03    0.36380E-09   -0.40654E-08  3264   0.100E-03
   1 F= -.53136175E+03 E0= -.53136175E+03  d E =-.149368E-16
  in kB      -4.93901    -4.81848    -4.70408     0.72462     0.05992    -0.01394
  largest force 2.1 meV/Å
point 7
DAV:  14    -0.531361769039E+03   -0.19500E-08   -0.27817E-08  3256   0.944E-04
   1 F= -.53136177E+03 E0= -.53136177E+03  d E =-.134101E-16
  in kB      -4.92395    -4.76629    -4.71579     0.62880     0.10414    -0.02806
  largest force 2.6 meV/Å
point 8
DAV:  14    -0.531361769036E+03    0.13169E-08   -0.55874E-10  3216   0.170E-04
   1 F= -.53136177E+03 E0= -.53136177E+03  d E =-.134152E-16
  in kB      -4.92486    -4.76701    -4.71661     0.62881     0.10418    -0.02811
  largest force 2.6 meV/Å
```

Less the offset, the relaxed stress is 0.014 -0.006 -0.008 -0.012 -0.005 0.062 GPa, and the opposite strain's 0.012 -0.004 -0.009 -0.010 0.003 -0.063. Half their difference is 0.001 -0.001 0.000 -0.001 -0.004 0.063 GPa. Doubled, that is 0.003 -0.002 0.001 -0.001 -0.008 0.125 GPa, against the whole strain's 0.004 -0.007 0.001 -0.004 -0.007 0.130. The difference has a part of 0.0011 GPa that is common to the three normal stresses, and at most 0.0043 GPa besides. The first is read as noise in the pressure, which any strain would have, and over a normal strain of 1% it is 0.11 GPa in a constant. The second holds noise as well as any curvature, and over the whole strain's smallest component, 1.5%, it is 0.28 GPa.

### The tensor

A least-squares fit of a tensor with the crystal's symmetry to all these stresses has 15 to spare. It leaves at most 0.39 GPa unexplained in a constant, and a standard deviation of 0.18 GPa. With the atoms relaxed it is, in GPa:

```
    28.3     10.7      8.0     -1.8      0.4      0.3
    10.7     26.5      9.4     -2.3     -0.2     -0.5
     8.0      9.4     31.0      4.2     -0.7      0.1
    -1.8     -2.3      4.2      9.0      0.1     -0.3
     0.4     -0.2     -0.7      0.1      9.0     -0.5
     0.3     -0.5      0.1     -0.3     -0.5      8.6
```

With the atoms clamped it is:

```
   238.5     88.5    113.3     11.7     51.9     20.9
    88.5    266.6     87.3     28.6    -32.9    -58.4
   113.3     87.3    239.2    -41.2    -27.8     34.5
    11.7     28.6    -41.2     86.2     33.8    -34.2
    51.9    -32.9    -27.8     33.8    114.8     10.4
    20.9    -58.4     34.5    -34.2     10.4     92.4
```

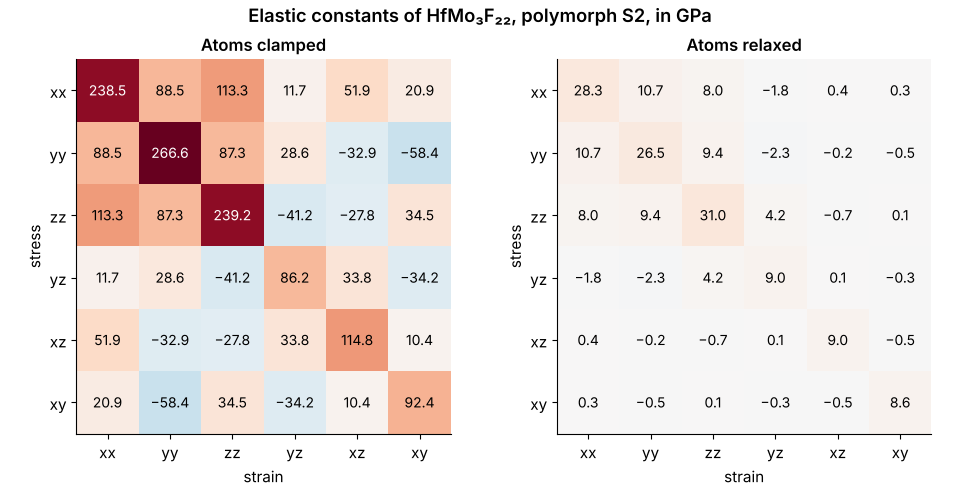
The elastic constants of polymorph S2 in GPa, with the atoms carried along by the strain (left) and after they relax (right). The atoms' own relaxation lowers the six diagonal constants by 87 to 92%.

The error bar of a constant is taken as the root of the summed squares of the fit's scatter, the change with the mesh and the change with the size of the strain, which is √(0.18² + 0.09² + 0.28²) = 0.35 GPa. A constant with an index of 1, 2 or 3 also has the noise in the pressure, which makes √(0.35² + 0.11²) = 0.37 GPa. It covers those alone, as far as the runs here test them. It leaves out the cutoff, the Fourier grids, the limit on forces, the stress left in the unstrained cell, the functional's error and the effect of temperature.

A crystal is mechanically stable if every strain costs energy, which needs all six eigenvalues to be positive in Kelvin's form, where each shear's row and column is multiplied by √2. They are 12.0, 15.9, 17.7, 18.7, 27.5 and 47.4 GPa. It is mechanically stable, since the tensor's least eigenvalue is 12.0 GPa, for a strain in the proportions ε₁ = 0.07, ε₂ = 0.41, ε₃ = −0.46, ε₄ = 1, ε₅ = −0.08, ε₆ = 0.19. This tests uniform strains only. The atoms relax within each strained cell's own size and symmetry, so an unstable vibration need not show.

### A polycrystal's moduli

The compliance is the tensor's inverse. In 1/TPa it is:

```
   43.60   -13.96    -8.37     9.19    -2.97    -1.86
  -13.96    49.66   -13.63    16.21     0.88     4.17
   -8.37   -13.63    42.08   -24.94     3.52    -1.83
    9.19    16.21   -24.94   128.56    -2.72     5.41
   -2.97     0.88     3.52    -2.72   111.95     5.85
   -1.86     4.17    -1.83     5.41     5.85   116.63
```

Voigt's bound gives every grain the same strain. With A = C₁₁ + C₂₂ + C₃₃ = 85.8, B = C₁₂ + C₁₃ + C₂₃ = 28.1 and D = C₄₄ + C₅₅ + C₆₆ = 26.7 GPa, the bulk modulus is (A + 2B)/9 = 15.8 GPa and the shear modulus (A − B + 3D)/15 = 9.2 GPa. Reuss's bound gives every grain the same stress. The same sums of the compliance are A′ = 135.34, B′ = -35.96 and D′ = 357.15 per TPa, so the bulk modulus is 1/(A′ + 2B′) = 15.8 GPa and the shear modulus 15/(4A′ − 4B′ + 3D′) = 8.5 GPa.

Hill's means of the two bounds are K = 15.8 GPa and G = 8.9 GPa. Young's modulus is then 9KG/(3K + G) = 22.4 GPa, and Poisson's ratio (3K − 2G)/(6K + 2G) = 0.263. The universal index of anisotropy comes from the ratios of the bounds, as 5 × 9.179/8.539 + 15.781/15.767 − 6 = 0.38, where an isotropic solid has 0.

Pugh's ratio K/G is 1.78. The larger it is, the more easily the crystal shears for its resistance to compression.

### How it depends on direction

Written with four indices, C_ijkl is the entry of Voigt's matrix, and S_ijkl is that of the compliance above, halved for each of its two pairs of indices that is a shear. Along a unit vector n, Young's modulus is 1/(S_ijkl n_i n_j n_k n_l), and the linear compressibility, by which a pressure shortens that direction, is S_ijkk n_i n_j. The shear modulus and Poisson's ratio also depend on a second direction at right angles, so the table has their ranges. The squares of the three sound speeds are the eigenvalues of C_ijkl n_j n_l over the density. The directions are those of the conventional cell.

| direction | Young's modulus (GPa) | linear compressibility (1/TPa) | shear modulus (GPa) | Poisson's ratio | sound speeds (km/s) |
| --- | --- | --- | --- | --- | --- |
| [1 0 0] | 22.9 | 21.27 | 8.3 to 9.3 | 0.13 to 0.38 | 1.41, 1.49, 2.61 |
| [0 1 0] | 20.1 | 22.08 | 7.7 to 8.7 | 0.27 to 0.29 | 1.41, 1.47, 2.54 |
| [0 0 1] | 17.4 | 20.18 | 9.2 to 12.0 | 0.21 to 0.44 | 1.49, 1.72, 2.49 |
| [1 1 0] | 19.8 | 22.13 | 8.0 to 8.9 | 0.24 to 0.33 | 1.45, 1.46, 2.53 |
| [1 −1 0] | 21.8 | 21.79 | 7.6 to 8.3 | 0.22 to 0.30 | 1.39, 1.46, 2.58 |
| [1 0 1] | 17.8 | 20.73 | 8.6 to 12.2 | 0.21 to 0.42 | 1.45, 1.74, 2.47 |
| [1 0 −1] | 19.7 | 19.93 | 7.8 to 12.0 | 0.16 to 0.45 | 1.37, 1.73, 2.56 |
| [0 1 1] | 28.6 | 20.89 | 6.7 to 8.4 | 0.16 to 0.24 | 1.29, 1.42, 2.84 |
| [0 1 −1] | 21.5 | 21.21 | 6.7 to 9.3 | 0.19 to 0.36 | 1.31, 1.49, 2.59 |
| [1 1 1] | 25.0 | 21.40 | 6.6 to 10.0 | 0.19 to 0.28 | 1.27, 1.56, 2.74 |
| [1 1 −1] | 22.3 | 21.12 | 6.6 to 9.1 | 0.16 to 0.36 | 1.30, 1.49, 2.61 |
| [1 −1 1] | 21.5 | 21.31 | 6.9 to 9.0 | 0.19 to 0.35 | 1.32, 1.48, 2.59 |
| [1 −1 −1] | 26.4 | 20.47 | 6.9 to 9.2 | 0.16 to 0.30 | 1.31, 1.50, 2.79 |

Over all directions, given as Cartesian unit vectors, Young's modulus runs from 16.9 GPa along (0.13, -0.46, 0.88) to 32.4 GPa along (-0.05, 0.36, 0.93), and the linear compressibility runs from 19.73 per TPa along (-0.42, -0.05, 0.91) to 22.24 per TPa along (0.39, 0.89, 0.23). The shear modulus runs from 6.0 to 12.3 GPa, and Poisson's ratio from 0.10 to 0.46.

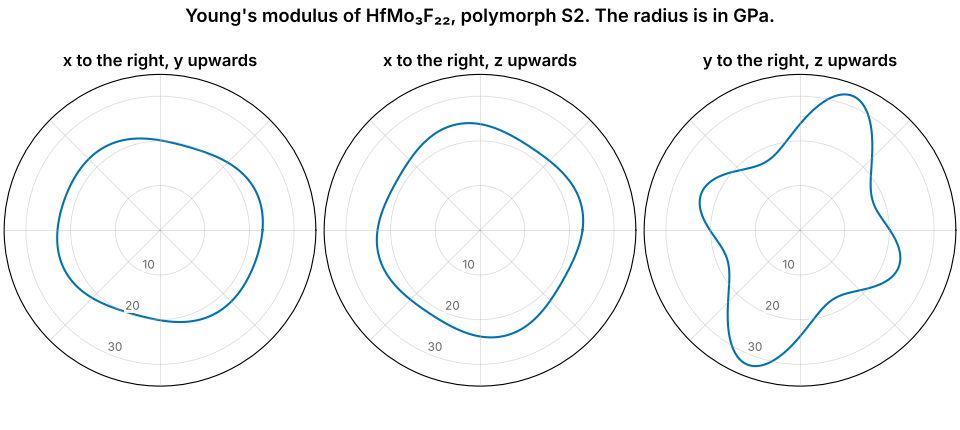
Young's modulus of polymorph S2 along each direction in the three Cartesian planes. An isotropic solid would give three equal circles. Over all directions, in these planes or not, it runs from 16.9 to 32.4 GPa.

### Sound and the Debye temperature

With the standard atomic masses, the cell's 1768.61 u in 705.72 Å³ make a density ρ of 4.161 g/cm³. In a polycrystal the longitudinal speed is √((K + 4G/3)/ρ) = 2.575 km/s and the transverse √(G/ρ) = 1.459 km/s. With these as v_l and v_t, Debye's mean speed is v = [(2/v_t³ + 1/v_l³)/3]^(−1/3) = 1.622 km/s. Averaging the single crystal's own 1/v³ over directions gives 1.611 km/s instead. With 52 atoms in the cell, Debye's wave number is k_D = (6π² N/V)^(1/3) = 1.6341 per Å, and the Debye temperature is ħ k_D v/k_B = 202 K. It governs the lattice's heat capacity at low temperatures, and ignores the optical branches.

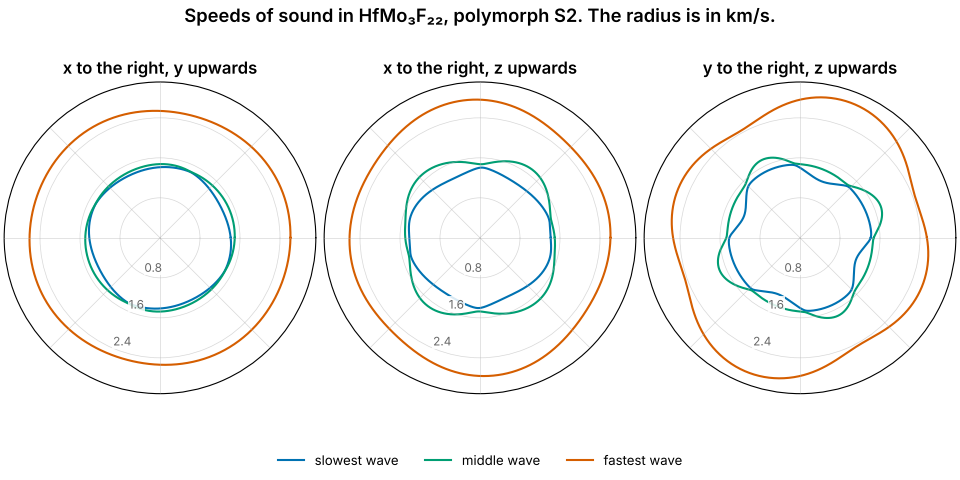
The phase speeds of the three sound waves of polymorph S2 along each direction in the three Cartesian planes. In these planes the slowest falls to 1.20 km/s, and the fastest reaches 2.89 km/s.

For error bars, the working above was repeated on 1,000 tensors. In each, every independent constant was shifted by a Gaussian draw with a standard deviation of 0.35 GPa. The noise in the pressure, 0.11 GPa, was drawn once for all the constants whose indices are both at most 3, and separately for each that has one such index. Half the range that holds the middle 68% of the results gives K = 15.8 ± 0.2 GPa, G = 8.9 ± 0.2 GPa, a Young's modulus of 22.4 ± 0.3 GPa, a Poisson's ratio of 0.263 ± 0.004, a longitudinal speed of 2.57 ± 0.01 km/s, a transverse speed of 1.46 ± 0.01 km/s and a Debye temperature of 202 ± 2 K. These leave out the uncertainty of Hill's mean itself, which the bounds put within ±0.0 GPa for K and ±0.3 GPa for G.

### Films

A film that is held to a substrate has an equal strain e in its plane and no stress on its faces. Its energy per volume is M e², where M is the plane's biaxial modulus, and its strain along the normal is proportional to e. The tensor gives these for the low-index planes:

| plane | biaxial modulus (GPa) | normal strain over e | energy at a misfit of 2% (meV/atom) |
| --- | --- | --- | --- |
| (1 0 0) | 31.9 | -0.66 | 1.1 |
| (0 1 0) | 26.7 | -0.89 | 0.9 |
| (0 0 1) | 30.8 | -0.67 | 1.0 |
| (1 1 0) | 31.5 | -0.69 | 1.1 |
| (1 0 1) | 31.8 | -0.67 | 1.1 |
| (1 0 −1) | 29.4 | -0.74 | 1.0 |
| (1 −1 0) | 29.6 | -0.74 | 1.0 |
| (0 1 1) | 35.0 | -0.51 | 1.2 |
| (0 1 −1) | 30.3 | -0.73 | 1.0 |
| (1 1 1) | 30.5 | -0.73 | 1.0 |
| (1 1 −1) | 32.3 | -0.64 | 1.1 |
| (1 −1 1) | 32.7 | -0.63 | 1.1 |
| (1 −1 −1) | 28.2 | -0.79 | 1.0 |

### How far to trust it

These are the constants of a perfect crystal at 0 K without vibrations. Warming usually softens a crystal, and pores soften a polycrystal much more. No error bar here covers the functional's own error.

## Ideal strength of HfMo3F22, polymorph S2

The ideal strength is the highest stress that a perfect crystal bears before it gives way. A real one fails at its flaws far sooner, but the ideal strength sets the limit, and shows which bonds go first and whether shear or tension is the easier way to fail.

The settings and the unstrained structure are those of the elastic constants: VASP with plane waves up to 600 eV and r²SCAN+rVV10, in a cell of 52 atoms with a 4×2×2 k-mesh. There is no spin polarisation or spin–orbit coupling. A load is applied in steps, each to the last one's relaxed cell. One strain is imposed, and the other five and the atoms relax until those stresses match the unstrained cell's, to forces under 10 meV/Å, or 20 after eight points. A relaxation starts from a guess in the open learned potential PET-OMat, where that stays near the start. That guess could break a bond too soon, so where the stress falls by over 3% straight after its highest, the step is done again without it. A load ends once its stress has fallen by about 2% from its highest, or after twelve steps, or at a step that doesn't settle. So only the first peak is found, which may be a slip or a change of structure rather than a fracture. The first pull is across the most widely spaced planes. The shear slides the most widely spaced planes along their shortest repeat, in one sense only. The cell keeps whatever symmetry the load leaves it, so a weaker way of failing that breaks that symmetry, or needs a larger cell, would be missed. The numbers of k-points and of points in the Fourier grids stay as they were, so along a stretch the k-mesh gets finer and the grids coarser.

For each point the listings have VASP's last cycle, its energy in eV and its stress, and then the largest force. The stress is in kbar, in the order xx, yy, zz, xy, yz, zx, and is positive in compression. In the tables it is multiplied by −0.1 and resolved on the load. It is the true stress, and the strain is the engineering one. Normal stresses first have the finite basis's offset taken off, which is 0.481 GPa, with tension positive, times the unstrained volume over the cell's own. The unstrained cell keeps a stress of 0.014 0.000 -0.009 -0.009 -0.002 -0.004 GPa, with tension positive and in the order xx, yy, zz, yz, xz, xy. Indices are the conventional cell's, and Cartesian directions refer to the frame that has x along a and y along b. The unstrained cell's last point was:

```
DAV:  14    -0.531362989091E+03   -0.29104E-10   -0.41082E-10  3192   0.146E-04
   1 F= -.53136299E+03 E0= -.53136299E+03  d E =-.131467E-16
  in kB      -4.94355    -4.80532    -4.71595     0.03811     0.09497     0.01508
```

Gaps are followed on the k-mesh alone, whose points are in the calculated cell's reciprocal vectors, so the true one may be smaller.

The levels, in eV, are:

```
on the mesh  k = 0.5000 0.0000 0.5000  highest filled -2.3856  lowest empty 1.7840
on the mesh  k = 0.0000 0.0000 0.0000  highest filled -2.3959  lowest empty 1.7674
```

The gap is 1.7674 − (-2.3856) = 4.1530 eV.

### The pull across (0 0 1)

In Cartesian axes the pull is along (0.00, 0.00, 1.00). Each step adds a strain of 4% to the last cell. Step 2, where the stress falls, started without a guess.

Step 1:

```
point 1
DAV:  10    -0.530576715403E+03   -0.22770E-05   -0.64453E-06  5160   0.259E-02
   1 F= -.53057672E+03 E0= -.53057672E+03  d E =-.406142E-58
  in kB     -44.51234   -35.72875   -90.72007   -10.90489    12.52602     8.54602
  largest force 1412.5 meV/Å
point 2
DAV:  12    -0.531279622665E+03    0.42058E-06   -0.84645E-06  4960   0.111E-02
   1 F= -.53127962E+03 E0= -.53127962E+03  d E =-.205085E-12
  in kB       1.04573    -0.86183    -0.48415     2.26860    -4.34882    -3.29403
  largest force 368.3 meV/Å
point 3
DAV:  11    -0.531298884550E+03   -0.58698E-06   -0.66615E-06  3832   0.148E-02
   1 F= -.53129888E+03 E0= -.53129888E+03  d E =-.733643E-56
  in kB      -5.23463    -5.41809   -12.49452    -0.28626     0.87955     0.64917
  largest force 86.2 meV/Å
point 4
DAV:  10    -0.531299754269E+03   -0.21504E-06   -0.14851E-06  3504   0.850E-03
   1 F= -.53129975E+03 E0= -.53129975E+03  d E =-.974962E-60
  in kB      -5.36672    -5.17495   -11.66198    -0.24817     0.47786     0.04559
  largest force 17.6 meV/Å
point 5
DAV:   9    -0.531300666686E+03   -0.92771E-06   -0.30615E-06  3600   0.115E-02
   1 F= -.53130067E+03 E0= -.53130067E+03  d E =-.797650E-11
  in kB      -4.91503    -4.38566   -10.62087    -0.17327    -0.15977    -0.39132
  largest force 39.3 meV/Å
point 6
DAV:   7    -0.531301016470E+03   -0.31752E-06   -0.16757E-06  3576   0.122E-02
   1 F= -.53130102E+03 E0= -.53130102E+03  d E =-.102415E-59
  in kB      -4.70042    -4.69079   -10.65097     0.09123     0.00577    -0.05579
  largest force 7.5 meV/Å
```

The last point's cell, positions and forces are:

```
  volume of cell :      719.22
      direct lattice vectors                 reciprocal lattice vectors
     4.976772449 -0.009420534 -0.005580271     0.200936975  0.000782217  0.001833360
    -0.045431159 12.015628915 -0.147284716     0.000194029  0.083616513  0.031885023
    -0.092318150 -4.607719565 12.084023064     0.000095155  0.001019511  0.083143371

 POSITION                                       TOTAL-FORCE (eV/Angst)
 -----------------------------------------------------------------------------------
      2.29263      2.41527      7.93821        -0.000861      0.002419      0.000874
      0.54198      4.07613      4.58044         0.000740      0.000012     -0.001514
      0.04101      7.09980      0.96372        -0.002034     -0.000501     -0.001993
      2.23710     10.17334      4.65368        -0.001086      0.002682     -0.000219
      4.73246      8.66146      5.30014         0.002737      0.002286     -0.005116
      3.25667      1.72435     10.62023         0.000215      0.003273      0.002063
      4.76521      4.92755     11.73331        -0.002201     -0.005376     -0.002574
      3.02428      7.90059      2.91854         0.001453     -0.000255     -0.001519
      0.80136      1.37012      5.74533         0.001728     -0.001654      0.000192
      3.22027     10.51479      1.97405        -0.002048     -0.000720      0.002638
      2.31297     -2.85543     10.06957         0.001838      0.001060     -0.002388
      0.74168      0.00621      1.22209        -0.000718     -0.002874      0.002954
      0.76826      2.73513      0.30948         0.001929      0.006418      0.003283
      2.52753      3.23774      2.63026        -0.001592     -0.000260     -0.001423
      4.75809     -1.48909      9.69633         0.000042     -0.000386     -0.000039
      0.49097      8.29873      7.77162         0.001997      0.000016      0.001114
      0.75421      5.58602      8.94027         0.001330     -0.003480      0.001110
      3.23483      7.09755      8.25337        -0.001858     -0.001930      0.005050
      3.22146     -0.67495     11.57869        -0.000693     -0.002128      0.004952
      0.51426      0.57235     11.08223         0.001804      0.000709      0.001634
      4.72738      6.28976      6.29976        -0.002154      0.001809     -0.000297
      2.47347      7.48914      5.81626        -0.002402     -0.000276     -0.000072
      2.50925     -0.24372      9.12178        -0.001061      0.000545      0.001895
      4.74610      0.87535      8.62757         0.003056      0.002874     -0.004222
      3.29201     -2.51214      7.38752         0.001811     -0.002218      0.000805
      3.22624      1.05207      0.77512         0.001153     -0.000018      0.000534
      2.27458      5.93563      1.41690        -0.001108     -0.001619     -0.001567
      0.78706      6.78258      3.41171        -0.003318     -0.002371      0.004245
      0.06097     -0.62736      4.27739        -0.001429     -0.000380     -0.000943
      2.29444      0.56471      3.79131         0.001829      0.001644     -0.004888
      2.31179      8.33674      0.46262         0.000917      0.001523     -0.004943
      0.77671      9.14915      2.34681         0.000315     -0.000984     -0.000280
      0.79672     -1.00359      6.74226        -0.002117     -0.002419      0.004845
      3.05502      0.17111      6.22830         0.001677      0.000053     -0.000749
      0.79466      3.15989      9.89284        -0.000741     -0.001123      0.006554
      3.00306      4.42277      9.41498         0.001559      0.000098      0.001137
      4.77630      2.07542      3.10463        -0.000564      0.002631     -0.001161
      3.28599      2.86620      5.08465        -0.002496     -0.002038      0.004482
      0.01237      3.59491      7.46908        -0.001058     -0.000518      0.001263
      2.24496      4.79632      6.96066         0.002064      0.001903     -0.004302
      4.73541      4.50113      2.15120         0.000742      0.001320     -0.006642
      3.23825      5.24658      4.10544         0.000645     -0.002353     -0.001002
      4.79040      7.65616     10.82226         0.000546      0.002002     -0.003070
      2.30594      6.60962     11.26964        -0.001089     -0.000258     -0.000669
      3.97694      7.89148      6.77980        -0.001233      0.000067      0.000795
      3.99558      0.12898     10.11816        -0.001499     -0.001752     -0.004792
      1.55207     -0.23101      5.26383         0.002522     -0.001334      0.000447
      1.53733      7.53090      1.92201         0.001787      0.002346      0.004969
      1.51346      3.99640      8.43611        -0.000670      0.003351     -0.002848
      4.01726      3.66512      3.60854        -0.001097     -0.002105      0.001658
      1.50053     -3.40874     11.67799        -0.003089      0.000201     -0.000297
      4.03199     11.07039      0.36607         0.003778      0.000088      0.000035
 -----------------------------------------------------------------------------------
    total drift:                                0.001720      0.004056     -0.002076
```

The levels, in eV, are:

```
on the mesh  k = 0.5000 0.0000 0.5000  highest filled -2.5524  lowest empty 1.6097
on the mesh  k = 0.5000 0.5000 0.5000  highest filled -2.5540  lowest empty 1.6030
```

The gap is 1.6030 − (-2.5524) = 4.1554 eV.

Step 2:

```
point 1
DAV:  12    -0.530413008263E+03    0.60151E-06   -0.18922E-06  4040   0.898E-03
   1 F= -.53041301E+03 E0= -.53041301E+03  d E =-.312632E-42
  in kB     -42.96390   -34.61119   -93.85915   -10.43192    11.86027     8.54366
  largest force 1457.6 meV/Å
point 2
DAV:  12    -0.531140410553E+03    0.11640E-05   -0.69289E-06  4728   0.116E-02
   1 F= -.53114041E+03 E0= -.53114041E+03  d E =-.448926E-43
  in kB       1.20318    -1.35924    -2.28556     2.13357    -4.58343    -3.74038
  largest force 381.1 meV/Å
point 3
DAV:  12    -0.531168602935E+03   -0.25059E-05   -0.42971E-06  3640   0.140E-02
   1 F= -.53116860E+03 E0= -.53116860E+03  d E =-.322327E-36
  in kB      -5.29164    -5.73242   -13.54389    -0.47282     0.74512     0.16011
  largest force 77.9 meV/Å
point 4
DAV:  12    -0.531176277489E+03   -0.87536E-06   -0.25548E-06  3592   0.102E-02
   1 F= -.53117628E+03 E0= -.53117628E+03  d E =-.101805E-39
  in kB      -6.32084    -5.55029   -13.36668    -1.07493     1.22112     0.14926
  largest force 50.4 meV/Å
point 5
DAV:  13    -0.531186033526E+03   -0.90811E-07   -0.16224E-06  3456   0.734E-03
   1 F= -.53118603E+03 E0= -.53118603E+03  d E =-.128245E-44
  in kB      -5.23195    -4.86571   -10.80313    -0.49826     0.77950     0.46402
  largest force 33.1 meV/Å
point 6
DAV:  10    -0.531191952611E+03    0.90471E-06   -0.22526E-05  7544   0.254E-02
   1 F= -.53119195E+03 E0= -.53119195E+03  d E =-.802784E-49
  in kB      -4.60540    -5.01656    -8.26968    -0.06966     0.38022     0.46665
  largest force 28.7 meV/Å
point 7
DAV:   9    -0.531192896625E+03   -0.24409E-06   -0.23859E-06  3656   0.153E-02
   1 F= -.53119290E+03 E0= -.53119290E+03  d E =-.457871E-48
  in kB      -4.72109    -4.75627    -7.72627     0.14511     0.03608     0.02171
  largest force 12.1 meV/Å
point 8
DAV:  14    -0.531188422672E+03    0.32611E-07   -0.13702E-06  3408   0.819E-03
   1 F= -.53118842E+03 E0= -.53118842E+03  d E =-.177805E-51
  in kB      -6.16770    -4.31364    -6.16395     0.15132    -0.70636    -1.25221
  largest force 78.4 meV/Å
point 9
DAV:  11    -0.531193650366E+03    0.83516E-06   -0.53717E-06  3840   0.111E-02
   1 F= -.53119365E+03 E0= -.53119365E+03  d E =-.241882E-47
  in kB      -5.01800    -4.55236    -7.12823     0.11363    -0.15538    -0.30388
  largest force 18.6 meV/Å
```

The last point's cell, positions and forces are:

```
  volume of cell :      720.76
      direct lattice vectors                 reciprocal lattice vectors
     4.993693673 -0.095535681 -0.139004120     0.200544084  0.004655371  0.007272957
    -0.250655807 11.566938350 -0.492351839     0.002606813  0.087923829  0.033220332
    -0.349432112 -4.788114364 12.700061255     0.002296046  0.003459556  0.080107256

 POSITION                                       TOTAL-FORCE (eV/Angst)
 -----------------------------------------------------------------------------------
      1.99778      1.99101      8.19285        -0.001174     -0.006549      0.000553
      0.37403      3.84387      4.57547        -0.004292     -0.000740     -0.004143
      4.75652      6.56592      0.73880         0.008148      0.001013      0.009512
      1.86034      9.51215      4.54451        -0.002154     -0.000001      0.004582
      4.37477      8.02536      5.16387         0.002960      0.007522     -0.005674
      3.07791      1.43712     10.83204        -0.000925     -0.000607     -0.002521
      4.24303      4.18197     12.00078        -0.008068      0.012407      0.010339
      2.82055      7.52630      2.68787        -0.004205     -0.002244     -0.002945
      0.68956      1.22010      5.86284         0.001671      0.000409     -0.004558
      3.04887     10.09552      1.60375         0.005529      0.001109     -0.009931
      2.03421     -3.17451     10.55060        -0.005105     -0.000340      0.010668
      0.76773      0.04169      1.20120        -0.002655     -0.001705     -0.003421
      0.83776      2.73458      0.15392         0.007588     -0.008147     -0.004074
      2.29283      2.83200      2.66915         0.002684     -0.001853      0.006033
      4.49868     -1.85119     10.05448        -0.000828     -0.002154      0.002028
      0.21500      7.87418      7.74096         0.004792      0.001011     -0.003375
      0.53072      5.24193      9.03354         0.004801      0.007799     -0.003185
      2.98640      6.63179      8.24832        -0.005112     -0.010297      0.008034
      3.03745     -0.89919     11.93198        -0.004545     -0.007135      0.005703
      0.31856      0.35891     11.42403        -0.002250     -0.000553     -0.007113
      4.39603      5.70535      6.29563        -0.002837     -0.005777      0.002185
      2.13676      6.90463      5.81527         0.003992     -0.000389      0.005774
      2.25417     -0.60316      9.47646         0.005325      0.002213      0.003873
      4.49042      0.45102      8.85149         0.002765      0.003760     -0.004306
      3.21493     -2.59318      7.62047         0.002166      0.003103     -0.004845
      3.26777      1.02301      0.63097         0.000380     -0.001412     -0.003480
      1.99764      5.48691      1.33171         0.001261     -0.000725      0.002977
      0.58295      6.47367      3.31020        -0.001815     -0.004310      0.003070
     -0.13120     -0.85448      4.56382        -0.008286     -0.002568     -0.000894
      2.09438      0.28396      3.91209         0.005904      0.013252     -0.010920
      2.03894      7.82234      0.23045         0.004626      0.002890     -0.005360
      0.57899      8.77675      2.10675         0.000602      0.001421     -0.003576
      0.70513     -1.09819      7.00113        -0.005598     -0.007839      0.006741
      2.94464      0.01452      6.34543         0.000664      0.001387     -0.003778
      0.58303      2.89687     10.14021        -0.007279     -0.007994      0.014264
      2.79078      4.08230      9.48802        -0.008665      0.004591     -0.008040
      4.55434      1.67556      3.12181        -0.003666     -0.007936     -0.000469
      3.14923      2.61052      5.10507        -0.005229     -0.009044      0.012978
     -0.28338      3.17018      7.71701         0.004578      0.000781      0.003585
      1.93707      4.30489      7.05108         0.004702      0.009091     -0.014412
      4.49745      4.02081      2.01447         0.008119      0.011933     -0.011774
      3.08466      4.92465      3.96464        -0.001475      0.009347      0.000609
      4.31698      6.87506     10.95172         0.000489      0.001754      0.003971
      1.81685      5.89595     11.52133        -0.000393     -0.000060      0.005318
      3.67424      7.33940      6.70881        -0.005547      0.000590     -0.006727
      3.77463     -0.19685     10.40448         0.004560      0.006526     -0.002636
      1.40561     -0.41767      5.45377         0.004297     -0.000798      0.008792
      1.30100      7.12111      1.75805        -0.008823     -0.006603     -0.000280
      1.25502      3.61411      8.60163         0.004171      0.000878      0.000401
      3.82854      3.30274      3.55396         0.001283     -0.006443      0.003996
      1.24778     -3.64787     12.19674         0.004886      0.005852     -0.005806
      3.83570     10.56619     -0.04299        -0.002018     -0.006415      0.002261
 -----------------------------------------------------------------------------------
    total drift:                                0.001464      0.003538      0.006494
```

The levels, in eV, are:

```
on the mesh  k = 0.5000 0.0000 0.0000  highest filled -2.5600  lowest empty 1.6035
on the mesh  k = 0.0000 0.5000 0.0000  highest filled -2.5691  lowest empty 1.5836
```

The gap is 1.5836 − (-2.5600) = 4.1436 eV.

The table follows the longest of each kind of bond that the unstrained crystal has, which are the contacts within 1.2 times an atom's nearest distance and under 1 Å longer than the sum of the covalent radii, or else under 1.1 times that sum, counting only a cation's distances to anions. Together, the steps are:

| strain (%) | stress (GPa) | energy (meV/atom) | volume (Å³/atom) | space group | gap on the mesh (eV) | longest Hf–F (Å) | longest Mo–F (Å) |
| --- | --- | --- | --- | --- | --- | --- | --- |
| 0.00 | -0.009 | 0.00 | 13.572 | P-1 | 4.153 | 2.187 | 1.838 |
| 4.00 | 0.593 | 1.19 | 13.831 | P-1 | 4.155 | 2.190 | 1.838 |
| 8.20 | 0.242 | 3.26 | 13.861 | P1 | 4.144 | 2.191 | 1.840 |

In the relaxed steps the other five stresses stay within 0.032 GPa of the unstrained cell's. The first step's rise in stress over its strain is 15.1 GPa, where the elastic tensor, calculated separately, gives 23.8 for a very small one. The work of a step is the mean of stress times volume at its two ends, times its logarithmic strain, summed over the components. Up to step 1 that comes to 1.0 meV per atom, against a rise in energy of 1.2.

The highest stress is 0.59 GPa, at step 1, so the peak lies at a strain between 0.0 and 8.2%. If the curve bends downwards, no step rises by more than the one before it, so the peak is at most 2 × 0.593 − (-0.009) = 1.20 GPa. The strength is then 0.59 to 1.20 GPa. At step 2 the bond that has stretched most in proportion, which need not be the longest, is Hf–F, from 2.19 Å at rest to 2.19.

### The shear on (0 0 −1) along [1 0 0]

In Cartesian axes the plane's normal is (0.00, 0.00, -1.00), and the side that it faces slides along (1.00, 0.00, 0.00). Each step adds a strain of 5.3% to the last cell.

Step 1:

```
point 1
DAV:  12    -0.531291147408E+03    0.10568E-05   -0.92116E-06  5312   0.185E-02
   1 F= -.53129115E+03 E0= -.53129115E+03  d E =-.658350E-11
  in kB      -4.64135    -4.54038    -4.38680     0.21841     0.26079     5.23841
  largest force 37.8 meV/Å
point 2
DAV:  11    -0.531300218451E+03    0.20518E-07   -0.28197E-06  3744   0.183E-02
   1 F= -.53130022E+03 E0= -.53130022E+03  d E =-.150141E-16
  in kB      -6.61254    -6.32320    -6.32393    -0.42949     0.40169     4.61143
  largest force 89.5 meV/Å
point 3
DAV:   9    -0.531305184764E+03    0.80826E-06   -0.38405E-06  3928   0.203E-02
   1 F= -.53130518E+03 E0= -.53130518E+03  d E =-.277751E-16
  in kB      -4.41815    -4.70111    -4.42639     0.01271     0.18135     4.85519
  largest force 25.5 meV/Å
point 4
DAV:   8    -0.531305505223E+03   -0.21095E-05   -0.62277E-06  4088   0.115E-02
   1 F= -.53130551E+03 E0= -.53130551E+03  d E =-.146732E-15
  in kB      -4.79110    -4.72101    -4.52339     0.08622     0.05642     4.74100
  largest force 11.0 meV/Å
point 5
DAV:   7    -0.531305482956E+03   -0.12711E-05   -0.18893E-06  3544   0.119E-02
   1 F= -.53130548E+03 E0= -.53130548E+03  d E =-.257943E-15
  in kB      -4.94798    -4.78676    -4.71338     0.02424     0.09953     4.78309
  largest force 4.2 meV/Å
```

The last point's cell, positions and forces are:

```
  volume of cell :      707.75
      direct lattice vectors                 reciprocal lattice vectors
     4.998228986 -0.001183190  0.003799309     0.200061738  0.000398967  0.012131994
    -0.025613634 12.211425785  0.020800588    -0.000004870  0.081836185  0.031892363
    -0.693674673 -4.515801740 11.587495137    -0.000065588 -0.000147034  0.086238701

 POSITION                                       TOTAL-FORCE (eV/Angst)
 -----------------------------------------------------------------------------------
      1.86966      2.61323      7.69194        -0.000697      0.001778      0.001091
      0.37613      4.17288      4.51189         0.000621      0.000156     -0.000808
     -0.01697      7.27571      0.94607         0.003549     -0.000157      0.000850
      2.03773     -1.76817      4.59090         0.000132     -0.000151     -0.000229
      4.45166      8.91733      5.21511        -0.000651     -0.000163      0.001670
      2.76854      1.87366     10.29167         0.001200      0.000709     -0.000485
      4.19686      5.23797     11.34317         0.000775     -0.002210     -0.001050
      2.93676      8.02992      2.96253        -0.003538      0.000405     -0.001611
      0.56581      1.43747      5.56406         0.000083     -0.000620      0.000606
      3.18087     10.64749      2.05989        -0.000279     -0.001012      0.001110
      1.78812     -2.68526      9.66671        -0.000056      0.001180     -0.001425
      0.72998     -0.02056      1.22074         0.000278     -0.000316     -0.000152
      0.77125      2.72522      0.38338         0.000031      0.001868      0.000288
      2.42395      3.36901      2.50271        -0.000100      0.001048      0.000844
      4.26161     -1.34076      9.34994        -0.000191      0.001480      0.000618
      0.12595      8.48516      7.68371        -0.002366     -0.000567     -0.000959
      0.30930      5.76466      8.71582         0.000542     -0.002903     -0.001385
      2.86484      7.31060      8.09871         0.000104      0.000499     -0.003005
      2.69085     -0.53447     11.21729         0.000116      0.000966     -0.001866
     -0.01171      0.68782     10.77344        -0.002572      0.000037     -0.000470
      4.40405      6.52748      6.15956        -0.000098      0.000217     -0.000592
      2.16195      7.74486      5.66629         0.001803      0.000931      0.000230
      2.03343     -0.06816      8.76028         0.002391      0.000052      0.000929
      4.29727      1.04130      8.32575        -0.000165     -0.000256      0.001270
      2.95762     -2.47815      7.11148        -0.000305     -0.000197      0.000328
      3.22539      1.03588      0.81201         0.000088      0.000382      0.000034
      2.20091      6.08878      1.43052        -0.001923      0.000552      0.001368
      0.67289      6.92019      3.39789         0.000474      0.001144     -0.002381
     -0.15489     -0.51979      4.03719         0.002620      0.000587      0.001395
      2.10412      0.65445      3.62453        -0.000499     -0.000394      0.003324
      2.27757      8.49838      0.50671         0.000030     -0.001450      0.002856
      0.70726      9.30203      2.37543         0.000560     -0.002196     -0.001190
      0.51901     -0.95212      6.50919         0.001036      0.000127     -0.001695
      2.80833      0.21965      6.05692        -0.001945     -0.000633     -0.000208
      0.32800      3.31928      9.63303         0.000449     -0.000597      0.000013
      2.54495      4.59403      9.22209        -0.003099     -0.001136     -0.001303
      4.66040      2.20093      3.01160        -0.001131      0.000564     -0.000385
      3.11880      2.95775      4.96064         0.001397     -0.000569      0.001760
     -0.40891      3.79552      7.21214         0.003827      0.000347      0.001744
      1.84791      5.00785      6.76488        -0.001392     -0.000436     -0.000140
      4.64074      4.64508      2.09283        -0.000580      0.001252     -0.001336
      3.09580      5.35161      4.03097         0.001193      0.000596      0.000281
      4.23873      7.98333     10.50601        -0.000341      0.000030     -0.000173
      1.74314      6.92733     10.91458         0.000023     -0.000676      0.000126
      3.65293      8.12208      6.65768        -0.001143     -0.000894      0.000976
      3.50538      0.27880      9.78693         0.001133     -0.001693      0.001154
      1.31691     -0.15716      5.06603        -0.000847      0.001999     -0.000791
      1.46408      7.68329      1.93665        -0.000111      0.001228      0.000579
      1.07844      4.18276      8.20664        -0.003015      0.001455     -0.001189
      3.88918      3.78232      3.51905         0.002749     -0.003029     -0.000254
      0.90455     -3.30476     11.21243        -0.000038     -0.000447     -0.000356
      4.06390     11.26791      0.51427        -0.000125      0.001114     -0.000004
 -----------------------------------------------------------------------------------
    total drift:                               -0.003809      0.003118      0.003130
```

The levels, in eV, are:

```
on the mesh  k = 0.5000 0.0000 0.5000  highest filled -2.3905  lowest empty 1.7534
on the mesh  k = 0.0000 0.5000 0.0000  highest filled -2.4035  lowest empty 1.7380
```

The gap is 1.7380 − (-2.3905) = 4.1285 eV.

Step 2:

```
point 1
DAV:  10    -0.530429214239E+03   -0.45342E-06   -0.56904E-06  5184   0.197E-02
   1 F= -.53042921E+03 E0= -.53042921E+03  d E =-.210336E-41
  in kB      22.95589   -20.32766    -9.53535     5.84252    19.06771    70.52650
  largest force 1417.7 meV/Å
point 2
DAV:  13    -0.531123555008E+03    0.13509E-06   -0.17328E-06  3688   0.106E-02
   1 F= -.53112356E+03 E0= -.53112356E+03  d E =-.253173E-55
  in kB      -2.23429    -0.96314    -0.19620     2.65377    -0.76607     5.53571
  largest force 189.5 meV/Å
point 3
DAV:  12    -0.531106447747E+03   -0.11698E-05   -0.17652E-06  3656   0.938E-03
   1 F= -.53110645E+03 E0= -.53110645E+03  d E =-.128136E-43
  in kB      -7.27333    -5.21483    -1.56814    -3.21948    -1.51135     7.63688
  largest force 133.2 meV/Å
point 4
DAV:  11    -0.531144373057E+03   -0.15023E-05   -0.35119E-06  3912   0.177E-02
   1 F= -.53114437E+03 E0= -.53114437E+03  d E =-.138856E-46
  in kB      -5.13810    -4.43436    -4.99215     0.12740     0.91556     9.32584
  largest force 53.6 meV/Å
point 5
DAV:   9    -0.531147872725E+03   -0.15464E-05   -0.26029E-06  3880   0.126E-02
   1 F= -.53114787E+03 E0= -.53114787E+03  d E =-.163796E-46
  in kB      -4.90658    -4.48512    -4.19486     0.00997     0.14369     8.36985
  largest force 23.5 meV/Å
point 6
DAV:   8    -0.531147942679E+03   -0.25543E-05   -0.35561E-06  3904   0.156E-02
   1 F= -.53114794E+03 E0= -.53114794E+03  d E =-.277464E-46
  in kB      -5.12158    -4.76188    -4.59838    -0.03879     0.12447     8.19220
  largest force 17.4 meV/Å
point 7
DAV:   8    -0.531148688213E+03   -0.23047E-05   -0.75672E-06  4760   0.119E-02
   1 F= -.53114869E+03 E0= -.53114869E+03  d E =-.134972E-45
  in kB      -5.03369    -4.75796    -4.96198     0.05005     0.26358     8.24080
  largest force 16.4 meV/Å
point 8
DAV:   8    -0.531149071059E+03   -0.14394E-05   -0.28012E-06  3432   0.880E-03
   1 F= -.53114907E+03 E0= -.53114907E+03  d E =-.138215E-45
  in kB      -4.94847    -4.72967    -4.85913     0.09150     0.21380     8.18069
  largest force 8.5 meV/Å
```

The last point's cell, positions and forces are:

```
  volume of cell :      717.16
      direct lattice vectors                 reciprocal lattice vectors
     4.988846636 -0.008357608  0.003788383     0.200430941  0.000565987  0.022570343
    -0.044393325 12.272066400  0.086483610     0.000112497  0.081266833  0.031139146
    -1.302787628 -4.474144838 11.681313997    -0.000065835 -0.000601850  0.085368946

 POSITION                                       TOTAL-FORCE (eV/Angst)
 -----------------------------------------------------------------------------------
      1.40212      2.69220      7.79981        -0.000403     -0.000091      0.000014
      0.19760      4.18879      4.59557        -0.000949     -0.000657      0.001288
     -0.10263      7.32372      0.96834         0.000152     -0.005137      0.004217
      1.79230     -1.74468      4.60912        -0.000428      0.001295      0.000524
      4.09442      9.00920      5.37817        -0.000416     -0.000631      0.000195
      2.22282      1.93776     10.37580        -0.000507      0.000308      0.000240
      3.55771      5.34103     11.48235         0.000494     -0.000547     -0.000247
      2.80359      8.06459      3.05701        -0.000325      0.004534     -0.000627
      0.32482      1.45630      5.60608         0.000744     -0.000445     -0.000171
      3.10552     10.67584      2.09264         0.003711      0.001796     -0.004641
      1.21704     -2.61597      9.79680        -0.003260     -0.002220      0.004706
      0.72083     -0.02578      1.22302        -0.000038      0.000172     -0.000136
      0.76291      2.71703      0.40656         0.000029     -0.000090      0.000218
      2.26987      3.40195      2.53054         0.000012      0.000800     -0.001231
      3.71536     -1.29246      9.48460         0.000157     -0.000386     -0.000169
     -0.28330      8.53694      7.84950        -0.002797      0.000134     -0.002636
     -0.17743      5.83084      8.83233         0.000267     -0.000105     -0.000041
      2.42289      7.37646      8.19714         0.000096     -0.000042      0.000672
      2.10820     -0.45606     11.31427        -0.000105     -0.000344     -0.001035
     -0.56504      0.74739     10.91719         0.000943      0.001513     -0.002238
      4.00062      6.60392      6.28029        -0.000584      0.000467     -0.000487
      1.78476      7.85032      5.75187         0.000714     -0.000971      0.001875
      1.52033     -0.00736      8.83062        -0.000537     -0.000615      0.000970
      3.80143      1.08939      8.45744        -0.000279      0.000081      0.000197
      2.57842     -2.46711      7.19199         0.000514     -0.000401     -0.000162
      3.20869      1.02175      0.82962         0.000225     -0.000212      0.001328
      2.09828      6.12309      1.50975         0.000239      0.000311     -0.000032
      0.52172      6.96971      3.43131         0.000409      0.000204      0.000297
     -0.38082     -0.47009      4.03537         0.002647      0.000561      0.000757
      1.90101      0.68291      3.68739        -0.001139     -0.000048      0.000245
      2.21316      8.51818      0.57505         0.000226      0.000406      0.001432
      0.60819      9.35281      2.40689        -0.000131     -0.000282     -0.000441
      0.23340     -0.94834      6.50964         0.001320      0.001448     -0.001283
      2.54195      0.21174      6.13276        -0.001772      0.001319     -0.001841
     -0.17393      3.39028      9.72488         0.001900      0.002060     -0.002742
      2.05782      4.65981      9.34935        -0.000471     -0.002375      0.004569
      4.50248      2.22833      3.05343        -0.000533      0.000526      0.000064
      2.92364      2.95879      4.98512         0.000349      0.001244     -0.002538
      4.12643      3.86910      7.29072         0.001544      0.001372     -0.003215
      1.39779      5.10127      6.89698        -0.000405     -0.001365      0.002918
      4.50167      4.67028      2.16116        -0.002030     -0.001967      0.002217
      2.92351      5.36776      4.08451        -0.000130     -0.000014     -0.000070
      3.60090      8.08411     10.66500         0.000014     -0.000328      0.000245
      1.11285      7.03703     11.05842         0.000089      0.000229     -0.000882
      3.25369      8.19744      6.78622         0.000462      0.000047     -0.000997
      2.96329      0.33702      9.89811         0.000551     -0.000735      0.000185
      1.07219     -0.13699      5.10013        -0.000299     -0.002675      0.003961
      1.35889      7.72336      1.99078         0.000031      0.000197     -0.003029
      0.60403      4.25820      8.31479        -0.000415      0.002793      0.000808
      3.72115      3.80161      3.56932         0.001389     -0.002349     -0.002780
      0.29146     -3.25936     11.30937         0.003650      0.002148     -0.007301
      4.02996     11.31812      0.57888        -0.004926     -0.000934      0.006831
 -----------------------------------------------------------------------------------
    total drift:                               -0.000448     -0.002384      0.005758
```

The levels, in eV, are:

```
on the mesh  k = 0.5000 0.0000 0.5000  highest filled -2.4826  lowest empty 1.6402
on the mesh  k = 0.0000 0.5000 0.0000  highest filled -2.4919  lowest empty 1.6212
```

The gap is 1.6212 − (-2.4826) = 4.1038 eV.

Step 3:

```
point 1
DAV:  11    -0.530176855518E+03   -0.48323E-06   -0.30232E-06  3856   0.109E-02
   1 F= -.53017686E+03 E0= -.53017686E+03  d E =-.995165E-17
  in kB      20.85276   -19.98189    -6.43618     4.70963    19.47348    74.13580
  largest force 1441.1 meV/Å
point 2
DAV:  12    -0.530916315712E+03   -0.48910E-06   -0.81219E-06  5000   0.145E-02
   1 F= -.53091632E+03 E0= -.53091632E+03  d E =-.119134E-14
  in kB      -1.49124    -0.67886     1.50179     2.14431    -0.57832     8.50819
  largest force 190.1 meV/Å
point 3
DAV:  10    -0.530915187293E+03    0.11319E-06   -0.15965E-05  7128   0.285E-02
   1 F= -.53091519E+03 E0= -.53091519E+03  d E =-.104284E-19
  in kB      -6.84193    -4.50125    -2.28668    -2.49562    -0.20185     9.87878
  largest force 86.9 meV/Å
point 4
DAV:  10    -0.530927311065E+03   -0.25579E-05   -0.11487E-05  5920   0.222E-02
   1 F= -.53092731E+03 E0= -.53092731E+03  d E =-.917392E-72
  in kB      -5.43720    -3.92640    -4.59077    -0.04885     1.26430    10.83935
  largest force 63.1 meV/Å
point 5
DAV:  10    -0.530935014597E+03    0.15731E-07   -0.19982E-06  3592   0.115E-02
   1 F= -.53093501E+03 E0= -.53093501E+03  d E =-.812174E-20
  in kB      -5.82513    -4.60900    -4.55571    -0.40062     0.78513    10.06676
  largest force 21.6 meV/Å
point 6
DAV:  10    -0.530940706737E+03   -0.67885E-06   -0.30797E-06  3584   0.137E-02
   1 F= -.53094071E+03 E0= -.53094071E+03  d E =-.200309E-17
  in kB      -5.41939    -4.38385    -4.67099    -0.19386     0.69403     9.18893
  largest force 25.5 meV/Å
point 7
DAV:  11    -0.530947212304E+03   -0.27526E-06   -0.14385E-06  3528   0.720E-03
   1 F= -.53094721E+03 E0= -.53094721E+03  d E =-.566214E-15
  in kB      -4.57520    -4.06266    -4.92066     0.03707     0.45564     8.42555
  largest force 22.8 meV/Å
point 8
DAV:  11    -0.530956673729E+03   -0.46528E-06   -0.28612E-06  3672   0.990E-03
   1 F= -.53095667E+03 E0= -.53095667E+03  d E =-.176127E-12
  in kB      -3.87712    -3.89271    -5.07185     0.41917     0.20762     7.52837
  largest force 28.0 meV/Å
point 9
DAV:  11    -0.530969620666E+03   -0.50908E-06   -0.29289E-06  3712   0.125E-02
   1 F= -.53096962E+03 E0= -.53096962E+03  d E =-.588278E-11
  in kB      -3.48747    -4.01079    -5.08789     0.83352     0.01523     6.91708
  largest force 47.7 meV/Å
point 10
DAV:   9    -0.530985998001E+03    0.16811E-05   -0.24221E-05  8200   0.288E-02
   1 F= -.53098600E+03 E0= -.53098600E+03  d E =-.468061E-11
  in kB      -3.58663    -4.06190    -5.41115     0.72189     0.24611     7.01118
  largest force 48.1 meV/Å
point 11
DAV:   9    -0.531002047686E+03    0.19970E-05   -0.24418E-05  8488   0.283E-02
   1 F= -.53100205E+03 E0= -.53100205E+03  d E =-.256017E-12
  in kB      -4.51491    -3.95013    -5.89725     0.03752     0.98753     7.48698
  largest force 36.8 meV/Å
point 12
DAV:   9    -0.531020370741E+03    0.16799E-05   -0.25340E-05  8576   0.288E-02
   1 F= -.53102037E+03 E0= -.53102037E+03  d E =-.177767E-14
  in kB      -5.18682    -3.81129    -5.49742    -0.09208     1.37815     7.18639
  largest force 24.2 meV/Å
point 13
DAV:  10    -0.531042603514E+03   -0.34921E-06   -0.32552E-06  3912   0.136E-02
   1 F= -.53104260E+03 E0= -.53104260E+03  d E =-.588947E-20
  in kB      -5.31061    -3.44637    -4.90231    -0.06899     1.61549     6.41396
  largest force 26.7 meV/Å
point 14
DAV:   9    -0.531066212277E+03    0.18683E-05   -0.22972E-05  8032   0.281E-02
   1 F= -.53106621E+03 E0= -.53106621E+03  d E =-.380250E-12
  in kB      -5.83404    -3.77370    -4.97692     0.19181     1.68825     5.44013
  largest force 35.8 meV/Å
point 15
DAV:   9    -0.531091179437E+03    0.18959E-05   -0.19784E-05  7808   0.258E-02
   1 F= -.53109118E+03 E0= -.53109118E+03  d E =-.325331E-16
  in kB      -5.51563    -3.31834    -4.66250     0.17824     1.43165     4.19999
  largest force 37.7 meV/Å
point 16
DAV:   9    -0.531118604923E+03    0.23006E-05   -0.16816E-05  7104   0.250E-02
   1 F= -.53111860E+03 E0= -.53111860E+03  d E =-.114942E-24
  in kB      -5.11677    -3.17802    -4.74330     0.21677     0.95620     2.82429
  largest force 58.5 meV/Å
point 17
DAV:   9    -0.531143605354E+03    0.18498E-05   -0.13219E-05  6312   0.262E-02
   1 F= -.53114361E+03 E0= -.53114361E+03  d E =-.220443E-34
  in kB      -4.17504    -2.82348    -4.45170    -0.13713     0.96100     2.05287
  largest force 64.8 meV/Å
point 18
DAV:   9    -0.531167809110E+03    0.14929E-05   -0.13792E-05  6400   0.290E-02
   1 F= -.53116781E+03 E0= -.53116781E+03  d E =-.879052E-44
  in kB      -3.93657    -3.24358    -4.67834    -0.14161     0.59523     1.53159
  largest force 59.5 meV/Å
```

The last point's cell, positions and forces are:

```
  volume of cell :      715.72
      direct lattice vectors                 reciprocal lattice vectors
     4.973866715 -0.086327194  0.003080972     0.201039204  0.000590756  0.035312073
    -0.240117289 13.175897163  1.146612014     0.001261587  0.073627842  0.026329790
    -1.849707338 -3.756655335 10.593627640    -0.000195018 -0.007969356  0.091536269

 POSITION                                       TOTAL-FORCE (eV/Angst)
 -----------------------------------------------------------------------------------
      0.70166      3.80818      7.46851         0.001165      0.004562     -0.002543
      0.08485      4.57299      4.72837        -0.017723      0.001350     -0.011596
     -0.24013      8.08105      1.50941         0.001452      0.009700      0.010892
      1.47473     -1.27479      4.08472        -0.005609      0.007451     -0.005271
      3.55879     10.31369      5.75178         0.034516      0.027199     -0.031106
      1.58094      2.77138      9.99566         0.001878     -0.001691      0.008007
      2.75579      6.92570     11.22719         0.002096     -0.001035      0.002061
      2.70117      8.60561      3.61966         0.001535     -0.008479     -0.006269
      0.13796      1.80751      5.52607        -0.005992     -0.001404      0.001250
      2.95714     11.35131      3.02566        -0.025818     -0.023093      0.048355
      0.59492     -1.72896      8.85236         0.022706      0.018058     -0.046577
      0.71894     -0.14512      1.20374        -0.001263     -0.004176      0.009280
      0.79544      2.69570      0.64742        -0.004132      0.004050      0.000618
      2.05536      4.06537      2.68049        -0.012620      0.013466      0.002920
      3.08020     -0.29814      8.67454         0.010921     -0.009908     -0.000367
     -0.74128      9.60106      8.12292         0.000358      0.002306     -0.009438
     -0.68031      6.89664      8.86115         0.023036     -0.024036      0.001563
      1.92492      8.38335      8.39473        -0.025393     -0.025158      0.039773
      1.51808      0.26097     10.63395        -0.023523     -0.034334      0.030576
     -1.17709      1.62663     10.35746        -0.001374     -0.009665     -0.011551
      3.41431      7.81225      6.35250         0.006678      0.000213     -0.007051
      1.23204      9.18452      6.04499         0.000400     -0.002730      0.004309
      0.84918      1.01976      8.25755        -0.003251      0.001424      0.009737
      3.10924      2.18545      7.95481         0.034838      0.026628     -0.033537
      2.32615     -2.27662      6.64411        -0.003575      0.004037      0.009617
      3.21808      0.91257      0.91106         0.010937     -0.007040      0.013916
      1.97376      6.84987      1.88394        -0.003975      0.003948     -0.011269
      0.43782      7.43933      3.91934        -0.015567     -0.012078      0.017258
      4.29782      0.02112      3.75075         0.009616     -0.000502      0.013613
      1.63022      1.24327      3.48295         0.018814      0.016122     -0.039746
      2.03866      9.36271      1.24276         0.009761      0.014203     -0.017668
      0.46971      9.92103      3.19619        -0.007878      0.007839      0.003372
     -0.00442     -0.69494      6.12100        -0.020268     -0.015168      0.018799
      2.32206      0.44187      5.83195        -0.003223     -0.003393     -0.004453
     -0.79748      4.39028      9.50299        -0.004723     -0.014923      0.015680
      1.50098      5.54929      9.19495        -0.005238     -0.007348     -0.016078
      4.23830      2.72771      3.01476        -0.013754     -0.000280     -0.011482
      2.77026      3.31247      5.05660        -0.030806     -0.019363      0.029328
      3.47179      5.05127      7.14353         0.022060      0.003891      0.018523
      0.78829      6.31231      6.82021         0.022986      0.008978     -0.017974
      4.34940      5.23417      2.37101         0.014323      0.023172     -0.030529
      2.85099      5.81393      4.40397        -0.008832      0.009953      0.009389
      3.07209     -3.41064      9.52560         0.001981      0.007545     -0.007900
      0.33288      8.70710     10.96462        -0.013357      0.012253     -0.011614
      2.74115      9.35306      7.07024         0.018769     -0.006258      0.000244
      2.32818      1.24892      9.31406         0.008102      0.006311      0.003795
      0.81449      0.26965      4.80510        -0.028645     -0.001513      0.010556
      1.22459      8.37349      2.56064        -0.011501      0.003877     -0.002929
      0.00553      5.35075      8.16484        -0.007734      0.006503      0.005320
      3.54966      4.27226      3.70947         0.019104     -0.008018      0.007905
     -0.24815     -2.50794     10.34382        -0.020825     -0.021243      0.035430
      3.79858     12.12812      1.53244         0.028566      0.017796     -0.045138
 -----------------------------------------------------------------------------------
    total drift:                                0.002265     -0.007599     -0.003375
```

The levels, in eV, are:

```
on the mesh  k = 0.5000 0.0000 0.5000  highest filled -2.4954  lowest empty 1.6346
on the mesh  k = 0.5000 0.5000 0.5000  highest filled -2.5008  lowest empty 1.6268
```

The gap is 1.6268 − (-2.4954) = 4.1222 eV.

The table follows the longest of each kind of bond that the unstrained crystal has, which are the contacts within 1.2 times an atom's nearest distance and under 1 Å longer than the sum of the covalent radii, or else under 1.1 times that sum, counting only a cation's distances to anions. Together, the steps are:

| strain (%) | stress (GPa) | energy (meV/atom) | volume (Å³/atom) | space group | gap on the mesh (eV) | longest Hf–F (Å) | longest Mo–F (Å) |
| --- | --- | --- | --- | --- | --- | --- | --- |
| 0.00 | 0.002 | 0.00 | 13.572 | P-1 | 4.153 | 2.187 | 1.838 |
| 5.33 | 0.478 | 1.11 | 13.611 | P-1 | 4.128 | 2.195 | 1.840 |
| 10.66 | 0.818 | 4.11 | 13.792 | P1 | 4.104 | 2.201 | 1.842 |
| 16.02 | 0.153 | 3.75 | 13.764 | P1 | 4.122 | 2.199 | 1.838 |

At step 3 the atoms were still moving when the relaxation stopped, with a force of 59 meV/Å, so that row is no relaxed state. In the relaxed steps the other five stresses stay within 0.023 GPa of the unstrained cell's. The first step's rise in stress over its strain is 8.9 GPa, where the elastic tensor, calculated separately, gives 8.9 for a very small one. The work of a step is the mean of stress times volume at its two ends, times its logarithmic strain, summed over the components. Up to step 2 that comes to 4.0 meV per atom, against a rise in energy of 4.1.

The stress was at its highest in the last relaxed step, and the next step did not settle, so that stress, 0.82 GPa at a strain of 10.7%, is only a lower bound on this path's strength.

### All the loads

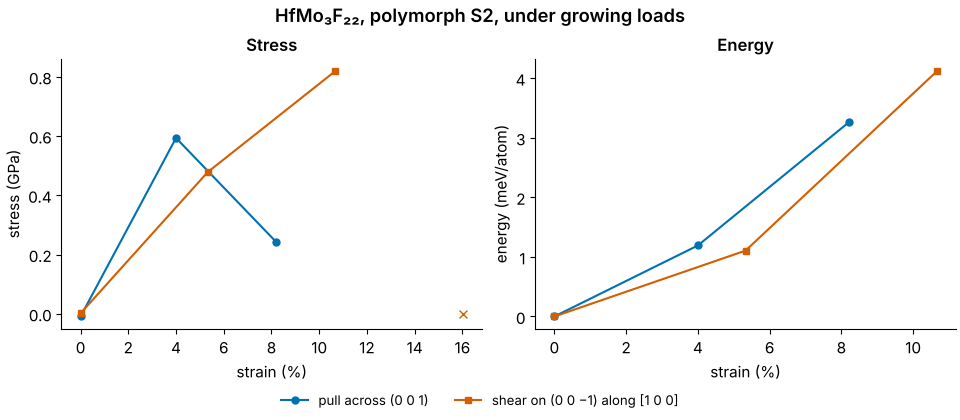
The stress (left) and the energy (right) of polymorph S2 along each load, with the other strains and the atoms relaxed at every step. A curve's peak, which lies near its highest point, is its ideal strength. A curve that ends without a peak gives only a lower bound on its strength. A cross at zero stress marks the strain of a further step, which isn't drawn since its atoms didn't settle.

In the shear on (0 0 −1) along [1 0 0], the atoms were still moving when the last step stopped, with a force of 59 meV/Å. These strengths are for a perfect crystal at 0 K, with its symmetry kept, and along these loads alone. The weakest direction may be another, and vibrations and flaws would lower them all. Their ranges come from the steps' size alone, and leave out the k-mesh and the functional's error.

## Vibrations at the zone centre, in DFT: polymorph S2 of HfMo3F22

### The relaxed cell

Frequencies are curvatures of the energy at its minimum, and a low one moves a lot with a small error in the structure. So the cell and the atoms were relaxed again with the settings that give the forces: r²SCAN+rVV10 in our DFT code, with projector-augmented waves up to 500 eV and a mesh of 5×2×2 k-points through Γ. All the runs here are without spin polarisation or spin–orbit coupling. Our DFT code's steps follow, between which the energy can also shift slightly as the basis follows the cell. The aim was forces under 0.004 eV/Å and stresses under 0.01 GPa.

| Step | Energy above the lowest (meV/atom) | Largest force component (eV/Å) | Pressure (GPa) |
| --- | --- | --- | --- |
| 1 | 0.080 | 0.2130 | -0.082 |
| 2 | 0.024 | 0.0938 | 0.118 |
| 3 | 0.003 | 0.0142 | 0.026 |
| 4 | 0.000 | 0.0037 | -0.007 |

The volume went from 13.546 to 13.599 Å³ per atom. The total energy at rest is -1863.3551 eV per atom, which compares only with runs of the same build and settings. The space group is P-1 and the point group -1. The gap on this mesh is 4.17 eV. The primitive cell that it returned, averaged over that symmetry, has these vectors, as rows in Å. They fix the Cartesian axes x, y and z of every tensor below:

```
 5.0002   0.0009   0.0051
-0.0204  12.2158  -0.0004
-0.0760  -4.5377  11.5772
```

| Atom | Fractional coordinates in the primitive cell |
| --- | --- |
| F1 | 0.47523 0.45849 0.66226 |
| F2 | 0.12151 0.48492 0.38597 |
| F3 | 0.01857 0.62594 0.08283 |
| F4 | 0.46366 0.00209 0.39782 |
| F5 | 0.96904 0.89340 0.44485 |
| F6 | 0.67470 0.48200 0.88888 |
| F7 | 0.98465 0.79003 0.97860 |
| F8 | 0.61890 0.75130 0.25205 |
| F9 | 0.17271 0.29572 0.48066 |
| F10 | 0.65596 0.93902 0.17811 |
| F11 | 0.48354 0.08661 0.83152 |
| F12 | 0.14872 0.03751 0.10547 |
| F13 | 0.15484 0.23560 0.03103 |
| F14 | 0.52156 0.35577 0.21700 |
| F15 | 0.97150 0.18863 0.80327 |
| F16 | 0.11765 0.93980 0.65777 |
| F17 | 0.16886 0.74995 0.75115 |
| F18 | 0.67016 0.85774 0.69834 |
| F19 | 0.66733 0.31309 0.96792 |
| F20 | 0.12093 0.39970 0.92680 |
| F21 | 0.96679 0.72991 0.52897 |
| F22 | 0.51541 0.81356 0.48919 |
| F23 | 0.52059 0.27434 0.75758 |
| F24 | 0.96874 0.35158 0.71604 |
| F25 | 0.67584 0.02355 0.61181 |
| F26 | 0.64861 0.11126 0.06879 |
| F27 | 0.46480 0.54364 0.12075 |
| F28 | 0.17076 0.67405 0.29359 |
| F29 | 0.02185 0.08584 0.35186 |
| F30 | 0.46934 0.16789 0.31129 |
| F31 | 0.47217 0.71254 0.04171 |
| F32 | 0.16800 0.83701 0.20636 |
| F33 | 0.17046 0.13223 0.56478 |
| F34 | 0.62409 0.21208 0.52044 |
| F35 | 0.17777 0.57965 0.83174 |
| F36 | 0.61793 0.66986 0.79263 |
| F37 | 0.97064 0.27569 0.25848 |
| F38 | 0.67316 0.40173 0.42867 |
| F39 | 0.01799 0.54072 0.62366 |
| F40 | 0.46634 0.62391 0.58096 |
| F41 | 0.96173 0.44598 0.17789 |
| F42 | 0.66427 0.56714 0.34737 |
| F43 | 0.99078 0.98812 0.90416 |
| F44 | 0.49089 0.91437 0.94084 |
| Mo1 | 0.81848 0.87655 0.57180 |
| Mo2 | 0.82060 0.33504 0.84333 |
| Mo3 | 0.32102 0.14908 0.43783 |
| Mo4 | 0.31890 0.69060 0.16631 |
| Mo5 | 0.31999 0.60383 0.70714 |
| Mo6 | 0.81950 0.42181 0.30250 |
| Hf1 | 0.31952 0.08764 0.96765 |
| Hf2 | 0.81998 0.93800 0.04198 |

### Displaced cells and force constants

Each atom that symmetry doesn't relate to an earlier one was moved by 0.015 Å, in as many directions as its site's symmetry needs, and in both senses unless symmetry turns one into the other. That takes 156 cells, where there would be 312 without symmetry. Our DFT code returned these energies in eV (at zero smearing) and forces along x, y and z in eV/Å, with the shifts in Å:

```
at rest; energy -96894.467220
F1 -0.00034 0.00138 0.00027
F2 -0.00026 0.00033 -0.00056
F3 0.00016 -0.00008 0.00006
F4 -0.00002 0.00039 0.00003
F5 0.00008 -0.00010 0.00063
F6 0.00005 0.00013 -0.00009
F7 -0.00220 0.00226 0.00159
F8 -0.00051 0.00013 -0.00022
F9 0.00000 -0.00081 0.00010
F10 0.00172 0.00053 -0.00240
F11 -0.00172 -0.00053 0.00240
F12 -0.00112 0.00084 -0.00347
F13 0.00220 -0.00226 -0.00159
F14 -0.00050 0.00012 -0.00066
F15 -0.00008 0.00042 -0.00016
F16 0.00042 0.00070 0.00033
F17 -0.00031 0.00024 -0.00015
F18 -0.00018 0.00042 -0.00004
F19 0.00009 0.00040 -0.00061
F20 -0.00016 0.00008 -0.00006
F21 0.00000 0.00081 -0.00010
F22 0.00036 -0.00027 0.00045
F23 0.00051 -0.00013 0.00022
F24 0.00017 0.00029 -0.00027
F25 0.00002 -0.00039 -0.00003
F26 -0.00107 -0.00264 -0.00186
F27 -0.00005 -0.00013 0.00009
F28 -0.00017 -0.00029 0.00027
F29 -0.00042 -0.00070 -0.00033
F30 0.00018 -0.00042 0.00004
F31 -0.00009 -0.00040 0.00061
F32 0.00008 -0.00042 0.00016
F33 -0.00008 0.00010 -0.00063
F34 -0.00036 0.00027 -0.00045
F35 0.00018 0.00057 -0.00055
F36 0.00050 -0.00012 0.00066
F37 0.00031 -0.00024 0.00015
F38 -0.00032 -0.00055 -0.00001
F39 0.00026 -0.00033 0.00056
F40 0.00032 0.00055 0.00001
F41 -0.00018 -0.00057 0.00055
F42 0.00034 -0.00138 -0.00027
F43 0.00112 -0.00084 0.00347
F44 0.00107 0.00264 0.00186
Mo1 -0.00098 -0.00036 -0.00197
Mo2 -0.00040 -0.00255 0.00184
Mo3 0.00098 0.00036 0.00197
Mo4 0.00040 0.00255 -0.00184
Mo5 -0.00072 -0.00316 -0.00065
Mo6 0.00072 0.00316 0.00065
Hf1 -0.00090 -0.00099 0.00071
Hf2 0.00090 0.00099 -0.00071

F1 moved by 0.01500 0.00000 0.00002; energy -96894.466364
F1 -0.11383 0.14459 0.04962
F2 0.00045 0.00076 0.00005
F3 0.00016 0.00012 -0.00002
F4 0.00030 -0.00081 -0.00035
F5 -0.00025 -0.00081 0.00138
F6 0.00107 -0.00109 0.00201
F7 -0.00141 0.00117 0.00018
F8 -0.00051 0.00022 -0.00025
F9 0.00078 -0.00054 0.00099
F10 0.00199 0.00056 -0.00313
F11 -0.00185 -0.00122 0.00248
F12 -0.00144 0.00040 -0.00383
F13 0.00249 -0.00309 -0.00176
F14 -0.00051 0.00027 -0.00073
F15 0.00048 -0.00100 -0.00014
F16 0.00049 0.00015 0.00051
F17 0.01450 -0.01060 -0.00313
F18 -0.00052 -0.00068 0.00096
F19 -0.00025 -0.00046 0.00054
F20 0.00095 0.00046 0.00084
F21 0.00051 -0.00058 0.00015
F22 0.00046 -0.00059 0.00072
F23 0.00155 -0.00095 0.00142
F24 0.00263 -0.00130 0.00175
F25 0.00051 -0.00190 -0.00021
F26 -0.00091 -0.00328 -0.00210
F27 -0.00032 0.00053 0.00031
F28 -0.00017 -0.00015 0.00026
F29 -0.00100 -0.00106 -0.00095
F30 0.00027 -0.00035 -0.00064
F31 0.00007 0.00002 -0.00004
F32 0.00003 -0.00034 0.00005
F33 -0.00023 -0.00037 -0.00075
F34 -0.00171 -0.00117 -0.00216
F35 0.00752 -0.00528 -0.01700
F36 -0.00653 0.01219 0.00640
F37 0.00034 -0.00002 0.00005
F38 0.00086 0.00078 -0.00274
F39 0.02503 -0.01315 0.00527
F40 -0.00762 0.00247 0.00277
F41 0.00002 -0.00023 0.00028
F42 0.00004 -0.00045 0.00003
F43 0.00080 -0.00168 0.00291
F44 0.00100 0.00206 0.00140
Mo1 -0.00152 0.00517 -0.00421
Mo2 -0.00403 0.00234 -0.00454
Mo3 0.00304 0.00418 0.00608
Mo4 0.00058 0.00099 -0.00109
Mo5 0.07712 -0.13117 -0.04464
Mo6 -0.00083 -0.00004 0.00164
Hf1 -0.00072 0.00211 0.00148
Hf2 0.00021 0.00293 0.00200

F1 moved by -0.01500 0.00000 -0.00002; energy -96894.466375
F1 0.11305 -0.14620 -0.05058
F2 -0.00094 -0.00009 -0.00115
F3 0.00014 -0.00027 0.00017
F4 -0.00033 0.00159 0.00041
F5 0.00041 0.00063 -0.00009
F6 -0.00096 0.00133 -0.00216
F7 -0.00296 0.00337 0.00300
F8 -0.00050 0.00006 -0.00018
F9 -0.00080 -0.00109 -0.00083
F10 0.00147 0.00051 -0.00166
F11 -0.00160 0.00015 0.00233
F12 -0.00080 0.00127 -0.00311
F13 0.00189 -0.00145 -0.00144
F14 -0.00056 -0.00003 -0.00061
F15 -0.00062 0.00181 -0.00018
F16 0.00037 0.00124 0.00017
F17 -0.01533 0.01085 0.00276
F18 0.00017 0.00151 -0.00102
F19 0.00045 0.00124 -0.00173
F20 -0.00120 -0.00030 -0.00095
F21 -0.00050 0.00220 -0.00035
F22 0.00024 0.00005 0.00019
F23 -0.00052 0.00070 -0.00098
F24 -0.00224 0.00175 -0.00219
F25 -0.00047 0.00111 0.00014
F26 -0.00123 -0.00201 -0.00162
F27 0.00021 -0.00078 -0.00011
F28 -0.00017 -0.00041 0.00028
F29 0.00014 -0.00032 0.00030
F30 0.00007 -0.00048 0.00071
F31 -0.00026 -0.00080 0.00124
F32 0.00013 -0.00049 0.00028
F33 0.00008 0.00057 -0.00050
F34 0.00099 0.00172 0.00127
F35 -0.00716 0.00654 0.01625
F36 0.00754 -0.01240 -0.00501
F37 0.00027 -0.00046 0.00025
F38 -0.00148 -0.00186 0.00270
F39 -0.02506 0.01317 -0.00431
F40 0.00829 -0.00156 -0.00274
F41 -0.00039 -0.00090 0.00083
F42 0.00064 -0.00231 -0.00057
F43 0.00144 -0.00001 0.00402
F44 0.00115 0.00322 0.00230
Mo1 -0.00044 -0.00587 0.00023
Mo2 0.00322 -0.00737 0.00814
Mo3 -0.00106 -0.00343 -0.00212
Mo4 0.00022 0.00410 -0.00260
Mo5 -0.07768 0.12892 0.04466
Mo6 0.00225 0.00634 -0.00031
Hf1 -0.00108 -0.00405 -0.00003
Hf2 0.00160 -0.00094 -0.00342

F1 moved by -0.00003 0.01500 0.00000; energy -96894.464652
F1 0.15174 -0.34702 -0.10146
F2 -0.00154 -0.00070 -0.00177
F3 -0.00014 -0.00060 -0.00007
F4 -0.00101 0.00425 0.00133
F5 0.00114 0.00201 -0.00155
F6 -0.00099 -0.00005 -0.00337
F7 -0.00321 0.00417 0.00455
F8 -0.00059 -0.00002 -0.00027
F9 0.00033 0.00389 0.00449
F10 0.00104 0.00044 -0.00029
F11 -0.00138 0.00140 0.00219
F12 -0.00034 0.00193 -0.00242
F13 0.00138 -0.00005 -0.00125
F14 -0.00083 -0.00035 -0.00086
F15 -0.00154 0.00388 -0.00024
F16 0.00037 0.00227 -0.00005
F17 -0.00979 0.03064 0.00584
F18 0.00132 0.00363 -0.00291
F19 0.00143 0.00257 -0.00388
F20 -0.00236 -0.00044 -0.00237
F21 -0.00134 0.00420 -0.00054
F22 0.00044 0.00094 -0.00016
F23 -0.00335 0.00386 -0.00434
F24 0.00184 0.00424 -0.00599
F25 -0.00138 0.00392 0.00048
F26 -0.00137 -0.00104 -0.00114
F27 0.00055 -0.00168 -0.00050
F28 -0.00009 -0.00041 -0.00003
F29 0.00135 0.00069 0.00171
F30 -0.00051 -0.00082 0.00226
F31 -0.00067 -0.00150 0.00211
F32 0.00014 -0.00047 0.00046
F33 0.00027 0.00150 -0.00035
F34 0.00215 0.00365 0.00354
F35 -0.00600 -0.01236 0.01021
F36 0.00820 0.01170 0.01579
F37 0.00060 -0.00137 0.00017
F38 -0.00171 -0.00293 0.00248
F39 -0.01663 -0.00582 -0.00686
F40 -0.00042 0.02628 -0.01332
F41 -0.00037 -0.00111 0.00051
F42 0.00128 -0.00374 -0.00132
F43 0.00188 0.00121 0.00487
F44 0.00137 0.00486 0.00380
Mo1 -0.00080 -0.01615 0.00396
Mo2 0.00554 -0.01217 0.01968
Mo3 -0.00152 -0.01323 -0.01066
Mo4 0.00050 0.00603 -0.00250
Mo5 -0.12778 0.29206 0.08902
Mo6 0.00240 0.01103 0.00117
Hf1 -0.00105 -0.00948 -0.00136
Hf2 0.00153 -0.00369 -0.00866

F1 moved by 0.00003 -0.01500 0.00000; energy -96894.464711
F1 -0.14006 0.32956 0.09383
F2 0.00106 0.00136 0.00068
F3 0.00043 0.00045 0.00021
F4 0.00097 -0.00345 -0.00127
F5 -0.00097 -0.00218 0.00281
F6 0.00107 0.00040 0.00319
F7 -0.00117 0.00036 -0.00134
F8 -0.00043 0.00029 -0.00016
F9 -0.00036 -0.00544 -0.00429
F10 0.00241 0.00062 -0.00448
F11 -0.00206 -0.00245 0.00262
F12 -0.00189 -0.00025 -0.00450
F13 0.00298 -0.00446 -0.00194
F14 -0.00022 0.00059 -0.00046
F15 0.00138 -0.00303 -0.00008
F16 0.00047 -0.00087 0.00072
F17 0.00901 -0.02916 -0.00605
F18 -0.00166 -0.00277 0.00281
F19 -0.00123 -0.00177 0.00269
F20 0.00211 0.00061 0.00226
F21 0.00134 -0.00258 0.00033
F22 0.00026 -0.00147 0.00105
F23 0.00447 -0.00427 0.00490
F24 -0.00148 -0.00366 0.00547
F25 0.00141 -0.00468 -0.00055
F26 -0.00078 -0.00424 -0.00256
F27 -0.00066 0.00140 0.00070
F28 -0.00026 -0.00016 0.00057
F29 -0.00221 -0.00207 -0.00236
F30 0.00085 0.00000 -0.00219
F31 0.00047 0.00070 -0.00091
F32 0.00002 -0.00037 -0.00013
F33 -0.00041 -0.00128 -0.00091
F34 -0.00285 -0.00316 -0.00449
F35 0.00645 0.01309 -0.01132
F36 -0.00683 -0.01176 -0.01403
F37 0.00000 0.00091 0.00015
F38 0.00104 0.00180 -0.00237
F39 0.01690 0.00481 0.00779
F40 0.00109 -0.02430 0.01274
F41 -0.00002 -0.00004 0.00063
F42 -0.00058 0.00094 0.00077
F43 0.00036 -0.00288 0.00208
F44 0.00079 0.00044 -0.00007
Mo1 -0.00116 0.01536 -0.00783
Mo2 -0.00641 0.00686 -0.01606
Mo3 0.00353 0.01384 0.01464
Mo4 0.00031 -0.00088 -0.00116
Mo5 0.11397 -0.27920 -0.08190
Mo6 -0.00093 -0.00463 -0.00002
Hf1 -0.00075 0.00745 0.00274
Hf2 0.00027 0.00566 0.00716

F1 moved by -0.00009 -0.00547 0.01397; energy -96894.466855
F1 -0.00660 0.03422 -0.03871
F2 0.00027 0.00042 0.00013
F3 0.00060 0.00006 0.00069
F4 -0.00004 0.00070 0.00014
F5 -0.00007 -0.00041 0.00093
F6 0.00235 -0.00300 0.00269
F7 -0.00249 0.00295 0.00211
F8 -0.00016 0.00017 0.00026
F9 0.00073 0.00161 0.00175
F10 0.00163 0.00054 -0.00204
F11 -0.00182 -0.00102 0.00240
F12 -0.00108 0.00089 -0.00325
F13 0.00225 -0.00255 -0.00121
F14 0.00003 0.00026 0.00011
F15 0.00067 -0.00124 -0.00039
F16 0.00023 0.00028 0.00010
F17 0.00042 -0.00457 0.00794
F18 -0.00032 0.00002 -0.00019
F19 -0.00044 -0.00062 0.00059
F20 0.00036 -0.00022 0.00038
F21 0.00047 -0.00040 -0.00024
F22 0.00008 -0.00070 0.00039
F23 0.00155 -0.00265 0.00139
F24 0.00007 -0.00100 0.00025
F25 0.00032 -0.00132 -0.00034
F26 -0.00101 -0.00260 -0.00161
F27 -0.00012 -0.00004 0.00052
F28 -0.00050 -0.00071 0.00115
F29 -0.00032 -0.00044 -0.00019
F30 0.00018 -0.00022 -0.00002
F31 -0.00037 -0.00063 0.00137
F32 0.00000 -0.00023 0.00044
F33 0.00017 0.00036 -0.00136
F34 -0.00062 0.00066 -0.00063
F35 -0.01345 0.01667 0.00807
F36 0.00017 0.01051 -0.00056
F37 0.00004 0.00029 0.00063
F38 -0.00188 -0.00146 0.00386
F39 0.00851 -0.00510 -0.00467
F40 0.00433 -0.02313 -0.00118
F41 -0.00071 -0.00125 0.00200
F42 0.00028 -0.00150 0.00019
F43 0.00105 -0.00093 0.00340
F44 0.00107 0.00272 0.00186
Mo1 -0.00091 0.00342 -0.00133
Mo2 -0.00297 0.00427 -0.00018
Mo3 0.00136 -0.00227 0.00276
Mo4 0.00035 0.00278 -0.00543
Mo5 0.00486 -0.02752 0.02178
Mo6 0.00126 0.00375 -0.00523
Hf1 -0.00086 0.00005 0.00012
Hf2 0.00116 0.00019 -0.00154

F1 moved by 0.00009 0.00547 -0.01397; energy -96894.466864
F1 0.00475 -0.02911 0.03976
F2 -0.00075 0.00025 -0.00123
F3 -0.00030 -0.00020 -0.00054
F4 0.00001 0.00007 -0.00008
F5 0.00022 0.00021 0.00038
F6 -0.00215 0.00318 -0.00270
F7 -0.00188 0.00157 0.00106
F8 -0.00084 0.00011 -0.00068
F9 -0.00077 -0.00329 -0.00159
F10 0.00184 0.00053 -0.00276
F11 -0.00162 -0.00005 0.00241
F12 -0.00117 0.00078 -0.00370
F13 0.00213 -0.00201 -0.00200
F14 -0.00109 -0.00002 -0.00145
F15 -0.00081 0.00203 0.00006
F16 0.00063 0.00110 0.00059
F17 -0.00082 0.00460 -0.00842
F18 -0.00004 0.00080 0.00015
F19 0.00063 0.00140 -0.00177
F20 -0.00061 0.00038 -0.00049
F21 -0.00045 0.00201 0.00004
F22 0.00063 0.00016 0.00052
F23 -0.00046 0.00229 -0.00089
F24 0.00028 0.00156 -0.00076
F25 -0.00027 0.00050 0.00027
F26 -0.00113 -0.00270 -0.00211
F27 0.00001 -0.00021 -0.00031
F28 0.00016 0.00015 -0.00061
F29 -0.00055 -0.00095 -0.00048
F30 0.00016 -0.00061 0.00008
F31 0.00018 -0.00015 -0.00018
F32 0.00016 -0.00059 -0.00012
F33 -0.00032 -0.00016 0.00011
F34 -0.00009 -0.00012 -0.00026
F35 0.01341 -0.01517 -0.00892
F36 0.00089 -0.01072 0.00177
F37 0.00057 -0.00076 -0.00033
F38 0.00134 0.00041 -0.00403
F39 -0.00799 0.00446 0.00596
F40 -0.00372 0.02498 0.00121
F41 0.00034 0.00012 -0.00090
F42 0.00040 -0.00125 -0.00073
F43 0.00118 -0.00077 0.00352
F44 0.00108 0.00254 0.00183
Mo1 -0.00107 -0.00405 -0.00269
Mo2 0.00208 -0.00931 0.00380
Mo3 0.00059 0.00309 0.00125
Mo4 0.00045 0.00229 0.00175
Mo5 -0.00499 0.01831 -0.02373
Mo6 0.00015 0.00253 0.00655
Hf1 -0.00094 -0.00194 0.00134
Hf2 0.00064 0.00182 0.00018

F2 moved by 0.01500 0.00000 0.00002; energy -96894.464973
F1 0.00035 0.00009 0.00032
F2 -0.29640 -0.06750 -0.16591
F3 -0.00020 -0.00048 -0.00026
F4 -0.00001 0.00039 -0.00014
F5 0.00028 0.00051 0.00010
F6 0.00033 -0.00072 0.00007
F7 -0.00255 0.00312 0.00230
F8 -0.00016 -0.00008 -0.00025
F9 0.00091 -0.00426 -0.00037
F10 0.00177 0.00085 -0.00248
F11 -0.00206 -0.00058 0.00347
F12 -0.00080 0.00164 -0.00308
F13 0.00185 -0.00085 0.00020
F14 0.03462 0.00563 0.01118
F15 -0.00005 0.00027 0.00020
F16 0.00077 0.00113 0.00074
F17 -0.00056 0.00100 0.00054
F18 -0.00027 0.00077 0.00025
F19 -0.00059 -0.00057 0.00129
F20 0.00013 -0.00011 0.00049
F21 -0.00131 0.00333 0.00056
F22 0.00029 -0.00005 0.00024
F23 0.00082 -0.00026 0.00070
F24 -0.00027 -0.00044 0.00078
F25 -0.00046 0.00082 0.00030
F26 -0.00102 -0.00137 -0.00096
F27 0.00090 -0.00222 -0.00022
F28 0.00082 0.00187 -0.00243
F29 -0.00081 -0.00064 -0.00097
F30 0.00123 0.00102 -0.00185
F31 -0.00003 -0.00033 0.00058
F32 0.00017 -0.00032 -0.00005
F33 0.00016 0.00015 -0.00097
F34 -0.00003 0.00046 -0.00063
F35 -0.00021 -0.00048 0.00129
F36 0.00147 0.00001 0.00198
F37 -0.00654 0.00761 0.00298
F38 0.02414 0.01398 -0.00974
F39 0.00158 -0.00013 0.00271
F40 0.00084 -0.00004 0.00409
F41 -0.00661 -0.00481 0.00883
F42 0.02518 -0.01783 0.00213
F43 0.00152 -0.00020 0.00405
F44 0.00101 0.00352 0.00242
Mo1 0.00034 -0.00557 -0.00279
Mo2 -0.00015 0.00045 -0.00261
Mo3 -0.00137 0.00155 0.00627
Mo4 -0.00190 0.00376 0.00189
Mo5 -0.00315 -0.00072 -0.01116
Mo6 0.22572 0.06300 0.14975
Hf1 -0.00067 -0.00422 -0.00349
Hf2 0.00106 -0.00210 -0.00228

F2 moved by -0.01500 0.00000 -0.00002; energy -96894.464894
F1 -0.00104 0.00270 0.00023
F2 0.31311 0.07382 0.17873
F3 0.00049 0.00033 0.00040
F4 -0.00002 0.00039 0.00021
F5 -0.00013 -0.00071 0.00120
F6 -0.00023 0.00099 -0.00025
F7 -0.00182 0.00140 0.00089
F8 -0.00085 0.00035 -0.00018
F9 -0.00094 0.00269 0.00059
F10 0.00169 0.00021 -0.00231
F11 -0.00137 -0.00048 0.00132
F12 -0.00144 0.00003 -0.00386
F13 0.00252 -0.00369 -0.00342
F14 -0.03653 -0.00551 -0.01277
F15 -0.00010 0.00056 -0.00053
F16 0.00007 0.00026 -0.00007
F17 -0.00006 -0.00054 -0.00085
F18 -0.00008 0.00006 -0.00033
F19 0.00080 0.00138 -0.00252
F20 -0.00040 0.00027 -0.00062
F21 0.00135 -0.00179 -0.00080
F22 0.00043 -0.00049 0.00067
F23 0.00022 0.00000 -0.00026
F24 0.00063 0.00103 -0.00131
F25 0.00050 -0.00163 -0.00037
F26 -0.00112 -0.00393 -0.00276
F27 -0.00102 0.00199 0.00042
F28 -0.00120 -0.00246 0.00301
F29 -0.00004 -0.00074 0.00033
F30 -0.00091 -0.00188 0.00195
F31 -0.00017 -0.00046 0.00062
F32 -0.00001 -0.00050 0.00037
F33 -0.00032 0.00004 -0.00027
F34 -0.00067 0.00008 -0.00025
F35 0.00059 0.00162 -0.00241
F36 -0.00042 -0.00026 -0.00066
F37 0.00748 -0.00810 -0.00255
F38 -0.02521 -0.01559 0.01005
F39 -0.00112 -0.00053 -0.00168
F40 -0.00019 0.00114 -0.00404
F41 0.00658 0.00378 -0.00766
F42 -0.02492 0.01564 -0.00280
F43 0.00072 -0.00148 0.00288
F44 0.00114 0.00175 0.00129
Mo1 -0.00236 0.00496 -0.00114
Mo2 -0.00067 -0.00560 0.00633
Mo3 0.00338 -0.00078 -0.00238
Mo4 0.00276 0.00131 -0.00561
Mo5 0.00185 -0.00561 0.00993
Mo6 -0.24048 -0.06236 -0.16250
Hf1 -0.00114 0.00228 0.00497
Hf2 0.00075 0.00410 0.00086

F2 moved by -0.00003 0.01500 0.00000; energy -96894.466763
F1 0.00009 0.00036 -0.00003
F2 -0.07056 -0.06164 -0.04562
F3 -0.00020 -0.00009 -0.00045
F4 -0.00052 0.00199 0.00015
F5 0.00025 0.00057 0.00039
F6 0.00026 -0.00040 -0.00027
F7 -0.00250 0.00308 0.00188
F8 -0.00032 0.00042 -0.00035
F9 -0.00074 0.00261 -0.00070
F10 0.00177 0.00109 -0.00227
F11 -0.00196 -0.00061 0.00311
F12 -0.00088 0.00147 -0.00290
F13 0.00202 -0.00207 -0.00073
F14 0.00308 0.01057 0.00260
F15 0.00000 0.00026 -0.00013
F16 0.00088 0.00114 0.00084
F17 -0.00029 0.00011 0.00001
F18 -0.00039 0.00049 0.00051
F19 -0.00006 0.00007 -0.00036
F20 -0.00030 -0.00011 -0.00021
F21 -0.00148 0.00431 0.00168
F22 0.00056 0.00016 0.00074
F23 0.00041 -0.00022 0.00010
F24 0.00022 0.00021 -0.00045
F25 -0.00050 0.00109 0.00037
F26 -0.00080 -0.00187 -0.00092
F27 0.00025 -0.00049 -0.00035
F28 0.00115 0.00380 -0.00326
F29 -0.00040 -0.00016 -0.00041
F30 0.00061 0.00070 -0.00098
F31 0.00036 0.00041 -0.00028
F32 -0.00028 0.00083 0.00015
F33 0.00036 0.00099 -0.00160
F34 -0.00056 0.00058 -0.00081
F35 0.00009 0.00023 -0.00017
F36 0.00069 -0.00023 0.00094
F37 0.01327 0.01238 0.01675
F38 0.01359 0.00046 -0.00125
F39 0.00046 -0.00078 0.00039
F40 0.00037 -0.00022 0.00187
F41 -0.00604 -0.00782 -0.00562
F42 -0.01297 -0.00673 -0.00762
F43 0.00134 -0.00051 0.00390
F44 0.00106 0.00317 0.00222
Mo1 -0.00013 -0.00585 -0.00451
Mo2 -0.00032 -0.00123 0.00225
Mo3 0.00155 -0.00601 0.00444
Mo4 -0.00108 -0.00130 0.00301
Mo5 -0.00099 -0.00019 -0.00298
Mo6 0.05959 0.04904 0.04130
Hf1 -0.00088 -0.00211 -0.00223
Hf2 0.00095 -0.00190 -0.00205

F2 moved by 0.00003 -0.01500 0.00000; energy -96894.466759
F1 -0.00077 0.00241 0.00058
F2 0.06945 0.06101 0.04413
F3 0.00049 -0.00007 0.00058
F4 0.00048 -0.00119 -0.00008
F5 -0.00009 -0.00074 0.00088
F6 -0.00014 0.00065 0.00010
F7 -0.00188 0.00146 0.00131
F8 -0.00069 -0.00014 -0.00008
F9 0.00075 -0.00434 0.00095
F10 0.00169 -0.00002 -0.00253
F11 -0.00148 -0.00045 0.00171
F12 -0.00135 0.00021 -0.00403
F13 0.00235 -0.00243 -0.00244
F14 -0.00376 -0.01036 -0.00369
F15 -0.00016 0.00057 -0.00018
F16 -0.00003 0.00026 -0.00015
F17 -0.00033 0.00036 -0.00032
F18 0.00004 0.00034 -0.00057
F19 0.00026 0.00072 -0.00082
F20 0.00003 0.00027 0.00009
F21 0.00143 -0.00258 -0.00181
F22 0.00014 -0.00069 0.00016
F23 0.00064 -0.00004 0.00036
F24 0.00014 0.00036 -0.00006
F25 0.00053 -0.00186 -0.00042
F26 -0.00135 -0.00340 -0.00279
F27 -0.00035 0.00020 0.00053
F28 -0.00146 -0.00420 0.00369
F29 -0.00045 -0.00122 -0.00024
F30 -0.00026 -0.00151 0.00104
F31 -0.00055 -0.00119 0.00147
F32 0.00043 -0.00165 0.00017
F33 -0.00050 -0.00078 0.00034
F34 -0.00014 -0.00003 -0.00008
F35 0.00028 0.00089 -0.00093
F36 0.00038 -0.00002 0.00039
F37 -0.01302 -0.01334 -0.01709
F38 -0.01439 -0.00146 0.00126
F39 0.00007 0.00013 0.00073
F40 0.00027 0.00130 -0.00185
F41 0.00572 0.00657 0.00680
F42 0.01340 0.00388 0.00700
F43 0.00091 -0.00116 0.00305
F44 0.00108 0.00213 0.00150
Mo1 -0.00180 0.00504 0.00053
Mo2 -0.00050 -0.00387 0.00137
Mo3 0.00039 0.00672 -0.00047
Mo4 0.00185 0.00642 -0.00659
Mo5 -0.00045 -0.00609 0.00165
Mo6 -0.05717 -0.04090 -0.03925
Hf1 -0.00092 0.00007 0.00361
Hf2 0.00086 0.00385 0.00061

F2 moved by -0.00009 -0.00547 0.01397; energy -96894.466362
F1 0.00006 0.00062 0.00062
F2 -0.13089 -0.01801 -0.13019
F3 -0.00007 -0.00062 0.00012
F4 0.00025 -0.00048 -0.00030
F5 0.00032 0.00035 -0.00004
F6 0.00026 -0.00057 0.00030
F7 -0.00242 0.00277 0.00236
F8 -0.00073 -0.00029 -0.00049
F9 0.00122 -0.00581 -0.00017
F10 0.00172 0.00051 -0.00252
F11 -0.00201 -0.00055 0.00334
F12 -0.00091 0.00139 -0.00327
F13 0.00175 -0.00068 -0.00007
F14 0.00737 0.00001 0.01425
F15 -0.00010 0.00037 0.00030
F16 0.00064 0.00102 0.00058
F17 -0.00062 0.00138 0.00062
F18 -0.00017 0.00082 0.00001
F19 -0.00063 -0.00057 0.00170
F20 0.00038 0.00000 0.00083
F21 -0.00108 0.00343 0.00054
F22 0.00007 -0.00014 0.00007
F23 0.00101 -0.00024 0.00096
F24 -0.00044 -0.00065 0.00129
F25 -0.00027 0.00042 0.00019
F26 -0.00108 -0.00165 -0.00129
F27 0.00066 -0.00218 -0.00013
F28 -0.00035 -0.00200 0.00051
F29 -0.00102 -0.00093 -0.00112
F30 0.00089 0.00020 -0.00152
F31 -0.00047 -0.00111 0.00144
F32 0.00046 -0.00144 -0.00005
F33 -0.00007 -0.00023 -0.00055
F34 -0.00032 0.00005 -0.00064
F35 -0.00025 -0.00059 0.00177
F36 0.00169 0.00015 0.00227
F37 0.00126 0.00951 -0.00161
F38 -0.01151 -0.00248 -0.01282
F39 0.00222 -0.00032 0.00776
F40 0.00089 0.00048 0.00300
F41 0.01479 -0.00232 0.02466
F42 0.00947 -0.00617 -0.00551
F43 0.00147 -0.00029 0.00398
F44 0.00103 0.00337 0.00238
Mo1 0.00002 -0.00442 -0.00169
Mo2 -0.00022 0.00032 -0.00452
Mo3 -0.00058 0.00481 0.00587
Mo4 0.00037 0.00815 -0.00180
Mo5 -0.00450 -0.00286 -0.01174
Mo6 0.11003 0.02246 0.10521
Hf1 -0.00050 -0.00411 -0.00267
Hf2 0.00102 -0.00082 -0.00212

F2 moved by 0.00009 0.00547 -0.01397; energy -96894.466383
F1 -0.00074 0.00214 -0.00007
F2 0.13415 0.02042 0.12926
F3 0.00037 0.00047 0.00003
F4 -0.00028 0.00125 0.00037
F5 -0.00016 -0.00053 0.00131
F6 -0.00015 0.00082 -0.00047
F7 -0.00195 0.00178 0.00085
F8 -0.00028 0.00056 0.00007
F9 -0.00120 0.00408 0.00038
F10 0.00173 0.00055 -0.00226
F11 -0.00143 -0.00052 0.00148
F12 -0.00133 0.00030 -0.00366
F13 0.00262 -0.00385 -0.00311
F14 -0.00817 0.00040 -0.01573
F15 -0.00005 0.00045 -0.00063
F16 0.00021 0.00038 0.00009
F17 0.00000 -0.00088 -0.00092
F18 -0.00017 0.00003 -0.00008
F19 0.00083 0.00136 -0.00291
F20 -0.00065 0.00016 -0.00095
F21 0.00108 -0.00179 -0.00076
F22 0.00063 -0.00039 0.00082
F23 0.00004 -0.00003 -0.00051
F24 0.00079 0.00122 -0.00179
F25 0.00031 -0.00120 -0.00025
F26 -0.00107 -0.00362 -0.00241
F27 -0.00077 0.00192 0.00034
F28 0.00000 0.00147 0.00004
F29 0.00016 -0.00045 0.00045
F30 -0.00053 -0.00102 0.00156
F31 0.00026 0.00031 -0.00022
F32 -0.00030 0.00060 0.00037
F33 -0.00008 0.00043 -0.00071
F34 -0.00038 0.00049 -0.00025
F35 0.00062 0.00170 -0.00283
F36 -0.00061 -0.00039 -0.00091
F37 -0.00057 -0.00996 0.00207
F38 0.01075 0.00136 0.01273
F39 -0.00168 -0.00034 -0.00630
F40 -0.00022 0.00064 -0.00296
F41 -0.01573 0.00130 -0.02469
F42 -0.00874 0.00336 0.00509
F43 0.00078 -0.00139 0.00296
F44 0.00112 0.00192 0.00134
Mo1 -0.00197 0.00367 -0.00221
Mo2 -0.00059 -0.00541 0.00816
Mo3 0.00251 -0.00404 -0.00184
Mo4 0.00044 -0.00298 -0.00196
Mo5 0.00296 -0.00349 0.01031
Mo6 -0.11199 -0.01810 -0.10329
Hf1 -0.00130 0.00211 0.00405
Hf2 0.00079 0.00277 0.00065

F3 moved by 0.01500 0.00000 0.00002; energy -96894.464892
F1 -0.00033 0.00110 0.00065
F2 -0.00059 -0.00001 -0.00093
F3 -0.31323 -0.07374 -0.18265
F4 -0.00054 0.00216 0.00077
F5 -0.00045 -0.00051 0.00259
F6 0.00056 0.00310 0.00248
F7 -0.00131 -0.00315 0.00132
F8 0.03653 0.00258 0.01199
F9 -0.00032 0.00008 0.00056
F10 0.00295 0.00256 -0.00435
F11 -0.00161 0.00000 0.00240
F12 -0.00115 0.00128 -0.00404
F13 0.00192 -0.00155 -0.00176
F14 -0.00018 -0.00006 -0.00073
F15 -0.00054 0.00242 0.00055
F16 0.00106 0.00087 0.00120
F17 -0.00007 -0.00067 -0.00006
F18 -0.00058 -0.00015 0.00119
F19 0.00077 0.00133 -0.00133
F20 0.00136 0.00139 0.00182
F21 0.00003 0.00053 0.00039
F22 0.00135 -0.00007 0.00181
F23 0.00157 0.00064 0.00138
F24 -0.00013 0.00012 0.00091
F25 -0.00025 0.00040 0.00056
F26 -0.00111 -0.00248 -0.00213
F27 0.02800 -0.01917 0.00370
F28 -0.00748 -0.00395 0.00753
F29 -0.00002 -0.00021 0.00018
F30 0.00022 -0.00012 0.00007
F31 0.02234 0.01382 -0.00900
F32 -0.00710 0.00808 0.00262
F33 -0.00029 0.00018 0.00009
F34 0.00019 0.00067 0.00019
F35 -0.00096 -0.00089 0.00156
F36 0.00047 -0.00048 0.00071
F37 0.00039 -0.00012 -0.00008
F38 -0.00017 -0.00038 -0.00027
F39 0.00053 -0.00049 0.00106
F40 -0.00026 -0.00028 0.00125
F41 0.00089 0.00236 -0.00266
F42 0.00143 -0.00363 -0.00062
F43 0.00129 -0.00065 0.00329
F44 0.00098 0.00311 0.00160
Mo1 -0.00138 -0.00022 -0.00844
Mo2 -0.00315 -0.01112 -0.00494
Mo3 0.00107 -0.00350 -0.00108
Mo4 0.24156 0.07546 0.16292
Mo5 0.00056 0.00077 -0.00491
Mo6 -0.00188 0.00399 0.00504
Hf1 -0.00073 -0.00306 0.00142
Hf2 -0.00208 0.00171 0.00430

F3 moved by -0.01500 0.00000 -0.00002; energy -96894.464974
F1 -0.00036 0.00167 -0.00009
F2 0.00010 0.00068 -0.00018
F3 0.29636 0.06772 0.16872
F4 0.00050 -0.00135 -0.00070
F5 0.00060 0.00032 -0.00129
F6 -0.00046 -0.00288 -0.00272
F7 -0.00300 0.00758 0.00187
F8 -0.03669 -0.00228 -0.01217
F9 0.00032 -0.00169 -0.00034
F10 0.00052 -0.00145 -0.00046
F11 -0.00183 -0.00105 0.00240
F12 -0.00108 0.00040 -0.00290
F13 0.00245 -0.00297 -0.00144
F14 -0.00088 0.00029 -0.00061
F15 0.00038 -0.00157 -0.00087
F16 -0.00020 0.00053 -0.00052
F17 -0.00054 0.00113 -0.00024
F18 0.00022 0.00098 -0.00124
F19 -0.00055 -0.00053 0.00011
F20 -0.00155 -0.00117 -0.00187
F21 -0.00002 0.00109 -0.00059
F22 -0.00063 -0.00046 -0.00089
F23 -0.00051 -0.00090 -0.00092
F24 0.00049 0.00046 -0.00141
F25 0.00029 -0.00118 -0.00062
F26 -0.00103 -0.00280 -0.00159
F27 -0.02754 0.01824 -0.00333
F28 0.00680 0.00328 -0.00708
F29 -0.00083 -0.00116 -0.00083
F30 0.00012 -0.00071 0.00000
F31 -0.02217 -0.01414 0.00993
F32 0.00694 -0.00889 -0.00241
F33 0.00015 0.00003 -0.00133
F34 -0.00088 -0.00012 -0.00106
F35 0.00130 0.00198 -0.00260
F36 0.00058 0.00023 0.00061
F37 0.00023 -0.00036 0.00038
F38 -0.00045 -0.00071 0.00028
F39 0.00000 -0.00016 0.00008
F40 0.00090 0.00136 -0.00121
F41 -0.00122 -0.00346 0.00373
F42 -0.00073 0.00083 0.00007
F43 0.00095 -0.00103 0.00365
F44 0.00117 0.00218 0.00211
Mo1 -0.00059 -0.00051 0.00442
Mo2 0.00220 0.00595 0.00854
Mo3 0.00089 0.00421 0.00501
Mo4 -0.22469 -0.06421 -0.15248
Mo5 -0.00195 -0.00703 0.00351
Mo6 0.00326 0.00237 -0.00371
Hf1 -0.00107 0.00106 0.00002
Hf2 0.00382 0.00025 -0.00566

F3 moved by -0.00003 0.01500 0.00000; energy -96894.466699
F1 -0.00015 0.00087 0.00021
F2 -0.00065 0.00033 -0.00114
F3 -0.06973 -0.06923 -0.04896
F4 -0.00038 0.00182 0.00079
F5 -0.00023 -0.00053 0.00167
F6 0.00043 0.00067 0.00099
F7 -0.00316 0.00849 -0.00139
F8 0.00551 0.01051 0.00449
F9 -0.00033 0.00012 0.00045
F10 0.00209 0.00175 -0.00316
F11 -0.00153 0.00006 0.00208
F12 -0.00057 0.00204 -0.00378
F13 0.00174 -0.00093 -0.00125
F14 -0.00032 0.00043 -0.00080
F15 -0.00036 0.00182 0.00041
F16 0.00060 0.00074 0.00060
F17 -0.00006 -0.00043 -0.00043
F18 -0.00026 0.00028 0.00021
F19 0.00024 0.00079 -0.00045
F20 0.00114 0.00381 0.00443
F21 0.00014 0.00037 -0.00012
F22 0.00050 -0.00035 0.00072
F23 0.00131 0.00034 0.00115
F24 -0.00008 -0.00005 0.00076
F25 -0.00008 -0.00011 0.00021
F26 -0.00151 -0.00151 -0.00200
F27 -0.01628 -0.00469 -0.00792
F28 -0.00523 -0.00755 -0.00466
F29 0.00006 -0.00020 0.00028
F30 0.00023 -0.00002 0.00012
F31 0.01219 0.00107 -0.00084
F32 0.01331 0.01340 0.01643
F33 -0.00026 0.00013 -0.00003
F34 0.00012 0.00063 0.00007
F35 -0.00006 0.00000 -0.00031
F36 0.00014 -0.00045 0.00024
F37 -0.00001 0.00090 0.00016
F38 0.00015 0.00025 -0.00105
F39 0.00007 -0.00051 0.00040
F40 0.00029 0.00035 -0.00007
F41 0.00125 0.00464 -0.00363
F42 0.00071 -0.00188 -0.00079
F43 0.00163 0.00012 0.00303
F44 0.00050 0.00359 0.00136
Mo1 -0.00096 0.00043 -0.00401
Mo2 -0.00318 -0.00619 -0.00402
Mo3 0.00089 -0.00327 -0.00091
Mo4 0.06056 0.04793 0.04173
Mo5 -0.00030 -0.00069 0.00015
Mo6 -0.00081 -0.00070 0.00594
Hf1 -0.00077 -0.00497 0.00131
Hf2 0.00153 -0.00432 0.00149

F3 moved by 0.00003 -0.01500 0.00000; energy -96894.466695
F1 -0.00054 0.00192 0.00034
F2 0.00016 0.00034 0.00004
F3 0.07040 0.07038 0.04953
F4 0.00036 -0.00105 -0.00072
F5 0.00038 0.00034 -0.00040
F6 -0.00032 -0.00039 -0.00116
F7 -0.00122 -0.00373 0.00446
F8 -0.00689 -0.01012 -0.00515
F9 0.00033 -0.00174 -0.00024
F10 0.00137 -0.00070 -0.00162
F11 -0.00191 -0.00113 0.00272
F12 -0.00167 -0.00037 -0.00315
F13 0.00263 -0.00362 -0.00195
F14 -0.00075 -0.00019 -0.00054
F15 0.00021 -0.00101 -0.00074
F16 0.00024 0.00065 0.00007
F17 -0.00056 0.00091 0.00013
F18 -0.00009 0.00057 -0.00029
F19 -0.00004 0.00000 -0.00075
F20 -0.00141 -0.00379 -0.00474
F21 -0.00013 0.00126 -0.00009
F22 0.00019 -0.00019 0.00016
F23 -0.00028 -0.00060 -0.00071
F24 0.00045 0.00063 -0.00129
F25 0.00013 -0.00069 -0.00028
F26 -0.00064 -0.00378 -0.00171
F27 0.01649 0.00451 0.00820
F28 0.00483 0.00707 0.00511
F29 -0.00092 -0.00118 -0.00094
F30 0.00011 -0.00082 -0.00005
F31 -0.01222 -0.00193 0.00204
F32 -0.01278 -0.01370 -0.01546
F33 0.00012 0.00007 -0.00122
F34 -0.00082 -0.00009 -0.00096
F35 0.00043 0.00114 -0.00080
F36 0.00092 0.00021 0.00109
F37 0.00062 -0.00138 0.00015
F38 -0.00078 -0.00135 0.00107
F39 0.00046 -0.00013 0.00073
F40 0.00036 0.00075 0.00008
F41 -0.00167 -0.00600 0.00489
F42 -0.00004 -0.00085 0.00026
F43 0.00060 -0.00181 0.00391
F44 0.00166 0.00169 0.00236
Mo1 -0.00099 -0.00114 0.00014
Mo2 0.00244 0.00111 0.00778
Mo3 0.00106 0.00404 0.00488
Mo4 -0.06058 -0.04479 -0.04606
Mo5 -0.00114 -0.00567 -0.00145
Mo6 0.00228 0.00703 -0.00474
Hf1 -0.00104 0.00303 0.00013
Hf2 0.00029 0.00636 -0.00295

F3 moved by -0.00009 -0.00547 0.01397; energy -96894.466384
F1 -0.00050 0.00145 0.00085
F2 -0.00041 -0.00014 -0.00049
F3 -0.13724 -0.02122 -0.12890
F4 -0.00036 0.00156 0.00046
F5 -0.00041 -0.00033 0.00228
F6 0.00041 0.00280 0.00185
F7 -0.00061 -0.00642 0.00247
F8 0.00643 -0.00178 0.01464
F9 -0.00015 -0.00038 0.00046
F10 0.00255 0.00140 -0.00433
F11 -0.00170 -0.00025 0.00258
F12 -0.00146 0.00065 -0.00401
F13 0.00220 -0.00224 -0.00209
F14 -0.00080 -0.00031 -0.00099
F15 -0.00044 0.00210 0.00044
F16 0.00111 0.00090 0.00128
F17 -0.00011 -0.00055 0.00016
F18 -0.00066 -0.00022 0.00137
F19 0.00067 0.00123 -0.00150
F20 0.00110 0.00294 0.00243
F21 -0.00012 0.00086 0.00059
F22 0.00152 0.00007 0.00203
F23 0.00133 0.00057 0.00113
F24 -0.00002 0.00026 0.00054
F25 -0.00027 0.00045 0.00057
F26 -0.00093 -0.00312 -0.00216
F27 0.01041 -0.00498 -0.00555
F28 0.01435 -0.00097 0.02558
F29 -0.00022 -0.00044 -0.00007
F30 0.00017 -0.00037 0.00007
F31 -0.00919 -0.00216 -0.01130
F32 0.00059 0.00880 -0.00222
F33 -0.00024 0.00014 -0.00008
F34 0.00003 0.00052 0.00003
F35 -0.00132 -0.00123 0.00313
F36 0.00075 -0.00034 0.00124
F37 0.00063 -0.00117 -0.00010
F38 -0.00062 -0.00115 0.00070
F39 0.00084 -0.00039 0.00145
F40 -0.00045 -0.00047 0.00190
F41 -0.00047 -0.00305 0.00106
F42 0.00103 -0.00333 -0.00049
F43 0.00103 -0.00113 0.00350
F44 0.00123 0.00228 0.00183
Mo1 -0.00134 -0.00091 -0.00878
Mo2 -0.00266 -0.00972 -0.00241
Mo3 0.00105 -0.00182 -0.00013
Mo4 0.11418 0.02924 0.10096
Mo5 0.00044 0.00039 -0.00782
Mo6 0.00068 0.00829 0.00091
Hf1 -0.00090 -0.00095 0.00140
Hf2 -0.00104 0.00470 0.00365

F3 moved by 0.00009 0.00547 -0.01397; energy -96894.466379
F1 -0.00018 0.00132 -0.00031
F2 -0.00009 0.00081 -0.00063
F3 0.13401 0.01917 0.12884
F4 0.00033 -0.00079 -0.00041
F5 0.00057 0.00016 -0.00102
F6 -0.00032 -0.00259 -0.00206
F7 -0.00379 0.01121 0.00068
F8 -0.00772 0.00190 -0.01495
F9 0.00015 -0.00125 -0.00025
F10 0.00089 -0.00036 -0.00042
F11 -0.00175 -0.00082 0.00222
F12 -0.00077 0.00103 -0.00291
F13 0.00217 -0.00229 -0.00110
F14 -0.00026 0.00055 -0.00035
F15 0.00029 -0.00128 -0.00077
F16 -0.00026 0.00049 -0.00060
F17 -0.00050 0.00103 -0.00047
F18 0.00031 0.00106 -0.00145
F19 -0.00047 -0.00044 0.00031
F20 -0.00137 -0.00281 -0.00255
F21 0.00012 0.00077 -0.00080
F22 -0.00081 -0.00060 -0.00113
F23 -0.00029 -0.00084 -0.00069
F24 0.00038 0.00032 -0.00106
F25 0.00031 -0.00124 -0.00064
F26 -0.00122 -0.00216 -0.00155
F27 -0.01054 0.00475 0.00561
F28 -0.01418 0.00036 -0.02389
F29 -0.00064 -0.00095 -0.00059
F30 0.00017 -0.00047 -0.00001
F31 0.00913 0.00140 0.01259
F32 -0.00052 -0.00967 0.00241
F33 0.00010 0.00006 -0.00118
F34 -0.00073 0.00002 -0.00092
F35 0.00174 0.00240 -0.00436
F36 0.00032 0.00009 0.00009
F37 -0.00002 0.00070 0.00041
F38 0.00001 0.00007 -0.00071
F39 -0.00033 -0.00026 -0.00033
F40 0.00111 0.00157 -0.00191
F41 0.00010 0.00186 0.00005
F42 -0.00034 0.00056 -0.00007
F43 0.00121 -0.00054 0.00344
F44 0.00092 0.00301 0.00189
Mo1 -0.00063 0.00016 0.00488
Mo2 0.00185 0.00467 0.00608
Mo3 0.00091 0.00260 0.00413
Mo4 -0.11009 -0.02216 -0.10535
Mo5 -0.00190 -0.00675 0.00663
Mo6 0.00075 -0.00202 0.00045
Hf1 -0.00090 -0.00104 0.00001
Hf2 0.00288 -0.00273 -0.00517

F4 moved by 0.01500 0.00000 0.00002; energy -96894.466430
F1 -0.00003 0.00039 -0.00014
F2 -0.00024 -0.00017 -0.00046
F3 -0.00037 -0.00045 -0.00045
F4 -0.10547 0.14038 0.04051
F5 0.00289 -0.00103 0.00215
F6 0.00027 -0.00028 -0.00041
F7 -0.00212 0.00223 0.00139
F8 -0.00164 -0.00094 -0.00168
F9 0.01443 -0.00968 -0.00272
F10 0.00340 0.00197 -0.00705
F11 -0.00183 -0.00029 0.00276
F12 -0.00077 0.00133 -0.00286
F13 0.00199 -0.00183 -0.00131
F14 -0.00045 -0.00018 -0.00046
F15 -0.00008 0.00075 -0.00031
F16 0.00142 0.00094 0.00120
F17 -0.00001 -0.00066 -0.00037
F18 -0.00046 -0.00038 0.00109
F19 0.00031 0.00059 -0.00100
F20 -0.00040 -0.00002 -0.00041
F21 0.00053 -0.00059 -0.00014
F22 0.00123 -0.00104 0.00143
F23 0.00028 -0.00012 -0.00010
F24 0.00079 0.00055 -0.00159
F25 0.00166 -0.00242 0.00301
F26 -0.00114 -0.00215 -0.00155
F27 0.00026 -0.00119 -0.00031
F28 -0.00030 -0.00069 0.00011
F29 0.02319 -0.01618 0.00541
F30 -0.00690 0.00217 0.00247
F31 -0.00003 -0.00039 0.00008
F32 0.00061 -0.00026 0.00075
F33 0.00690 -0.00668 -0.01666
F34 -0.00693 0.01401 0.00559
F35 0.00019 0.00040 -0.00076
F36 0.00022 -0.00045 0.00035
F37 0.00080 -0.00165 0.00034
F38 -0.00060 -0.00155 0.00085
F39 -0.00022 -0.00085 0.00004
F40 0.00016 0.00005 0.00015
F41 -0.00047 -0.00129 0.00120
F42 0.00084 -0.00278 -0.00050
F43 0.00150 -0.00035 0.00351
F44 0.00082 0.00299 0.00182
Mo1 -0.00465 0.00489 -0.00742
Mo2 -0.00095 -0.00293 0.00454
Mo3 0.07061 -0.12525 -0.03341
Mo4 0.00218 0.00591 0.00179
Mo5 -0.00036 0.00031 0.00098
Mo6 0.00018 0.00845 -0.00111
Hf1 -0.00078 -0.00233 -0.00050
Hf2 -0.00037 -0.00122 0.00031

F4 moved by -0.01500 0.00000 -0.00002; energy -96894.466433
F1 -0.00065 0.00237 0.00068
F2 -0.00025 0.00083 -0.00063
F3 0.00067 0.00029 0.00059
F4 0.10496 -0.14312 -0.04144
F5 -0.00273 0.00071 -0.00078
F6 -0.00016 0.00054 0.00023
F7 -0.00225 0.00229 0.00180
F8 0.00061 0.00121 0.00125
F9 -0.01458 0.00777 0.00285
F10 0.00005 -0.00089 0.00219
F11 -0.00161 -0.00077 0.00205
F12 -0.00146 0.00036 -0.00407
F13 0.00237 -0.00269 -0.00189
F14 -0.00062 0.00041 -0.00088
F15 -0.00007 0.00009 -0.00001
F16 -0.00056 0.00045 -0.00051
F17 -0.00060 0.00112 0.00006
F18 0.00010 0.00120 -0.00114
F19 -0.00010 0.00021 -0.00021
F20 0.00014 0.00018 0.00029
F21 -0.00052 0.00219 -0.00007
F22 -0.00053 0.00051 -0.00054
F23 0.00076 -0.00014 0.00055
F24 -0.00042 0.00004 0.00106
F25 -0.00162 0.00160 -0.00302
F26 -0.00101 -0.00313 -0.00216
F27 -0.00036 0.00092 0.00050
F28 -0.00005 0.00013 0.00044
F29 -0.02466 0.01551 -0.00628
F30 0.00723 -0.00315 -0.00238
F31 -0.00017 -0.00040 0.00112
F32 -0.00047 -0.00058 -0.00046
F33 -0.00705 0.00704 0.01574
F34 0.00617 -0.01339 -0.00639
F35 0.00018 0.00073 -0.00035
F36 0.00083 0.00020 0.00097
F37 -0.00019 0.00118 -0.00003
F38 -0.00003 0.00045 -0.00083
F39 0.00074 0.00019 0.00108
F40 0.00048 0.00104 -0.00014
F41 0.00009 0.00014 -0.00008
F42 -0.00014 0.00000 -0.00004
F43 0.00075 -0.00133 0.00343
F44 0.00132 0.00230 0.00189
Mo1 0.00269 -0.00552 0.00341
Mo2 0.00013 -0.00222 -0.00086
Mo3 -0.06733 0.12913 0.03824
Mo4 -0.00135 -0.00078 -0.00545
Mo5 -0.00107 -0.00658 -0.00224
Mo6 0.00125 -0.00209 0.00237
Hf1 -0.00103 0.00033 0.00191
Hf2 0.00217 0.00318 -0.00172

F4 moved by -0.00003 0.01500 0.00000; energy -96894.464464
F1 -0.00155 0.00525 0.00212
F2 -0.00025 0.00193 -0.00086
F3 0.00190 0.00136 0.00191
F4 0.14844 -0.37157 -0.09690
F5 0.00268 0.00432 -0.00521
F6 -0.00043 0.00116 0.00078
F7 -0.00205 0.00178 0.00212
F8 0.00189 0.00288 0.00345
F9 -0.01095 0.03091 0.00739
F10 -0.00032 -0.00268 0.00137
F11 -0.00137 -0.00105 0.00110
F12 -0.00206 -0.00059 -0.00478
F13 0.00267 -0.00335 -0.00251
F14 -0.00043 0.00133 -0.00123
F15 0.00021 -0.00078 -0.00002
F16 -0.00179 0.00043 -0.00213
F17 -0.00125 0.00307 0.00054
F18 0.00119 0.00266 -0.00366
F19 -0.00030 -0.00007 0.00034
F20 0.00066 0.00036 0.00097
F21 -0.00150 0.00453 -0.00005
F22 -0.00321 0.00353 -0.00365
F23 0.00138 -0.00022 0.00153
F24 -0.00098 -0.00069 0.00293
F25 -0.00201 0.00015 -0.00420
F26 -0.00101 -0.00386 -0.00309
F27 -0.00115 0.00350 0.00157
F28 0.00011 0.00106 0.00071
F29 -0.01852 -0.00521 -0.00847
F30 0.00090 0.02065 -0.01279
F31 -0.00076 -0.00072 0.00261
F32 0.00003 0.00360 0.00396
F33 -0.00711 -0.01179 0.01103
F34 0.00844 0.01318 0.01469
F35 0.00003 0.00093 0.00030
F36 0.00148 0.00089 0.00165
F37 -0.00104 0.00326 -0.00024
F38 0.00118 0.00274 -0.00286
F39 0.00150 0.00116 0.00203
F40 0.00080 0.00214 -0.00047
F41 0.00082 0.00173 -0.00159
F42 -0.00117 0.00293 0.00043
F43 0.00034 -0.00185 0.00299
F44 0.00154 0.00176 0.00173
Mo1 0.00480 -0.01184 0.01606
Mo2 -0.00030 -0.00111 -0.00557
Mo3 -0.12098 0.32070 0.08513
Mo4 -0.00185 -0.01048 -0.01424
Mo5 -0.00110 -0.01425 -0.00601
Mo6 0.00101 -0.01303 0.00628
Hf1 -0.00099 0.00224 0.00498
Hf2 0.00253 0.00709 -0.00207

F4 moved by 0.00003 -0.01500 0.00000; energy -96894.464567
F1 0.00086 -0.00245 -0.00156
F2 -0.00025 -0.00125 -0.00025
F3 -0.00161 -0.00151 -0.00177
F4 -0.13606 0.34937 0.08886
F5 -0.00253 -0.00449 0.00649
F6 0.00054 -0.00090 -0.00096
F7 -0.00234 0.00277 0.00110
F8 -0.00289 -0.00264 -0.00392
F9 0.01070 -0.03140 -0.00701
F10 0.00370 0.00372 -0.00599
F11 -0.00207 -0.00001 0.00371
F12 -0.00019 0.00225 -0.00214
F13 0.00170 -0.00120 -0.00070
F14 -0.00064 -0.00108 -0.00012
F15 -0.00035 0.00160 -0.00030
F16 0.00265 0.00097 0.00281
F17 0.00063 -0.00257 -0.00084
F18 -0.00154 -0.00181 0.00359
F19 0.00050 0.00086 -0.00154
F20 -0.00092 -0.00021 -0.00108
F21 0.00151 -0.00288 -0.00015
F22 0.00399 -0.00420 0.00466
F23 -0.00034 -0.00005 -0.00109
F24 0.00133 0.00125 -0.00343
F25 0.00201 -0.00083 0.00413
F26 -0.00113 -0.00145 -0.00063
F27 0.00103 -0.00375 -0.00137
F28 -0.00045 -0.00161 -0.00019
F29 0.01738 0.00345 0.00760
F30 -0.00049 -0.02082 0.01233
F31 0.00057 -0.00005 -0.00141
F32 0.00009 -0.00436 -0.00363
F33 0.00702 0.01156 -0.01226
F34 -0.00878 -0.01243 -0.01512
F35 0.00033 0.00020 -0.00139
F36 -0.00041 -0.00112 -0.00031
F37 0.00165 -0.00373 0.00053
F38 -0.00178 -0.00380 0.00284
F39 -0.00096 -0.00180 -0.00088
F40 -0.00015 -0.00103 0.00049
F41 -0.00119 -0.00285 0.00268
F42 0.00185 -0.00567 -0.00097
F43 0.00189 0.00015 0.00396
F44 0.00062 0.00352 0.00200
Mo1 -0.00679 0.01089 -0.02004
Mo2 -0.00051 -0.00396 0.00922
Mo3 0.11059 -0.29793 -0.07306
Mo4 0.00270 0.01545 0.01058
Mo5 -0.00034 0.00784 0.00462
Mo6 0.00043 0.01928 -0.00489
Hf1 -0.00081 -0.00416 -0.00355
Hf2 -0.00068 -0.00506 0.00048

F4 moved by -0.00009 -0.00547 0.01397; energy -96894.466833
F1 -0.00026 0.00119 0.00018
F2 -0.00041 -0.00014 -0.00073
F3 0.00019 0.00010 0.00012
F4 -0.01349 0.04584 -0.03757
F5 -0.00053 -0.00142 0.00108
F6 -0.00007 0.00044 0.00015
F7 -0.00246 0.00283 0.00208
F8 -0.00086 0.00031 -0.00055
F9 0.00183 -0.00785 0.00756
F10 -0.00109 0.00006 0.00429
F11 -0.00216 -0.00084 0.00374
F12 -0.00114 0.00057 -0.00253
F13 0.00216 -0.00237 -0.00121
F14 -0.00077 -0.00034 -0.00071
F15 -0.00025 0.00085 0.00025
F16 0.00106 0.00037 0.00087
F17 -0.00015 -0.00023 -0.00008
F18 -0.00072 -0.00059 0.00121
F19 -0.00013 0.00017 -0.00003
F20 0.00013 0.00020 0.00026
F21 0.00081 -0.00097 -0.00041
F22 0.00129 -0.00255 0.00146
F23 0.00084 0.00005 0.00056
F24 0.00001 0.00039 0.00016
F25 0.00363 -0.00449 0.00462
F26 -0.00073 -0.00293 -0.00104
F27 -0.00006 0.00000 0.00018
F28 0.00005 -0.00010 -0.00042
F29 0.01006 -0.00667 -0.00483
F30 0.00299 -0.02055 -0.00041
F31 -0.00003 -0.00015 0.00048
F32 0.00044 0.00147 0.00139
F33 -0.01263 0.01664 0.00709
F34 -0.00073 0.01043 -0.00262
F35 0.00012 0.00046 -0.00038
F36 0.00056 -0.00020 0.00077
F37 0.00081 -0.00156 0.00004
F38 -0.00050 -0.00109 0.00003
F39 0.00012 -0.00050 0.00040
F40 0.00019 0.00016 0.00015
F41 -0.00036 -0.00100 0.00092
F42 0.00073 -0.00248 -0.00064
F43 0.00094 -0.00126 0.00444
F44 0.00146 0.00248 0.00258
Mo1 -0.00369 0.00703 -0.00392
Mo2 -0.00032 -0.00351 -0.00052
Mo3 0.01151 -0.03568 0.01966
Mo4 0.00088 0.00061 -0.00065
Mo5 -0.00062 -0.00172 -0.00084
Mo6 0.00065 0.00753 0.00097
Hf1 -0.00071 0.00017 -0.00278
Hf2 0.00150 0.00089 -0.00469

F4 moved by 0.00009 0.00547 -0.01397; energy -96894.466840
F1 -0.00042 0.00155 0.00035
F2 -0.00008 0.00080 -0.00036
F3 0.00010 -0.00026 0.00002
F4 0.01230 -0.04253 0.03789
F5 0.00067 0.00122 0.00021
F6 0.00018 -0.00018 -0.00033
F7 -0.00191 0.00170 0.00111
F8 -0.00016 -0.00004 0.00012
F9 -0.00163 0.00582 -0.00755
F10 0.00470 0.00104 -0.00940
F11 -0.00129 -0.00022 0.00108
F12 -0.00109 0.00111 -0.00439
F13 0.00220 -0.00215 -0.00198
F14 -0.00028 0.00058 -0.00062
F15 0.00009 0.00000 -0.00057
F16 -0.00019 0.00102 -0.00018
F17 -0.00046 0.00067 -0.00023
F18 0.00036 0.00141 -0.00126
F19 0.00033 0.00063 -0.00119
F20 -0.00040 -0.00005 -0.00039
F21 -0.00078 0.00255 0.00020
F22 -0.00055 0.00193 -0.00052
F23 0.00020 -0.00031 -0.00012
F24 0.00036 0.00020 -0.00070
F25 -0.00343 0.00358 -0.00442
F26 -0.00142 -0.00235 -0.00266
F27 -0.00004 -0.00028 0.00001
F28 -0.00039 -0.00046 0.00096
F29 -0.01099 0.00531 0.00434
F30 -0.00266 0.02040 0.00048
F31 -0.00017 -0.00064 0.00072
F32 -0.00030 -0.00235 -0.00111
F33 0.01212 -0.01607 -0.00814
F34 0.00002 -0.00987 0.00161
F35 0.00026 0.00067 -0.00073
F36 0.00049 -0.00005 0.00055
F37 -0.00020 0.00107 0.00027
F38 -0.00013 -0.00002 0.00000
F39 0.00039 -0.00017 0.00072
F40 0.00045 0.00092 -0.00014
F41 -0.00002 -0.00015 0.00021
F42 -0.00004 -0.00032 0.00010
F43 0.00130 -0.00041 0.00250
F44 0.00069 0.00281 0.00114
Mo1 0.00166 -0.00765 -0.00007
Mo2 -0.00050 -0.00165 0.00423
Mo3 -0.00838 0.03341 -0.01594
Mo4 -0.00007 0.00456 -0.00298
Mo5 -0.00081 -0.00450 -0.00040
Mo6 0.00076 -0.00112 0.00026
Hf1 -0.00109 -0.00217 0.00419
Hf2 0.00030 0.00107 0.00325

F5 moved by 0.01500 0.00000 0.00002; energy -96894.466404
F1 -0.00068 0.00245 0.00053
F2 -0.00004 0.00050 -0.00023
F3 -0.00038 -0.00038 -0.00058
F4 0.00281 0.00308 0.00042
F5 -0.10903 -0.06768 0.13349
F6 0.00013 -0.00013 -0.00034
F7 -0.00221 0.00249 0.00099
F8 0.00001 0.00022 0.00034
F9 -0.00031 0.00070 0.00054
F10 0.00215 0.00118 -0.00386
F11 -0.00092 -0.00066 0.00056
F12 -0.00093 0.00130 -0.00430
F13 0.00239 -0.00265 -0.00199
F14 -0.00046 0.00019 -0.00060
F15 0.00009 -0.00036 -0.00043
F16 -0.00647 -0.00430 0.01299
F17 -0.00062 0.00159 -0.00017
F18 0.01454 0.00617 -0.00942
F19 0.00011 0.00027 -0.00076
F20 -0.00035 -0.00011 -0.00032
F21 -0.00788 0.00110 0.00340
F22 0.02488 0.01248 -0.00529
F23 0.00041 -0.00034 0.00012
F24 0.00008 0.00023 -0.00003
F25 0.00699 -0.00737 -0.01586
F26 -0.00143 -0.00242 -0.00248
F27 0.00054 -0.00119 -0.00057
F28 0.00110 -0.00165 -0.00221
F29 0.00055 0.00055 0.00003
F30 0.00057 0.00037 -0.00063
F31 0.00058 -0.00002 -0.00069
F32 0.00107 -0.00167 -0.00174
F33 0.00085 0.00219 0.00011
F34 0.00071 0.00071 0.00052
F35 0.00050 0.00120 -0.00130
F36 0.00064 0.00034 0.00051
F37 0.00015 0.00020 0.00020
F38 -0.00031 -0.00035 0.00014
F39 0.00050 0.00010 0.00074
F40 0.00074 0.00163 -0.00058
F41 -0.00031 -0.00077 0.00077
F42 0.00019 -0.00104 0.00012
F43 0.00110 -0.00063 0.00261
F44 0.00066 0.00291 0.00076
Mo1 0.07334 0.06017 -0.11950
Mo2 -0.00020 -0.00088 0.00267
Mo3 -0.00233 -0.00745 0.00003
Mo4 -0.00240 0.00553 0.00410
Mo5 -0.00120 -0.00815 0.00040
Mo6 0.00086 0.00219 -0.00052
Hf1 -0.00160 -0.00097 0.00417
Hf2 0.00091 -0.00079 0.00325

F5 moved by -0.01500 0.00000 -0.00002; energy -96894.466403
F1 -0.00001 0.00034 0.00002
F2 -0.00045 0.00017 -0.00087
F3 0.00067 0.00023 0.00072
F4 -0.00280 -0.00213 -0.00038
F5 0.10894 0.06945 -0.13602
F6 -0.00002 0.00040 0.00016
F7 -0.00216 0.00204 0.00219
F8 -0.00102 0.00005 -0.00079
F9 0.00031 -0.00230 -0.00033
F10 0.00131 -0.00011 -0.00094
F11 -0.00251 -0.00040 0.00424
F12 -0.00131 0.00038 -0.00265
F13 0.00199 -0.00189 -0.00121
F14 -0.00061 0.00005 -0.00073
F15 -0.00025 0.00119 0.00011
F16 0.00727 0.00571 -0.01223
F17 0.00000 -0.00110 -0.00014
F18 -0.01509 -0.00520 0.00912
F19 0.00009 0.00052 -0.00044
F20 0.00009 0.00027 0.00020
F21 0.00791 0.00068 -0.00372
F22 -0.02473 -0.01362 0.00654
F23 0.00064 0.00008 0.00033
F24 0.00028 0.00035 -0.00049
F25 -0.00696 0.00672 0.01614
F26 -0.00072 -0.00287 -0.00124
F27 -0.00064 0.00092 0.00076
F28 -0.00145 0.00107 0.00271
F29 -0.00142 -0.00193 -0.00068
F30 -0.00023 -0.00119 0.00069
F31 -0.00077 -0.00076 0.00189
F32 -0.00091 0.00083 0.00205
F33 -0.00100 -0.00196 -0.00136
F34 -0.00140 -0.00016 -0.00139
F35 -0.00012 -0.00006 0.00019
F36 0.00042 -0.00058 0.00082
F37 0.00046 -0.00067 0.00010
F38 -0.00031 -0.00073 -0.00014
F39 0.00002 -0.00075 0.00039
F40 -0.00009 -0.00053 0.00060
F41 -0.00006 -0.00037 0.00034
F42 0.00050 -0.00172 -0.00066
F43 0.00113 -0.00106 0.00432
F44 0.00149 0.00237 0.00294
Mo1 -0.07427 -0.06276 0.11901
Mo2 -0.00062 -0.00424 0.00099
Mo3 0.00429 0.00808 0.00393
Mo4 0.00317 -0.00041 -0.00771
Mo5 -0.00023 0.00178 -0.00170
Mo6 0.00057 0.00412 0.00181
Hf1 -0.00021 -0.00100 -0.00272
Hf2 0.00091 0.00276 -0.00466

F5 moved by -0.00003 0.01500 0.00000; energy -96894.466335
F1 -0.00107 0.00349 0.00076
F2 0.00036 0.00099 0.00018
F3 -0.00026 -0.00051 -0.00036
F4 -0.00089 0.00481 0.00033
F5 -0.06742 -0.11798 0.13335
F6 -0.00009 0.00050 -0.00008
F7 -0.00200 0.00201 0.00068
F8 -0.00099 -0.00051 -0.00050
F9 -0.00102 0.00234 0.00090
F10 0.00236 0.00109 -0.00469
F11 -0.00145 -0.00092 0.00140
F12 -0.00108 0.00119 -0.00461
F13 0.00235 -0.00258 -0.00191
F14 -0.00020 0.00053 -0.00037
F15 0.00002 -0.00001 -0.00012
F16 -0.00321 -0.00632 -0.00317
F17 -0.00109 0.00225 -0.00036
F18 0.00449 0.01485 -0.00902
F19 0.00004 0.00028 -0.00046
F20 -0.00005 0.00011 0.00000
F21 0.00295 0.02487 -0.01619
F22 0.01416 0.00028 -0.00098
F23 0.00085 -0.00005 0.00065
F24 0.00003 0.00039 0.00030
F25 -0.00690 -0.01210 0.01298
F26 -0.00140 -0.00248 -0.00263
F27 0.00020 -0.00099 -0.00022
F28 -0.00152 0.00017 0.00281
F29 0.00168 0.00303 -0.00051
F30 0.00119 0.00121 -0.00162
F31 0.00018 -0.00031 -0.00014
F32 0.00128 -0.00262 -0.00153
F33 0.00204 0.00394 0.00039
F34 0.00099 0.00133 0.00060
F35 0.00071 0.00165 -0.00174
F36 0.00066 0.00063 0.00034
F37 -0.00019 0.00124 0.00039
F38 -0.00012 0.00023 -0.00010
F39 0.00032 0.00056 0.00057
F40 0.00111 0.00221 -0.00116
F41 -0.00026 -0.00052 0.00082
F42 -0.00013 0.00002 0.00055
F43 0.00100 -0.00076 0.00203
F44 0.00062 0.00268 0.00055
Mo1 0.05576 0.09160 -0.11957
Mo2 -0.00051 -0.00270 0.00050
Mo3 -0.00301 -0.01346 0.00087
Mo4 0.00016 0.00826 0.00064
Mo5 -0.00067 -0.01170 0.00178
Mo6 0.00060 -0.00177 -0.00173
Hf1 -0.00100 -0.00036 0.00433
Hf2 0.00055 -0.00004 0.00516

F5 moved by 0.00003 -0.01500 0.00000; energy -96894.466338
F1 0.00038 -0.00070 -0.00021
F2 -0.00085 -0.00032 -0.00128
F3 0.00057 0.00036 0.00051
F4 0.00085 -0.00399 -0.00027
F5 0.06958 0.11775 -0.13616
F6 0.00019 -0.00024 -0.00009
F7 -0.00237 0.00252 0.00251
F8 -0.00001 0.00079 0.00009
F9 0.00101 -0.00392 -0.00068
F10 0.00110 -0.00003 -0.00013
F11 -0.00198 -0.00015 0.00338
F12 -0.00116 0.00049 -0.00235
F13 0.00202 -0.00195 -0.00129
F14 -0.00086 -0.00029 -0.00097
F15 -0.00016 0.00083 -0.00021
F16 0.00406 0.00780 0.00369
F17 0.00047 -0.00176 0.00006
F18 -0.00471 -0.01419 0.00871
F19 0.00016 0.00051 -0.00074
F20 -0.00021 0.00005 -0.00011
F21 -0.00299 -0.02432 0.01666
F22 -0.01361 -0.00072 0.00188
F23 0.00020 -0.00021 -0.00020
F24 0.00033 0.00018 -0.00080
F25 0.00686 0.01124 -0.01296
F26 -0.00076 -0.00281 -0.00109
F27 -0.00031 0.00074 0.00042
F28 0.00121 -0.00081 -0.00233
F29 -0.00247 -0.00426 -0.00018
F30 -0.00083 -0.00202 0.00166
F31 -0.00038 -0.00049 0.00135
F32 -0.00112 0.00177 0.00186
F33 -0.00210 -0.00360 -0.00159
F34 -0.00166 -0.00077 -0.00147
F35 -0.00033 -0.00051 0.00064
F36 0.00041 -0.00087 0.00099
F37 0.00079 -0.00170 -0.00009
F38 -0.00050 -0.00130 0.00009
F39 0.00021 -0.00121 0.00058
F40 -0.00046 -0.00110 0.00118
F41 -0.00011 -0.00061 0.00028
F42 0.00081 -0.00276 -0.00109
F43 0.00124 -0.00092 0.00489
F44 0.00152 0.00260 0.00314
Mo1 -0.05968 -0.09135 0.11943
Mo2 -0.00031 -0.00240 0.00313
Mo3 0.00486 0.01407 0.00307
Mo4 0.00063 -0.00312 -0.00438
Mo5 -0.00078 0.00531 -0.00312
Mo6 0.00084 0.00802 0.00305
Hf1 -0.00081 -0.00161 -0.00283
Hf2 0.00126 0.00201 -0.00652

F5 moved by -0.00009 -0.00547 0.01397; energy -96894.464379
F1 0.00062 -0.00143 -0.00043
F2 -0.00098 -0.00014 -0.00159
F3 0.00211 0.00105 0.00228
F4 0.00166 -0.00670 -0.00176
F5 0.15852 0.17525 -0.34229
F6 -0.00024 0.00096 0.00066
F7 -0.00212 0.00151 0.00331
F8 0.00338 0.00205 0.00344
F9 0.00121 -0.00454 -0.00135
F10 0.00037 -0.00149 0.00195
F11 -0.00302 -0.00001 0.00665
F12 -0.00161 -0.00049 -0.00110
F13 0.00164 -0.00112 -0.00047
F14 -0.00070 0.00003 -0.00082
F15 -0.00083 0.00283 0.00058
F16 0.00870 -0.00108 0.02309
F17 0.00108 -0.00378 -0.00022
F18 -0.01019 -0.01475 0.02834
F19 0.00002 0.00076 -0.00012
F20 0.00050 0.00062 0.00069
F21 0.00125 -0.02107 0.00029
F22 -0.01436 -0.00174 -0.01255
F23 0.00073 0.00033 0.00038
F24 0.00038 0.00044 -0.00077
F25 -0.01271 0.01495 0.00705
F26 -0.00008 -0.00334 -0.00008
F27 -0.00139 0.00296 0.00192
F28 -0.00195 0.00196 0.00324
F29 -0.00366 -0.00504 -0.00142
F30 -0.00073 -0.00208 0.00126
F31 -0.00171 -0.00155 0.00423
F32 -0.00238 0.00237 0.00480
F33 -0.00018 -0.00042 -0.00355
F34 -0.00255 -0.00101 -0.00267
F35 -0.00065 -0.00113 0.00152
F36 0.00029 -0.00136 0.00112
F37 0.00060 -0.00114 0.00006
F38 -0.00025 -0.00090 -0.00054
F39 -0.00009 -0.00156 0.00028
F40 -0.00061 -0.00168 0.00112
F41 0.00013 0.00009 -0.00006
F42 0.00039 -0.00163 -0.00121
F43 0.00118 -0.00158 0.00701
F44 0.00222 0.00179 0.00482
Mo1 -0.13291 -0.15151 0.29138
Mo2 -0.00041 -0.00733 -0.00057
Mo3 0.00548 0.01829 0.01146
Mo4 0.00229 -0.00653 -0.01785
Mo5 -0.00063 0.01006 -0.00324
Mo6 0.00093 0.00456 0.00404
Hf1 -0.00011 -0.00146 -0.00955
Hf2 0.00148 0.00676 -0.01264

F5 moved by 0.00009 0.00547 -0.01397; energy -96894.464483
F1 -0.00129 0.00417 0.00096
F2 0.00048 0.00080 0.00048
F3 -0.00181 -0.00121 -0.00213
F4 -0.00168 0.00744 0.00184
F5 -0.14476 -0.16329 0.32201
F6 0.00035 -0.00070 -0.00084
F7 -0.00225 0.00301 -0.00011
F8 -0.00441 -0.00180 -0.00388
F9 -0.00120 0.00288 0.00156
F10 0.00308 0.00255 -0.00671
F11 -0.00043 -0.00103 -0.00182
F12 -0.00062 0.00216 -0.00581
F13 0.00272 -0.00339 -0.00271
F14 -0.00036 0.00021 -0.00052
F15 0.00068 -0.00199 -0.00090
F16 -0.00741 0.00248 -0.02163
F17 -0.00168 0.00421 -0.00010
F18 0.00962 0.01507 -0.02736
F19 0.00018 0.00004 -0.00109
F20 -0.00077 -0.00046 -0.00081
F21 -0.00115 0.02221 -0.00069
F22 0.01489 0.00132 0.01299
F23 0.00031 -0.00060 0.00007
F24 -0.00001 0.00014 0.00025
F25 0.01255 -0.01530 -0.00720
F26 -0.00206 -0.00195 -0.00362
F27 0.00129 -0.00323 -0.00172
F28 0.00158 -0.00255 -0.00262
F29 0.00283 0.00371 0.00078
F30 0.00106 0.00122 -0.00116
F31 0.00151 0.00074 -0.00301
F32 0.00260 -0.00324 -0.00458
F33 -0.00003 0.00051 0.00235
F34 0.00184 0.00154 0.00179
F35 0.00102 0.00225 -0.00261
F36 0.00076 0.00110 0.00020
F37 0.00002 0.00067 0.00025
F38 -0.00037 -0.00019 0.00054
F39 0.00060 0.00090 0.00084
F40 0.00125 0.00277 -0.00111
F41 -0.00051 -0.00123 0.00118
F42 0.00029 -0.00113 0.00067
F43 0.00107 -0.00009 -0.00004
F44 -0.00006 0.00349 -0.00108
Mo1 0.11740 0.13902 -0.27464
Mo2 -0.00041 0.00221 0.00426
Mo3 -0.00349 -0.01730 -0.00766
Mo4 -0.00150 0.01174 0.01404
Mo5 -0.00080 -0.01626 0.00198
Mo6 0.00051 0.00175 -0.00275
Hf1 -0.00169 -0.00057 0.01089
Hf2 0.00033 -0.00476 0.01110

F6 moved by 0.01500 0.00000 0.00002; energy -96894.466411
F1 0.00067 0.00036 0.00227
F2 0.00003 0.00053 -0.00025
F3 0.00067 0.00031 0.00063
F4 0.00020 -0.00009 -0.00029
F5 0.00016 -0.00023 0.00028
F6 -0.10798 0.14205 0.04501
F7 -0.00180 0.00082 0.00107
F8 -0.00097 -0.00001 -0.00083
F9 0.00003 -0.00053 -0.00006
F10 0.00161 0.00002 -0.00233
F11 -0.00171 -0.00168 0.00307
F12 -0.00159 -0.00001 -0.00319
F13 0.00262 -0.00363 -0.00085
F14 -0.00024 0.00036 -0.00029
F15 0.01437 -0.00922 -0.00179
F16 -0.00009 0.00017 -0.00025
F17 0.00017 -0.00097 -0.00016
F18 -0.00031 -0.00005 0.00004
F19 -0.00739 0.00365 0.00192
F20 0.02800 -0.01667 0.00506
F21 0.00030 -0.00005 -0.00034
F22 -0.00002 -0.00059 0.00008
F23 -0.00652 0.01283 0.00640
F24 0.00605 -0.00500 -0.01446
F25 0.00033 -0.00147 -0.00046
F26 -0.00058 -0.00352 -0.00150
F27 0.00101 -0.00053 -0.00205
F28 0.00039 0.00004 -0.00085
F29 -0.00069 -0.00079 -0.00069
F30 0.00034 -0.00026 -0.00039
F31 0.00097 -0.00082 -0.00174
F32 0.00067 -0.00137 -0.00043
F33 0.00051 0.00036 -0.00196
F34 -0.00061 0.00027 -0.00078
F35 0.00331 -0.00087 0.00135
F36 0.00148 -0.00082 0.00174
F37 0.00010 0.00026 0.00039
F38 -0.00038 -0.00041 0.00028
F39 0.00122 -0.00003 0.00146
F40 0.00007 -0.00018 0.00111
F41 -0.00025 -0.00037 0.00089
F42 0.00008 -0.00078 -0.00010
F43 0.00062 -0.00201 0.00377
F44 0.00144 0.00153 0.00191
Mo1 -0.00062 0.00307 0.00002
Mo2 0.07030 -0.12878 -0.04149
Mo3 0.00047 0.00016 0.00476
Mo4 -0.00225 0.00371 0.00402
Mo5 -0.00405 0.00123 -0.00669
Mo6 0.00076 0.00129 -0.00102
Hf1 -0.00159 0.00387 -0.00151
Hf2 0.00079 0.00490 -0.00066

F6 moved by -0.01500 0.00000 -0.00002; energy -96894.466408
F1 -0.00136 0.00243 -0.00176
F2 -0.00053 0.00013 -0.00086
F3 -0.00036 -0.00045 -0.00046
F4 -0.00023 0.00088 0.00035
F5 0.00000 0.00005 0.00101
F6 0.10834 -0.13805 -0.04403
F7 -0.00257 0.00372 0.00213
F8 -0.00003 0.00029 0.00041
F9 -0.00003 -0.00109 0.00027
F10 0.00185 0.00105 -0.00246
F11 -0.00172 0.00063 0.00172
F12 -0.00064 0.00170 -0.00375
F13 0.00174 -0.00091 -0.00235
F14 -0.00083 -0.00013 -0.00105
F15 -0.01437 0.01033 0.00154
F16 0.00095 0.00123 0.00094
F17 -0.00079 0.00146 -0.00015
F18 -0.00004 0.00090 -0.00011
F19 0.00760 -0.00268 -0.00315
F20 -0.02754 0.01604 -0.00498
F21 -0.00030 0.00168 0.00014
F22 0.00073 0.00006 0.00083
F23 0.00762 -0.01314 -0.00604
F24 -0.00569 0.00546 0.01367
F25 -0.00029 0.00070 0.00041
F26 -0.00158 -0.00175 -0.00222
F27 -0.00113 0.00029 0.00229
F28 -0.00074 -0.00060 0.00140
F29 -0.00016 -0.00059 0.00004
F30 0.00000 -0.00058 0.00046
F31 -0.00117 0.00003 0.00297
F32 -0.00052 0.00055 0.00076
F33 -0.00066 -0.00016 0.00071
F34 -0.00009 0.00027 -0.00010
F35 -0.00297 0.00214 -0.00255
F36 -0.00041 0.00058 -0.00040
F37 0.00051 -0.00074 -0.00009
F38 -0.00024 -0.00067 -0.00027
F39 -0.00070 -0.00063 -0.00034
F40 0.00058 0.00129 -0.00112
F41 -0.00012 -0.00076 0.00022
F42 0.00061 -0.00199 -0.00044
F43 0.00162 0.00035 0.00316
F44 0.00070 0.00376 0.00180
Mo1 -0.00135 -0.00384 -0.00400
Mo2 -0.07229 0.12031 0.04410
Mo3 0.00149 0.00059 -0.00083
Mo4 0.00310 0.00137 -0.00776
Mo5 0.00261 -0.00764 0.00548
Mo6 0.00068 0.00504 0.00234
Hf1 -0.00021 -0.00589 0.00299
Hf2 0.00102 -0.00296 -0.00077

F6 moved by -0.00003 0.01500 0.00000; energy -96894.464662
F1 -0.00154 0.00112 -0.00315
F2 -0.00110 -0.00019 -0.00151
F3 0.00312 0.00044 0.00318
F4 -0.00043 0.00143 0.00077
F5 -0.00018 0.00028 0.00167
F6 0.13460 -0.33744 -0.09958
F7 -0.00340 0.00649 0.00327
F8 0.00101 0.00049 0.00171
F9 0.00020 -0.00190 0.00024
F10 0.00201 0.00187 -0.00255
F11 -0.00054 0.00302 0.00048
F12 0.00024 0.00324 -0.00427
F13 0.00102 0.00034 -0.00312
F14 -0.00159 -0.00057 -0.00203
F15 -0.01051 0.03021 0.00332
F16 0.00168 0.00212 0.00186
F17 -0.00170 0.00343 -0.00012
F18 0.00022 0.00185 -0.00035
F19 0.00127 0.02366 -0.01294
F20 -0.01873 -0.00434 -0.00713
F21 -0.00089 0.00339 0.00059
F22 0.00138 0.00066 0.00148
F23 0.00817 0.01152 0.01547
F24 -0.00594 -0.01090 0.01040
F25 -0.00104 0.00322 0.00152
F26 -0.00241 0.00027 -0.00289
F27 -0.00044 -0.00101 0.00144
F28 -0.00127 -0.00126 0.00309
F29 0.00022 -0.00050 0.00056
F30 -0.00014 -0.00081 0.00097
F31 -0.00264 0.00027 0.00598
F32 -0.00104 0.00182 0.00155
F33 -0.00113 -0.00076 0.00234
F34 0.00044 0.00019 0.00073
F35 0.00200 0.00495 -0.00659
F36 -0.00278 0.00328 -0.00326
F37 0.00081 -0.00155 -0.00055
F38 -0.00008 -0.00076 -0.00099
F39 -0.00185 -0.00068 -0.00179
F40 0.00160 0.00251 -0.00339
F41 -0.00014 -0.00113 -0.00035
F42 0.00100 -0.00292 -0.00078
F43 0.00247 0.00249 0.00264
F44 0.00005 0.00577 0.00175
Mo1 -0.00148 -0.01066 -0.00755
Mo2 -0.10982 0.28329 0.09090
Mo3 0.00110 0.00164 -0.00485
Mo4 0.00175 0.00205 -0.01682
Mo5 0.00458 -0.01299 0.01719
Mo6 0.00120 0.00799 0.00620
Hf1 -0.00078 -0.01444 0.00662
Hf2 0.00155 -0.01046 -0.00125

F6 moved by 0.00003 -0.01500 0.00000; energy -96894.464552
F1 0.00088 0.00157 0.00369
F2 0.00061 0.00086 0.00041
F3 -0.00285 -0.00063 -0.00306
F4 0.00040 -0.00064 -0.00071
F5 0.00034 -0.00046 -0.00040
F6 -0.14651 0.35904 0.10824
F7 -0.00096 -0.00198 -0.00008
F8 -0.00204 -0.00023 -0.00215
F9 -0.00020 0.00029 -0.00002
F10 0.00144 -0.00082 -0.00223
F11 -0.00291 -0.00410 0.00434
F12 -0.00248 -0.00158 -0.00266
F13 0.00335 -0.00486 -0.00005
F14 0.00053 0.00082 0.00069
F15 0.01058 -0.03043 -0.00367
F16 -0.00084 -0.00073 -0.00120
F17 0.00109 -0.00298 -0.00019
F18 -0.00057 -0.00101 0.00027
F19 -0.00116 -0.02367 0.01230
F20 0.01875 0.00488 0.00722
F21 0.00090 -0.00178 -0.00081
F22 -0.00069 -0.00121 -0.00059
F23 -0.00745 -0.01195 -0.01548
F24 0.00628 0.01186 -0.01096
F25 0.00108 -0.00403 -0.00160
F26 0.00027 -0.00557 -0.00081
F27 0.00038 0.00067 -0.00132
F28 0.00093 0.00069 -0.00256
F29 -0.00108 -0.00088 -0.00121
F30 0.00048 -0.00002 -0.00091
F31 0.00240 -0.00105 -0.00470
F32 0.00121 -0.00269 -0.00123
F33 0.00099 0.00097 -0.00361
F34 -0.00114 0.00036 -0.00162
F35 -0.00163 -0.00384 0.00550
F36 0.00378 -0.00341 0.00449
F37 -0.00021 0.00109 0.00086
F38 -0.00053 -0.00032 0.00099
F39 0.00236 0.00002 0.00292
F40 -0.00096 -0.00143 0.00341
F41 -0.00022 0.00001 0.00143
F42 -0.00031 0.00016 0.00023
F43 -0.00024 -0.00420 0.00432
F44 0.00211 -0.00051 0.00197
Mo1 -0.00048 0.00999 0.00368
Mo2 0.12101 -0.30873 -0.09628
Mo3 0.00086 -0.00092 0.00883
Mo4 -0.00094 0.00327 0.01326
Mo5 -0.00599 0.00684 -0.01848
Mo6 0.00022 -0.00173 -0.00487
Hf1 -0.00102 0.01253 -0.00528
Hf2 0.00026 0.01250 -0.00023

F6 moved by -0.00009 -0.00547 0.01397; energy -96894.466891
F1 0.00198 -0.00154 0.00293
F2 0.00021 0.00035 0.00011
F3 0.00149 0.00074 0.00131
F4 -0.00017 0.00083 0.00032
F5 -0.00006 -0.00022 0.00102
F6 -0.00830 0.02838 -0.03585
F7 -0.00202 0.00184 0.00093
F8 -0.00002 0.00048 0.00028
F9 -0.00015 -0.00041 0.00053
F10 0.00177 0.00067 -0.00235
F11 -0.00185 -0.00094 0.00166
F12 -0.00128 0.00053 -0.00337
F13 0.00260 -0.00335 -0.00158
F14 -0.00012 0.00011 0.00000
F15 -0.00022 -0.00287 0.00855
F16 0.00041 0.00064 0.00034
F17 0.00036 -0.00125 -0.00043
F18 -0.00029 0.00010 0.00016
F19 0.00270 -0.02255 -0.00168
F20 0.00981 -0.00563 -0.00606
F21 0.00011 0.00051 0.00004
F22 0.00048 -0.00029 0.00067
F23 0.00036 0.01122 -0.00053
F24 -0.01027 0.01461 0.00616
F25 0.00002 -0.00033 0.00003
F26 -0.00092 -0.00337 -0.00172
F27 -0.00198 0.00147 0.00342
F28 -0.00052 -0.00032 0.00100
F29 -0.00012 -0.00055 0.00008
F30 -0.00006 -0.00065 0.00066
F31 -0.00008 0.00059 0.00034
F32 -0.00036 0.00054 0.00057
F33 -0.00032 0.00011 0.00000
F34 0.00002 0.00047 -0.00003
F35 -0.00007 -0.00086 0.00006
F36 0.00127 -0.00205 0.00147
F37 0.00034 -0.00041 0.00043
F38 -0.00074 -0.00107 0.00120
F39 0.00071 -0.00061 0.00101
F40 -0.00016 -0.00036 0.00112
F41 -0.00062 -0.00124 0.00184
F42 0.00030 -0.00139 0.00011
F43 0.00086 -0.00144 0.00331
F44 0.00116 0.00207 0.00157
Mo1 -0.00094 0.00042 -0.00292
Mo2 0.00501 -0.02299 0.02375
Mo3 0.00108 -0.00056 -0.00088
Mo4 0.00096 -0.00189 -0.00435
Mo5 -0.00294 0.00338 -0.00254
Mo6 0.00070 0.00458 -0.00403
Hf1 -0.00078 0.00244 0.00134
Hf2 0.00076 0.00211 0.00012

F6 moved by 0.00009 0.00547 -0.01397; energy -96894.466893
F1 -0.00277 0.00439 -0.00256
F2 -0.00071 0.00031 -0.00122
F3 -0.00116 -0.00087 -0.00113
F4 0.00013 -0.00004 -0.00025
F5 0.00021 0.00004 0.00028
F6 0.00962 -0.03060 0.03507
F7 -0.00236 0.00272 0.00227
F8 -0.00098 -0.00020 -0.00070
F9 0.00016 -0.00122 -0.00032
F10 0.00169 0.00041 -0.00244
F11 -0.00159 -0.00009 0.00311
F12 -0.00095 0.00116 -0.00357
F13 0.00177 -0.00116 -0.00164
F14 -0.00095 0.00012 -0.00134
F15 -0.00017 0.00417 -0.00876
F16 0.00046 0.00077 0.00036
F17 -0.00099 0.00176 0.00012
F18 -0.00005 0.00076 -0.00024
F19 -0.00249 0.02265 0.00045
F20 -0.01006 0.00579 0.00577
F21 -0.00011 0.00114 -0.00024
F22 0.00024 -0.00024 0.00024
F23 0.00068 -0.01154 0.00110
F24 0.01096 -0.01438 -0.00688
F25 0.00001 -0.00043 -0.00007
F26 -0.00124 -0.00191 -0.00200
F27 0.00179 -0.00171 -0.00305
F28 0.00016 -0.00024 -0.00044
F29 -0.00073 -0.00083 -0.00073
F30 0.00040 -0.00018 -0.00058
F31 -0.00012 -0.00138 0.00087
F32 0.00050 -0.00135 -0.00023
F33 0.00016 0.00008 -0.00123
F34 -0.00072 0.00008 -0.00085
F35 0.00045 0.00202 -0.00118
F36 -0.00025 0.00188 -0.00019
F37 0.00027 -0.00007 -0.00013
F38 0.00012 -0.00001 -0.00120
F39 -0.00021 -0.00004 0.00011
F40 0.00082 0.00148 -0.00113
F41 0.00024 0.00010 -0.00074
F42 0.00039 -0.00139 -0.00065
F43 0.00139 -0.00021 0.00362
F44 0.00099 0.00323 0.00214
Mo1 -0.00103 -0.00125 -0.00108
Mo2 -0.00704 0.02081 -0.01932
Mo3 0.00088 0.00133 0.00478
Mo4 -0.00013 0.00695 0.00060
Mo5 0.00157 -0.00980 0.00131
Mo6 0.00074 0.00177 0.00535
Hf1 -0.00100 -0.00451 0.00018
Hf2 0.00105 -0.00021 -0.00155

F7 moved by 0.01500 0.00000 0.00002; energy -96894.466467
F1 0.00043 0.00037 -0.00045
F2 -0.00061 0.00002 -0.00093
F3 0.00097 -0.00104 0.00139
F4 0.00005 0.00054 -0.00020
F5 0.00005 0.00009 0.00079
F6 0.00044 -0.00109 -0.00038
F7 -0.09844 0.14158 0.06926
F8 0.00067 0.00055 0.00074
F9 0.00023 -0.00137 -0.00026
F10 0.00709 0.00279 -0.01071
F11 -0.00219 -0.00119 0.00392
F12 -0.00920 0.00396 -0.00236
F13 0.00280 -0.00368 -0.00191
F14 -0.00099 -0.00039 -0.00120
F15 0.00027 -0.00056 -0.00019
F16 0.00063 0.00091 0.00062
F17 0.00093 -0.00067 -0.00306
F18 -0.00022 0.00062 0.00025
F19 -0.00027 -0.00047 0.00004
F20 -0.00040 -0.00037 -0.00022
F21 -0.00025 0.00142 0.00002
F22 0.00058 -0.00007 0.00069
F23 0.00038 -0.00045 0.00014
F24 0.00000 -0.00020 -0.00002
F25 -0.00017 0.00009 0.00014
F26 0.00836 -0.01386 0.00051
F27 0.00038 -0.00130 0.00009
F28 -0.00017 -0.00093 0.00122
F29 -0.00085 -0.00074 -0.00085
F30 0.00061 -0.00019 -0.00108
F31 0.00826 -0.00101 0.00217
F32 0.00153 -0.00254 0.00357
F33 0.00013 0.00027 -0.00114
F34 -0.00067 0.00015 -0.00085
F35 0.00186 -0.00064 -0.00478
F36 0.00308 0.00092 0.00317
F37 0.00068 -0.00140 -0.00036
F38 -0.00023 -0.00069 -0.00036
F39 -0.00007 -0.00049 0.00004
F40 0.00106 0.00088 -0.00119
F41 -0.00032 -0.00105 0.00068
F42 0.00064 -0.00219 -0.00052
F43 -0.00131 0.00054 0.00586
F44 0.01298 0.00063 0.00501
Mo1 -0.00088 -0.00226 -0.00317
Mo2 -0.00017 0.00163 0.00156
Mo3 0.00072 0.00054 0.00506
Mo4 -0.00470 0.00729 -0.00750
Mo5 -0.00577 -0.00183 0.00584
Mo6 0.00092 0.00655 0.00256
Hf1 -0.00549 0.00041 -0.00418
Hf2 0.07676 -0.13001 -0.06731

F7 moved by -0.01500 0.00000 -0.00002; energy -96894.466535
F1 -0.00111 0.00240 0.00099
F2 0.00012 0.00065 -0.00018
F3 -0.00071 0.00091 -0.00127
F4 -0.00008 0.00025 0.00027
F5 0.00010 -0.00027 0.00050
F6 -0.00033 0.00135 0.00020
F7 0.09358 -0.14093 -0.06805
F8 -0.00166 -0.00027 -0.00115
F9 -0.00023 -0.00025 0.00047
F10 -0.00360 -0.00163 0.00589
F11 -0.00125 0.00014 0.00089
F12 0.00703 -0.00225 -0.00456
F13 0.00157 -0.00085 -0.00129
F14 -0.00008 0.00063 -0.00014
F15 -0.00042 0.00138 -0.00013
F16 0.00022 0.00048 0.00006
F17 -0.00156 0.00115 0.00273
F18 -0.00013 0.00022 -0.00031
F19 0.00048 0.00126 -0.00124
F20 0.00013 0.00053 0.00010
F21 0.00026 0.00021 -0.00022
F22 0.00012 -0.00046 0.00022
F23 0.00067 0.00018 0.00031
F24 0.00036 0.00077 -0.00050
F25 0.00021 -0.00087 -0.00019
F26 -0.01048 0.00846 -0.00421
F27 -0.00049 0.00102 0.00011
F28 -0.00019 0.00035 -0.00066
F29 -0.00001 -0.00064 0.00020
F30 -0.00027 -0.00065 0.00114
F31 -0.00841 -0.00004 -0.00076
F32 -0.00142 0.00175 -0.00323
F33 -0.00027 -0.00006 -0.00012
F34 -0.00003 0.00040 -0.00004
F35 -0.00150 0.00176 0.00364
F36 -0.00202 -0.00117 -0.00188
F37 -0.00007 0.00092 0.00066
F38 -0.00039 -0.00040 0.00036
F39 0.00059 -0.00017 0.00109
F40 -0.00041 0.00022 0.00120
F41 -0.00006 -0.00009 0.00043
F42 0.00004 -0.00059 -0.00002
F43 0.00351 -0.00229 0.00108
F44 -0.01078 0.00486 -0.00129
Mo1 -0.00108 0.00152 -0.00080
Mo2 -0.00064 -0.00674 0.00210
Mo3 0.00124 0.00020 -0.00110
Mo4 0.00561 -0.00212 0.00370
Mo5 0.00431 -0.00449 -0.00710
Mo6 0.00052 -0.00021 -0.00126
Hf1 0.00368 -0.00243 0.00559
Hf2 -0.07460 0.13599 0.06783

F7 moved by -0.00003 0.01500 0.00000; energy -96894.465038
F1 -0.00145 0.00330 0.00176
F2 0.00061 0.00115 0.00031
F3 -0.00515 0.00589 -0.00693
F4 -0.00005 -0.00010 0.00045
F5 0.00030 -0.00035 -0.00025
F6 -0.00140 0.00437 0.00109
F7 0.14474 -0.29534 -0.12757
F8 -0.00318 -0.00061 -0.00301
F9 -0.00051 0.00051 0.00095
F10 -0.00559 -0.01643 0.01419
F11 -0.00018 0.00176 -0.00194
F12 0.00748 0.00833 -0.00023
F13 0.00077 0.00243 -0.00056
F14 0.00056 0.00140 0.00057
F15 -0.00133 0.00392 0.00006
F16 -0.00051 0.00015 -0.00090
F17 0.00031 -0.00205 -0.00033
F18 0.00007 0.00007 -0.00131
F19 0.00109 0.00286 -0.00223
F20 0.00057 0.00143 0.00050
F21 0.00065 -0.00078 -0.00063
F22 -0.00050 -0.00080 -0.00050
F23 0.00107 0.00089 0.00063
F24 0.00052 0.00155 -0.00070
F25 0.00045 -0.00147 -0.00057
F26 -0.01158 0.01616 -0.00490
F27 -0.00141 0.00247 -0.00007
F28 0.00103 0.00127 -0.00330
F29 0.00058 -0.00056 0.00106
F30 -0.00069 -0.00102 0.00261
F31 0.00155 0.00377 -0.00604
F32 -0.00030 -0.00315 -0.00361
F33 -0.00046 -0.00022 0.00047
F34 0.00041 0.00056 0.00052
F35 -0.00396 0.00204 0.00790
F36 0.00326 -0.00009 0.00388
F37 -0.00081 0.00297 0.00156
F38 -0.00047 -0.00011 0.00076
F39 0.00169 -0.00013 0.00236
F40 -0.00079 -0.00058 0.00278
F41 0.00022 0.00088 0.00005
F42 -0.00048 0.00082 0.00030
F43 0.00476 0.00898 -0.00207
F44 -0.00766 0.00215 -0.00599
Mo1 -0.00073 0.00399 0.00344
Mo2 -0.00030 -0.01631 0.00125
Mo3 0.00106 0.00007 -0.00524
Mo4 0.00742 -0.00224 0.01859
Mo5 0.00072 -0.00018 -0.01560
Mo6 0.00045 -0.00613 -0.00364
Hf1 0.00038 -0.01482 0.01037
Hf2 -0.13317 0.27742 0.11986

F7 moved by 0.00003 -0.01500 0.00000; energy -96894.465043
F1 0.00076 -0.00051 -0.00121
F2 -0.00110 -0.00048 -0.00140
F3 0.00557 -0.00631 0.00729
F4 0.00001 0.00089 -0.00038
F5 -0.00015 0.00015 0.00155
F6 0.00151 -0.00410 -0.00127
F7 -0.13868 0.28547 0.12139
F8 0.00219 0.00089 0.00259
F9 0.00050 -0.00212 -0.00073
F10 0.00900 0.01711 -0.01876
F11 -0.00326 -0.00282 0.00672
F12 -0.00962 -0.00659 -0.00666
F13 0.00360 -0.00696 -0.00265
F14 -0.00162 -0.00115 -0.00190
F15 0.00118 -0.00309 -0.00039
F16 0.00136 0.00124 0.00158
F17 -0.00098 0.00260 0.00010
F18 -0.00043 0.00076 0.00127
F19 -0.00088 -0.00206 0.00102
F20 -0.00084 -0.00127 -0.00062
F21 -0.00064 0.00240 0.00043
F22 0.00120 0.00026 0.00141
F23 -0.00003 -0.00115 -0.00019
F24 -0.00016 -0.00097 0.00018
F25 -0.00041 0.00068 0.00051
F26 0.00932 -0.02117 0.00110
F27 0.00131 -0.00273 0.00027
F28 -0.00138 -0.00182 0.00385
F29 -0.00143 -0.00082 -0.00171
F30 0.00103 0.00018 -0.00252
F31 -0.00171 -0.00452 0.00722
F32 0.00039 0.00245 0.00389
F33 0.00031 0.00041 -0.00171
F34 -0.00111 -0.00002 -0.00140
F35 0.00444 -0.00096 -0.00919
F36 -0.00214 -0.00010 -0.00251
F37 0.00142 -0.00344 -0.00125
F38 -0.00015 -0.00098 -0.00075
F39 -0.00115 -0.00050 -0.00121
F40 0.00143 0.00168 -0.00276
F41 -0.00059 -0.00202 0.00107
F42 0.00117 -0.00359 -0.00084
F43 -0.00250 -0.01048 0.00889
F44 0.00970 0.00301 0.00957
Mo1 -0.00123 -0.00466 -0.00744
Mo2 -0.00053 0.01117 0.00246
Mo3 0.00090 0.00068 0.00915
Mo4 -0.00667 0.00714 -0.02229
Mo5 -0.00218 -0.00637 0.01422
Mo6 0.00098 0.01243 0.00489
Hf1 -0.00213 0.01293 -0.00883
Hf2 0.12449 -0.26074 -0.11198

F7 moved by -0.00009 -0.00547 0.01397; energy -96894.466980
F1 -0.00125 0.00343 0.00132
F2 0.00010 0.00030 0.00000
F3 0.00187 -0.00511 0.00253
F4 -0.00020 0.00105 0.00055
F5 -0.00056 -0.00085 0.00235
F6 0.00009 0.00014 -0.00058
F7 0.01011 -0.00729 -0.03777
F8 0.00056 -0.00020 0.00062
F9 -0.00024 -0.00006 0.00058
F10 0.00010 0.01050 -0.00366
F11 -0.00160 -0.00085 0.00202
F12 -0.00047 0.00349 -0.00517
F13 0.00242 -0.00301 -0.00242
F14 -0.00038 0.00005 -0.00041
F15 0.00006 0.00001 -0.00032
F16 0.00081 0.00052 0.00103
F17 -0.00351 0.00286 0.00548
F18 -0.00085 -0.00075 0.00184
F19 0.00030 0.00052 -0.00115
F20 -0.00054 -0.00009 -0.00063
F21 0.00010 0.00036 0.00040
F22 0.00094 -0.00032 0.00136
F23 0.00036 -0.00013 0.00001
F24 0.00043 0.00073 -0.00078
F25 0.00013 -0.00084 0.00023
F26 -0.00553 0.00287 -0.00193
F27 0.00115 -0.00251 -0.00037
F28 -0.00092 -0.00176 0.00208
F29 0.00009 -0.00037 0.00033
F30 -0.00001 -0.00041 0.00057
F31 -0.00021 -0.00263 0.00092
F32 0.00538 -0.00672 0.00639
F33 -0.00030 -0.00007 -0.00002
F34 0.00005 0.00051 0.00004
F35 -0.00056 0.00295 0.00027
F36 0.00378 0.00162 0.00372
F37 0.00032 -0.00027 0.00029
F38 -0.00065 -0.00090 0.00094
F39 0.00143 0.00040 0.00176
F40 -0.00052 0.00019 0.00189
F41 -0.00050 -0.00126 0.00124
F42 0.00050 -0.00187 0.00004
F43 -0.00019 -0.00947 0.00132
F44 -0.00007 -0.00088 -0.00259
Mo1 -0.00084 0.00274 -0.00801
Mo2 -0.00045 -0.00260 0.00440
Mo3 0.00090 -0.00146 -0.00135
Mo4 -0.00487 0.01326 -0.00416
Mo5 0.00023 -0.01090 -0.00777
Mo6 0.00069 0.00481 -0.00221
Hf1 0.00277 0.00276 0.00730
Hf2 -0.01031 0.00761 0.02767

F7 moved by 0.00009 0.00547 -0.01397; energy -96894.466957
F1 0.00058 -0.00068 -0.00079
F2 -0.00060 0.00036 -0.00111
F3 -0.00152 0.00477 -0.00230
F4 0.00017 -0.00026 -0.00049
F5 0.00072 0.00067 -0.00106
F6 0.00002 0.00010 0.00040
F7 -0.01589 0.01412 0.04246
F8 -0.00154 0.00048 -0.00104
F9 0.00024 -0.00157 -0.00038
F10 0.00330 -0.00925 -0.00118
F11 -0.00186 -0.00022 0.00282
F12 -0.00187 -0.00187 -0.00179
F13 0.00197 -0.00155 -0.00078
F14 -0.00069 0.00018 -0.00094
F15 -0.00020 0.00080 0.00000
F16 0.00004 0.00088 -0.00035
F17 0.00301 -0.00241 -0.00603
F18 0.00050 0.00160 -0.00191
F19 -0.00011 0.00026 -0.00004
F20 0.00027 0.00024 0.00051
F21 -0.00010 0.00127 -0.00060
F22 -0.00023 -0.00021 -0.00045
F23 0.00069 -0.00014 0.00044
F24 -0.00008 -0.00017 0.00027
F25 -0.00010 0.00007 -0.00028
F26 0.00356 -0.00844 -0.00171
F27 -0.00124 0.00223 0.00056
F28 0.00057 0.00118 -0.00153
F29 -0.00095 -0.00101 -0.00099
F30 0.00036 -0.00041 -0.00052
F31 0.00004 0.00184 0.00026
F32 -0.00508 0.00579 -0.00581
F33 0.00016 0.00028 -0.00124
F34 -0.00076 0.00003 -0.00094
F35 0.00094 -0.00184 -0.00135
F36 -0.00277 -0.00189 -0.00243
F37 0.00030 -0.00023 0.00001
F38 0.00003 -0.00019 -0.00095
F39 -0.00092 -0.00106 -0.00064
F40 0.00118 0.00091 -0.00190
F41 0.00012 0.00011 -0.00013
F42 0.00020 -0.00092 -0.00059
F43 0.00245 0.00797 0.00568
F44 0.00227 0.00617 0.00641
Mo1 -0.00112 -0.00351 0.00405
Mo2 -0.00037 -0.00245 -0.00075
Mo3 0.00105 0.00219 0.00536
Mo4 0.00560 -0.00811 0.00051
Mo5 -0.00169 0.00467 0.00653
Mo6 0.00075 0.00158 0.00356
Hf1 -0.00467 -0.00466 -0.00603
Hf2 0.01332 -0.00768 -0.03072

F8 moved by 0.01500 0.00000 0.00002; energy -96894.464976
F1 -0.00035 0.00130 0.00061
F2 0.00010 0.00052 -0.00072
F3 0.03634 0.00613 0.01029
F4 -0.00113 0.00275 0.00058
F5 0.00059 -0.00058 0.00467
F6 -0.00041 0.00165 0.00102
F7 -0.00103 -0.00040 0.00167
F8 -0.29569 -0.06431 -0.17011
F9 -0.00046 0.00027 0.00047
F10 0.00260 0.00415 -0.00631
F11 -0.00183 -0.00030 0.00297
F12 -0.00110 0.00051 -0.00348
F13 0.00204 -0.00172 -0.00156
F14 -0.00091 0.00014 -0.00132
F15 -0.00054 0.00177 0.00044
F16 0.00139 0.00081 0.00167
F17 -0.00005 -0.00054 0.00005
F18 -0.00061 -0.00052 0.00185
F19 0.00006 0.00080 -0.00029
F20 0.00090 0.00087 0.00113
F21 0.00065 -0.00043 0.00000
F22 0.00174 0.00000 0.00257
F23 0.00122 0.00031 0.00105
F24 -0.00012 0.00018 0.00067
F25 -0.00023 0.00047 0.00064
F26 -0.00109 -0.00259 -0.00208
F27 -0.00695 0.00767 0.00301
F28 0.02824 0.01534 -0.00991
F29 -0.00048 -0.00048 -0.00052
F30 0.00033 0.00011 -0.00039
F31 -0.00703 -0.00463 0.00799
F32 0.02136 -0.01688 0.00303
F33 -0.00019 0.00042 -0.00028
F34 0.00000 0.00068 -0.00005
F35 -0.00038 -0.00035 0.00120
F36 0.00085 -0.00028 0.00131
F37 0.00035 -0.00035 -0.00005
F38 -0.00008 -0.00056 -0.00030
F39 0.00056 -0.00044 0.00104
F40 -0.00013 -0.00021 0.00106
F41 0.00090 0.00103 -0.00137
F42 0.00136 -0.00527 -0.00072
F43 0.00132 -0.00074 0.00360
F44 0.00095 0.00224 0.00187
Mo1 -0.00346 0.00161 -0.01259
Mo2 -0.00086 -0.00695 -0.00311
Mo3 0.00221 -0.00440 0.00100
Mo4 0.22428 0.05511 0.15458
Mo5 -0.00054 -0.00038 -0.00511
Mo6 -0.00194 0.00481 0.00509
Hf1 -0.00066 -0.00172 0.00005
Hf2 -0.00201 0.00346 0.00318

F8 moved by -0.01500 0.00000 -0.00002; energy -96894.464906
F1 -0.00033 0.00147 -0.00006
F2 -0.00059 0.00015 -0.00038
F3 -0.03688 -0.00642 -0.01034
F4 0.00113 -0.00204 -0.00054
F5 -0.00043 0.00040 -0.00333
F6 0.00053 -0.00140 -0.00120
F7 -0.00336 0.00497 0.00151
F8 0.31173 0.06977 0.18395
F9 0.00047 -0.00191 -0.00027
F10 0.00079 -0.00314 0.00159
F11 -0.00161 -0.00076 0.00183
F12 -0.00114 0.00117 -0.00345
F13 0.00233 -0.00281 -0.00164
F14 -0.00015 0.00010 -0.00002
F15 0.00039 -0.00095 -0.00077
F16 -0.00055 0.00058 -0.00100
F17 -0.00056 0.00102 -0.00036
F18 0.00026 0.00137 -0.00194
F19 0.00014 -0.00001 -0.00092
F20 -0.00118 -0.00072 -0.00126
F21 -0.00066 0.00207 -0.00020
F22 -0.00109 -0.00054 -0.00177
F23 -0.00018 -0.00057 -0.00061
F24 0.00048 0.00040 -0.00120
F25 0.00026 -0.00125 -0.00071
F26 -0.00106 -0.00269 -0.00163
F27 0.00718 -0.00795 -0.00268
F28 -0.02917 -0.01651 0.01079
F29 -0.00036 -0.00090 -0.00012
F30 0.00001 -0.00096 0.00047
F31 0.00715 0.00393 -0.00672
F32 -0.02156 0.01658 -0.00283
F33 0.00005 -0.00023 -0.00098
F34 -0.00071 -0.00014 -0.00084
F35 0.00076 0.00149 -0.00233
F36 0.00021 0.00004 0.00001
F37 0.00025 -0.00013 0.00035
F38 -0.00055 -0.00053 0.00031
F39 -0.00004 -0.00021 0.00009
F40 0.00078 0.00131 -0.00106
F41 -0.00129 -0.00220 0.00251
F42 -0.00071 0.00255 0.00018
F43 0.00092 -0.00095 0.00334
F44 0.00120 0.00305 0.00184
Mo1 0.00163 -0.00234 0.00871
Mo2 0.00005 0.00188 0.00684
Mo3 -0.00030 0.00526 0.00299
Mo4 -0.23940 -0.05502 -0.17278
Mo5 -0.00090 -0.00597 0.00385
Mo6 0.00343 0.00153 -0.00386
Hf1 -0.00115 -0.00025 0.00139
Hf2 0.00388 -0.00154 -0.00467

F8 moved by -0.00003 0.01500 0.00000; energy -96894.466766
F1 -0.00026 0.00123 0.00025
F2 -0.00046 0.00062 -0.00090
F3 0.00272 0.01023 0.00227
F4 -0.00111 0.00319 0.00132
F5 0.00016 -0.00075 0.00246
F6 -0.00010 0.00050 0.00042
F7 -0.00177 0.00150 0.00094
F8 -0.06739 -0.06102 -0.04099
F9 -0.00050 0.00048 0.00052
F10 0.00335 0.00851 -0.00732
F11 -0.00163 -0.00019 0.00229
F12 -0.00069 0.00162 -0.00371
F13 0.00187 -0.00124 -0.00119
F14 -0.00046 0.00065 -0.00070
F15 -0.00035 0.00116 0.00019
F16 0.00058 0.00060 0.00061
F17 -0.00013 -0.00023 -0.00033
F18 -0.00027 0.00013 0.00034
F19 -0.00006 0.00053 -0.00005
F20 0.00064 0.00055 0.00088
F21 0.00039 -0.00017 -0.00038
F22 0.00058 -0.00072 0.00035
F23 0.00097 0.00008 0.00076
F24 -0.00003 0.00015 0.00040
F25 0.00003 -0.00048 0.00013
F26 -0.00138 -0.00176 -0.00205
F27 0.01275 0.01140 0.01669
F28 0.01481 0.00027 -0.00095
F29 -0.00017 -0.00027 0.00002
F30 0.00030 0.00018 -0.00013
F31 -0.00549 -0.00700 -0.00531
F32 -0.01264 -0.00430 -0.00725
F33 -0.00028 0.00018 -0.00009
F34 0.00010 0.00069 0.00002
F35 0.00008 0.00031 -0.00044
F36 0.00035 -0.00029 0.00049
F37 -0.00022 0.00128 0.00031
F38 0.00009 0.00036 -0.00094
F39 0.00013 -0.00042 0.00042
F40 0.00037 0.00049 -0.00022
F41 0.00019 0.00050 -0.00039
F42 -0.00048 0.00261 -0.00131
F43 0.00157 -0.00014 0.00306
F44 0.00055 0.00312 0.00139
Mo1 -0.00127 0.00230 -0.00426
Mo2 -0.00075 -0.00429 -0.00171
Mo3 0.00164 -0.00449 -0.00052
Mo4 0.05446 0.04274 0.03697
Mo5 -0.00064 -0.00199 -0.00001
Mo6 0.00142 -0.00311 0.00286
Hf1 -0.00073 -0.00372 0.00091
Hf2 -0.00078 -0.00152 0.00401

F8 moved by 0.00003 -0.01500 0.00000; energy -96894.466769
F1 -0.00042 0.00154 0.00030
F2 -0.00003 0.00006 -0.00020
F3 -0.00200 -0.01039 -0.00188
F4 0.00104 -0.00232 -0.00120
F5 -0.00001 0.00055 -0.00115
F6 0.00021 -0.00021 -0.00059
F7 -0.00259 0.00298 0.00225
F8 0.06539 0.05981 0.03997
F9 0.00049 -0.00208 -0.00030
F10 0.00014 -0.00710 0.00235
F11 -0.00181 -0.00086 0.00252
F12 -0.00155 0.00006 -0.00323
F13 0.00250 -0.00328 -0.00201
F14 -0.00061 -0.00040 -0.00064
F15 0.00019 -0.00032 -0.00050
F16 0.00027 0.00079 0.00007
F17 -0.00049 0.00070 0.00002
F18 -0.00009 0.00070 -0.00040
F19 0.00027 0.00027 -0.00116
F20 -0.00090 -0.00039 -0.00100
F21 -0.00038 0.00178 0.00017
F22 0.00013 0.00019 0.00055
F23 0.00009 -0.00034 -0.00030
F24 0.00039 0.00043 -0.00091
F25 0.00000 -0.00030 -0.00019
F26 -0.00077 -0.00352 -0.00167
F27 -0.01321 -0.01210 -0.01714
F28 -0.01535 -0.00073 0.00150
F29 -0.00069 -0.00111 -0.00067
F30 0.00004 -0.00101 0.00019
F31 0.00535 0.00611 0.00657
F32 0.01251 0.00342 0.00748
F33 0.00013 0.00002 -0.00115
F34 -0.00080 -0.00014 -0.00089
F35 0.00028 0.00081 -0.00065
F36 0.00071 0.00005 0.00084
F37 0.00082 -0.00175 -0.00001
F38 -0.00071 -0.00144 0.00095
F39 0.00040 -0.00023 0.00072
F40 0.00027 0.00060 0.00025
F41 -0.00055 -0.00162 0.00148
F42 0.00118 -0.00553 0.00083
F43 0.00068 -0.00154 0.00387
F44 0.00159 0.00216 0.00232
Mo1 -0.00070 -0.00299 0.00027
Mo2 -0.00008 -0.00089 0.00534
Mo3 0.00034 0.00517 0.00444
Mo4 -0.05231 -0.03591 -0.03959
Mo5 -0.00079 -0.00432 -0.00133
Mo6 0.00000 0.00941 -0.00154
Hf1 -0.00108 0.00172 0.00053
Hf2 0.00255 0.00354 -0.00538

F8 moved by -0.00009 -0.00547 0.01397; energy -96894.466288
F1 -0.00040 0.00139 0.00073
F2 -0.00020 0.00010 -0.00075
F3 0.01037 0.00071 0.01577
F4 -0.00098 0.00281 0.00056
F5 0.00058 -0.00012 0.00352
F6 -0.00046 0.00179 0.00091
F7 -0.00147 -0.00005 0.00166
F8 -0.13648 -0.01443 -0.13978
F9 -0.00030 -0.00008 0.00037
F10 0.00143 -0.00302 -0.00272
F11 -0.00194 -0.00050 0.00330
F12 -0.00154 0.00003 -0.00352
F13 0.00223 -0.00226 -0.00182
F14 -0.00115 -0.00016 -0.00148
F15 -0.00049 0.00165 0.00041
F16 0.00161 0.00094 0.00199
F17 -0.00009 -0.00047 0.00025
F18 -0.00066 -0.00064 0.00236
F19 0.00010 0.00077 -0.00047
F20 0.00065 0.00078 0.00085
F21 0.00040 0.00006 0.00028
F22 0.00237 -0.00009 0.00806
F23 0.00114 0.00029 0.00096
F24 -0.00009 0.00022 0.00055
F25 -0.00029 0.00087 0.00073
F26 -0.00081 -0.00332 -0.00193
F27 0.00107 0.00995 -0.00114
F28 -0.01284 -0.00253 -0.01305
F29 -0.00072 -0.00058 -0.00072
F30 0.00038 -0.00004 -0.00057
F31 0.01353 -0.00290 0.02431
F32 0.00915 -0.00599 -0.00415
F33 -0.00009 0.00047 -0.00052
F34 -0.00013 0.00059 -0.00019
F35 -0.00044 -0.00044 0.00170
F36 0.00111 -0.00019 0.00168
F37 0.00063 -0.00118 -0.00023
F38 -0.00031 -0.00095 0.00011
F39 0.00076 -0.00041 0.00131
F40 -0.00031 -0.00045 0.00161
F41 0.00056 0.00016 -0.00112
F42 0.00177 -0.00721 -0.00041
F43 0.00097 -0.00131 0.00403
F44 0.00139 0.00169 0.00232
Mo1 -0.00489 -0.00047 -0.01323
Mo2 -0.00058 -0.00688 -0.00232
Mo3 0.00197 -0.00348 0.00209
Mo4 0.11553 0.02075 0.11081
Mo5 -0.00062 -0.00029 -0.00718
Mo6 -0.00113 0.00800 0.00484
Hf1 -0.00082 0.00003 -0.00040
Hf2 0.00066 0.00648 -0.00025

F8 moved by 0.00009 0.00547 -0.01397; energy -96894.466296
F1 -0.00028 0.00137 -0.00019
F2 -0.00029 0.00056 -0.00036
F3 -0.00986 -0.00070 -0.01585
F4 0.00095 -0.00201 -0.00050
F5 -0.00040 -0.00005 -0.00221
F6 0.00057 -0.00152 -0.00108
F7 -0.00291 0.00458 0.00156
F8 0.13997 0.01656 0.13995
F9 0.00030 -0.00154 -0.00016
F10 0.00201 0.00415 -0.00205
F11 -0.00150 -0.00056 0.00152
F12 -0.00070 0.00163 -0.00340
F13 0.00214 -0.00227 -0.00138
F14 0.00007 0.00040 0.00013
F15 0.00034 -0.00080 -0.00072
F16 -0.00074 0.00046 -0.00128
F17 -0.00052 0.00093 -0.00056
F18 0.00031 0.00146 -0.00239
F19 0.00010 0.00003 -0.00073
F20 -0.00090 -0.00061 -0.00096
F21 -0.00038 0.00155 -0.00049
F22 -0.00165 -0.00044 -0.00681
F23 -0.00008 -0.00055 -0.00051
F24 0.00044 0.00035 -0.00105
F25 0.00033 -0.00162 -0.00078
F26 -0.00133 -0.00197 -0.00178
F27 -0.00111 -0.01021 0.00149
F28 0.01237 0.00196 0.01349
F29 -0.00014 -0.00080 0.00006
F30 -0.00004 -0.00080 0.00063
F31 -0.01424 0.00224 -0.02425
F32 -0.00899 0.00515 0.00459
F33 -0.00005 -0.00026 -0.00075
F34 -0.00057 -0.00004 -0.00070
F35 0.00081 0.00156 -0.00281
F36 -0.00005 -0.00005 -0.00036
F37 -0.00002 0.00069 0.00053
F38 -0.00031 -0.00014 -0.00011
F39 -0.00023 -0.00024 -0.00018
F40 0.00095 0.00153 -0.00158
F41 -0.00092 -0.00127 0.00219
F42 -0.00106 0.00430 -0.00012
F43 0.00127 -0.00038 0.00292
F44 0.00077 0.00359 0.00141
Mo1 0.00282 -0.00029 0.00916
Mo2 -0.00024 0.00172 0.00592
Mo3 -0.00001 0.00421 0.00190
Mo4 -0.11882 -0.01773 -0.11421
Mo5 -0.00081 -0.00600 0.00587
Mo6 0.00253 -0.00164 -0.00346
Hf1 -0.00098 -0.00201 0.00180
Hf2 0.00116 -0.00445 -0.00128

F9 moved by 0.01500 0.00000 0.00002; energy -96894.466414
F1 0.00046 0.00175 0.00125
F2 0.00068 -0.00041 0.00046
F3 -0.00016 -0.00040 -0.00022
F4 0.01459 -0.01027 -0.00220
F5 -0.00023 -0.00110 0.00153
F6 0.00009 0.00033 -0.00018
F7 -0.00196 0.00176 0.00115
F8 -0.00097 -0.00035 -0.00072
F9 -0.10748 0.14175 0.04445
F10 0.00247 0.00047 -0.00411
F11 -0.00173 -0.00040 0.00256
F12 -0.00120 0.00108 -0.00385
F13 0.00193 -0.00163 -0.00124
F14 0.00044 0.00044 0.00020
F15 -0.00036 0.00128 0.00009
F16 0.00056 0.00040 0.00060
F17 0.00002 -0.00091 -0.00057
F18 -0.00049 -0.00030 0.00068
F19 0.00031 0.00071 -0.00082
F20 -0.00011 0.00021 -0.00013
F21 0.00050 -0.00067 -0.00032
F22 0.00040 -0.00080 0.00059
F23 0.00118 0.00025 0.00080
F24 0.00129 0.00150 -0.00266
F25 0.00054 -0.00190 0.00023
F26 -0.00114 -0.00226 -0.00217
F27 0.00024 -0.00102 -0.00013
F28 -0.00033 -0.00077 0.00041
F29 -0.00718 0.01219 0.00562
F30 0.00688 -0.00656 -0.01551
F31 -0.00010 -0.00059 0.00036
F32 0.00041 -0.00144 -0.00024
F33 -0.00797 0.00314 0.00175
F34 0.02477 -0.01452 0.00454
F35 0.00027 0.00065 -0.00118
F36 -0.00003 -0.00051 0.00006
F37 0.00150 -0.00167 0.00243
F38 0.00236 -0.00175 0.00174
F39 -0.00106 -0.00178 -0.00117
F40 0.00017 0.00009 -0.00011
F41 -0.00044 -0.00139 0.00166
F42 0.00084 -0.00271 -0.00030
F43 0.00130 -0.00063 0.00325
F44 0.00084 0.00272 0.00156
Mo1 -0.00162 0.00511 -0.00402
Mo2 -0.00192 -0.00545 0.00268
Mo3 0.07258 -0.12683 -0.03927
Mo4 0.00077 0.00606 -0.00021
Mo5 0.00133 0.00047 0.00339
Mo6 -0.00276 0.00812 -0.00516
Hf1 -0.00060 -0.00239 0.00080
Hf2 0.00019 0.00097 0.00175

F9 moved by -0.01500 0.00000 -0.00002; energy -96894.466412
F1 -0.00112 0.00105 -0.00065
F2 -0.00116 0.00107 -0.00156
F3 0.00047 0.00025 0.00037
F4 -0.01442 0.01131 0.00234
F5 0.00039 0.00092 -0.00026
F6 0.00002 -0.00006 0.00000
F7 -0.00241 0.00277 0.00205
F8 -0.00003 0.00063 0.00031
F9 0.10777 -0.13951 -0.04303
F10 0.00098 0.00059 -0.00067
F11 -0.00171 -0.00066 0.00224
F12 -0.00104 0.00060 -0.00309
F13 0.00244 -0.00291 -0.00196
F14 -0.00151 -0.00020 -0.00155
F15 0.00021 -0.00045 -0.00041
F16 0.00029 0.00100 0.00008
F17 -0.00063 0.00139 0.00027
F18 0.00014 0.00114 -0.00076
F19 -0.00011 0.00008 -0.00038
F20 -0.00016 -0.00006 0.00001
F21 -0.00050 0.00230 0.00011
F22 0.00029 0.00027 0.00030
F23 -0.00014 -0.00052 -0.00035
F24 -0.00093 -0.00093 0.00218
F25 -0.00050 0.00111 -0.00030
F26 -0.00100 -0.00303 -0.00154
F27 -0.00035 0.00077 0.00033
F28 -0.00001 0.00021 0.00013
F29 0.00638 -0.01361 -0.00635
F30 -0.00653 0.00558 0.01526
F31 -0.00010 -0.00020 0.00085
F32 -0.00026 0.00063 0.00057
F33 0.00782 -0.00275 -0.00303
F34 -0.02488 0.01436 -0.00524
F35 0.00011 0.00048 0.00008
F36 0.00109 0.00027 0.00127
F37 -0.00088 0.00122 -0.00216
F38 -0.00300 0.00078 -0.00181
F39 0.00160 0.00113 0.00231
F40 0.00048 0.00101 0.00012
F41 0.00007 0.00027 -0.00056
F42 -0.00016 -0.00004 -0.00025
F43 0.00094 -0.00106 0.00369
F44 0.00131 0.00256 0.00215
Mo1 -0.00034 -0.00587 0.00011
Mo2 0.00111 0.00035 0.00096
Mo3 -0.07176 0.12405 0.04216
Mo4 0.00003 -0.00099 -0.00350
Mo5 -0.00279 -0.00681 -0.00470
Mo6 0.00419 -0.00189 0.00652
Hf1 -0.00120 0.00042 0.00063
Hf2 0.00163 0.00103 -0.00321

F9 moved by -0.00003 0.01500 0.00000; energy -96894.464665
F1 -0.00006 0.00601 0.00474
F2 -0.00375 0.00386 -0.00458
F3 0.00102 0.00085 0.00090
F4 -0.00871 0.03102 0.00480
F5 0.00158 0.00303 -0.00210
F6 0.00034 -0.00097 -0.00009
F7 -0.00275 0.00358 0.00291
F8 0.00058 0.00141 0.00107
F9 0.13504 -0.33616 -0.09093
F10 0.00060 0.00029 0.00158
F11 -0.00162 -0.00066 0.00166
F12 -0.00119 0.00001 -0.00225
F13 0.00279 -0.00385 -0.00271
F14 -0.00267 -0.00032 -0.00308
F15 0.00082 -0.00185 -0.00111
F16 0.00046 0.00190 -0.00027
F17 -0.00140 0.00407 0.00133
F18 0.00087 0.00261 -0.00224
F19 -0.00007 -0.00012 -0.00077
F20 -0.00042 -0.00037 -0.00020
F21 -0.00148 0.00521 0.00055
F22 0.00030 0.00133 0.00009
F23 -0.00073 -0.00110 -0.00098
F24 -0.00113 -0.00196 0.00196
F25 -0.00137 0.00332 -0.00047
F26 -0.00091 -0.00362 -0.00149
F27 -0.00092 0.00244 0.00076
F28 0.00028 0.00119 -0.00017
F29 0.00738 0.01114 0.01475
F30 -0.00652 -0.01193 0.01136
F31 -0.00023 0.00002 0.00145
F32 -0.00111 0.00325 0.00178
F33 0.00013 0.02428 -0.01393
F34 -0.01766 -0.00438 -0.00764
F35 -0.00048 0.00005 0.00167
F36 0.00236 0.00138 0.00272
F37 -0.00109 -0.00021 -0.00349
F38 0.00183 0.00378 -0.00590
F39 0.00282 0.00315 0.00477
F40 0.00067 0.00199 0.00029
F41 0.00104 0.00173 -0.00290
F42 -0.00105 0.00200 -0.00025
F43 0.00074 -0.00127 0.00396
F44 0.00164 0.00252 0.00262
Mo1 -0.00061 -0.01660 0.00375
Mo2 0.00121 0.00492 0.00255
Mo3 -0.11012 0.28167 0.08162
Mo4 0.00006 -0.00783 -0.00667
Mo5 -0.00326 -0.01668 -0.01380
Mo6 0.00626 -0.00742 0.01860
Hf1 -0.00139 0.00215 0.00150
Hf2 0.00194 0.00119 -0.00763

F9 moved by 0.00003 -0.01500 0.00000; energy -96894.464582
F1 -0.00059 -0.00331 -0.00419
F2 0.00319 -0.00308 0.00338
F3 -0.00074 -0.00102 -0.00078
F4 0.00883 -0.03130 -0.00481
F5 -0.00143 -0.00323 0.00340
F6 -0.00022 0.00122 -0.00010
F7 -0.00163 0.00096 0.00028
F8 -0.00160 -0.00115 -0.00151
F9 -0.14722 0.35590 0.09923
F10 0.00286 0.00079 -0.00639
F11 -0.00183 -0.00039 0.00315
F12 -0.00104 0.00168 -0.00469
F13 0.00157 -0.00067 -0.00049
F14 0.00160 0.00055 0.00173
F15 -0.00098 0.00271 0.00079
F16 0.00039 -0.00051 0.00096
F17 0.00079 -0.00361 -0.00164
F18 -0.00123 -0.00178 0.00219
F19 0.00029 0.00093 -0.00047
F20 0.00014 0.00052 0.00006
F21 0.00149 -0.00361 -0.00075
F22 0.00042 -0.00188 0.00082
F23 0.00177 0.00085 0.00141
F24 0.00154 0.00258 -0.00258
F25 0.00141 -0.00410 0.00042
F26 -0.00124 -0.00166 -0.00222
F27 0.00081 -0.00272 -0.00057
F28 -0.00062 -0.00175 0.00070
F29 -0.00857 -0.01270 -0.01585
F30 0.00682 0.01149 -0.01131
F31 0.00004 -0.00081 -0.00026
F32 0.00128 -0.00410 -0.00147
F33 -0.00034 -0.02490 0.01329
F34 0.01723 0.00529 0.00696
F35 0.00085 0.00107 -0.00277
F36 -0.00130 -0.00163 -0.00139
F37 0.00173 -0.00035 0.00379
F38 -0.00246 -0.00487 0.00591
F39 -0.00229 -0.00375 -0.00357
F40 -0.00003 -0.00091 -0.00026
F41 -0.00142 -0.00288 0.00400
F42 0.00174 -0.00479 -0.00030
F43 0.00150 -0.00040 0.00298
F44 0.00050 0.00277 0.00109
Mo1 -0.00136 0.01593 -0.00777
Mo2 -0.00206 -0.01012 0.00128
Mo3 0.12429 -0.30120 -0.08601
Mo4 0.00075 0.01301 0.00307
Mo5 0.00178 0.01049 0.01248
Mo6 -0.00479 0.01394 -0.01725
Hf1 -0.00041 -0.00417 -0.00008
Hf2 -0.00014 0.00076 0.00621

F9 moved by -0.00009 -0.00547 0.01397; energy -96894.466873
F1 0.00041 0.00380 0.00194
F2 0.00055 -0.00166 0.00029
F3 0.00025 -0.00009 0.00026
F4 0.00037 -0.00397 0.00853
F5 -0.00006 -0.00048 0.00046
F6 -0.00020 0.00065 0.00039
F7 -0.00233 0.00257 0.00190
F8 -0.00055 0.00006 -0.00026
F9 -0.00934 0.03491 -0.03640
F10 0.00148 0.00076 -0.00179
F11 -0.00204 -0.00095 0.00330
F12 -0.00104 0.00094 -0.00290
F13 0.00208 -0.00219 -0.00089
F14 -0.00003 -0.00019 -0.00020
F15 -0.00010 0.00026 0.00031
F16 0.00015 0.00025 0.00026
F17 -0.00033 0.00051 -0.00004
F18 -0.00032 0.00010 0.00023
F19 -0.00050 -0.00028 0.00084
F20 0.00043 0.00022 0.00068
F21 0.00034 -0.00017 -0.00047
F22 0.00016 -0.00070 0.00022
F23 0.00106 -0.00004 0.00093
F24 -0.00132 -0.00057 0.00333
F25 0.00049 -0.00168 -0.00016
F26 -0.00084 -0.00257 -0.00119
F27 0.00003 -0.00040 0.00025
F28 -0.00028 -0.00059 0.00042
F29 -0.00075 0.01020 -0.00164
F30 -0.01148 0.01496 0.00698
F31 -0.00019 -0.00049 0.00086
F32 0.00008 -0.00037 0.00020
F33 0.00323 -0.02456 -0.00116
F34 0.00857 -0.00487 -0.00576
F35 0.00021 0.00079 -0.00064
F36 0.00064 0.00012 0.00079
F37 0.00293 -0.00361 0.00329
F38 -0.00067 -0.00193 0.00055
F39 -0.00002 0.00005 0.00035
F40 0.00056 0.00080 -0.00073
F41 -0.00067 -0.00160 0.00174
F42 0.00107 -0.00300 -0.00058
F43 0.00111 -0.00095 0.00395
F44 0.00122 0.00269 0.00225
Mo1 -0.00095 0.00356 -0.00119
Mo2 0.00011 -0.00207 -0.00399
Mo3 0.00780 -0.02594 0.02292
Mo4 0.00046 0.00334 -0.00253
Mo5 -0.00028 -0.00571 0.00022
Mo6 -0.00175 0.01029 -0.00133
Hf1 -0.00074 -0.00049 -0.00214
Hf2 0.00107 0.00030 -0.00255

F9 moved by 0.00009 0.00547 -0.01397; energy -96894.466859
F1 -0.00107 -0.00096 -0.00134
F2 -0.00108 0.00240 -0.00144
F3 0.00006 -0.00006 -0.00011
F4 -0.00062 0.00522 -0.00831
F5 0.00022 0.00032 0.00079
F6 0.00031 -0.00039 -0.00056
F7 -0.00205 0.00196 0.00130
F8 -0.00045 0.00023 -0.00015
F9 0.01046 -0.03887 0.03626
F10 0.00197 0.00029 -0.00296
F11 -0.00141 -0.00011 0.00150
F12 -0.00120 0.00073 -0.00402
F13 0.00229 -0.00235 -0.00231
F14 -0.00105 0.00043 -0.00115
F15 -0.00005 0.00055 -0.00063
F16 0.00069 0.00114 0.00041
F17 -0.00029 -0.00002 -0.00026
F18 -0.00002 0.00075 -0.00032
F19 0.00069 0.00106 -0.00204
F20 -0.00069 -0.00007 -0.00080
F21 -0.00034 0.00182 0.00027
F22 0.00054 0.00017 0.00067
F23 -0.00003 -0.00023 -0.00049
F24 0.00161 0.00112 -0.00369
F25 -0.00046 0.00091 0.00009
F26 -0.00131 -0.00273 -0.00253
F27 -0.00015 0.00017 -0.00005
F28 -0.00006 0.00005 0.00012
F29 -0.00010 -0.01162 0.00112
F30 0.01219 -0.01615 -0.00712
F31 -0.00001 -0.00030 0.00036
F32 0.00006 -0.00042 0.00015
F33 -0.00336 0.02400 -0.00010
F34 -0.00925 0.00541 0.00472
F35 0.00016 0.00035 -0.00046
F36 0.00043 -0.00036 0.00054
F37 -0.00244 0.00323 -0.00318
F38 0.00007 0.00087 -0.00056
F39 0.00056 -0.00070 0.00079
F40 0.00009 0.00030 0.00074
F41 0.00031 0.00048 -0.00066
F42 -0.00040 0.00027 0.00004
F43 0.00112 -0.00074 0.00299
F44 0.00094 0.00259 0.00147
Mo1 -0.00099 -0.00438 -0.00268
Mo2 -0.00091 -0.00302 0.00764
Mo3 -0.00706 0.02956 -0.01847
Mo4 0.00034 0.00167 -0.00121
Mo5 -0.00115 -0.00068 -0.00157
Mo6 0.00325 -0.00408 0.00268
Hf1 -0.00107 -0.00146 0.00357
Hf2 0.00075 0.00170 0.00106

F10 moved by 0.01500 0.00000 0.00002; energy -96894.466527
F1 -0.00008 0.00070 -0.00011
F2 -0.00021 0.00037 -0.00054
F3 0.00136 0.00028 0.00110
F4 0.00166 -0.00160 -0.00382
F5 0.00050 0.00053 -0.00056
F6 -0.00007 0.00041 0.00006
F7 0.00314 -0.00496 -0.00296
F8 0.00042 0.00176 0.00011
F9 0.00075 -0.00193 -0.00059
F10 -0.09421 -0.05604 0.14633
F11 -0.00113 0.00021 0.00123
F12 0.01069 0.00462 -0.00273
F13 0.00172 -0.00073 -0.00087
F14 -0.00038 0.00025 -0.00041
F15 -0.00035 0.00123 -0.00024
F16 -0.00009 0.00071 -0.00048
F17 0.00013 -0.00069 -0.00081
F18 0.00023 0.00099 -0.00134
F19 0.00026 0.00083 -0.00082
F20 -0.00002 0.00027 0.00004
F21 -0.00001 0.00092 -0.00040
F22 -0.00009 -0.00022 -0.00017
F23 0.00042 -0.00004 0.00003
F24 0.00033 0.00045 -0.00066
F25 -0.00009 -0.00004 -0.00036
F26 -0.00345 -0.00204 0.00090
F27 -0.00005 0.00104 0.00042
F28 0.00022 0.00045 -0.00039
F29 0.00205 0.00024 0.00215
F30 0.00147 -0.00172 -0.00281
F31 0.00146 0.00360 0.00161
F32 0.00879 0.00065 0.00095
F33 0.00072 0.00036 -0.00191
F34 -0.00070 0.00003 -0.00097
F35 0.00029 0.00036 -0.00071
F36 0.00008 -0.00046 0.00021
F37 0.00020 -0.00002 0.00045
F38 -0.00040 -0.00071 0.00011
F39 -0.00008 -0.00057 0.00016
F40 0.00053 0.00064 -0.00051
F41 -0.00018 -0.00039 0.00063
F42 0.00022 -0.00105 -0.00025
F43 0.01052 0.00879 -0.00244
F44 -0.00705 0.00112 0.00477
Mo1 -0.00073 -0.00206 0.00261
Mo2 -0.00033 -0.00440 0.00243
Mo3 -0.00403 0.00378 0.00789
Mo4 -0.00493 -0.00455 -0.00294
Mo5 -0.00100 -0.00088 0.00186
Mo6 0.00086 0.00246 -0.00013
Hf1 -0.00545 -0.00528 -0.00197
Hf2 0.07621 0.05240 -0.14304

F10 moved by -0.01500 0.00000 -0.00002; energy -96894.466472
F1 -0.00060 0.00208 0.00066
F2 -0.00029 0.00029 -0.00056
F3 -0.00107 -0.00044 -0.00098
F4 -0.00169 0.00240 0.00392
F5 -0.00034 -0.00072 0.00184
F6 0.00018 -0.00015 -0.00024
F7 -0.00755 0.00958 0.00611
F8 -0.00139 -0.00145 -0.00053
F9 -0.00075 0.00032 0.00080
F10 0.09817 0.05565 -0.14702
F11 -0.00231 -0.00127 0.00357
F12 -0.01298 -0.00280 -0.00436
F13 0.00265 -0.00380 -0.00234
F14 -0.00069 -0.00002 -0.00093
F15 0.00020 -0.00040 -0.00008
F16 0.00094 0.00069 0.00117
F17 -0.00075 0.00117 0.00051
F18 -0.00059 -0.00015 0.00128
F19 -0.00006 -0.00004 -0.00038
F20 -0.00024 -0.00011 -0.00017
F21 0.00001 0.00071 0.00019
F22 0.00080 -0.00031 0.00107
F23 0.00063 -0.00022 0.00043
F24 0.00003 0.00012 0.00015
F25 0.00013 -0.00074 0.00030
F26 0.00134 -0.00330 -0.00456
F27 -0.00005 -0.00133 -0.00022
F28 -0.00056 -0.00103 0.00094
F29 -0.00289 -0.00160 -0.00276
F30 -0.00111 0.00090 0.00290
F31 -0.00161 -0.00439 -0.00044
F32 -0.00868 -0.00181 -0.00059
F33 -0.00087 -0.00016 0.00066
F34 0.00000 0.00052 0.00009
F35 0.00008 0.00078 -0.00040
F36 0.00098 0.00022 0.00112
F37 0.00041 -0.00046 -0.00015
F38 -0.00022 -0.00038 -0.00010
F39 0.00061 -0.00008 0.00097
F40 0.00012 0.00045 0.00053
F41 -0.00019 -0.00075 0.00048
F42 0.00047 -0.00172 -0.00029
F43 -0.00830 -0.01056 0.00945
F44 0.00913 0.00418 -0.00108
Mo1 -0.00124 0.00133 -0.00658
Mo2 -0.00049 -0.00071 0.00124
Mo3 0.00601 -0.00306 -0.00396
Mo4 0.00564 0.00979 -0.00068
Mo5 -0.00043 -0.00546 -0.00316
Mo6 0.00057 0.00388 0.00143
Hf1 0.00365 0.00328 0.00343
Hf2 -0.07476 -0.04885 0.13744

F10 moved by -0.00003 0.01500 0.00000; energy -96894.466689
F1 -0.00032 0.00130 0.00025
F2 0.00007 0.00089 -0.00035
F3 0.00213 0.00115 0.00150
F4 0.00142 -0.00279 -0.00175
F5 0.00072 0.00046 -0.00129
F6 -0.00046 0.00147 0.00057
F7 0.00003 -0.01450 0.00565
F8 0.00309 0.00776 -0.00094
F9 -0.00006 -0.00105 0.00026
F10 -0.05421 -0.07111 0.10470
F11 -0.00099 0.00053 0.00006
F12 0.00204 0.00276 -0.00491
F13 0.00153 0.00001 -0.00105
F14 0.00000 0.00095 -0.00010
F15 -0.00056 0.00175 -0.00010
F16 -0.00031 0.00051 -0.00070
F17 -0.00002 -0.00055 -0.00056
F18 0.00034 0.00095 -0.00166
F19 0.00043 0.00141 -0.00105
F20 0.00039 0.00067 0.00048
F21 0.00013 0.00068 -0.00060
F22 -0.00040 -0.00042 -0.00060
F23 0.00075 0.00020 0.00039
F24 0.00021 0.00054 -0.00025
F25 0.00026 -0.00091 -0.00056
F26 -0.00369 0.00598 -0.00865
F27 -0.00120 0.00340 0.00102
F28 0.00131 0.00166 -0.00186
F29 0.00061 -0.00114 0.00100
F30 -0.00254 0.00050 0.00526
F31 0.00406 0.00646 0.00275
F32 -0.00085 0.00449 0.00006
F33 -0.00020 -0.00028 -0.00023
F34 -0.00021 -0.00006 -0.00018
F35 0.00008 0.00020 0.00000
F36 0.00041 -0.00038 0.00062
F37 -0.00041 0.00190 0.00096
F38 -0.00019 -0.00005 -0.00015
F39 0.00021 -0.00040 0.00052
F40 0.00042 0.00063 -0.00019
F41 0.00021 0.00065 -0.00010
F42 -0.00034 0.00053 -0.00004
F43 0.00253 0.00316 0.00148
F44 -0.00232 0.00180 -0.00107
Mo1 -0.00102 -0.00050 0.00482
Mo2 -0.00052 -0.00722 0.00078
Mo3 0.00098 0.00699 -0.00119
Mo4 -0.00655 -0.01268 -0.00290
Mo5 -0.00088 -0.00170 -0.00054
Mo6 0.00075 -0.00405 -0.00040
Hf1 0.00141 -0.00722 0.00672
Hf2 0.05184 0.06471 -0.10578

F10 moved by 0.00003 -0.01500 0.00000; energy -96894.466665
F1 -0.00037 0.00148 0.00030
F2 -0.00057 -0.00023 -0.00075
F3 -0.00187 -0.00131 -0.00137
F4 -0.00144 0.00360 0.00177
F5 -0.00057 -0.00066 0.00259
F6 0.00057 -0.00122 -0.00075
F7 -0.00437 0.01902 -0.00245
F8 -0.00421 -0.00785 0.00060
F9 0.00006 -0.00056 -0.00005
F10 0.05735 0.07391 -0.10847
F11 -0.00246 -0.00161 0.00477
F12 -0.00431 -0.00113 -0.00209
F13 0.00285 -0.00457 -0.00216
F14 -0.00107 -0.00072 -0.00124
F15 0.00041 -0.00094 -0.00023
F16 0.00117 0.00089 0.00140
F17 -0.00060 0.00104 0.00026
F18 -0.00069 -0.00012 0.00161
F19 -0.00023 -0.00062 -0.00016
F20 -0.00066 -0.00052 -0.00061
F21 -0.00013 0.00095 0.00040
F22 0.00111 -0.00011 0.00152
F23 0.00030 -0.00047 0.00006
F24 0.00015 0.00004 -0.00027
F25 -0.00023 0.00013 0.00051
F26 0.00152 -0.01104 0.00471
F27 0.00111 -0.00370 -0.00084
F28 -0.00169 -0.00225 0.00243
F29 -0.00148 -0.00025 -0.00167
F30 0.00282 -0.00124 -0.00510
F31 -0.00436 -0.00741 -0.00166
F32 0.00098 -0.00532 0.00028
F33 0.00006 0.00049 -0.00102
F34 -0.00049 0.00061 -0.00070
F35 0.00029 0.00094 -0.00111
F36 0.00066 0.00014 0.00071
F37 0.00103 -0.00240 -0.00066
F38 -0.00043 -0.00105 0.00016
F39 0.00031 -0.00025 0.00061
F40 0.00022 0.00047 0.00021
F41 -0.00059 -0.00180 0.00122
F42 0.00103 -0.00332 -0.00050
F43 -0.00048 -0.00506 0.00563
F44 0.00454 0.00344 0.00484
Mo1 -0.00094 -0.00023 -0.00886
Mo2 -0.00030 0.00215 0.00292
Mo3 0.00100 -0.00624 0.00517
Mo4 0.00749 0.01787 -0.00075
Mo5 -0.00056 -0.00466 -0.00077
Mo6 0.00068 0.01043 0.00169
Hf1 -0.00309 0.00540 -0.00524
Hf2 -0.04946 -0.06404 0.10323

F10 moved by -0.00009 -0.00547 0.01397; energy -96894.464597
F1 -0.00104 0.00337 0.00140
F2 -0.00044 0.00025 -0.00071
F3 -0.00239 -0.00124 -0.00271
F4 -0.00495 0.00504 0.00901
F5 -0.00152 -0.00242 0.00484
F6 0.00030 -0.00050 -0.00034
F7 -0.01072 0.02354 0.00489
F8 -0.00554 -0.00730 -0.00207
F9 -0.00159 0.00301 0.00208
F10 0.15307 0.12299 -0.31995
F11 -0.00308 -0.00311 0.00620
F12 -0.01089 -0.00476 -0.01235
F13 0.00384 -0.00713 -0.00376
F14 -0.00130 -0.00038 -0.00174
F15 0.00061 -0.00165 0.00023
F16 0.00191 0.00062 0.00274
F17 -0.00126 0.00267 0.00160
F18 -0.00161 -0.00148 0.00421
F19 -0.00052 -0.00110 0.00041
F20 -0.00032 -0.00043 -0.00019
F21 0.00010 0.00016 0.00071
F22 0.00143 -0.00053 0.00213
F23 0.00097 -0.00036 0.00102
F24 -0.00036 -0.00028 0.00121
F25 0.00026 -0.00142 0.00102
F26 0.00217 -0.01191 -0.00250
F27 0.00099 -0.00322 -0.00167
F28 -0.00091 -0.00150 0.00073
F29 0.00404 0.00203 0.00383
F30 -0.00073 0.00208 0.00107
F31 0.00199 0.00299 -0.00447
F32 0.00179 -0.00776 -0.00257
F33 -0.00175 -0.00068 0.00310
F34 0.00176 0.00158 0.00180
F35 -0.00005 0.00103 0.00002
F36 0.00191 0.00094 0.00225
F37 0.00044 -0.00048 -0.00080
F38 0.00001 0.00008 -0.00055
F39 0.00128 0.00036 0.00178
F40 -0.00023 0.00021 0.00151
F41 -0.00011 -0.00091 0.00010
F42 0.00066 -0.00229 -0.00044
F43 -0.01202 -0.01918 0.01653
F44 0.01047 -0.00216 0.01010
Mo1 -0.00085 0.00596 -0.01657
Mo2 -0.00042 0.00255 -0.00133
Mo3 0.00303 -0.01275 -0.01290
Mo4 0.00542 0.01718 0.01438
Mo5 -0.00058 -0.00945 -0.00840
Mo6 0.00084 0.00454 0.00402
Hf1 0.00206 0.01704 0.00154
Hf2 -0.13604 -0.11376 0.28971

F10 moved by 0.00009 0.00547 -0.01397; energy -96894.464561
F1 0.00036 -0.00060 -0.00086
F2 -0.00005 0.00042 -0.00040
F3 0.00270 0.00110 0.00286
F4 0.00475 -0.00417 -0.00864
F5 0.00168 0.00224 -0.00357
F6 -0.00020 0.00078 0.00017
F7 0.00643 -0.01945 -0.00165
F8 0.00448 0.00744 0.00162
F9 0.00158 -0.00461 -0.00187
F10 -0.16294 -0.12977 0.33544
F11 -0.00036 0.00207 -0.00139
F12 0.00882 0.00646 0.00570
F13 0.00052 0.00263 0.00059
F14 0.00024 0.00062 0.00040
F15 -0.00077 0.00251 -0.00055
F16 -0.00107 0.00077 -0.00207
F17 0.00065 -0.00222 -0.00192
F18 0.00127 0.00232 -0.00429
F19 0.00072 0.00189 -0.00161
F20 0.00006 0.00060 0.00008
F21 -0.00009 0.00145 -0.00092
F22 -0.00073 -0.00001 -0.00124
F23 0.00008 0.00010 -0.00057
F24 0.00072 0.00086 -0.00173
F25 -0.00022 0.00064 -0.00109
F26 -0.00433 0.00669 -0.00111
F27 -0.00111 0.00299 0.00186
F28 0.00058 0.00097 -0.00022
F29 -0.00488 -0.00338 -0.00449
F30 0.00112 -0.00291 -0.00111
F31 -0.00210 -0.00364 0.00565
F32 -0.00168 0.00704 0.00287
F33 0.00160 0.00089 -0.00435
F34 -0.00247 -0.00102 -0.00269
F35 0.00043 0.00009 -0.00111
F36 -0.00085 -0.00119 -0.00092
F37 0.00017 -0.00001 0.00110
F38 -0.00062 -0.00116 0.00054
F39 -0.00076 -0.00102 -0.00065
F40 0.00088 0.00089 -0.00151
F41 -0.00026 -0.00023 0.00101
F42 0.00002 -0.00048 -0.00011
F43 0.01452 0.01794 -0.00990
F44 -0.00848 0.00749 -0.00651
Mo1 -0.00110 -0.00668 0.01270
Mo2 -0.00039 -0.00773 0.00496
Mo3 -0.00104 0.01335 0.01701
Mo4 -0.00464 -0.01236 -0.01790
Mo5 -0.00087 0.00317 0.00712
Mo6 0.00059 0.00179 -0.00269
Hf1 -0.00402 -0.01911 -0.00033
Hf2 0.15112 0.12360 -0.31160

F12 moved by 0.01500 0.00000 0.00002; energy -96894.465994
F1 -0.00066 0.00215 0.00062
F2 0.00007 0.00057 -0.00023
F3 0.00012 0.00047 -0.00008
F4 0.00032 -0.00053 -0.00035
F5 0.00027 -0.00005 0.00013
F6 -0.00042 0.00148 0.00026
F7 -0.01014 0.01072 0.00561
F8 -0.00049 0.00057 -0.00049
F9 -0.00008 -0.00088 0.00016
F10 0.01353 0.00364 -0.01155
F11 0.00772 0.00097 -0.01113
F12 -0.16119 -0.06696 -0.05268
F13 -0.00026 0.00134 -0.00158
F14 0.00014 0.00055 -0.00009
F15 -0.00049 0.00153 -0.00019
F16 0.00012 0.00042 0.00010
F17 -0.00057 0.00071 0.00040
F18 -0.00012 0.00008 -0.00005
F19 0.00054 0.00133 -0.00117
F20 0.00004 0.00059 0.00004
F21 0.00018 0.00043 -0.00026
F22 0.00011 -0.00043 0.00018
F23 0.00072 0.00031 0.00024
F24 0.00043 0.00082 -0.00072
F25 0.00039 -0.00116 -0.00052
F26 0.03203 -0.00816 -0.00061
F27 -0.00055 0.00122 0.00034
F28 0.00025 0.00039 -0.00060
F29 -0.00158 -0.00105 -0.00164
F30 0.00048 -0.00115 0.00360
F31 0.00063 0.00096 -0.00051
F32 -0.00048 0.00055 -0.00017
F33 -0.00009 -0.00002 -0.00062
F34 -0.00038 0.00011 -0.00029
F35 -0.00001 0.00072 0.00006
F36 0.00114 0.00016 0.00136
F37 -0.00003 -0.00018 0.00018
F38 -0.00038 -0.00048 0.00035
F39 0.00066 -0.00011 0.00102
F40 0.00011 0.00041 0.00060
F41 -0.00016 -0.00020 0.00067
F42 0.00003 -0.00063 -0.00004
F43 -0.00543 -0.00835 0.01806
F44 0.03211 -0.01546 0.00183
Mo1 -0.00131 0.00153 -0.00031
Mo2 -0.00060 -0.00747 0.00241
Mo3 0.00264 0.00344 0.00025
Mo4 0.00022 -0.00251 0.00066
Mo5 -0.00062 -0.00489 -0.00391
Mo6 0.00041 0.00077 -0.00136
Hf1 -0.00210 0.00919 0.01503
Hf2 0.09282 0.07262 0.03712

F12 moved by -0.01500 0.00000 -0.00002; energy -96894.465993
F1 -0.00002 0.00061 -0.00008
F2 -0.00057 0.00009 -0.00088
F3 0.00019 -0.00063 0.00023
F4 -0.00037 0.00134 0.00042
F5 -0.00011 -0.00013 0.00116
F6 0.00053 -0.00123 -0.00044
F7 0.00610 -0.00636 -0.00247
F8 -0.00053 -0.00030 0.00007
F9 0.00008 -0.00074 0.00005
F10 -0.01016 -0.00275 0.00698
F11 -0.01111 -0.00205 0.01604
F12 0.16585 0.07347 0.05073
F13 0.00455 -0.00591 -0.00153
F14 -0.00120 -0.00031 -0.00124
F15 0.00034 -0.00072 -0.00014
F16 0.00074 0.00098 0.00059
F17 -0.00004 -0.00024 -0.00072
F18 -0.00023 0.00076 -0.00003
F19 -0.00034 -0.00054 -0.00004
F20 -0.00030 -0.00044 -0.00017
F21 -0.00018 0.00119 0.00005
F22 0.00059 -0.00010 0.00072
F23 0.00032 -0.00058 0.00021
F24 -0.00007 -0.00025 0.00021
F25 -0.00036 0.00038 0.00046
F26 -0.03404 0.00336 -0.00336
F27 0.00045 -0.00149 -0.00014
F28 -0.00060 -0.00096 0.00116
F29 0.00070 -0.00033 0.00094
F30 -0.00013 0.00033 -0.00349
F31 -0.00085 -0.00179 0.00175
F32 0.00063 -0.00135 0.00050
F33 -0.00006 0.00023 -0.00064
F34 -0.00033 0.00043 -0.00060
F35 0.00039 0.00041 -0.00118
F36 -0.00009 -0.00041 -0.00005
F37 0.00067 -0.00035 0.00010
F38 -0.00023 -0.00061 -0.00036
F39 -0.00014 -0.00054 0.00010
F40 0.00054 0.00069 -0.00060
F41 -0.00022 -0.00095 0.00045
F42 0.00067 -0.00216 -0.00051
F43 0.00794 0.00667 -0.01090
F44 -0.03012 0.02082 0.00145
Mo1 -0.00065 -0.00229 -0.00365
Mo2 -0.00023 0.00240 0.00127
Mo3 -0.00061 -0.00272 0.00377
Mo4 0.00062 0.00768 -0.00442
Mo5 -0.00080 -0.00140 0.00270
Mo6 0.00098 0.00565 0.00269
Hf1 0.00081 -0.01071 -0.01441
Hf2 -0.09892 -0.07611 -0.04266

F12 moved by -0.00003 0.01500 0.00000; energy -96894.466509
F1 -0.00078 0.00248 0.00075
F2 0.00056 0.00096 0.00029
F3 0.00059 0.00113 0.00034
F4 0.00047 -0.00102 -0.00082
F5 0.00054 0.00025 -0.00064
F6 -0.00080 0.00254 0.00051
F7 0.00084 0.00966 0.00735
F8 -0.00083 0.00092 -0.00077
F9 0.00024 -0.00165 -0.00011
F10 0.00540 0.00248 -0.00761
F11 0.00802 0.00366 -0.01595
F12 -0.07026 -0.09586 -0.00225
F13 0.00363 0.00764 -0.00725
F14 0.00034 0.00092 0.00037
F15 -0.00092 0.00259 -0.00038
F16 -0.00038 0.00026 -0.00060
F17 -0.00054 0.00079 0.00063
F18 -0.00016 0.00002 -0.00032
F19 0.00101 0.00229 -0.00198
F20 0.00006 0.00105 0.00000
F21 0.00022 0.00038 -0.00039
F22 -0.00017 -0.00047 -0.00018
F23 0.00063 0.00057 0.00000
F24 0.00071 0.00131 -0.00136
F25 0.00051 -0.00139 -0.00087
F26 0.00402 -0.00960 -0.00414
F27 -0.00124 0.00321 0.00074
F28 0.00063 0.00149 -0.00156
F29 -0.00176 -0.00163 -0.00236
F30 0.00014 -0.00167 0.00176
F31 0.00070 0.00178 -0.00069
F32 -0.00206 0.00624 -0.00061
F33 0.00015 0.00019 -0.00140
F34 -0.00082 -0.00008 -0.00084
F35 -0.00004 0.00081 0.00032
F36 0.00157 0.00046 0.00193
F37 -0.00156 0.00373 0.00285
F38 -0.00075 -0.00067 0.00110
F39 0.00090 0.00000 0.00129
F40 0.00000 0.00033 0.00096
F41 -0.00011 0.00038 0.00068
F42 -0.00050 0.00065 0.00044
F43 -0.00635 -0.01450 -0.00293
F44 0.01421 -0.01230 0.01648
Mo1 -0.00095 0.00177 0.00236
Mo2 -0.00040 -0.01164 0.00405
Mo3 0.00250 0.00531 0.00472
Mo4 0.00192 -0.01168 0.00068
Mo5 -0.00104 -0.00581 -0.00582
Mo6 0.00157 -0.00383 -0.00485
Hf1 -0.00419 0.03735 0.00409
Hf2 0.04462 0.06826 0.01211

F12 moved by 0.00003 -0.01500 0.00000; energy -96894.466487
F1 0.00009 0.00030 -0.00021
F2 -0.00104 -0.00030 -0.00139
F3 -0.00029 -0.00128 -0.00020
F4 -0.00051 0.00181 0.00088
F5 -0.00038 -0.00044 0.00192
F6 0.00091 -0.00227 -0.00069
F7 -0.00539 -0.00525 -0.00429
F8 -0.00017 -0.00064 0.00035
F9 -0.00024 0.00002 0.00032
F10 -0.00200 -0.00141 0.00283
F11 -0.01134 -0.00459 0.02051
F12 0.06949 0.09688 -0.00213
F13 0.00078 -0.01181 0.00384
F14 -0.00140 -0.00069 -0.00171
F15 0.00076 -0.00176 0.00006
F16 0.00123 0.00113 0.00128
F17 -0.00008 -0.00031 -0.00093
F18 -0.00019 0.00082 0.00026
F19 -0.00080 -0.00148 0.00076
F20 -0.00033 -0.00088 -0.00013
F21 -0.00021 0.00125 0.00018
F22 0.00088 -0.00006 0.00108
F23 0.00042 -0.00083 0.00045
F24 -0.00034 -0.00073 0.00083
F25 -0.00047 0.00060 0.00081
F26 -0.00602 0.00421 0.00046
F27 0.00113 -0.00347 -0.00054
F28 -0.00098 -0.00205 0.00210
F29 0.00089 0.00025 0.00167
F30 0.00020 0.00083 -0.00172
F31 -0.00090 -0.00256 0.00189
F32 0.00223 -0.00714 0.00097
F33 -0.00029 0.00002 0.00013
F34 0.00011 0.00062 -0.00005
F35 0.00041 0.00033 -0.00144
F36 -0.00051 -0.00070 -0.00060
F37 0.00215 -0.00417 -0.00249
F38 0.00013 -0.00042 -0.00109
F39 -0.00038 -0.00065 -0.00016
F40 0.00065 0.00077 -0.00095
F41 -0.00027 -0.00152 0.00045
F42 0.00118 -0.00342 -0.00097
F43 0.00864 0.01262 0.01020
F44 -0.01231 0.01764 -0.01284
Mo1 -0.00101 -0.00250 -0.00631
Mo2 -0.00042 0.00648 -0.00034
Mo3 -0.00052 -0.00456 -0.00067
Mo4 -0.00113 0.01680 -0.00437
Mo5 -0.00040 -0.00054 0.00453
Mo6 -0.00013 0.01018 0.00611
Hf1 0.00325 -0.03835 -0.00408
Hf2 -0.04499 -0.06671 -0.01447

F12 moved by -0.00009 -0.00547 0.01397; energy -96894.466115
F1 -0.00052 0.00196 0.00070
F2 -0.00017 0.00063 -0.00046
F3 -0.00054 -0.00081 -0.00070
F4 0.00037 -0.00031 0.00079
F5 -0.00086 -0.00127 0.00305
F6 0.00063 -0.00149 -0.00050
F7 -0.00227 0.00256 -0.00102
F8 -0.00040 -0.00037 -0.00016
F9 -0.00045 0.00064 0.00119
F10 0.00106 -0.00151 -0.01005
F11 -0.01077 -0.00396 0.02130
F12 -0.02367 0.03458 -0.14013
F13 0.00389 -0.01087 -0.00371
F14 -0.00121 0.00013 -0.00148
F15 0.00091 -0.00241 -0.00003
F16 0.00177 0.00098 0.00231
F17 -0.00081 0.00165 0.00034
F18 -0.00089 -0.00013 0.00249
F19 -0.00057 -0.00116 0.00015
F20 -0.00037 -0.00068 -0.00021
F21 -0.00028 0.00142 0.00065
F22 0.00127 -0.00015 0.00167
F23 0.00060 -0.00076 0.00072
F24 -0.00046 -0.00068 0.00124
F25 -0.00012 -0.00049 0.00107
F26 -0.00577 0.00090 -0.00851
F27 0.00067 -0.00213 -0.00060
F28 -0.00047 -0.00117 0.00103
F29 0.00240 -0.00035 0.00626
F30 0.00065 -0.00060 0.00447
F31 0.00017 -0.00081 -0.00018
F32 0.00200 -0.00662 0.00002
F33 -0.00095 -0.00126 0.00266
F34 0.00126 0.00058 0.00163
F35 0.00023 0.00064 -0.00073
F36 0.00064 0.00016 0.00078
F37 -0.00086 0.00283 0.00087
F38 -0.00021 -0.00005 -0.00019
F39 0.00058 -0.00005 0.00097
F40 0.00022 0.00064 0.00036
F41 0.00018 -0.00017 -0.00052
F42 0.00014 -0.00084 -0.00008
F43 0.01700 -0.00193 0.03913
F44 -0.01524 0.01208 0.00136
Mo1 -0.00106 0.00045 -0.01194
Mo2 -0.00044 0.00562 -0.00035
Mo3 -0.00289 0.00054 -0.01328
Mo4 -0.00142 0.01182 0.00061
Mo5 -0.00047 -0.00582 -0.00221
Mo6 0.00184 -0.00081 0.00233
Hf1 -0.00692 -0.03648 0.04278
Hf2 0.04269 0.00539 0.05422

F12 moved by 0.00009 0.00547 -0.01397; energy -96894.466193
F1 -0.00017 0.00083 -0.00015
F2 -0.00032 0.00004 -0.00065
F3 0.00084 0.00066 0.00084
F4 -0.00039 0.00109 -0.00074
F5 0.00102 0.00109 -0.00178
F6 -0.00053 0.00178 0.00033
F7 -0.00215 0.00212 0.00430
F8 -0.00061 0.00065 -0.00027
F9 0.00044 -0.00224 -0.00097
F10 0.00238 0.00258 0.00508
F11 0.00751 0.00295 -0.01703
F12 0.01899 -0.03649 0.13777
F13 0.00043 0.00647 0.00057
F14 0.00014 0.00011 0.00014
F15 -0.00108 0.00327 -0.00028
F16 -0.00093 0.00041 -0.00165
F17 0.00019 -0.00118 -0.00063
F18 0.00054 0.00096 -0.00256
F19 0.00078 0.00196 -0.00135
F20 0.00011 0.00085 0.00010
F21 0.00030 0.00019 -0.00087
F22 -0.00057 -0.00040 -0.00078
F23 0.00045 0.00051 -0.00026
F24 0.00082 0.00127 -0.00176
F25 0.00017 -0.00032 -0.00114
F26 0.00380 -0.00637 0.00496
F27 -0.00078 0.00189 0.00080
F28 0.00014 0.00062 -0.00051
F29 -0.00325 -0.00104 -0.00674
F30 -0.00026 -0.00021 -0.00435
F31 -0.00034 0.00005 0.00135
F32 -0.00184 0.00575 0.00031
F33 0.00081 0.00146 -0.00390
F34 -0.00195 -0.00003 -0.00250
F35 0.00014 0.00050 -0.00036
F36 0.00044 -0.00040 0.00057
F37 0.00147 -0.00332 -0.00058
F38 -0.00040 -0.00103 0.00019
F39 -0.00004 -0.00060 0.00017
F40 0.00042 0.00045 -0.00033
F41 -0.00055 -0.00096 0.00163
F42 0.00055 -0.00193 -0.00046
F43 -0.01547 0.00025 -0.03365
F44 0.01775 -0.00710 0.00252
Mo1 -0.00089 -0.00111 0.00806
Mo2 -0.00038 -0.01085 0.00399
Mo3 0.00479 0.00019 0.01719
Mo4 0.00221 -0.00676 -0.00421
Mo5 -0.00097 -0.00054 0.00084
Mo6 -0.00041 0.00714 -0.00101
Hf1 0.00755 0.03827 -0.04507
Hf2 -0.04080 -0.00341 -0.05503

F14 moved by 0.01500 0.00000 0.00002; energy -96894.464951
F1 -0.00032 0.00108 0.00076
F2 0.03573 0.00385 0.00950
F3 0.00050 0.00014 -0.00013
F4 0.00007 0.00050 -0.00019
F5 0.00015 0.00024 0.00059
F6 0.00035 -0.00094 -0.00005
F7 -0.00265 0.00337 0.00219
F8 -0.00088 0.00021 -0.00084
F9 0.00099 -0.00296 -0.00018
F10 0.00189 0.00107 -0.00302
F11 -0.00217 -0.00065 0.00384
F12 -0.00045 0.00172 -0.00385
F13 0.00467 0.00041 0.00291
F14 -0.30454 -0.07542 -0.18108
F15 -0.00001 0.00003 0.00032
F16 0.00092 0.00110 0.00095
F17 -0.00058 0.00091 0.00043
F18 -0.00035 0.00052 0.00056
F19 -0.00127 -0.00125 0.00184
F20 -0.00019 -0.00031 0.00002
F21 -0.00056 0.00265 0.00072
F22 0.00072 0.00020 0.00088
F23 0.00084 -0.00031 0.00078
F24 -0.00043 -0.00056 0.00108
F25 -0.00029 0.00056 0.00037
F26 -0.00217 -0.00001 -0.00085
F27 0.00091 -0.00343 -0.00037
F28 0.00090 0.00118 -0.00156
F29 -0.00011 -0.00088 -0.00040
F30 0.00122 0.00199 -0.00292
F31 0.00015 -0.00028 0.00026
F32 0.00009 -0.00033 0.00000
F33 0.00004 0.00022 -0.00083
F34 -0.00066 -0.00007 -0.00078
F35 -0.00022 -0.00008 0.00065
F36 0.00114 0.00005 0.00149
F37 0.02750 -0.01882 0.00388
F38 -0.00734 -0.00445 0.00736
F39 0.00121 -0.00017 0.00187
F40 -0.00020 0.00008 0.00191
F41 0.02345 0.01581 -0.00851
F42 -0.00684 0.00614 0.00218
F43 0.00174 0.00021 0.00400
F44 0.00087 0.00394 0.00230
Mo1 -0.00083 -0.00444 -0.00472
Mo2 0.00087 0.00183 -0.00281
Mo3 -0.00146 0.00135 0.00608
Mo4 -0.00208 0.00349 0.00246
Mo5 -0.00106 -0.00268 -0.00693
Mo6 0.23082 0.07412 0.16495
Hf1 -0.00171 -0.00767 -0.00625
Hf2 0.00168 -0.00321 -0.00079

F14 moved by -0.01500 0.00000 -0.00002; energy -96894.465047
F1 -0.00037 0.00169 -0.00021
F2 -0.03543 -0.00313 -0.01043
F3 -0.00020 -0.00029 0.00027
F4 -0.00010 0.00029 0.00025
F5 0.00000 -0.00042 0.00069
F6 -0.00024 0.00118 -0.00012
F7 -0.00173 0.00118 0.00101
F8 -0.00012 0.00006 0.00041
F9 -0.00097 0.00131 0.00039
F10 0.00157 0.00000 -0.00178
F11 -0.00127 -0.00040 0.00097
F12 -0.00179 -0.00004 -0.00309
F13 -0.00036 -0.00497 -0.00622
F14 0.28738 0.06988 0.16609
F15 -0.00015 0.00081 -0.00064
F16 -0.00007 0.00030 -0.00026
F17 -0.00004 -0.00043 -0.00073
F18 0.00000 0.00032 -0.00063
F19 0.00144 0.00201 -0.00297
F20 -0.00008 0.00047 -0.00014
F21 0.00056 -0.00101 -0.00092
F22 -0.00001 -0.00073 0.00003
F23 0.00021 0.00005 -0.00032
F24 0.00078 0.00113 -0.00158
F25 0.00032 -0.00133 -0.00043
F26 0.00003 -0.00522 -0.00282
F27 -0.00099 0.00313 0.00056
F28 -0.00123 -0.00172 0.00208
F29 -0.00074 -0.00051 -0.00025
F30 -0.00085 -0.00280 0.00296
F31 -0.00035 -0.00051 0.00094
F32 0.00007 -0.00050 0.00033
F33 -0.00018 -0.00002 -0.00042
F34 -0.00003 0.00061 -0.00010
F35 0.00059 0.00121 -0.00174
F36 -0.00007 -0.00030 -0.00016
F37 -0.02636 0.01771 -0.00340
F38 0.00641 0.00326 -0.00742
F39 -0.00068 -0.00048 -0.00073
F40 0.00084 0.00101 -0.00188
F41 -0.02335 -0.01640 0.00933
F42 0.00722 -0.00889 -0.00284
F43 0.00051 -0.00188 0.00295
F44 0.00129 0.00136 0.00142
Mo1 -0.00113 0.00367 0.00074
Mo2 -0.00164 -0.00688 0.00638
Mo3 0.00336 -0.00056 -0.00209
Mo4 0.00284 0.00161 -0.00607
Mo5 -0.00038 -0.00363 0.00556
Mo6 -0.21436 -0.06192 -0.14980
Hf1 -0.00017 0.00566 0.00764
Hf2 0.00016 0.00512 -0.00066

F14 moved by -0.00003 0.01500 0.00000; energy -96894.466743
F1 -0.00019 0.00092 0.00024
F2 0.00506 0.01085 0.00325
F3 -0.00003 0.00023 -0.00027
F4 -0.00031 0.00160 0.00001
F5 0.00014 0.00031 0.00071
F6 0.00030 -0.00056 -0.00036
F7 -0.00269 0.00353 0.00202
F8 -0.00049 0.00066 -0.00030
F9 0.00031 -0.00122 -0.00039
F10 0.00186 0.00137 -0.00260
F11 -0.00206 -0.00078 0.00343
F12 -0.00069 0.00164 -0.00314
F13 0.00320 -0.00226 0.00026
F14 -0.07242 -0.06356 -0.05003
F15 0.00013 -0.00012 -0.00015
F16 0.00085 0.00105 0.00083
F17 -0.00041 0.00044 0.00008
F18 -0.00033 0.00045 0.00049
F19 -0.00017 -0.00030 -0.00034
F20 -0.00048 -0.00025 -0.00042
F21 -0.00038 0.00230 0.00074
F22 0.00081 0.00020 0.00099
F23 0.00036 -0.00030 0.00008
F24 0.00014 0.00008 -0.00030
F25 -0.00030 0.00061 0.00028
F26 -0.00172 0.00084 0.00083
F27 -0.00076 0.00327 -0.00073
F28 0.00027 0.00083 -0.00074
F29 -0.00026 -0.00038 -0.00050
F30 0.00153 0.00379 -0.00371
F31 0.00038 0.00058 -0.00034
F32 -0.00051 0.00124 0.00026
F33 0.00039 0.00085 -0.00164
F34 -0.00074 0.00028 -0.00102
F35 0.00009 0.00039 -0.00031
F36 0.00070 -0.00009 0.00090
F37 -0.01485 -0.00543 -0.00793
F38 -0.00551 -0.00793 -0.00493
F39 0.00038 -0.00043 0.00081
F40 0.00001 0.00008 0.00102
F41 0.01539 0.00162 -0.00072
F42 0.01280 0.01058 0.01613
F43 0.00140 -0.00026 0.00399
F44 0.00109 0.00356 0.00235
Mo1 -0.00099 -0.00412 -0.00467
Mo2 -0.00001 -0.00005 0.00247
Mo3 -0.00053 -0.00355 0.00726
Mo4 0.00090 -0.00389 0.00059
Mo5 -0.00066 -0.00217 -0.00256
Mo6 0.05965 0.05024 0.04445
Hf1 -0.00210 -0.00302 -0.00448
Hf2 0.00150 -0.00370 -0.00178

F14 moved by 0.00003 -0.01500 0.00000; energy -96894.466733
F1 -0.00049 0.00186 0.00031
F2 -0.00595 -0.01009 -0.00458
F3 0.00032 -0.00039 0.00041
F4 0.00028 -0.00082 0.00006
F5 0.00001 -0.00050 0.00058
F6 -0.00019 0.00083 0.00019
F7 -0.00167 0.00098 0.00116
F8 -0.00053 -0.00039 -0.00012
F9 -0.00033 -0.00035 0.00061
F10 0.00159 -0.00031 -0.00218
F11 -0.00138 -0.00027 0.00136
F12 -0.00155 0.00003 -0.00380
F13 0.00116 -0.00225 -0.00346
F14 0.07159 0.06519 0.04896
F15 -0.00029 0.00096 -0.00017
F16 -0.00001 0.00034 -0.00016
F17 -0.00020 0.00002 -0.00039
F18 -0.00002 0.00038 -0.00056
F19 0.00038 0.00110 -0.00087
F20 0.00022 0.00041 0.00030
F21 0.00040 -0.00069 -0.00095
F22 -0.00010 -0.00074 -0.00009
F23 0.00068 0.00004 0.00037
F24 0.00022 0.00050 -0.00022
F25 0.00034 -0.00140 -0.00034
F26 -0.00039 -0.00626 -0.00465
F27 0.00065 -0.00343 0.00088
F28 -0.00062 -0.00141 0.00129
F29 -0.00060 -0.00100 -0.00015
F30 -0.00123 -0.00479 0.00390
F31 -0.00058 -0.00138 0.00155
F32 0.00067 -0.00208 0.00006
F33 -0.00054 -0.00066 0.00040
F34 0.00005 0.00027 0.00015
F35 0.00029 0.00075 -0.00081
F36 0.00035 -0.00016 0.00041
F37 0.01574 0.00505 0.00831
F38 0.00483 0.00693 0.00486
F39 0.00013 -0.00022 0.00031
F40 0.00064 0.00102 -0.00103
F41 -0.01552 -0.00283 0.00182
F42 -0.01178 -0.01290 -0.01605
F43 0.00083 -0.00143 0.00294
F44 0.00106 0.00171 0.00136
Mo1 -0.00097 0.00343 0.00074
Mo2 -0.00081 -0.00512 0.00121
Mo3 0.00252 0.00429 -0.00341
Mo4 -0.00008 0.00904 -0.00428
Mo5 -0.00076 -0.00414 0.00135
Mo6 -0.05889 -0.04585 -0.04377
Hf1 0.00034 0.00105 0.00599
Hf2 0.00029 0.00575 0.00035

F14 moved by -0.00009 -0.00547 0.01397; energy -96894.466369
F1 -0.00046 0.00138 0.00099
F2 0.00852 -0.00064 0.01425
F3 0.00015 -0.00031 -0.00017
F4 0.00029 -0.00056 -0.00020
F5 0.00011 0.00003 0.00058
F6 0.00031 -0.00086 0.00019
F7 -0.00249 0.00294 0.00214
F8 -0.00111 -0.00008 -0.00099
F9 0.00069 -0.00287 -0.00011
F10 0.00192 0.00075 -0.00317
F11 -0.00202 -0.00048 0.00358
F12 -0.00074 0.00151 -0.00401
F13 0.00407 0.00065 0.00187
F14 -0.13546 -0.02322 -0.13109
F15 -0.00021 0.00041 0.00051
F16 0.00081 0.00098 0.00084
F17 -0.00061 0.00100 0.00048
F18 -0.00032 0.00050 0.00044
F19 -0.00180 -0.00176 0.00401
F20 0.00004 -0.00019 0.00049
F21 -0.00041 0.00216 0.00045
F22 0.00056 0.00002 0.00068
F23 0.00117 -0.00023 0.00123
F24 -0.00066 -0.00079 0.00183
F25 -0.00015 0.00014 0.00031
F26 -0.00189 0.00042 -0.00097
F27 0.00118 -0.00488 -0.00018
F28 0.00051 0.00030 -0.00123
F29 -0.00067 -0.00112 -0.00064
F30 0.00002 -0.00218 0.00018
F31 -0.00011 -0.00074 0.00070
F32 0.00040 -0.00127 -0.00016
F33 -0.00038 -0.00047 0.00008
F34 -0.00051 -0.00022 -0.00037
F35 -0.00032 -0.00021 0.00092
F36 0.00123 0.00010 0.00162
F37 0.01093 -0.00551 -0.00523
F38 0.01396 -0.00118 0.02421
F39 0.00144 -0.00003 0.00217
F40 -0.00017 0.00023 0.00175
F41 -0.01196 -0.00287 -0.01229
F42 0.00117 0.00816 -0.00191
F43 0.00166 0.00011 0.00385
F44 0.00086 0.00377 0.00221
Mo1 -0.00087 -0.00303 -0.00398
Mo2 0.00094 0.00165 -0.00612
Mo3 0.00087 0.00561 0.00225
Mo4 -0.00114 0.00698 0.00204
Mo5 -0.00104 -0.00332 -0.00775
Mo6 0.11167 0.02832 0.10802
Hf1 -0.00147 -0.00709 -0.00388
Hf2 0.00149 -0.00197 -0.00034

F14 moved by 0.00009 0.00547 -0.01397; energy -96894.466387
F1 -0.00023 0.00141 -0.00045
F2 -0.00925 0.00115 -0.01520
F3 0.00015 0.00016 0.00032
F4 -0.00032 0.00135 0.00026
F5 0.00004 -0.00022 0.00070
F6 -0.00021 0.00114 -0.00037
F7 -0.00188 0.00159 0.00105
F8 0.00011 0.00036 0.00057
F9 -0.00069 0.00126 0.00031
F10 0.00153 0.00031 -0.00161
F11 -0.00142 -0.00058 0.00122
F12 -0.00150 0.00017 -0.00292
F13 0.00023 -0.00524 -0.00514
F14 0.13060 0.02156 0.12929
F15 0.00006 0.00041 -0.00084
F16 0.00003 0.00041 -0.00016
F17 0.00000 -0.00053 -0.00079
F18 -0.00003 0.00034 -0.00052
F19 0.00206 0.00260 -0.00537
F20 -0.00030 0.00036 -0.00061
F21 0.00042 -0.00056 -0.00067
F22 0.00014 -0.00056 0.00022
F23 -0.00014 -0.00003 -0.00079
F24 0.00103 0.00138 -0.00238
F25 0.00019 -0.00094 -0.00038
F26 -0.00024 -0.00574 -0.00273
F27 -0.00131 0.00474 0.00038
F28 -0.00087 -0.00088 0.00180
F29 -0.00018 -0.00026 -0.00001
F30 0.00033 0.00132 -0.00012
F31 -0.00009 -0.00005 0.00051
F32 -0.00025 0.00045 0.00049
F33 0.00025 0.00068 -0.00135
F34 -0.00020 0.00076 -0.00053
F35 0.00069 0.00135 -0.00204
F36 -0.00017 -0.00034 -0.00030
F37 -0.01034 0.00506 0.00540
F38 -0.01407 0.00004 -0.02311
F39 -0.00091 -0.00062 -0.00104
F40 0.00082 0.00088 -0.00176
F41 0.01172 0.00176 0.01349
F42 -0.00056 -0.01095 0.00123
F43 0.00057 -0.00180 0.00309
F44 0.00129 0.00151 0.00150
Mo1 -0.00109 0.00234 0.00008
Mo2 -0.00179 -0.00682 0.00990
Mo3 0.00108 -0.00492 0.00178
Mo4 0.00198 -0.00190 -0.00580
Mo5 -0.00040 -0.00305 0.00650
Mo6 -0.10673 -0.01996 -0.10719
Hf1 -0.00033 0.00520 0.00533
Hf2 0.00032 0.00396 -0.00113

F15 moved by 0.01500 0.00000 0.00002; energy -96894.466413
F1 0.00021 -0.00007 0.00050
F2 -0.00022 0.00041 -0.00055
F3 -0.00031 -0.00036 -0.00044
F4 -0.00002 0.00067 -0.00004
F5 0.00025 0.00000 -0.00013
F6 0.01433 -0.01048 -0.00416
F7 -0.00184 0.00101 0.00125
F8 -0.00097 -0.00013 -0.00077
F9 -0.00028 0.00009 0.00043
F10 0.00145 0.00005 -0.00184
F11 0.00706 -0.00155 0.00400
F12 -0.00154 -0.00001 -0.00273
F13 0.00365 -0.00261 0.00394
F14 -0.00046 0.00033 -0.00073
F15 -0.10762 0.13257 0.04035
F16 -0.00092 -0.00065 -0.00144
F17 0.00025 -0.00134 -0.00040
F18 -0.00030 -0.00005 -0.00027
F19 0.00930 -0.00547 -0.01786
F20 -0.00718 0.01315 0.00564
F21 0.00034 -0.00039 -0.00056
F22 -0.00028 -0.00066 -0.00020
F23 0.02174 -0.01238 0.00510
F24 -0.00729 0.00187 0.00276
F25 0.00055 -0.00042 0.00035
F26 -0.00031 -0.00295 -0.00101
F27 0.00054 -0.00126 -0.00080
F28 0.00010 -0.00020 -0.00044
F29 -0.00036 -0.00054 -0.00032
F30 0.00031 -0.00017 -0.00011
F31 0.00009 -0.00072 0.00002
F32 0.00049 -0.00137 -0.00021
F33 0.00092 0.00130 -0.00284
F34 0.00036 0.00070 0.00020
F35 -0.00018 -0.00067 0.00050
F36 0.00054 -0.00071 0.00079
F37 0.00001 0.00040 0.00042
F38 -0.00035 -0.00046 0.00009
F39 0.00035 -0.00068 0.00083
F40 -0.00003 -0.00024 0.00080
F41 -0.00011 -0.00016 0.00001
F42 0.00029 -0.00132 -0.00033
F43 0.00055 -0.00299 0.00469
F44 0.00153 0.00152 0.00215
Mo1 0.00097 0.00339 0.00259
Mo2 0.07059 -0.12370 -0.03122
Mo3 -0.00044 -0.00265 0.00244
Mo4 -0.00016 0.00530 0.00177
Mo5 -0.00124 0.00276 -0.00290
Mo6 0.00097 0.00167 0.00104
Hf1 -0.00644 0.00558 -0.00800
Hf2 0.00120 0.00467 -0.00224

F15 moved by -0.01500 0.00000 -0.00002; energy -96894.466416
F1 -0.00089 0.00285 0.00005
F2 -0.00027 0.00026 -0.00055
F3 0.00060 0.00021 0.00057
F4 -0.00001 0.00012 0.00010
F5 -0.00009 -0.00018 0.00142
F6 -0.01442 0.01053 0.00392
F7 -0.00253 0.00351 0.00194
F8 -0.00005 0.00040 0.00034
F9 0.00028 -0.00170 -0.00021
F10 0.00201 0.00102 -0.00295
F11 -0.01041 0.00025 0.00088
F12 -0.00071 0.00167 -0.00420
F13 0.00070 -0.00192 -0.00705
F14 -0.00060 -0.00009 -0.00061
F15 0.10727 -0.13556 -0.04192
F16 0.00176 0.00204 0.00212
F17 -0.00086 0.00180 0.00009
F18 -0.00005 0.00089 0.00019
F19 -0.00914 0.00643 0.01704
F20 0.00686 -0.01295 -0.00570
F21 -0.00033 0.00200 0.00035
F22 0.00098 0.00012 0.00110
F23 -0.02118 0.01273 -0.00482
F24 0.00768 -0.00147 -0.00326
F25 -0.00053 -0.00037 -0.00044
F26 -0.00182 -0.00234 -0.00269
F27 -0.00065 0.00100 0.00099
F28 -0.00044 -0.00036 0.00097
F29 -0.00050 -0.00084 -0.00033
F30 0.00003 -0.00066 0.00018
F31 -0.00029 -0.00007 0.00118
F32 -0.00033 0.00053 0.00053
F33 -0.00106 -0.00109 0.00155
F34 -0.00105 -0.00015 -0.00108
F35 0.00055 0.00179 -0.00160
F36 0.00053 0.00046 0.00054
F37 0.00059 -0.00087 -0.00011
F38 -0.00027 -0.00062 -0.00009
F39 0.00017 0.00003 0.00030
F40 0.00067 0.00134 -0.00078
F41 -0.00027 -0.00097 0.00110
F42 0.00039 -0.00144 -0.00021
F43 0.00167 0.00130 0.00225
F44 0.00063 0.00375 0.00156
Mo1 -0.00290 -0.00412 -0.00652
Mo2 -0.07047 0.12213 0.03592
Mo3 0.00239 0.00337 0.00153
Mo4 0.00097 -0.00017 -0.00541
Mo5 -0.00020 -0.00905 0.00157
Mo6 0.00046 0.00463 0.00024
Hf1 0.00460 -0.00743 0.00930
Hf2 0.00061 -0.00265 0.00080

F15 moved by -0.00003 0.01500 0.00000; energy -96894.464655
F1 -0.00175 0.00484 -0.00014
F2 -0.00039 0.00017 -0.00066
F3 0.00215 0.00135 0.00247
F4 0.00031 -0.00079 0.00003
F5 -0.00070 -0.00051 0.00306
F6 -0.00985 0.03097 0.00804
F7 -0.00316 0.00578 0.00255
F8 0.00086 0.00088 0.00141
F9 0.00087 -0.00310 -0.00094
F10 0.00254 0.00188 -0.00409
F11 -0.00048 0.00439 -0.00362
F12 0.00001 0.00303 -0.00565
F13 0.00003 -0.00501 -0.00944
F14 -0.00093 -0.00043 -0.00089
F15 0.14060 -0.34586 -0.09108
F16 0.00319 0.00405 0.00479
F17 -0.00188 0.00464 0.00056
F18 0.00012 0.00177 0.00049
F19 -0.00784 -0.01245 0.01141
F20 0.00852 0.01374 0.01546
F21 -0.00104 0.00449 0.00136
F22 0.00226 0.00109 0.00247
F23 -0.01637 -0.00417 -0.00751
F24 0.00006 0.02385 -0.01352
F25 0.00016 0.00362 0.00358
F26 -0.00291 -0.00137 -0.00411
F27 -0.00101 0.00212 0.00200
F28 -0.00084 -0.00058 0.00228
F29 -0.00078 -0.00114 -0.00061
F30 0.00008 -0.00085 -0.00018
F31 -0.00046 0.00043 0.00198
F32 -0.00088 0.00209 0.00114
F33 -0.00135 -0.00212 0.00157
F34 -0.00170 -0.00075 -0.00175
F35 0.00173 0.00411 -0.00362
F36 0.00061 0.00154 0.00039
F37 0.00092 -0.00171 -0.00050
F38 -0.00017 -0.00060 -0.00046
F39 0.00035 0.00091 -0.00005
F40 0.00141 0.00279 -0.00227
F41 -0.00057 -0.00161 0.00181
F42 0.00042 -0.00144 -0.00010
F43 0.00208 0.00579 -0.00051
F44 -0.00003 0.00544 0.00106
Mo1 -0.00402 -0.01313 -0.01553
Mo2 -0.12047 0.29295 0.07488
Mo3 0.00262 0.00791 0.00311
Mo4 -0.00002 -0.00455 -0.01211
Mo5 -0.00050 -0.01961 0.00537
Mo6 0.00071 0.00646 0.00063
Hf1 0.00745 -0.01188 0.02167
Hf2 0.00014 -0.00941 0.00390

F15 moved by 0.00003 -0.01500 0.00000; energy -96894.464749
F1 0.00107 -0.00207 0.00068
F2 -0.00011 0.00049 -0.00045
F3 -0.00183 -0.00149 -0.00231
F4 -0.00036 0.00159 0.00005
F5 0.00085 0.00033 -0.00178
F6 0.00979 -0.02967 -0.00803
F7 -0.00122 -0.00124 0.00066
F8 -0.00186 -0.00060 -0.00182
F9 -0.00086 0.00145 0.00115
F10 0.00091 -0.00081 -0.00068
F11 -0.00292 -0.00543 0.00841
F12 -0.00224 -0.00133 -0.00127
F13 0.00430 0.00060 0.00624
F14 -0.00015 0.00066 -0.00046
F15 -0.12850 0.32536 0.08355
F16 -0.00234 -0.00270 -0.00417
F17 0.00126 -0.00415 -0.00087
F18 -0.00047 -0.00092 -0.00057
F19 0.00810 0.01283 -0.01262
F20 -0.00844 -0.01334 -0.01511
F21 0.00104 -0.00285 -0.00156
F22 -0.00156 -0.00162 -0.00157
F23 0.01714 0.00357 0.00775
F24 0.00034 -0.02251 0.01243
F25 -0.00015 -0.00433 -0.00363
F26 0.00076 -0.00389 0.00040
F27 0.00091 -0.00239 -0.00179
F28 0.00049 0.00001 -0.00172
F29 -0.00006 -0.00025 -0.00002
F30 0.00025 0.00000 0.00029
F31 0.00026 -0.00123 -0.00075
F32 0.00103 -0.00290 -0.00080
F33 0.00115 0.00228 -0.00272
F34 0.00101 0.00129 0.00088
F35 -0.00134 -0.00296 0.00249
F36 0.00044 -0.00178 0.00093
F37 -0.00030 0.00122 0.00080
F38 -0.00045 -0.00049 0.00045
F39 0.00017 -0.00156 0.00117
F40 -0.00075 -0.00168 0.00226
F41 0.00020 0.00046 -0.00070
F42 0.00027 -0.00134 -0.00045
F43 0.00017 -0.00760 0.00753
F44 0.00217 -0.00014 0.00265
Mo1 0.00211 0.01226 0.01160
Mo2 0.10749 -0.27790 -0.06377
Mo3 -0.00063 -0.00709 0.00069
Mo4 0.00082 0.00965 0.00835
Mo5 -0.00093 0.01323 -0.00658
Mo6 0.00073 -0.00009 0.00070
Hf1 -0.00938 0.00977 -0.02036
Hf2 0.00170 0.01136 -0.00541

F15 moved by -0.00009 -0.00547 0.01397; energy -96894.466851
F1 0.00019 0.00005 0.00017
F2 0.00015 0.00042 -0.00004
F3 0.00008 -0.00007 0.00001
F4 -0.00028 0.00096 0.00049
F5 0.00011 0.00010 0.00051
F6 0.00208 -0.00781 0.00679
F7 -0.00186 0.00119 0.00117
F8 -0.00044 0.00019 -0.00011
F9 -0.00008 -0.00086 0.00061
F10 0.00135 0.00010 -0.00136
F11 -0.00150 -0.00242 0.00182
F12 -0.00156 -0.00017 -0.00262
F13 0.00620 -0.00474 0.00617
F14 0.00006 0.00033 0.00010
F15 -0.01048 0.04181 -0.03632
F16 0.00002 0.00099 -0.00003
F17 0.00010 -0.00089 -0.00052
F18 0.00005 0.00061 -0.00079
F19 -0.01272 0.01662 0.00679
F20 -0.00085 0.00989 -0.00222
F21 0.00001 0.00098 -0.00002
F22 0.00038 -0.00007 0.00049
F23 0.00920 -0.00548 -0.00399
F24 0.00388 -0.02200 -0.00080
F25 0.00051 0.00167 0.00127
F26 -0.00034 -0.00375 -0.00105
F27 -0.00026 0.00034 0.00030
F28 -0.00022 -0.00027 0.00038
F29 0.00015 -0.00057 0.00048
F30 -0.00038 -0.00104 0.00152
F31 -0.00007 -0.00043 0.00044
F32 0.00008 -0.00043 0.00028
F33 -0.00136 -0.00067 0.00260
F34 0.00025 0.00041 0.00033
F35 -0.00005 -0.00007 -0.00045
F36 0.00035 -0.00063 0.00048
F37 0.00017 -0.00003 0.00067
F38 -0.00067 -0.00099 0.00097
F39 0.00004 -0.00079 0.00058
F40 0.00011 0.00011 0.00045
F41 -0.00042 -0.00074 0.00129
F42 0.00021 -0.00109 0.00005
F43 0.00046 -0.00405 0.00451
F44 0.00159 0.00132 0.00190
Mo1 -0.00051 -0.00259 -0.00076
Mo2 0.00890 -0.03514 0.02272
Mo3 0.00143 0.00067 -0.00401
Mo4 0.00057 0.00204 -0.00201
Mo5 -0.00075 0.00139 -0.00056
Mo6 0.00066 0.00298 -0.00330
Hf1 -0.00569 0.00775 -0.00276
Hf2 0.00124 0.00493 -0.00252

F15 moved by 0.00009 0.00547 -0.01397; energy -96894.466864
F1 -0.00087 0.00270 0.00038
F2 -0.00064 0.00025 -0.00107
F3 0.00020 -0.00010 0.00011
F4 0.00024 -0.00017 -0.00043
F5 0.00005 -0.00029 0.00076
F6 -0.00176 0.00766 -0.00724
F7 -0.00250 0.00331 0.00201
F8 -0.00058 0.00008 -0.00033
F9 0.00008 -0.00074 -0.00040
F10 0.00210 0.00095 -0.00341
F11 -0.00194 0.00135 0.00296
F12 -0.00069 0.00182 -0.00430
F13 -0.00167 0.00017 -0.00899
F14 -0.00112 -0.00009 -0.00143
F15 0.00939 -0.03888 0.03600
F16 0.00081 0.00040 0.00070
F17 -0.00071 0.00133 0.00021
F18 -0.00041 0.00023 0.00071
F19 0.01256 -0.01547 -0.00780
F20 0.00058 -0.00974 0.00198
F21 0.00000 0.00062 -0.00019
F22 0.00031 -0.00048 0.00040
F23 -0.00820 0.00524 0.00459
F24 -0.00355 0.02331 0.00028
F25 -0.00050 -0.00250 -0.00138
F26 -0.00179 -0.00156 -0.00265
F27 0.00016 -0.00061 -0.00012
F28 -0.00012 -0.00029 0.00014
F29 -0.00101 -0.00081 -0.00114
F30 0.00073 0.00021 -0.00146
F31 -0.00012 -0.00037 0.00075
F32 0.00008 -0.00043 0.00004
F33 0.00127 0.00090 -0.00398
F34 -0.00094 0.00014 -0.00120
F35 0.00041 0.00117 -0.00062
F36 0.00072 0.00038 0.00086
F37 0.00043 -0.00043 -0.00036
F38 0.00005 -0.00009 -0.00096
F39 0.00050 0.00014 0.00057
F40 0.00053 0.00098 -0.00042
F41 0.00006 -0.00039 -0.00019
F42 0.00048 -0.00167 -0.00059
F43 0.00177 0.00228 0.00247
F44 0.00057 0.00394 0.00182
Mo1 -0.00144 0.00193 -0.00312
Mo2 -0.00858 0.02723 -0.01917
Mo3 0.00050 0.00005 0.00798
Mo4 0.00024 0.00313 -0.00157
Mo5 -0.00071 -0.00763 -0.00082
Mo6 0.00077 0.00329 0.00459
Hf1 0.00376 -0.00959 0.00410
Hf2 0.00058 -0.00285 0.00105

F16 moved by 0.01500 0.00000 0.00002; energy -96894.465029
F1 -0.00028 0.00133 0.00004
F2 0.00010 0.00079 -0.00014
F3 0.00078 0.00011 0.00088
F4 0.00097 -0.00181 -0.00016
F5 -0.00663 -0.00369 0.00786
F6 -0.00046 0.00138 0.00037
F7 -0.00198 0.00133 0.00165
F8 0.00046 0.00030 0.00111
F9 0.00013 -0.00077 -0.00017
F10 0.00121 -0.00021 -0.00110
F11 0.00076 0.00054 0.00765
F12 -0.00143 0.00004 -0.00234
F13 0.00176 -0.00126 -0.00065
F14 -0.00004 0.00055 -0.00008
F15 -0.00140 0.00314 0.00048
F16 -0.28965 -0.06405 -0.16739
F17 0.00064 -0.00326 -0.00065
F18 0.02593 0.01585 -0.00999
F19 0.00008 0.00089 -0.00032
F20 0.00027 0.00057 0.00036
F21 -0.00662 0.00878 0.00269
F22 0.03608 0.00406 0.00982
F23 0.00047 0.00013 0.00002
F24 0.00040 0.00091 -0.00084
F25 0.02371 -0.01801 0.00432
F26 -0.00042 -0.00316 -0.00081
F27 -0.00032 0.00052 0.00068
F28 -0.00070 -0.00071 0.00214
F29 -0.00070 -0.00104 -0.00061
F30 0.00023 -0.00033 -0.00006
F31 -0.00057 -0.00103 0.00180
F32 0.00015 -0.00077 0.00064
F33 0.00090 0.00216 -0.00327
F34 -0.00005 0.00005 -0.00049
F35 0.00042 0.00067 -0.00088
F36 0.00085 0.00005 0.00047
F37 -0.00003 0.00070 0.00061
F38 -0.00023 -0.00022 -0.00007
F39 -0.00012 -0.00030 -0.00006
F40 0.00136 0.00196 -0.00179
F41 -0.00033 -0.00046 0.00106
F42 -0.00022 0.00038 0.00054
F43 -0.00003 -0.00216 0.00595
F44 0.00180 0.00163 0.00224
Mo1 0.21555 0.05649 0.15106
Mo2 0.00080 -0.00812 0.00094
Mo3 -0.00141 0.00168 0.00575
Mo4 0.00004 0.00295 -0.00805
Mo5 -0.00315 -0.00193 0.00362
Mo6 0.00088 -0.00083 -0.00201
Hf1 -0.00157 -0.00053 -0.00883
Hf2 0.00170 0.00476 -0.00389

F16 moved by -0.01500 0.00000 -0.00002; energy -96894.464935
F1 -0.00040 0.00144 0.00051
F2 -0.00060 -0.00012 -0.00097
F3 -0.00049 -0.00026 -0.00075
F4 -0.00102 0.00264 0.00023
F5 0.00709 0.00361 -0.00652
F6 0.00058 -0.00114 -0.00055
F7 -0.00240 0.00321 0.00155
F8 -0.00148 -0.00002 -0.00156
F9 -0.00014 -0.00084 0.00038
F10 0.00225 0.00128 -0.00371
F11 -0.00416 -0.00156 -0.00277
F12 -0.00081 0.00165 -0.00461
F13 0.00261 -0.00328 -0.00255
F14 -0.00103 -0.00031 -0.00126
F15 0.00128 -0.00240 -0.00083
F16 0.30686 0.07074 0.18192
F17 -0.00129 0.00377 0.00035
F18 -0.02679 -0.01558 0.01024
F19 0.00013 -0.00010 -0.00089
F20 -0.00054 -0.00042 -0.00048
F21 0.00693 -0.00718 -0.00278
F22 -0.03617 -0.00469 -0.00909
F23 0.00059 -0.00040 0.00044
F24 -0.00005 -0.00034 0.00033
F25 -0.02414 0.01784 -0.00455
F26 -0.00173 -0.00212 -0.00291
F27 0.00022 -0.00078 -0.00049
F28 0.00036 0.00015 -0.00162
F29 -0.00016 -0.00034 -0.00004
F30 0.00011 -0.00050 0.00014
F31 0.00037 0.00025 -0.00060
F32 0.00001 -0.00005 -0.00032
F33 -0.00108 -0.00199 0.00206
F34 -0.00065 0.00050 -0.00039
F35 -0.00005 0.00045 -0.00021
F36 0.00021 -0.00030 0.00086
F37 0.00064 -0.00118 -0.00031
F38 -0.00039 -0.00087 0.00007
F39 0.00065 -0.00035 0.00119
F40 -0.00074 -0.00089 0.00183
F41 -0.00004 -0.00068 0.00004
F42 0.00092 -0.00317 -0.00109
F43 0.00226 0.00050 0.00092
F44 0.00034 0.00366 0.00148
Mo1 -0.23278 -0.06258 -0.16908
Mo2 -0.00167 0.00312 0.00275
Mo3 0.00342 -0.00098 -0.00183
Mo4 0.00078 0.00216 0.00445
Mo5 0.00177 -0.00438 -0.00499
Mo6 0.00055 0.00719 0.00335
Hf1 -0.00016 -0.00145 0.01030
Hf2 0.00008 -0.00284 0.00250

F16 moved by -0.00003 0.01500 0.00000; energy -96894.466772
F1 -0.00089 0.00296 0.00044
F2 0.00019 0.00078 -0.00003
F3 0.00032 -0.00003 0.00031
F4 0.00023 0.00011 -0.00042
F5 -0.00488 -0.00720 -0.00405
F6 -0.00048 0.00157 0.00041
F7 -0.00197 0.00172 0.00119
F8 -0.00039 0.00004 0.00001
F9 -0.00030 0.00040 0.00010
F10 0.00174 0.00034 -0.00255
F11 -0.00081 -0.00099 0.00513
F12 -0.00140 0.00040 -0.00334
F13 0.00213 -0.00214 -0.00120
F14 -0.00013 0.00048 -0.00022
F15 -0.00145 0.00383 0.00151
F16 -0.06664 -0.06074 -0.04563
F17 -0.00106 0.00376 -0.00092
F18 0.01458 0.00152 -0.00137
F19 -0.00009 0.00053 -0.00010
F20 0.00035 0.00057 0.00041
F21 0.01272 0.01251 0.01607
F22 0.00446 0.00991 0.00336
F23 0.00073 0.00029 0.00051
F24 0.00036 0.00097 -0.00054
F25 -0.01601 -0.00475 -0.00833
F26 -0.00077 -0.00303 -0.00163
F27 -0.00015 0.00007 0.00032
F28 -0.00047 -0.00071 0.00118
F29 -0.00078 -0.00067 -0.00086
F30 0.00058 0.00033 -0.00090
F31 -0.00019 -0.00053 0.00079
F32 0.00023 -0.00086 0.00012
F33 0.00118 0.00381 -0.00393
F34 -0.00019 0.00057 -0.00058
F35 0.00059 0.00153 -0.00150
F36 0.00035 0.00019 0.00033
F37 -0.00002 0.00070 0.00048
F38 -0.00024 -0.00014 0.00005
F39 0.00032 0.00021 0.00052
F40 0.00074 0.00164 -0.00095
F41 -0.00032 -0.00055 0.00102
F42 -0.00003 0.00000 0.00054
F43 0.00076 -0.00179 0.00347
F44 0.00120 0.00202 0.00156
Mo1 0.05465 0.04487 0.03925
Mo2 0.00040 -0.00817 -0.00066
Mo3 -0.00040 -0.00354 0.00687
Mo4 0.00044 0.00341 -0.00357
Mo5 -0.00011 -0.00964 0.00161
Mo6 0.00071 -0.00037 -0.00192
Hf1 -0.00075 0.00116 -0.00232
Hf2 0.00101 0.00269 0.00007

F16 moved by 0.00003 -0.01500 0.00000; energy -96894.466758
F1 0.00020 -0.00018 0.00010
F2 -0.00068 -0.00011 -0.00107
F3 -0.00002 -0.00012 -0.00016
F4 -0.00025 0.00064 0.00048
F5 0.00509 0.00693 0.00541
F6 0.00058 -0.00128 -0.00057
F7 -0.00240 0.00280 0.00201
F8 -0.00061 0.00024 -0.00042
F9 0.00030 -0.00201 0.00011
F10 0.00171 0.00072 -0.00223
F11 -0.00262 -0.00009 -0.00031
F12 -0.00084 0.00127 -0.00360
F13 0.00224 -0.00239 -0.00199
F14 -0.00093 -0.00024 -0.00112
F15 0.00125 -0.00290 -0.00176
F16 0.06688 0.06085 0.04582
F17 0.00046 -0.00341 0.00066
F18 -0.01513 -0.00059 0.00131
F19 0.00029 0.00026 -0.00110
F20 -0.00060 -0.00041 -0.00052
F21 -0.01307 -0.01135 -0.01690
F22 -0.00335 -0.01048 -0.00223
F23 0.00032 -0.00055 -0.00006
F24 0.00000 -0.00038 0.00002
F25 0.01573 0.00390 0.00817
F26 -0.00137 -0.00226 -0.00208
F27 0.00004 -0.00031 -0.00012
F28 0.00012 0.00015 -0.00062
F29 -0.00008 -0.00072 0.00020
F30 -0.00023 -0.00116 0.00096
F31 -0.00001 -0.00026 0.00043
F32 -0.00007 0.00003 0.00021
F33 -0.00130 -0.00347 0.00258
F34 -0.00050 -0.00003 -0.00031
F35 -0.00022 -0.00039 0.00039
F36 0.00072 -0.00043 0.00100
F37 0.00062 -0.00117 -0.00017
F38 -0.00038 -0.00094 -0.00004
F39 0.00021 -0.00086 0.00061
F40 -0.00009 -0.00053 0.00095
F41 -0.00006 -0.00058 0.00010
F42 0.00071 -0.00275 -0.00108
F43 0.00147 0.00010 0.00347
F44 0.00095 0.00326 0.00215
Mo1 -0.05559 -0.04383 -0.04235
Mo2 -0.00119 0.00296 0.00428
Mo3 0.00232 0.00428 -0.00282
Mo4 0.00036 0.00170 -0.00019
Mo5 -0.00134 0.00329 -0.00289
Mo6 0.00073 0.00666 0.00321
Hf1 -0.00106 -0.00311 0.00371
Hf2 0.00080 -0.00069 -0.00152

F16 moved by -0.00009 -0.00547 0.01397; energy -96894.466357
F1 0.00002 0.00045 -0.00017
F2 -0.00003 0.00064 -0.00031
F3 0.00088 0.00015 0.00102
F4 0.00068 -0.00180 -0.00016
F5 0.01342 -0.00063 0.02298
F6 -0.00030 0.00103 0.00027
F7 -0.00201 0.00131 0.00198
F8 0.00069 0.00042 0.00144
F9 0.00035 -0.00183 -0.00019
F10 0.00095 -0.00038 -0.00032
F11 0.00024 0.00090 0.00604
F12 -0.00124 0.00012 -0.00187
F13 0.00171 -0.00102 -0.00058
F14 -0.00012 0.00045 -0.00015
F15 -0.00124 0.00334 0.00049
F16 -0.13341 -0.01856 -0.13182
F17 0.00103 -0.00503 -0.00053
F18 -0.01203 -0.00157 -0.01346
F19 0.00014 0.00090 -0.00050
F20 0.00016 0.00047 0.00025
F21 0.00095 0.01067 -0.00182
F22 0.01034 -0.00043 0.01570
F23 0.00026 0.00004 -0.00015
F24 0.00043 0.00075 -0.00094
F25 0.01109 -0.00617 -0.00446
F26 -0.00049 -0.00299 -0.00057
F27 -0.00036 0.00062 0.00074
F28 -0.00070 -0.00060 0.00210
F29 -0.00056 -0.00119 -0.00023
F30 -0.00015 -0.00102 0.00078
F31 -0.00069 -0.00118 0.00212
F32 0.00003 -0.00053 0.00088
F33 -0.00021 -0.00138 -0.00057
F34 -0.00059 -0.00019 -0.00073
F35 0.00021 0.00024 -0.00049
F36 0.00053 -0.00040 0.00040
F37 0.00010 0.00035 0.00057
F38 -0.00027 -0.00041 -0.00007
F39 -0.00036 -0.00060 -0.00024
F40 0.00107 0.00121 -0.00161
F41 -0.00031 -0.00047 0.00099
F42 -0.00011 0.00000 0.00032
F43 0.00002 -0.00239 0.00932
F44 0.00176 0.00183 0.00280
Mo1 0.10880 0.01910 0.10873
Mo2 0.00059 -0.00712 0.00181
Mo3 0.00078 0.00590 0.00218
Mo4 0.00005 0.00242 -0.00912
Mo5 -0.00245 0.00154 0.00360
Mo6 0.00085 0.00032 -0.00146
Hf1 -0.00241 -0.00234 -0.00843
Hf2 0.00195 0.00513 -0.00649

F16 moved by 0.00009 0.00547 -0.01397; energy -96894.466356
F1 -0.00070 0.00231 0.00071
F2 -0.00046 0.00004 -0.00078
F3 -0.00058 -0.00031 -0.00088
F4 -0.00072 0.00258 0.00024
F5 -0.01375 0.00050 -0.02276
F6 0.00041 -0.00076 -0.00045
F7 -0.00236 0.00321 0.00121
F8 -0.00170 -0.00015 -0.00186
F9 -0.00035 0.00020 0.00040
F10 0.00249 0.00144 -0.00445
F11 -0.00362 -0.00191 -0.00121
F12 -0.00099 0.00155 -0.00504
F13 0.00265 -0.00349 -0.00260
F14 -0.00094 -0.00021 -0.00118
F15 0.00108 -0.00249 -0.00082
F16 0.13844 0.02189 0.13305
F17 -0.00162 0.00538 0.00022
F18 0.01155 0.00239 0.01329
F19 0.00006 -0.00009 -0.00071
F20 -0.00043 -0.00031 -0.00037
F21 -0.00087 -0.00902 0.00176
F22 -0.00941 0.00005 -0.01499
F23 0.00078 -0.00030 0.00059
F24 -0.00006 -0.00017 0.00042
F25 -0.01106 0.00536 0.00454
F26 -0.00166 -0.00229 -0.00313
F27 0.00025 -0.00088 -0.00054
F28 0.00035 0.00003 -0.00154
F29 -0.00029 -0.00019 -0.00041
F30 0.00048 0.00018 -0.00069
F31 0.00049 0.00038 -0.00091
F32 0.00013 -0.00031 -0.00055
F33 0.00005 0.00160 -0.00067
F34 -0.00011 0.00073 -0.00015
F35 0.00017 0.00089 -0.00062
F36 0.00053 0.00016 0.00092
F37 0.00051 -0.00082 -0.00026
F38 -0.00035 -0.00067 0.00007
F39 0.00088 -0.00005 0.00136
F40 -0.00041 -0.00009 0.00159
F41 -0.00007 -0.00067 0.00014
F42 0.00079 -0.00276 -0.00085
F43 0.00216 0.00067 -0.00215
F44 0.00040 0.00344 0.00092
Mo1 -0.11461 -0.02192 -0.11234
Mo2 -0.00140 0.00197 0.00189
Mo3 0.00118 -0.00510 0.00169
Mo4 0.00076 0.00273 0.00540
Mo5 0.00099 -0.00782 -0.00482
Mo6 0.00058 0.00596 0.00271
Hf1 0.00055 0.00030 0.00975
Hf2 -0.00012 -0.00310 0.00498

F17 moved by 0.01500 0.00000 0.00002; energy -96894.466383
F1 0.01466 -0.00785 -0.00258
F2 -0.00049 0.00035 -0.00088
F3 0.00038 0.00017 0.00038
F4 0.00028 -0.00054 -0.00017
F5 -0.00023 -0.00086 0.00181
F6 0.00053 -0.00126 0.00009
F7 -0.00094 0.00291 -0.00161
F8 -0.00025 0.00032 0.00009
F9 0.00032 -0.00189 -0.00034
F10 0.00216 0.00082 -0.00330
F11 -0.00182 -0.00124 0.00226
F12 -0.00138 0.00061 -0.00410
F13 0.00256 -0.00337 -0.00202
F14 -0.00080 0.00002 -0.00103
F15 0.00048 -0.00114 -0.00034
F16 0.00139 -0.00006 0.00148
F17 -0.11132 0.14515 0.04535
F18 0.00232 -0.00085 0.00178
F19 -0.00025 -0.00038 0.00006
F20 -0.00005 -0.00024 0.00016
F21 0.00119 -0.00059 0.00222
F22 0.00137 0.00003 0.00135
F23 0.00057 -0.00065 0.00037
F24 -0.00014 -0.00076 0.00065
F25 0.00051 -0.00173 -0.00001
F26 -0.00101 -0.00311 -0.00234
F27 -0.00026 0.00038 0.00033
F28 -0.00024 -0.00015 0.00054
F29 -0.00076 -0.00101 -0.00067
F30 0.00020 -0.00058 -0.00024
F31 -0.00016 -0.00020 0.00099
F32 -0.00021 0.00019 0.00026
F33 -0.00022 -0.00039 -0.00051
F34 -0.00085 -0.00026 -0.00098
F35 -0.00692 0.00228 0.00229
F36 0.02780 -0.01576 0.00639
F37 0.00053 -0.00068 -0.00018
F38 0.00029 -0.00025 -0.00135
F39 -0.00673 0.01280 0.00662
F40 0.00711 -0.00509 -0.01566
F41 0.00000 -0.00037 0.00012
F42 0.00038 -0.00109 -0.00044
F43 0.00078 -0.00268 0.00150
F44 0.00134 0.00304 0.00218
Mo1 -0.00449 0.00452 -0.00809
Mo2 -0.00092 0.00293 -0.00011
Mo3 0.00133 0.00396 0.00374
Mo4 0.00054 0.00075 -0.00346
Mo5 0.07219 -0.13289 -0.04233
Mo6 0.00016 0.00279 0.00347
Hf1 0.00013 0.00262 0.00295
Hf2 -0.00097 0.00132 0.00343

F17 moved by -0.01500 0.00000 -0.00002; energy -96894.466392
F1 -0.01517 0.01088 0.00322
F2 0.00000 0.00031 -0.00022
F3 -0.00009 -0.00033 -0.00024
F4 -0.00032 0.00134 0.00024
F5 0.00039 0.00069 -0.00054
F6 -0.00043 0.00152 -0.00027
F7 -0.00342 0.00162 0.00486
F8 -0.00076 -0.00004 -0.00052
F9 -0.00033 0.00029 0.00056
F10 0.00129 0.00024 -0.00148
F11 -0.00162 0.00019 0.00254
F12 -0.00085 0.00107 -0.00283
F13 0.00181 -0.00115 -0.00117
F14 -0.00026 0.00022 -0.00030
F15 -0.00064 0.00199 0.00002
F16 -0.00053 0.00145 -0.00079
F17 0.11084 -0.14056 -0.04439
F18 -0.00270 0.00181 -0.00193
F19 0.00046 0.00118 -0.00128
F20 -0.00021 0.00040 -0.00029
F21 -0.00119 0.00223 -0.00246
F22 -0.00067 -0.00057 -0.00046
F23 0.00047 0.00039 0.00008
F24 0.00051 0.00134 -0.00118
F25 -0.00048 0.00096 -0.00005
F26 -0.00114 -0.00218 -0.00137
F27 0.00015 -0.00064 -0.00014
F28 -0.00011 -0.00041 -0.00001
F29 -0.00009 -0.00037 0.00002
F30 0.00014 -0.00026 0.00032
F31 -0.00004 -0.00059 0.00022
F32 0.00037 -0.00103 0.00006
F33 0.00008 0.00060 -0.00075
F34 0.00015 0.00082 0.00011
F35 0.00727 -0.00100 -0.00341
F36 -0.02608 0.01477 -0.00484
F37 0.00008 0.00020 0.00049
F38 -0.00091 -0.00084 0.00136
F39 0.00731 -0.01350 -0.00556
F40 -0.00645 0.00606 0.01536
F41 -0.00038 -0.00077 0.00100
F42 0.00031 -0.00169 -0.00010
F43 0.00147 0.00102 0.00545
F44 0.00081 0.00226 0.00156
Mo1 0.00253 -0.00534 0.00422
Mo2 0.00010 -0.00810 0.00381
Mo3 0.00062 -0.00327 0.00018
Mo4 0.00027 0.00438 -0.00021
Mo5 -0.07464 0.12285 0.03987
Mo6 0.00128 0.00354 -0.00218
Hf1 -0.00195 -0.00462 -0.00153
Hf2 0.00280 0.00064 -0.00493

F17 moved by -0.00003 0.01500 0.00000; energy -96894.464717
F1 -0.01100 0.03076 0.00692
F2 0.00052 0.00021 0.00062
F3 -0.00075 -0.00074 -0.00105
F4 -0.00091 0.00320 0.00064
F5 0.00142 0.00191 -0.00286
F6 -0.00116 0.00334 -0.00045
F7 -0.00307 -0.00009 0.00346
F8 -0.00129 -0.00033 -0.00115
F9 -0.00115 0.00302 0.00188
F10 0.00080 -0.00026 -0.00010
F11 -0.00150 0.00161 0.00301
F12 -0.00066 0.00138 -0.00173
F13 0.00103 0.00093 -0.00037
F14 0.00014 0.00034 0.00024
F15 -0.00165 0.00480 0.00036
F16 -0.00312 0.00434 -0.00392
F17 0.13693 -0.33029 -0.09413
F18 0.00191 0.00468 -0.00602
F19 0.00119 0.00261 -0.00256
F20 0.00000 0.00122 -0.00061
F21 -0.00143 0.00084 -0.00376
F22 -0.00184 -0.00061 -0.00194
F23 0.00042 0.00138 -0.00018
F24 0.00160 0.00334 -0.00300
F25 -0.00140 0.00309 -0.00008
F26 -0.00085 -0.00137 -0.00028
F27 0.00045 -0.00144 -0.00059
F28 0.00006 -0.00049 -0.00070
F29 0.00050 0.00024 0.00067
F30 -0.00002 -0.00004 0.00091
F31 -0.00006 -0.00099 -0.00032
F32 0.00072 -0.00187 -0.00020
F33 0.00036 0.00157 -0.00102
F34 0.00084 0.00171 0.00095
F35 -0.00017 0.02175 -0.01190
F36 -0.01763 -0.00518 -0.00710
F37 -0.00014 0.00070 0.00094
F38 -0.00138 -0.00152 0.00304
F39 0.00795 0.01242 0.01587
F40 -0.00586 -0.01137 0.01057
F41 -0.00053 -0.00105 0.00152
F42 0.00056 -0.00251 -0.00015
F43 0.00118 0.00313 0.00837
F44 0.00402 0.00376 0.00622
Mo1 0.00463 -0.01075 0.01618
Mo2 -0.00020 -0.01790 0.00730
Mo3 0.00061 -0.01046 -0.00320
Mo4 0.00069 0.00707 0.00339
Mo5 -0.11126 0.27832 0.08007
Mo6 0.00088 0.00483 -0.00626
Hf1 -0.00221 -0.01214 -0.00651
Hf2 0.00186 0.00295 -0.01083

F17 moved by 0.00003 -0.01500 0.00000; energy -96894.464606
F1 0.01054 -0.02903 -0.00651
F2 -0.00101 0.00046 -0.00172
F3 0.00105 0.00060 0.00119
F4 0.00088 -0.00243 -0.00058
F5 -0.00127 -0.00211 0.00414
F6 0.00127 -0.00307 0.00028
F7 -0.00124 0.00457 -0.00038
F8 0.00028 0.00061 0.00072
F9 0.00115 -0.00466 -0.00169
F10 0.00267 0.00133 -0.00471
F11 -0.00195 -0.00268 0.00181
F12 -0.00160 0.00027 -0.00521
F13 0.00335 -0.00548 -0.00283
F14 -0.00121 -0.00009 -0.00158
F15 0.00150 -0.00399 -0.00068
F16 0.00390 -0.00282 0.00450
F17 -0.14979 0.35162 0.10216
F18 -0.00226 -0.00385 0.00595
F19 -0.00100 -0.00183 0.00138
F20 -0.00026 -0.00107 0.00050
F21 0.00146 0.00070 0.00355
F22 0.00253 0.00006 0.00283
F23 0.00063 -0.00165 0.00064
F24 -0.00125 -0.00278 0.00251
F25 0.00144 -0.00390 0.00002
F26 -0.00129 -0.00395 -0.00343
F27 -0.00056 0.00120 0.00080
F28 -0.00040 -0.00006 0.00124
F29 -0.00137 -0.00163 -0.00134
F30 0.00036 -0.00079 -0.00086
F31 -0.00013 0.00022 0.00150
F32 -0.00056 0.00105 0.00052
F33 -0.00051 -0.00137 -0.00024
F34 -0.00155 -0.00118 -0.00185
F35 0.00052 -0.02134 0.01129
F36 0.01896 0.00531 0.00864
F37 0.00075 -0.00118 -0.00063
F38 0.00077 0.00045 -0.00305
F39 -0.00776 -0.01329 -0.01522
F40 0.00645 0.01287 -0.01056
F41 0.00016 -0.00008 -0.00041
F42 0.00012 -0.00024 -0.00039
F43 0.00102 -0.00477 -0.00134
F44 -0.00185 0.00148 -0.00250
Mo1 -0.00655 0.01021 -0.02009
Mo2 -0.00063 0.01284 -0.00372
Mo3 0.00135 0.01127 0.00725
Mo4 0.00011 -0.00203 -0.00703
Mo5 0.12201 -0.30456 -0.08975
Mo6 0.00055 0.00146 0.00759
Hf1 0.00038 0.01024 0.00789
Hf2 -0.00008 -0.00082 0.00950

F17 moved by -0.00009 -0.00547 0.01397; energy -96894.466874
F1 0.00062 -0.00371 0.00827
F2 0.00012 0.00053 -0.00014
F3 0.00056 -0.00010 0.00068
F4 0.00010 0.00003 0.00014
F5 -0.00042 -0.00101 0.00177
F6 0.00049 -0.00099 -0.00022
F7 -0.00462 0.00289 0.00669
F8 -0.00003 0.00014 0.00047
F9 0.00002 -0.00081 0.00012
F10 0.00145 0.00044 -0.00161
F11 -0.00152 -0.00055 0.00154
F12 -0.00076 0.00137 -0.00332
F13 0.00213 -0.00211 -0.00139
F14 -0.00023 0.00026 -0.00027
F15 0.00026 -0.00050 -0.00045
F16 0.00121 -0.00130 0.00119
F17 -0.00934 0.03118 -0.03708
F18 -0.00049 -0.00083 0.00038
F19 -0.00006 0.00005 -0.00032
F20 -0.00040 -0.00033 -0.00012
F21 0.00260 -0.00255 0.00304
F22 0.00083 -0.00058 0.00089
F23 0.00037 -0.00053 0.00005
F24 0.00005 -0.00011 -0.00037
F25 0.00070 -0.00200 -0.00026
F26 -0.00131 -0.00197 -0.00170
F27 -0.00001 -0.00032 0.00037
F28 -0.00061 -0.00080 0.00148
F29 -0.00034 -0.00072 -0.00015
F30 0.00007 -0.00052 0.00031
F31 -0.00062 -0.00108 0.00191
F32 0.00010 -0.00050 0.00057
F33 -0.00018 -0.00020 -0.00050
F34 -0.00042 0.00018 -0.00052
F35 0.00379 -0.01963 -0.00214
F36 0.01044 -0.00566 -0.00484
F37 0.00015 0.00015 0.00044
F38 -0.00053 -0.00051 0.00057
F39 0.00001 0.01064 -0.00073
F40 -0.01160 0.01546 0.00752
F41 -0.00041 -0.00083 0.00118
F42 0.00017 -0.00097 0.00017
F43 0.00113 0.00022 0.00341
F44 0.00192 0.00403 0.00285
Mo1 -0.00339 0.00649 -0.00376
Mo2 -0.00040 0.00109 0.00237
Mo3 0.00104 0.00130 0.00140
Mo4 0.00038 0.00406 -0.00650
Mo5 0.00545 -0.02645 0.02023
Mo6 0.00081 0.00226 -0.00214
Hf1 -0.00095 -0.00241 0.00175
Hf2 0.00173 -0.00216 -0.00308

F17 moved by 0.00009 0.00547 -0.01397; energy -96894.466879
F1 -0.00153 0.00691 -0.00754
F2 -0.00061 0.00013 -0.00096
F3 -0.00026 -0.00006 -0.00055
F4 -0.00015 0.00079 -0.00007
F5 0.00059 0.00084 -0.00051
F6 -0.00038 0.00127 0.00004
F7 0.00014 0.00160 -0.00327
F8 -0.00098 0.00013 -0.00090
F9 -0.00003 -0.00078 0.00011
F10 0.00200 0.00062 -0.00316
F11 -0.00192 -0.00049 0.00328
F12 -0.00147 0.00031 -0.00361
F13 0.00224 -0.00240 -0.00180
F14 -0.00083 -0.00002 -0.00106
F15 -0.00042 0.00136 0.00014
F16 -0.00040 0.00277 -0.00055
F17 0.00993 -0.03318 0.03627
F18 0.00015 0.00169 -0.00045
F19 0.00027 0.00076 -0.00090
F20 0.00012 0.00049 -0.00001
F21 -0.00271 0.00426 -0.00344
F22 -0.00015 0.00004 0.00000
F23 0.00067 0.00028 0.00039
F24 0.00032 0.00070 -0.00018
F25 -0.00068 0.00125 0.00020
F26 -0.00084 -0.00331 -0.00200
F27 -0.00009 0.00005 -0.00018
F28 0.00027 0.00023 -0.00094
F29 -0.00051 -0.00065 -0.00049
F30 0.00027 -0.00031 -0.00023
F31 0.00042 0.00029 -0.00071
F32 0.00007 -0.00034 -0.00024
F33 0.00004 0.00042 -0.00076
F34 -0.00027 0.00038 -0.00035
F35 -0.00337 0.02012 0.00101
F36 -0.00935 0.00541 0.00600
F37 0.00046 -0.00063 -0.00013
F38 -0.00010 -0.00059 -0.00054
F39 0.00051 -0.01132 0.00199
F40 0.01262 -0.01472 -0.00773
F41 0.00004 -0.00031 -0.00006
F42 0.00052 -0.00181 -0.00071
F43 0.00111 -0.00189 0.00353
F44 0.00026 0.00128 0.00091
Mo1 0.00149 -0.00732 -0.00013
Mo2 -0.00040 -0.00631 0.00137
Mo3 0.00091 -0.00066 0.00250
Mo4 0.00043 0.00109 0.00285
Mo5 -0.00815 0.02307 -0.02095
Mo6 0.00062 0.00409 0.00339
Hf1 -0.00085 0.00037 -0.00035
Hf2 0.00009 0.00412 0.00160

F18 moved by 0.01500 0.00000 0.00002; energy -96894.466402
F1 -0.00068 0.00287 0.00071
F2 -0.00034 0.00012 -0.00064
F3 -0.00025 -0.00016 -0.00048
F4 -0.00029 0.00175 -0.00002
F5 0.01498 0.00446 -0.00794
F6 -0.00008 0.00053 -0.00006
F7 -0.00223 0.00251 0.00097
F8 -0.00093 0.00005 -0.00077
F9 -0.00031 0.00023 0.00035
F10 0.00214 0.00104 -0.00373
F11 -0.00043 -0.00318 0.00039
F12 -0.00106 0.00085 -0.00423
F13 0.00262 -0.00312 -0.00212
F14 -0.00070 -0.00004 -0.00088
F15 -0.00020 0.00071 0.00020
F16 0.02711 0.01594 -0.00651
F17 0.00220 0.00225 0.00035
F18 -0.10897 -0.07212 0.13029
F19 -0.00004 0.00020 -0.00047
F20 -0.00008 0.00014 -0.00003
F21 0.00671 -0.00590 -0.01553
F22 -0.00643 -0.00570 0.01438
F23 0.00068 0.00000 0.00050
F24 0.00018 0.00049 -0.00015
F25 -0.00705 0.00022 0.00326
F26 -0.00135 -0.00290 -0.00253
F27 0.00012 -0.00043 -0.00027
F28 0.00046 0.00000 -0.00121
F29 -0.00037 -0.00029 -0.00050
F30 0.00048 0.00013 -0.00067
F31 0.00042 0.00023 -0.00058
F32 0.00022 -0.00049 -0.00046
F33 0.00032 0.00111 -0.00120
F34 -0.00013 0.00069 -0.00028
F35 0.00060 0.00141 -0.00124
F36 0.00156 0.00126 0.00104
F37 0.00034 -0.00043 -0.00003
F38 -0.00042 -0.00061 0.00027
F39 0.00132 0.00011 0.00150
F40 0.00144 0.00304 0.00076
F41 -0.00016 -0.00064 0.00043
F42 0.00045 -0.00206 -0.00053
F43 0.00143 -0.00087 0.00397
F44 0.00072 0.00262 -0.00085
Mo1 0.07025 0.06430 -0.11909
Mo2 -0.00021 -0.00353 0.00092
Mo3 0.00055 -0.00439 0.00302
Mo4 -0.00024 0.00230 0.00282
Mo5 -0.00419 -0.01087 -0.00235
Mo6 0.00093 0.00460 0.00128
Hf1 -0.00281 0.00154 0.00424
Hf2 0.00185 0.00010 0.00379

F18 moved by -0.01500 0.00000 -0.00002; energy -96894.466406
F1 0.00001 -0.00011 -0.00016
F2 -0.00015 0.00055 -0.00047
F3 0.00055 0.00001 0.00063
F4 0.00027 -0.00097 0.00008
F5 -0.01465 -0.00477 0.00946
F6 0.00019 -0.00027 -0.00011
F7 -0.00214 0.00202 0.00223
F8 -0.00006 0.00023 0.00035
F9 0.00032 -0.00186 -0.00014
F10 0.00132 0.00002 -0.00105
F11 -0.00301 0.00217 0.00446
F12 -0.00118 0.00083 -0.00270
F13 0.00174 -0.00141 -0.00107
F14 -0.00036 0.00028 -0.00046
F15 0.00005 0.00012 -0.00052
F16 -0.02561 -0.01386 0.00683
F17 -0.00283 -0.00192 -0.00063
F18 0.10882 0.07094 -0.12678
F19 0.00024 0.00059 -0.00073
F20 -0.00018 0.00001 -0.00009
F21 -0.00670 0.00740 0.01500
F22 0.00720 0.00515 -0.01358
F23 0.00037 -0.00026 -0.00005
F24 0.00018 0.00008 -0.00037
F25 0.00708 -0.00112 -0.00323
F26 -0.00079 -0.00238 -0.00118
F27 -0.00023 0.00018 0.00047
F28 -0.00081 -0.00056 0.00175
F29 -0.00049 -0.00110 -0.00015
F30 -0.00014 -0.00097 0.00075
F31 -0.00062 -0.00103 0.00180
F32 -0.00007 -0.00033 0.00079
F33 -0.00047 -0.00091 -0.00007
F34 -0.00057 -0.00015 -0.00061
F35 -0.00023 -0.00029 0.00014
F36 -0.00049 -0.00150 0.00029
F37 0.00027 -0.00005 0.00034
F38 -0.00020 -0.00047 -0.00027
F39 -0.00081 -0.00076 -0.00038
F40 -0.00079 -0.00198 -0.00076
F41 -0.00021 -0.00050 0.00069
F42 0.00024 -0.00070 -0.00002
F43 0.00081 -0.00081 0.00300
F44 0.00144 0.00266 0.00459
Mo1 -0.07329 -0.06323 0.11194
Mo2 -0.00061 -0.00160 0.00276
Mo3 0.00141 0.00518 0.00095
Mo4 0.00105 0.00280 -0.00655
Mo5 0.00275 0.00466 0.00105
Mo6 0.00051 0.00171 0.00002
Hf1 0.00103 -0.00353 -0.00287
Hf2 -0.00005 0.00189 -0.00526

F18 moved by -0.00003 0.01500 0.00000; energy -96894.466338
F1 -0.00143 0.00456 0.00109
F2 0.00011 0.00041 -0.00010
F3 -0.00041 -0.00022 -0.00067
F4 -0.00081 0.00261 -0.00018
F5 0.00570 0.01453 -0.00952
F6 -0.00042 0.00155 0.00011
F7 -0.00199 0.00193 0.00021
F8 -0.00144 -0.00014 -0.00145
F9 -0.00072 0.00138 0.00060
F10 0.00230 0.00107 -0.00421
F11 -0.00305 0.00039 0.00544
F12 -0.00146 0.00044 -0.00421
F13 0.00242 -0.00287 -0.00183
F14 -0.00043 0.00015 -0.00057
F15 -0.00054 0.00174 0.00056
F16 0.01619 0.00170 -0.00125
F17 -0.00163 0.00448 0.00016
F18 -0.07273 -0.11815 0.13901
F19 0.00007 0.00053 -0.00044
F20 0.00016 0.00047 0.00015
F21 -0.00606 -0.01086 0.01196
F22 -0.00347 -0.00765 -0.00368
F23 0.00105 0.00046 0.00087
F24 0.00039 0.00107 -0.00040
F25 0.00273 0.02080 -0.01417
F26 -0.00104 -0.00324 -0.00241
F27 0.00010 -0.00052 -0.00030
F28 0.00014 -0.00019 -0.00080
F29 -0.00035 0.00005 -0.00068
F30 0.00072 0.00061 -0.00120
F31 0.00051 0.00038 -0.00101
F32 0.00033 -0.00083 -0.00066
F33 0.00071 0.00172 -0.00176
F34 -0.00027 0.00116 -0.00042
F35 0.00125 0.00239 -0.00227
F36 0.00289 0.00408 0.00050
F37 0.00015 0.00014 0.00019
F38 -0.00047 -0.00047 0.00062
F39 0.00170 0.00077 0.00166
F40 0.00275 0.00491 0.00117
F41 -0.00024 -0.00070 0.00076
F42 0.00041 -0.00178 -0.00022
F43 0.00037 -0.00209 0.00276
F44 0.00103 0.00176 -0.00057
Mo1 0.05771 0.09366 -0.12553
Mo2 -0.00052 -0.00745 -0.00008
Mo3 0.00102 -0.00837 0.00439
Mo4 0.00055 0.00308 0.00408
Mo5 -0.00498 -0.01739 -0.00181
Mo6 0.00060 0.00306 -0.00089
Hf1 -0.00079 0.00334 0.00118
Hf2 0.00129 0.00159 0.00593

F18 moved by 0.00003 -0.01500 0.00000; energy -96894.466325
F1 0.00076 -0.00183 -0.00056
F2 -0.00060 0.00026 -0.00101
F3 0.00072 0.00007 0.00082
F4 0.00077 -0.00185 0.00024
F5 -0.00564 -0.01450 0.01100
F6 0.00053 -0.00130 -0.00029
F7 -0.00239 0.00262 0.00300
F8 0.00045 0.00042 0.00104
F9 0.00072 -0.00301 -0.00040
F10 0.00116 -0.00001 -0.00057
F11 -0.00042 -0.00136 -0.00060
F12 -0.00078 0.00124 -0.00273
F13 0.00196 -0.00167 -0.00137
F14 -0.00064 0.00008 -0.00077
F15 0.00040 -0.00094 -0.00089
F16 -0.01515 -0.00042 0.00193
F17 0.00104 -0.00404 -0.00046
F18 0.07021 0.11907 -0.13473
F19 0.00013 0.00025 -0.00076
F20 -0.00043 -0.00032 -0.00027
F21 0.00612 0.01255 -0.01223
F22 0.00417 0.00700 0.00476
F23 -0.00001 -0.00073 -0.00042
F24 -0.00004 -0.00051 -0.00010
F25 -0.00263 -0.02069 0.01353
F26 -0.00111 -0.00204 -0.00131
F27 -0.00022 0.00027 0.00051
F28 -0.00050 -0.00038 0.00137
F29 -0.00051 -0.00144 0.00002
F30 -0.00038 -0.00144 0.00127
F31 -0.00071 -0.00118 0.00224
F32 -0.00017 0.00001 0.00100
F33 -0.00086 -0.00152 0.00050
F34 -0.00044 -0.00062 -0.00048
F35 -0.00090 -0.00128 0.00119
F36 -0.00190 -0.00450 0.00087
F37 0.00047 -0.00062 0.00012
F38 -0.00014 -0.00061 -0.00063
F39 -0.00120 -0.00144 -0.00054
F40 -0.00220 -0.00397 -0.00123
F41 -0.00013 -0.00044 0.00035
F42 0.00028 -0.00097 -0.00032
F43 0.00186 0.00042 0.00416
F44 0.00112 0.00355 0.00428
Mo1 -0.05758 -0.09520 0.11745
Mo2 -0.00030 0.00240 0.00372
Mo3 0.00095 0.00917 -0.00040
Mo4 0.00026 0.00202 -0.00785
Mo5 0.00365 0.01120 0.00051
Mo6 0.00083 0.00323 0.00223
Hf1 -0.00103 -0.00533 0.00032
Hf2 0.00052 0.00035 -0.00740

F18 moved by -0.00009 -0.00547 0.01397; energy -96894.464492
F1 0.00098 -0.00243 -0.00124
F2 -0.00010 0.00081 -0.00047
F3 0.00148 0.00021 0.00185
F4 0.00131 -0.00378 0.00004
F5 -0.01062 -0.01346 0.02846
F6 0.00030 -0.00068 -0.00008
F7 -0.00200 0.00119 0.00350
F8 0.00159 0.00059 0.00276
F9 0.00093 -0.00366 -0.00060
F10 0.00030 -0.00118 0.00192
F11 -0.00390 0.00399 0.00423
F12 -0.00100 0.00073 -0.00077
F13 0.00106 0.00035 -0.00004
F14 -0.00002 0.00060 -0.00003
F15 -0.00011 0.00041 -0.00099
F16 -0.01479 -0.00112 -0.01273
F17 0.00189 -0.00688 -0.00203
F18 0.14012 0.16569 -0.32029
F19 0.00041 0.00097 -0.00096
F20 -0.00021 0.00001 -0.00007
F21 -0.01206 0.01545 0.00672
F22 0.00891 -0.00289 0.02493
F23 -0.00008 -0.00050 -0.00067
F24 0.00021 -0.00012 -0.00070
F25 0.00130 -0.01944 0.00008
F26 -0.00035 -0.00200 0.00027
F27 -0.00050 0.00088 0.00120
F28 -0.00147 -0.00099 0.00400
F29 -0.00055 -0.00183 0.00020
F30 -0.00070 -0.00194 0.00207
F31 -0.00154 -0.00234 0.00417
F32 -0.00014 -0.00049 0.00187
F33 -0.00097 -0.00202 0.00040
F34 -0.00069 -0.00094 -0.00073
F35 -0.00078 -0.00131 0.00080
F36 -0.00310 -0.00528 -0.00054
F37 0.00010 0.00045 0.00073
F38 -0.00008 -0.00034 -0.00066
F39 -0.00204 -0.00167 -0.00176
F40 0.00018 0.00007 -0.00298
F41 -0.00029 -0.00031 0.00094
F42 -0.00031 0.00083 0.00047
F43 0.00472 0.00127 0.00881
F44 0.00124 0.00274 0.00904
Mo1 -0.11472 -0.14482 0.26790
Mo2 -0.00030 -0.00120 0.00435
Mo3 0.00100 0.01344 -0.00055
Mo4 0.00033 0.00324 -0.01642
Mo5 0.00403 0.01535 0.00923
Mo6 0.00077 -0.00123 -0.00117
Hf1 0.00056 -0.00938 -0.00825
Hf2 -0.00022 0.00503 -0.01612

F18 moved by 0.00009 0.00547 -0.01397; energy -96894.464374
F1 -0.00167 0.00524 0.00178
F2 -0.00038 -0.00014 -0.00063
F3 -0.00120 -0.00037 -0.00173
F4 -0.00136 0.00461 0.00004
F5 0.01103 0.01374 -0.02825
F6 -0.00019 0.00094 -0.00011
F7 -0.00237 0.00334 -0.00033
F8 -0.00263 -0.00032 -0.00322
F9 -0.00094 0.00207 0.00082
F10 0.00317 0.00226 -0.00672
F11 0.00049 -0.00504 0.00048
F12 -0.00123 0.00097 -0.00617
F13 0.00331 -0.00488 -0.00317
F14 -0.00105 -0.00036 -0.00131
F15 -0.00003 0.00041 0.00066
F16 0.01579 0.00238 0.01389
F17 -0.00251 0.00739 0.00171
F18 -0.15374 -0.17737 0.34175
F19 -0.00021 -0.00018 -0.00025
F20 -0.00006 0.00014 -0.00006
F21 0.01225 -0.01425 -0.00683
F22 -0.00870 0.00237 -0.02493
F23 0.00112 0.00024 0.00112
F24 0.00014 0.00070 0.00018
F25 -0.00136 0.01908 0.00005
F26 -0.00180 -0.00327 -0.00400
F27 0.00041 -0.00116 -0.00102
F28 0.00113 0.00042 -0.00348
F29 -0.00030 0.00046 -0.00085
F30 0.00104 0.00111 -0.00201
F31 0.00135 0.00155 -0.00299
F32 0.00031 -0.00036 -0.00156
F33 0.00083 0.00223 -0.00164
F34 0.00000 0.00150 -0.00015
F35 0.00116 0.00247 -0.00193
F36 0.00413 0.00496 0.00185
F37 0.00051 -0.00092 -0.00043
F38 -0.00054 -0.00075 0.00067
F39 0.00257 0.00103 0.00290
F40 0.00054 0.00115 0.00294
F41 -0.00009 -0.00083 0.00017
F42 0.00099 -0.00361 -0.00101
F43 -0.00241 -0.00289 -0.00183
F44 0.00085 0.00254 -0.00517
Mo1 0.12602 0.15635 -0.29241
Mo2 -0.00052 -0.00390 -0.00067
Mo3 0.00095 -0.01282 0.00446
Mo4 0.00049 0.00193 0.01288
Mo5 -0.00550 -0.02191 -0.01036
Mo6 0.00066 0.00756 0.00244
Hf1 -0.00238 0.00733 0.00980
Hf2 0.00200 -0.00308 0.01470

F19 moved by 0.01500 0.00000 0.00002; energy -96894.466399
F1 -0.00069 0.00271 0.00022
F2 -0.00093 0.00017 -0.00140
F3 0.00080 0.00007 0.00074
F4 0.00019 0.00000 -0.00037
F5 0.00009 -0.00015 0.00053
F6 -0.00746 0.00125 0.00317
F7 -0.00256 0.00324 0.00220
F8 -0.00054 -0.00003 -0.00028
F9 0.00021 -0.00098 -0.00060
F10 0.00188 0.00086 -0.00292
F11 -0.00018 0.00366 0.00623
F12 -0.00069 0.00173 -0.00383
F13 0.01048 -0.00073 -0.00098
F14 -0.00188 -0.00016 -0.00285
F15 0.00916 -0.00761 -0.01697
F16 0.00040 0.00051 0.00031
F17 -0.00066 0.00132 0.00009
F18 -0.00031 0.00039 0.00028
F19 -0.10969 -0.06965 0.12589
F20 0.02237 0.01260 -0.00513
F21 0.00000 0.00068 -0.00026
F22 0.00023 -0.00039 0.00030
F23 -0.00654 -0.00558 0.01295
F24 0.01488 0.00516 -0.01048
F25 0.00008 -0.00106 -0.00022
F26 -0.00158 -0.00029 -0.00234
F27 0.00102 -0.00262 -0.00084
F28 -0.00011 -0.00046 0.00026
F29 -0.00089 -0.00078 -0.00099
F30 0.00069 0.00019 -0.00126
F31 -0.00029 -0.00064 0.00121
F32 0.00027 -0.00077 0.00005
F33 0.00060 0.00038 -0.00223
F34 -0.00084 0.00014 -0.00107
F35 0.00067 0.00183 -0.00127
F36 0.00078 0.00036 0.00084
F37 0.00024 -0.00020 -0.00039
F38 0.00011 0.00007 -0.00141
F39 0.00033 0.00012 0.00035
F40 0.00069 0.00117 -0.00081
F41 0.00034 -0.00025 0.00060
F42 0.00051 -0.00195 -0.00079
F43 0.00185 -0.00005 0.00406
F44 0.00077 0.00381 0.00207
Mo1 -0.00072 0.00091 -0.00161
Mo2 0.07155 0.06451 -0.11097
Mo3 0.00031 0.00029 0.00715
Mo4 -0.00110 0.00505 -0.00269
Mo5 -0.00123 -0.00832 0.00068
Mo6 0.00250 0.00355 0.00716
Hf1 -0.00645 -0.01155 -0.00139
Hf2 0.00141 -0.00246 -0.00088

F19 moved by -0.01500 0.00000 -0.00002; energy -96894.466395
F1 0.00001 0.00005 0.00033
F2 0.00044 0.00050 0.00030
F3 -0.00051 -0.00022 -0.00060
F4 -0.00022 0.00080 0.00044
F5 0.00006 -0.00003 0.00075
F6 0.00753 -0.00113 -0.00323
F7 -0.00181 0.00128 0.00099
F8 -0.00047 0.00031 -0.00015
F9 -0.00022 -0.00062 0.00082
F10 0.00157 0.00020 -0.00186
F11 -0.00324 -0.00478 -0.00148
F12 -0.00156 -0.00007 -0.00310
F13 -0.00619 -0.00401 -0.00211
F14 0.00083 0.00040 0.00152
F15 -0.00927 0.00829 0.01627
F16 0.00045 0.00089 0.00037
F17 0.00005 -0.00086 -0.00041
F18 -0.00004 0.00045 -0.00036
F19 0.10997 0.06843 -0.12334
F20 -0.02215 -0.01188 0.00470
F21 0.00000 0.00094 0.00005
F22 0.00047 -0.00015 0.00060
F23 0.00764 0.00530 -0.01256
F24 -0.01432 -0.00469 0.01016
F25 -0.00005 0.00027 0.00016
F26 -0.00056 -0.00500 -0.00137
F27 -0.00113 0.00240 0.00106
F28 -0.00023 -0.00010 0.00028
F29 0.00004 -0.00060 0.00035
F30 -0.00035 -0.00103 0.00134
F31 0.00009 -0.00015 -0.00001
F32 -0.00011 -0.00005 0.00028
F33 -0.00075 -0.00018 0.00098
F34 0.00015 0.00041 0.00020
F35 -0.00029 -0.00070 0.00016
F36 0.00028 -0.00061 0.00048
F37 0.00037 -0.00027 0.00070
F38 -0.00073 -0.00116 0.00142
F39 0.00019 -0.00078 0.00078
F40 -0.00004 -0.00008 0.00083
F41 -0.00071 -0.00088 0.00054
F42 0.00018 -0.00082 0.00025
F43 0.00037 -0.00164 0.00288
F44 0.00138 0.00146 0.00164
Mo1 -0.00124 -0.00163 -0.00233
Mo2 -0.07320 -0.06766 0.11123
Mo3 0.00165 0.00043 -0.00324
Mo4 0.00192 0.00003 -0.00100
Mo5 -0.00021 0.00204 -0.00196
Mo6 -0.00109 0.00277 -0.00588
Hf1 0.00469 0.00975 0.00282
Hf2 0.00040 0.00446 -0.00057

F19 moved by -0.00003 0.01500 0.00000; energy -96894.466314
F1 -0.00119 0.00354 0.00003
F2 -0.00122 0.00001 -0.00172
F3 0.00107 0.00031 0.00112
F4 0.00017 -0.00006 -0.00039
F5 -0.00004 -0.00021 0.00097
F6 0.00327 0.02432 -0.01538
F7 -0.00305 0.00470 0.00269
F8 -0.00010 0.00026 0.00024
F9 0.00031 -0.00133 -0.00081
F10 0.00216 0.00154 -0.00359
F11 0.00219 0.00630 0.00858
F12 -0.00019 0.00271 -0.00439
F13 0.00168 0.00188 -0.00236
F14 -0.00215 -0.00057 -0.00329
F15 -0.00602 -0.01218 0.01208
F16 0.00091 0.00083 0.00092
F17 -0.00108 0.00244 0.00032
F18 -0.00037 0.00056 0.00063
F19 -0.07017 -0.12136 0.13478
F20 0.01389 0.00154 -0.00128
F21 -0.00019 0.00123 -0.00005
F22 0.00055 -0.00021 0.00065
F23 -0.00375 -0.00675 -0.00507
F24 0.00606 0.01548 -0.01223
F25 0.00002 -0.00072 0.00011
F26 -0.00197 0.00284 -0.00342
F27 -0.00048 0.00053 0.00143
F28 -0.00044 -0.00063 0.00097
F29 -0.00106 -0.00083 -0.00121
F30 0.00080 0.00036 -0.00173
F31 -0.00034 -0.00018 0.00145
F32 -0.00024 0.00040 0.00045
F33 0.00029 0.00019 -0.00180
F34 -0.00139 -0.00007 -0.00179
F35 0.00108 0.00254 -0.00198
F36 0.00064 0.00086 0.00067
F37 0.00050 -0.00084 -0.00081
F38 0.00026 0.00014 -0.00189
F39 0.00032 0.00047 0.00011
F40 0.00097 0.00169 -0.00145
F41 0.00011 -0.00079 -0.00030
F42 0.00075 -0.00248 -0.00095
F43 0.00248 0.00132 0.00387
F44 0.00033 0.00517 0.00209
Mo1 -0.00109 -0.00071 -0.00400
Mo2 0.05932 0.09490 -0.11586
Mo3 0.00111 0.00105 0.00845
Mo4 -0.00008 0.00158 -0.00605
Mo5 -0.00076 -0.01242 0.00249
Mo6 0.00229 0.00552 0.00951
Hf1 -0.00798 -0.01736 -0.00056
Hf2 0.00183 -0.00747 -0.00014

F19 moved by 0.00003 -0.01500 0.00000; energy -96894.466305
F1 0.00051 -0.00079 0.00051
F2 0.00073 0.00066 0.00062
F3 -0.00078 -0.00048 -0.00099
F4 -0.00021 0.00086 0.00046
F5 0.00020 0.00003 0.00030
F6 -0.00310 -0.02302 0.01459
F7 -0.00132 -0.00020 0.00050
F8 -0.00091 0.00000 -0.00067
F9 -0.00032 -0.00029 0.00103
F10 0.00129 -0.00049 -0.00118
F11 -0.00578 -0.00758 -0.00403
F12 -0.00206 -0.00106 -0.00253
F13 0.00267 -0.00640 -0.00079
F14 0.00110 0.00082 0.00196
F15 0.00591 0.01310 -0.01245
F16 -0.00007 0.00056 -0.00025
F17 0.00047 -0.00199 -0.00064
F18 0.00002 0.00028 -0.00071
F19 0.06779 0.12166 -0.13108
F20 -0.01398 -0.00147 0.00115
F21 0.00020 0.00039 -0.00016
F22 0.00015 -0.00033 0.00025
F23 0.00478 0.00636 0.00569
F24 -0.00581 -0.01464 0.01192
F25 0.00001 -0.00005 -0.00017
F26 -0.00017 -0.00829 -0.00023
F27 0.00037 -0.00079 -0.00120
F28 0.00009 0.00006 -0.00043
F29 0.00021 -0.00055 0.00058
F30 -0.00047 -0.00120 0.00183
F31 0.00014 -0.00063 -0.00023
F32 0.00041 -0.00126 -0.00013
F33 -0.00045 0.00001 0.00057
F34 0.00070 0.00062 0.00093
F35 -0.00070 -0.00142 0.00088
F36 0.00041 -0.00111 0.00064
F37 0.00011 0.00038 0.00113
F38 -0.00088 -0.00122 0.00190
F39 0.00019 -0.00113 0.00101
F40 -0.00033 -0.00060 0.00146
F41 -0.00048 -0.00033 0.00138
F42 -0.00007 -0.00028 0.00041
F43 -0.00026 -0.00303 0.00307
F44 0.00183 0.00009 0.00162
Mo1 -0.00087 -0.00004 0.00010
Mo2 -0.05774 -0.10058 0.11502
Mo3 0.00085 -0.00032 -0.00460
Mo4 0.00088 0.00363 0.00239
Mo5 -0.00066 0.00615 -0.00375
Mo6 -0.00087 0.00074 -0.00822
Hf1 0.00640 0.01561 0.00199
Hf2 -0.00004 0.00957 -0.00133

F19 moved by -0.00009 -0.00547 0.01397; energy -96894.464612
F1 0.00102 -0.00245 0.00036
F2 0.00189 0.00067 0.00229
F3 -0.00087 -0.00009 -0.00118
F4 -0.00045 0.00143 0.00111
F5 -0.00003 0.00008 0.00106
F6 0.00126 -0.02004 -0.00019
F7 -0.00127 -0.00015 0.00005
F8 -0.00036 0.00061 -0.00005
F9 -0.00032 -0.00077 0.00182
F10 0.00136 -0.00025 -0.00111
F11 -0.00218 -0.00095 -0.00417
F12 -0.00198 -0.00112 -0.00289
F13 0.00367 -0.00994 -0.00342
F14 0.00230 0.00063 0.00515
F15 -0.01411 0.01603 0.00708
F16 0.00051 0.00112 0.00042
F17 0.00060 -0.00240 -0.00075
F18 0.00002 0.00052 -0.00057
F19 0.13587 0.16301 -0.30384
F20 -0.01407 -0.00196 -0.01190
F21 -0.00015 0.00147 0.00044
F22 0.00075 0.00011 0.00096
F23 0.00873 -0.00319 0.02382
F24 -0.00958 -0.01235 0.02768
F25 -0.00047 0.00161 0.00054
F26 -0.00048 -0.00921 -0.00098
F27 -0.00209 0.00459 0.00128
F28 -0.00011 0.00038 0.00010
F29 0.00092 -0.00048 0.00158
F30 -0.00117 -0.00222 0.00366
F31 0.00056 0.00030 -0.00114
F32 -0.00034 0.00055 0.00040
F33 -0.00141 -0.00063 0.00315
F34 0.00175 0.00077 0.00250
F35 -0.00085 -0.00192 0.00084
F36 0.00018 -0.00136 0.00041
F37 0.00059 -0.00086 0.00148
F38 -0.00165 -0.00254 0.00456
F39 0.00023 -0.00143 0.00125
F40 -0.00063 -0.00103 0.00224
F41 0.00004 -0.00147 0.00748
F42 -0.00040 0.00043 0.00130
F43 -0.00043 -0.00283 0.00207
F44 0.00177 -0.00016 0.00104
Mo1 -0.00099 -0.00418 -0.00363
Mo2 -0.11390 -0.14776 0.25337
Mo3 0.00095 0.00106 -0.01274
Mo4 0.00246 -0.00411 0.00055
Mo5 -0.00058 0.00965 -0.00411
Mo6 -0.00201 0.00442 -0.02078
Hf1 0.00589 0.01876 0.01151
Hf2 -0.00032 0.00968 0.00004

F19 moved by 0.00009 0.00547 -0.01397; energy -96894.464517
F1 -0.00172 0.00526 0.00020
F2 -0.00237 0.00000 -0.00338
F3 0.00116 -0.00008 0.00131
F4 0.00043 -0.00067 -0.00105
F5 0.00018 -0.00027 0.00023
F6 -0.00125 0.02073 0.00023
F7 -0.00310 0.00469 0.00315
F8 -0.00065 -0.00034 -0.00039
F9 0.00033 -0.00087 -0.00163
F10 0.00210 0.00132 -0.00369
F11 -0.00117 0.00006 0.00898
F12 -0.00024 0.00282 -0.00407
F13 0.00068 0.00544 0.00018
F14 -0.00337 -0.00039 -0.00640
F15 0.01418 -0.01563 -0.00732
F16 0.00035 0.00028 0.00027
F17 -0.00123 0.00290 0.00046
F18 -0.00037 0.00032 0.00052
F19 -0.14883 -0.17477 0.32256
F20 0.01398 0.00202 0.01222
F21 0.00016 0.00017 -0.00064
F22 -0.00004 -0.00065 -0.00005
F23 -0.00814 0.00298 -0.02425
F24 0.01013 0.01334 -0.02924
F25 0.00051 -0.00239 -0.00059
F26 -0.00169 0.00387 -0.00274
F27 0.00200 -0.00489 -0.00111
F28 -0.00023 -0.00094 0.00043
F29 -0.00179 -0.00091 -0.00226
F30 0.00152 0.00139 -0.00361
F31 -0.00076 -0.00110 0.00235
F32 0.00050 -0.00139 -0.00008
F33 0.00127 0.00083 -0.00442
F34 -0.00248 -0.00023 -0.00341
F35 0.00122 0.00305 -0.00193
F36 0.00089 0.00113 0.00093
F37 0.00002 0.00039 -0.00119
F38 0.00104 0.00146 -0.00456
F39 0.00031 0.00079 -0.00011
F40 0.00128 0.00214 -0.00223
F41 -0.00036 0.00038 -0.00633
F42 0.00109 -0.00318 -0.00184
F43 0.00269 0.00117 0.00486
F44 0.00036 0.00547 0.00266
Mo1 -0.00097 0.00344 -0.00037
Mo2 0.12615 0.15481 -0.26872
Mo3 0.00102 -0.00025 0.01681
Mo4 -0.00167 0.00931 -0.00417
Mo5 -0.00086 -0.01610 0.00276
Mo6 0.00340 0.00185 0.02212
Hf1 -0.00772 -0.02093 -0.00988
Hf2 0.00212 -0.00774 -0.00144

F22 moved by 0.01500 0.00000 0.00002; energy -96894.464877
F1 -0.00023 0.00147 0.00001
F2 -0.00032 0.00055 -0.00077
F3 0.00115 0.00009 0.00140
F4 0.00088 -0.00323 -0.00039
F5 0.02510 0.01408 -0.00962
F6 -0.00032 0.00117 0.00045
F7 -0.00196 0.00141 0.00189
F8 0.00094 0.00037 0.00211
F9 0.00006 -0.00087 -0.00012
F10 0.00128 -0.00023 -0.00153
F11 -0.00208 -0.00039 0.00474
F12 -0.00136 0.00031 -0.00268
F13 0.00186 -0.00150 -0.00086
F14 -0.00016 0.00058 -0.00026
F15 -0.00071 0.00233 0.00063
F16 0.03697 0.00471 0.01289
F17 0.00072 -0.00197 -0.00048
F18 -0.00716 -0.00347 0.00785
F19 -0.00002 0.00060 -0.00009
F20 0.00041 0.00056 0.00054
F21 0.02506 -0.01690 0.00287
F22 -0.31551 -0.07416 -0.17775
F23 0.00088 0.00032 0.00064
F24 0.00026 0.00063 -0.00031
F25 -0.00669 0.00824 0.00285
F26 -0.00063 -0.00289 -0.00113
F27 -0.00031 0.00066 0.00081
F28 0.00028 -0.00084 0.00420
F29 -0.00013 -0.00053 -0.00052
F30 0.00039 -0.00033 -0.00030
F31 -0.00060 -0.00144 0.00247
F32 0.00079 -0.00178 0.00028
F33 0.00099 0.00144 -0.00247
F34 -0.00078 0.00031 -0.00107
F35 0.00026 0.00067 -0.00064
F36 0.00022 -0.00052 0.00034
F37 -0.00020 0.00097 0.00054
F38 -0.00011 0.00008 -0.00055
F39 0.00058 -0.00053 0.00052
F40 0.00132 0.00283 -0.00275
F41 -0.00027 -0.00020 0.00081
F42 -0.00103 0.00116 0.00043
F43 0.00109 -0.00131 0.00502
F44 0.00148 0.00209 0.00274
Mo1 0.24208 0.06733 0.15970
Mo2 -0.00027 -0.00696 -0.00093
Mo3 -0.00131 0.00166 0.00627
Mo4 -0.00222 0.00477 -0.01246
Mo5 -0.00313 -0.00202 0.00324
Mo6 0.00212 -0.00207 -0.00021
Hf1 -0.00063 -0.00117 -0.00444
Hf2 0.00104 0.00396 -0.00379

F22 moved by -0.01500 0.00000 -0.00002; energy -96894.464954
F1 -0.00045 0.00130 0.00053
F2 -0.00018 0.00012 -0.00034
F3 -0.00084 -0.00023 -0.00125
F4 -0.00088 0.00397 0.00045
F5 -0.02451 -0.01377 0.01060
F6 0.00043 -0.00090 -0.00062
F7 -0.00241 0.00311 0.00130
F8 -0.00189 -0.00009 -0.00243
F9 -0.00005 -0.00075 0.00033
F10 0.00217 0.00129 -0.00325
F11 -0.00137 -0.00067 0.00009
F12 -0.00088 0.00136 -0.00424
F13 0.00250 -0.00302 -0.00232
F14 -0.00089 -0.00033 -0.00107
F15 0.00055 -0.00148 -0.00094
F16 -0.03527 -0.00323 -0.01194
F17 -0.00132 0.00241 0.00017
F18 0.00646 0.00421 -0.00801
F19 0.00022 0.00019 -0.00111
F20 -0.00066 -0.00039 -0.00065
F21 -0.02460 0.01793 -0.00293
F22 0.29872 0.06786 0.16470
F23 0.00017 -0.00058 -0.00019
F24 0.00010 -0.00005 -0.00020
F25 0.00640 -0.00899 -0.00302
F26 -0.00151 -0.00240 -0.00258
F27 0.00021 -0.00092 -0.00060
F28 -0.00064 0.00027 -0.00374
F29 -0.00073 -0.00084 -0.00014
F30 -0.00005 -0.00050 0.00037
F31 0.00040 0.00064 -0.00125
F32 -0.00062 0.00093 0.00005
F33 -0.00113 -0.00122 0.00119
F34 0.00008 0.00024 0.00019
F35 0.00012 0.00046 -0.00047
F36 0.00085 0.00027 0.00098
F37 0.00080 -0.00142 -0.00023
F38 -0.00051 -0.00115 0.00054
F39 -0.00005 -0.00012 0.00061
F40 -0.00064 -0.00170 0.00272
F41 -0.00011 -0.00093 0.00031
F42 0.00168 -0.00384 -0.00094
F43 0.00114 -0.00038 0.00194
F44 0.00068 0.00319 0.00098
Mo1 -0.22758 -0.06223 -0.14962
Mo2 -0.00054 0.00179 0.00457
Mo3 0.00322 -0.00093 -0.00225
Mo4 0.00289 0.00034 0.00871
Mo5 0.00164 -0.00427 -0.00450
Mo6 -0.00063 0.00828 0.00149
Hf1 -0.00117 -0.00081 0.00581
Hf2 0.00077 -0.00196 0.00232

F22 moved by -0.00003 0.01500 0.00000; energy -96894.466754
F1 -0.00066 0.00259 0.00028
F2 -0.00002 0.00076 -0.00025
F3 0.00034 -0.00016 0.00039
F4 -0.00080 0.00433 -0.00089
F5 0.01316 0.00036 -0.00070
F6 -0.00027 0.00106 0.00025
F7 -0.00199 0.00174 0.00133
F8 -0.00024 -0.00032 -0.00020
F9 -0.00053 0.00080 0.00027
F10 0.00178 0.00038 -0.00274
F11 -0.00197 -0.00087 0.00365
F12 -0.00128 0.00063 -0.00342
F13 0.00207 -0.00198 -0.00123
F14 -0.00007 0.00059 -0.00017
F15 -0.00046 0.00176 0.00058
F16 0.00454 0.01093 0.00396
F17 -0.00002 -0.00007 -0.00061
F18 -0.00561 -0.00686 -0.00583
F19 -0.00002 0.00046 -0.00017
F20 0.00026 0.00044 0.00035
F21 -0.01432 -0.00398 -0.00758
F22 -0.06972 -0.06175 -0.04430
F23 0.00093 0.00028 0.00072
F24 0.00025 0.00068 -0.00021
F25 0.01391 0.01267 0.01630
F26 -0.00090 -0.00276 -0.00170
F27 -0.00005 -0.00021 0.00028
F28 -0.00015 -0.00099 0.00208
F29 -0.00065 -0.00040 -0.00070
F30 0.00059 0.00047 -0.00092
F31 -0.00023 -0.00074 0.00100
F32 0.00050 -0.00142 -0.00009
F33 0.00035 0.00114 -0.00157
F34 -0.00032 0.00080 -0.00051
F35 0.00058 0.00138 -0.00147
F36 0.00019 -0.00012 0.00014
F37 -0.00023 0.00119 0.00060
F38 -0.00014 0.00013 -0.00026
F39 0.00045 -0.00002 0.00045
F40 0.00158 0.00459 -0.00341
F41 -0.00039 -0.00051 0.00107
F42 -0.00108 0.00196 0.00144
F43 0.00096 -0.00119 0.00364
F44 0.00114 0.00231 0.00182
Mo1 0.05771 0.04438 0.03803
Mo2 -0.00043 -0.00611 -0.00059
Mo3 0.00162 -0.00600 0.00434
Mo4 0.00006 0.00530 -0.00432
Mo5 -0.00211 -0.00719 0.00415
Mo6 0.00155 -0.00219 -0.00192
Hf1 -0.00059 -0.00040 -0.00111
Hf2 0.00081 0.00217 -0.00015

F22 moved by 0.00003 -0.01500 0.00000; energy -96894.466756
F1 -0.00003 0.00018 0.00027
F2 -0.00047 -0.00009 -0.00086
F3 -0.00005 0.00001 -0.00026
F4 0.00076 -0.00341 0.00090
F5 -0.01285 -0.00064 0.00198
F6 0.00038 -0.00080 -0.00043
F7 -0.00239 0.00280 0.00186
F8 -0.00077 0.00059 -0.00021
F9 0.00054 -0.00242 -0.00006
F10 0.00168 0.00069 -0.00206
F11 -0.00148 -0.00020 0.00113
F12 -0.00095 0.00105 -0.00352
F13 0.00231 -0.00256 -0.00197
F14 -0.00100 -0.00036 -0.00117
F15 0.00032 -0.00094 -0.00091
F16 -0.00407 -0.00946 -0.00353
F17 -0.00061 0.00058 0.00031
F18 0.00520 0.00780 0.00567
F19 0.00022 0.00033 -0.00103
F20 -0.00053 -0.00028 -0.00047
F21 0.01462 0.00568 0.00746
F22 0.07098 0.06252 0.04557
F23 0.00011 -0.00054 -0.00027
F24 0.00011 -0.00011 -0.00030
F25 -0.01348 -0.01296 -0.01574
F26 -0.00125 -0.00253 -0.00202
F27 -0.00006 -0.00005 -0.00008
F28 -0.00020 0.00044 -0.00155
F29 -0.00020 -0.00099 0.00005
F30 -0.00025 -0.00131 0.00100
F31 0.00003 -0.00005 0.00020
F32 -0.00035 0.00061 0.00042
F33 -0.00051 -0.00096 0.00033
F34 -0.00039 -0.00026 -0.00037
F35 -0.00021 -0.00026 0.00037
F36 0.00087 -0.00012 0.00119
F37 0.00085 -0.00169 -0.00030
F38 -0.00048 -0.00122 0.00026
F39 0.00007 -0.00063 0.00069
F40 -0.00097 -0.00366 0.00354
F41 0.00002 -0.00063 0.00003
F42 0.00181 -0.00484 -0.00205
F43 0.00128 -0.00049 0.00328
F44 0.00101 0.00298 0.00188
Mo1 -0.06063 -0.04699 -0.04269
Mo2 -0.00039 0.00102 0.00427
Mo3 0.00035 0.00678 -0.00040
Mo4 0.00075 -0.00022 0.00067
Mo5 0.00071 0.00087 -0.00555
Mo6 -0.00014 0.00859 0.00326
Hf1 -0.00121 -0.00156 0.00261
Hf2 0.00100 -0.00021 -0.00126

F22 moved by -0.00009 -0.00547 0.01397; energy -96894.466395
F1 0.00002 0.00038 -0.00001
F2 -0.00052 0.00045 -0.00093
F3 0.00132 0.00022 0.00162
F4 0.00117 -0.00479 -0.00016
F5 -0.01025 -0.00170 -0.01208
F6 -0.00017 0.00074 0.00037
F7 -0.00204 0.00158 0.00224
F8 0.00140 0.00021 0.00701
F9 0.00033 -0.00173 -0.00031
F10 0.00114 -0.00039 -0.00098
F11 -0.00212 -0.00016 0.00425
F12 -0.00131 0.00033 -0.00250
F13 0.00185 -0.00148 -0.00090
F14 -0.00031 0.00045 -0.00042
F15 -0.00053 0.00178 0.00033
F16 0.00725 -0.00051 0.01537
F17 0.00042 -0.00184 -0.00041
F18 0.01512 -0.00083 0.02609
F19 0.00001 0.00056 -0.00019
F20 0.00030 0.00042 0.00045
F21 0.00966 -0.00408 -0.00531
F22 -0.13279 -0.02009 -0.12729
F23 0.00074 0.00014 0.00046
F24 0.00020 0.00038 -0.00027
F25 0.00059 0.00873 -0.00260
F26 -0.00064 -0.00284 -0.00104
F27 -0.00036 0.00098 0.00086
F28 0.00035 -0.00034 0.00314
F29 -0.00039 -0.00093 -0.00052
F30 0.00017 -0.00072 0.00011
F31 -0.00064 -0.00152 0.00288
F32 0.00051 -0.00125 0.00055
F33 0.00065 0.00067 -0.00210
F34 -0.00094 0.00002 -0.00117
F35 -0.00012 -0.00011 0.00022
F36 0.00033 -0.00067 0.00072
F37 0.00000 0.00053 0.00041
F38 -0.00009 -0.00011 -0.00064
F39 0.00002 -0.00077 0.00027
F40 0.00014 -0.00127 0.00024
F41 -0.00017 -0.00016 0.00056
F42 -0.00072 0.00108 0.00036
F43 0.00133 -0.00107 0.00532
F44 0.00153 0.00223 0.00309
Mo1 0.11054 0.02158 0.09953
Mo2 -0.00033 -0.00537 -0.00027
Mo3 -0.00055 0.00484 0.00575
Mo4 -0.00332 0.00278 -0.01275
Mo5 -0.00082 0.00234 -0.00046
Mo6 0.00171 -0.00074 0.00088
Hf1 -0.00068 -0.00180 -0.00433
Hf2 0.00111 0.00391 -0.00533

F22 moved by 0.00009 0.00547 -0.01397; energy -96894.466377
F1 -0.00070 0.00240 0.00056
F2 0.00004 0.00022 -0.00017
F3 -0.00104 -0.00037 -0.00151
F4 -0.00122 0.00571 0.00021
F5 0.01055 0.00154 0.01346
F6 0.00029 -0.00049 -0.00056
F7 -0.00233 0.00296 0.00094
F8 -0.00242 0.00006 -0.00778
F9 -0.00033 0.00012 0.00052
F10 0.00232 0.00146 -0.00381
F11 -0.00132 -0.00089 0.00052
F12 -0.00092 0.00135 -0.00444
F13 0.00252 -0.00305 -0.00230
F14 -0.00075 -0.00021 -0.00091
F15 0.00039 -0.00097 -0.00067
F16 -0.00669 0.00175 -0.01457
F17 -0.00104 0.00233 0.00009
F18 -0.01492 0.00158 -0.02498
F19 0.00020 0.00023 -0.00102
F20 -0.00057 -0.00027 -0.00058
F21 -0.00968 0.00574 0.00498
F22 0.12993 0.01785 0.12810
F23 0.00030 -0.00040 -0.00002
F24 0.00016 0.00019 -0.00025
F25 -0.00064 -0.00957 0.00240
F26 -0.00152 -0.00244 -0.00268
F27 0.00026 -0.00126 -0.00067
F28 -0.00073 -0.00024 -0.00264
F29 -0.00046 -0.00045 -0.00012
F30 0.00017 -0.00012 -0.00003
F31 0.00045 0.00074 -0.00171
F32 -0.00036 0.00044 -0.00022
F33 -0.00081 -0.00048 0.00088
F34 0.00025 0.00053 0.00030
F35 0.00050 0.00125 -0.00134
F36 0.00072 0.00042 0.00060
F37 0.00061 -0.00101 -0.00010
F38 -0.00053 -0.00098 0.00066
F39 0.00051 0.00013 0.00085
F40 0.00052 0.00234 -0.00024
F41 -0.00021 -0.00099 0.00056
F42 0.00141 -0.00386 -0.00090
F43 0.00092 -0.00060 0.00162
F44 0.00061 0.00306 0.00062
Mo1 -0.10927 -0.02041 -0.10419
Mo2 -0.00049 0.00030 0.00399
Mo3 0.00254 -0.00414 -0.00188
Mo4 0.00423 0.00237 0.00922
Mo5 -0.00062 -0.00872 -0.00075
Mo6 -0.00028 0.00708 0.00038
Hf1 -0.00113 -0.00021 0.00581
Hf2 0.00069 -0.00197 0.00391

F24 moved by 0.01500 0.00000 0.00002; energy -96894.466392
F1 0.00210 0.00311 0.00082
F2 -0.00070 0.00037 -0.00120
F3 -0.00016 -0.00034 -0.00025
F4 0.00059 -0.00076 -0.00061
F5 -0.00003 -0.00024 0.00079
F6 0.00592 -0.00591 -0.01369
F7 -0.00237 0.00261 0.00201
F8 -0.00081 -0.00008 -0.00058
F9 0.00111 -0.00214 -0.00199
F10 0.00188 0.00056 -0.00296
F11 -0.00133 0.00097 0.00220
F12 -0.00087 0.00137 -0.00395
F13 0.00219 -0.00106 -0.00193
F14 -0.00114 0.00008 -0.00160
F15 -0.00757 0.00032 0.00365
F16 0.00065 0.00088 0.00068
F17 -0.00064 0.00167 0.00026
F18 -0.00018 0.00063 0.00009
F19 0.01462 0.00642 -0.00885
F20 -0.00730 -0.00496 0.01330
F21 -0.00016 0.00126 -0.00005
F22 0.00043 -0.00020 0.00050
F23 0.02886 0.01465 -0.00702
F24 -0.11076 -0.07011 0.12904
F25 -0.00011 -0.00011 0.00031
F26 -0.00146 -0.00176 -0.00232
F27 0.00051 -0.00124 -0.00069
F28 0.00002 -0.00021 -0.00020
F29 -0.00096 -0.00099 -0.00101
F30 0.00081 -0.00009 -0.00124
F31 -0.00004 -0.00066 0.00056
F32 0.00035 -0.00108 -0.00015
F33 0.00120 -0.00127 -0.00307
F34 0.00012 0.00030 0.00015
F35 0.00156 0.00355 0.00036
F36 0.00160 0.00033 0.00160
F37 0.00024 -0.00001 -0.00023
F38 0.00016 0.00018 -0.00137
F39 0.00126 0.00097 0.00089
F40 0.00076 0.00135 -0.00069
F41 0.00018 0.00002 -0.00069
F42 0.00035 -0.00130 -0.00060
F43 0.00154 -0.00003 0.00346
F44 0.00084 0.00339 0.00192
Mo1 -0.00089 -0.00138 -0.00304
Mo2 0.07351 0.05797 -0.11579
Mo3 -0.00186 0.00352 0.00780
Mo4 -0.00010 0.00498 0.00032
Mo5 -0.00428 -0.01065 -0.00212
Mo6 0.00102 0.00154 0.00567
Hf1 -0.00157 -0.00583 0.00183
Hf2 0.00095 -0.00054 -0.00022

F24 moved by -0.01500 0.00000 -0.00002; energy -96894.466387
F1 -0.00277 -0.00021 -0.00029
F2 0.00020 0.00029 0.00009
F3 0.00046 0.00019 0.00039
F4 -0.00062 0.00154 0.00067
F5 0.00018 0.00006 0.00050
F6 -0.00581 0.00628 0.01379
F7 -0.00201 0.00193 0.00119
F8 -0.00021 0.00035 0.00015
F9 -0.00111 0.00052 0.00218
F10 0.00158 0.00050 -0.00183
F11 -0.00211 -0.00203 0.00262
F12 -0.00137 0.00032 -0.00299
F13 0.00217 -0.00345 -0.00127
F14 0.00006 0.00016 0.00025
F15 0.00741 0.00065 -0.00408
F16 0.00020 0.00052 0.00001
F17 0.00002 -0.00117 -0.00056
F18 -0.00018 0.00021 -0.00015
F19 -0.01458 -0.00548 0.00740
F20 0.00698 0.00514 -0.01333
F21 0.00016 0.00037 -0.00016
F22 0.00027 -0.00034 0.00040
F23 -0.02855 -0.01562 0.00786
F24 0.11100 0.07271 -0.13320
F25 0.00014 -0.00067 -0.00037
F26 -0.00069 -0.00351 -0.00140
F27 -0.00062 0.00096 0.00089
F28 -0.00037 -0.00035 0.00074
F29 0.00010 -0.00039 0.00035
F30 -0.00046 -0.00073 0.00129
F31 -0.00016 -0.00013 0.00064
F32 -0.00019 0.00025 0.00047
F33 -0.00135 0.00145 0.00177
F34 -0.00083 0.00023 -0.00107
F35 -0.00119 -0.00237 -0.00145
F36 -0.00053 -0.00057 -0.00026
F37 0.00037 -0.00047 0.00053
F38 -0.00078 -0.00126 0.00136
F39 -0.00075 -0.00163 0.00024
F40 -0.00011 -0.00024 0.00069
F41 -0.00055 -0.00116 0.00179
F42 0.00034 -0.00147 0.00005
F43 0.00070 -0.00164 0.00348
F44 0.00131 0.00190 0.00179
Mo1 -0.00107 0.00065 -0.00091
Mo2 -0.07324 -0.06490 0.12275
Mo3 0.00377 -0.00277 -0.00377
Mo4 0.00091 0.00016 -0.00399
Mo5 0.00284 0.00422 0.00083
Mo6 0.00043 0.00477 -0.00432
Hf1 -0.00023 0.00379 -0.00041
Hf2 0.00086 0.00249 -0.00122

F24 moved by -0.00003 0.01500 0.00000; energy -96894.466355
F1 -0.00189 0.00535 0.00043
F2 -0.00099 0.00025 -0.00160
F3 -0.00002 -0.00042 -0.00010
F4 0.00024 -0.00057 -0.00025
F5 0.00002 0.00002 0.00084
F6 -0.00523 -0.01128 0.01104
F7 -0.00268 0.00353 0.00258
F8 -0.00061 -0.00001 -0.00034
F9 0.00122 -0.00308 -0.00167
F10 0.00189 0.00078 -0.00290
F11 -0.00098 0.00143 0.00185
F12 -0.00058 0.00187 -0.00411
F13 0.00155 -0.00071 -0.00257
F14 -0.00138 -0.00010 -0.00193
F15 0.00161 0.02311 -0.01509
F16 0.00105 0.00138 0.00110
F17 -0.00137 0.00331 0.00061
F18 0.00003 0.00121 -0.00017
F19 0.00508 0.01538 -0.00857
F20 -0.00372 -0.00718 -0.00377
F21 -0.00049 0.00229 0.00013
F22 0.00069 0.00013 0.00071
F23 0.01631 0.00043 -0.00186
F24 -0.07020 -0.11575 0.13510
F25 -0.00039 0.00095 0.00068
F26 -0.00174 -0.00112 -0.00256
F27 0.00027 -0.00111 -0.00033
F28 -0.00010 -0.00027 0.00010
F29 -0.00085 -0.00112 -0.00083
F30 0.00045 -0.00033 -0.00068
F31 -0.00028 -0.00074 0.00118
F32 0.00016 -0.00071 0.00006
F33 -0.00142 0.00056 0.00195
F34 -0.00089 -0.00044 -0.00077
F35 0.00321 0.00576 0.00087
F36 0.00199 0.00101 0.00175
F37 0.00044 -0.00046 -0.00049
F38 0.00038 0.00028 -0.00202
F39 0.00246 0.00376 0.00026
F40 0.00142 0.00223 -0.00172
F41 0.00033 0.00010 -0.00124
F42 0.00047 -0.00151 -0.00078
F43 0.00180 0.00093 0.00322
F44 0.00067 0.00414 0.00203
Mo1 -0.00119 -0.00531 -0.00415
Mo2 0.05612 0.08752 -0.11857
Mo3 0.00076 0.00620 0.00445
Mo4 0.00040 0.00466 -0.00151
Mo5 -0.00496 -0.01679 -0.00123
Mo6 0.00084 0.00228 0.00809
Hf1 -0.00085 -0.00882 0.00356
Hf2 0.00106 -0.00298 -0.00067

F24 moved by 0.00003 -0.01500 0.00000; energy -96894.466348
F1 0.00117 -0.00254 0.00010
F2 0.00048 0.00041 0.00048
F3 0.00031 0.00026 0.00024
F4 -0.00027 0.00137 0.00031
F5 0.00014 -0.00019 0.00043
F6 0.00527 0.01148 -0.01114
F7 -0.00170 0.00101 0.00063
F8 -0.00040 0.00028 -0.00009
F9 -0.00122 0.00144 0.00189
F10 0.00156 0.00028 -0.00188
F11 -0.00246 -0.00247 0.00296
F12 -0.00165 -0.00018 -0.00282
F13 0.00282 -0.00379 -0.00061
F14 0.00030 0.00033 0.00058
F15 -0.00178 -0.02326 0.01540
F16 -0.00020 0.00002 -0.00042
F17 0.00074 -0.00280 -0.00091
F18 -0.00038 -0.00036 0.00009
F19 -0.00474 -0.01473 0.00711
F20 0.00347 0.00743 0.00348
F21 0.00049 -0.00065 -0.00033
F22 0.00001 -0.00066 0.00019
F23 -0.01544 -0.00057 0.00232
F24 0.07250 0.11599 -0.13966
F25 0.00043 -0.00171 -0.00074
F26 -0.00041 -0.00416 -0.00115
F27 -0.00037 0.00083 0.00051
F28 -0.00024 -0.00029 0.00043
F29 0.00000 -0.00026 0.00018
F30 -0.00011 -0.00051 0.00076
F31 0.00008 -0.00006 0.00003
F32 0.00000 -0.00013 0.00026
F33 0.00131 -0.00043 -0.00326
F34 0.00021 0.00099 -0.00010
F35 -0.00272 -0.00444 -0.00189
F36 -0.00090 -0.00124 -0.00041
F37 0.00018 -0.00002 0.00079
F38 -0.00099 -0.00136 0.00200
F39 -0.00187 -0.00424 0.00083
F40 -0.00075 -0.00111 0.00170
F41 -0.00069 -0.00123 0.00232
F42 0.00022 -0.00126 0.00023
F43 0.00044 -0.00261 0.00373
F44 0.00148 0.00116 0.00169
Mo1 -0.00076 0.00450 0.00023
Mo2 -0.05889 -0.09162 0.12605
Mo3 0.00119 -0.00543 -0.00056
Mo4 0.00041 0.00051 -0.00216
Mo5 0.00342 0.01033 -0.00005
Mo6 0.00060 0.00404 -0.00669
Hf1 -0.00098 0.00678 -0.00217
Hf2 0.00075 0.00494 -0.00080

F24 moved by -0.00009 -0.00547 0.01397; energy -96894.464304
F1 0.00204 -0.00542 -0.00136
F2 0.00100 0.00018 0.00132
F3 0.00129 0.00101 0.00132
F4 -0.00135 0.00371 0.00172
F5 0.00031 0.00039 0.00026
F6 -0.01127 0.01446 0.00624
F7 -0.00178 0.00138 0.00055
F8 0.00041 0.00080 0.00088
F9 -0.00267 0.00212 0.00503
F10 0.00129 0.00045 -0.00073
F11 -0.00262 -0.00325 0.00228
F12 -0.00175 -0.00057 -0.00213
F13 0.00330 -0.00618 -0.00074
F14 0.00102 0.00016 0.00191
F15 0.00223 -0.02034 0.00001
F16 -0.00035 0.00019 -0.00073
F17 0.00094 -0.00347 -0.00153
F18 -0.00015 -0.00001 -0.00048
F19 -0.01157 -0.01669 0.02681
F20 0.00824 -0.00176 0.02461
F21 0.00031 -0.00013 -0.00019
F22 0.00018 -0.00037 0.00036
F23 -0.01516 -0.00150 -0.01300
F24 0.15626 0.17744 -0.35133
F25 0.00001 -0.00045 -0.00082
F26 -0.00010 -0.00502 -0.00062
F27 -0.00123 0.00288 0.00201
F28 -0.00064 -0.00044 0.00154
F29 0.00148 0.00031 0.00203
F30 -0.00132 -0.00147 0.00365
F31 -0.00004 0.00039 0.00048
F32 -0.00061 0.00156 0.00105
F33 -0.00190 0.00231 0.00233
F34 0.00355 0.00223 0.00326
F35 -0.00024 -0.00006 -0.00340
F36 -0.00170 -0.00149 -0.00164
F37 0.00051 -0.00106 0.00125
F38 -0.00182 -0.00278 0.00415
F39 -0.00305 -0.00500 -0.00038
F40 -0.00066 -0.00122 0.00136
F41 -0.00148 -0.00257 0.00494
F42 0.00028 -0.00161 0.00069
F43 0.00004 -0.00321 0.00366
F44 0.00172 0.00063 0.00167
Mo1 -0.00060 0.00119 0.00097
Mo2 -0.13047 -0.15427 0.30343
Mo3 0.00295 -0.00885 -0.01401
Mo4 0.00057 -0.00487 -0.00810
Mo5 0.00397 0.01487 0.00828
Mo6 0.00056 0.00860 -0.01463
Hf1 -0.00078 0.01174 -0.00170
Hf2 0.00090 0.00515 -0.00239

F24 moved by 0.00009 0.00547 -0.01397; energy -96894.464441
F1 -0.00271 0.00815 0.00192
F2 -0.00148 0.00049 -0.00240
F3 -0.00099 -0.00115 -0.00118
F4 0.00132 -0.00293 -0.00166
F5 -0.00016 -0.00057 0.00103
F6 0.01119 -0.01377 -0.00649
F7 -0.00259 0.00313 0.00263
F8 -0.00141 -0.00052 -0.00130
F9 0.00274 -0.00377 -0.00494
F10 0.00216 0.00061 -0.00405
F11 -0.00083 0.00218 0.00250
F12 -0.00049 0.00223 -0.00480
F13 0.00108 0.00161 -0.00247
F14 -0.00207 0.00008 -0.00322
F15 -0.00226 0.02072 -0.00054
F16 0.00120 0.00120 0.00140
F17 -0.00154 0.00391 0.00122
F18 -0.00021 0.00085 0.00041
F19 0.01148 0.01690 -0.02699
F20 -0.00804 0.00192 -0.02386
F21 -0.00030 0.00175 -0.00001
F22 0.00053 -0.00016 0.00055
F23 0.01605 0.00138 0.01295
F24 -0.14236 -0.16456 0.32856
F25 0.00002 -0.00032 0.00076
F26 -0.00204 -0.00029 -0.00309
F27 0.00111 -0.00310 -0.00180
F28 0.00029 -0.00012 -0.00100
F29 -0.00234 -0.00169 -0.00267
F30 0.00166 0.00062 -0.00356
F31 -0.00015 -0.00117 0.00071
F32 0.00077 -0.00238 -0.00072
F33 0.00172 -0.00213 -0.00351
F34 -0.00427 -0.00171 -0.00417
F35 0.00053 0.00106 0.00235
F36 0.00275 0.00123 0.00296
F37 0.00010 0.00059 -0.00094
F38 0.00119 0.00169 -0.00411
F39 0.00360 0.00441 0.00152
F40 0.00129 0.00228 -0.00131
F41 0.00110 0.00142 -0.00379
F42 0.00040 -0.00115 -0.00122
F43 0.00218 0.00151 0.00328
F44 0.00043 0.00463 0.00204
Mo1 -0.00135 -0.00193 -0.00493
Mo2 0.11613 0.13725 -0.27839
Mo3 -0.00100 0.00969 0.01783
Mo4 0.00024 0.00991 0.00441
Mo5 -0.00536 -0.02095 -0.00976
Mo6 0.00087 -0.00227 0.01580
Hf1 -0.00102 -0.01360 0.00317
Hf2 0.00090 -0.00311 0.00097

F26 moved by 0.01500 0.00000 0.00002; energy -96894.465995
F1 -0.00018 0.00110 0.00022
F2 -0.00020 0.00061 -0.00045
F3 0.00011 -0.00051 0.00005
F4 -0.00008 0.00046 0.00043
F5 -0.00028 -0.00041 0.00157
F6 0.00055 -0.00120 -0.00044
F7 0.00727 -0.00812 -0.00728
F8 -0.00052 -0.00017 -0.00006
F9 -0.00007 -0.00064 0.00042
F10 -0.00071 -0.00204 0.00007
F11 -0.00965 -0.00394 0.01110
F12 0.03198 0.00564 -0.00633
F13 0.01403 -0.01079 -0.00616
F14 -0.00164 -0.00056 -0.00184
F15 0.00067 -0.00139 -0.00009
F16 0.00107 0.00100 0.00108
F17 -0.00024 0.00046 -0.00032
F18 -0.00046 0.00045 0.00075
F19 -0.00041 -0.00051 -0.00029
F20 -0.00023 -0.00050 -0.00012
F21 -0.00023 0.00138 0.00027
F22 0.00079 -0.00009 0.00099
F23 0.00040 -0.00065 0.00035
F24 -0.00020 -0.00037 0.00051
F25 -0.00023 0.00006 0.00055
F26 -0.16101 0.01306 -0.08396
F27 0.00032 -0.00116 -0.00021
F28 -0.00040 -0.00069 0.00080
F29 0.00030 -0.00056 0.00046
F30 -0.00018 -0.00045 0.00020
F31 -0.00040 -0.00114 0.00106
F32 0.00053 -0.00151 0.00028
F33 -0.00048 -0.00034 0.00041
F34 0.00005 0.00034 0.00007
F35 0.00037 0.00045 -0.00103
F36 0.00032 -0.00011 0.00044
F37 0.00057 0.00272 0.00222
F38 -0.00041 -0.00044 0.00000
F39 0.00019 -0.00034 0.00051
F40 0.00041 0.00065 -0.00014
F41 0.00006 -0.00031 -0.00015
F42 0.00027 -0.00110 -0.00016
F43 0.03216 0.01231 -0.00896
F44 -0.00544 0.01817 0.00735
Mo1 -0.00085 -0.00157 -0.00592
Mo2 -0.00063 0.00306 0.00115
Mo3 0.00074 0.00053 -0.00187
Mo4 0.00016 0.00658 -0.00277
Mo5 -0.00102 -0.00313 0.00046
Mo6 0.00243 -0.00041 0.00085
Hf1 0.09075 -0.02711 0.07726
Hf2 -0.00027 0.00332 0.01677

F26 moved by -0.01500 0.00000 -0.00002; energy -96894.465993
F1 -0.00050 0.00168 0.00032
F2 -0.00030 0.00006 -0.00066
F3 0.00019 0.00036 0.00009
F4 0.00005 0.00034 -0.00037
F5 0.00044 0.00023 -0.00030
F6 -0.00045 0.00148 0.00027
F7 -0.01159 0.01274 0.01054
F8 -0.00049 0.00045 -0.00037
F9 0.00007 -0.00097 -0.00022
F10 0.00408 0.00319 -0.00482
F11 0.00654 0.00296 -0.00646
F12 -0.03409 -0.00450 -0.00045
F13 -0.00975 0.00655 0.00301
F14 0.00055 0.00076 0.00046
F15 -0.00084 0.00227 -0.00023
F16 -0.00024 0.00039 -0.00042
F17 -0.00037 0.00001 0.00001
F18 0.00011 0.00039 -0.00083
F19 0.00061 0.00129 -0.00088
F20 -0.00004 0.00067 0.00000
F21 0.00024 0.00023 -0.00048
F22 -0.00010 -0.00045 -0.00010
F23 0.00065 0.00039 0.00010
F24 0.00057 0.00096 -0.00104
F25 0.00027 -0.00085 -0.00062
F26 0.16575 -0.01843 0.08719
F27 -0.00043 0.00090 0.00041
F28 0.00006 0.00012 -0.00027
F29 -0.00116 -0.00081 -0.00111
F30 0.00055 -0.00035 -0.00019
F31 0.00021 0.00036 0.00014
F32 -0.00037 0.00069 0.00004
F33 0.00035 0.00056 -0.00169
F34 -0.00076 0.00021 -0.00097
F35 0.00000 0.00069 -0.00007
F36 0.00074 -0.00014 0.00089
F37 0.00005 -0.00317 -0.00188
F38 -0.00022 -0.00065 0.00001
F39 0.00033 -0.00032 0.00062
F40 0.00024 0.00045 0.00015
F41 -0.00044 -0.00083 0.00128
F42 0.00042 -0.00168 -0.00038
F43 -0.03008 -0.01434 0.01563
F44 0.00786 -0.01273 -0.00347
Mo1 -0.00110 0.00087 0.00205
Mo2 -0.00015 -0.00828 0.00249
Mo3 0.00117 0.00015 0.00592
Mo4 0.00064 -0.00149 -0.00090
Mo5 -0.00043 -0.00319 -0.00177
Mo6 -0.00092 0.00680 0.00048
Hf1 -0.10045 0.02630 -0.08256
Hf2 0.00260 -0.00223 -0.01848

F26 moved by -0.00003 0.01500 0.00000; energy -96894.466283
F1 -0.00098 0.00298 0.00094
F2 0.00103 0.00110 0.00081
F3 0.00031 0.00106 0.00000
F4 0.00047 -0.00080 -0.00074
F5 0.00030 0.00007 -0.00003
F6 -0.00083 0.00304 0.00026
F7 -0.01324 0.02065 0.01472
F8 -0.00045 0.00102 -0.00059
F9 0.00039 -0.00179 -0.00019
F10 0.00236 0.00892 -0.00895
F11 -0.00327 -0.00138 -0.00307
F12 -0.00683 -0.00596 -0.00231
F13 0.00003 -0.00274 -0.00563
F14 0.00206 0.00371 0.00408
F15 -0.00037 0.00165 -0.00085
F16 -0.00009 0.00031 -0.00018
F17 -0.00077 0.00152 0.00106
F18 -0.00044 -0.00018 0.00041
F19 0.00247 0.00600 -0.00546
F20 0.00033 0.00102 -0.00008
F21 0.00008 0.00069 -0.00010
F22 0.00011 -0.00038 0.00019
F23 0.00012 0.00034 -0.00062
F24 0.00106 0.00181 -0.00220
F25 0.00036 -0.00127 -0.00054
F26 0.01347 -0.12121 -0.02791
F27 -0.00116 0.00300 0.00070
F28 0.00057 0.00120 -0.00128
F29 -0.00144 -0.00131 -0.00144
F30 0.00016 -0.00130 -0.00023
F31 0.00107 0.00214 -0.00140
F32 -0.00103 0.00237 -0.00016
F33 0.00020 0.00014 -0.00152
F34 -0.00090 -0.00007 -0.00103
F35 -0.00007 0.00114 0.00042
F36 0.00181 0.00080 0.00224
F37 0.00070 0.00088 0.00207
F38 -0.00076 -0.00104 0.00166
F39 0.00114 0.00020 0.00155
F40 -0.00010 0.00035 0.00127
F41 0.00001 0.00018 0.00102
F42 -0.00024 0.00082 0.00069
F43 -0.01704 -0.01571 0.00779
F44 0.01628 0.01903 0.02690
Mo1 -0.00073 0.00154 -0.00031
Mo2 -0.00235 -0.01324 0.00930
Mo3 0.00136 0.00428 0.00594
Mo4 0.00052 -0.00920 0.00181
Mo5 -0.00098 -0.00781 -0.00734
Mo6 -0.00303 -0.00308 -0.00892
Hf1 0.00992 0.04251 0.00693
Hf2 -0.00150 0.05208 -0.00958

F26 moved by 0.00003 -0.01500 0.00000; energy -96894.466332
F1 0.00030 -0.00022 -0.00040
F2 -0.00153 -0.00043 -0.00192
F3 -0.00001 -0.00122 0.00015
F4 -0.00052 0.00161 0.00081
F5 -0.00015 -0.00026 0.00133
F6 0.00095 -0.00280 -0.00045
F7 0.00915 -0.01668 -0.01193
F8 -0.00055 -0.00075 0.00017
F9 -0.00039 0.00017 0.00040
F10 0.00108 -0.00812 0.00437
F11 -0.00025 0.00025 0.00799
F12 0.00481 0.00789 -0.00463
F13 0.00430 -0.00191 0.00230
F14 -0.00314 -0.00340 -0.00535
F15 0.00024 -0.00087 0.00052
F16 0.00095 0.00109 0.00088
F17 0.00016 -0.00105 -0.00138
F18 0.00008 0.00102 -0.00047
F19 -0.00225 -0.00514 0.00420
F20 -0.00059 -0.00088 -0.00005
F21 -0.00008 0.00095 -0.00010
F22 0.00061 -0.00015 0.00072
F23 0.00092 -0.00061 0.00106
F24 -0.00070 -0.00124 0.00168
F25 -0.00033 0.00049 0.00049
F26 -0.01870 0.12211 0.02512
F27 0.00107 -0.00328 -0.00051
F28 -0.00092 -0.00178 0.00185
F29 0.00059 -0.00007 0.00079
F30 0.00020 0.00049 0.00025
F31 -0.00128 -0.00295 0.00263
F32 0.00120 -0.00322 0.00049
F33 -0.00035 0.00006 0.00027
F34 0.00020 0.00061 0.00014
F35 0.00045 0.00000 -0.00154
F36 -0.00076 -0.00105 -0.00093
F37 -0.00007 -0.00139 -0.00177
F38 0.00014 -0.00005 -0.00166
F39 -0.00063 -0.00085 -0.00043
F40 0.00075 0.00075 -0.00127
F41 -0.00038 -0.00133 0.00009
F42 0.00093 -0.00360 -0.00123
F43 0.01935 0.01434 -0.00085
F44 -0.01460 -0.01412 -0.02399
Mo1 -0.00123 -0.00231 -0.00371
Mo2 0.00150 0.00823 -0.00558
Mo3 0.00059 -0.00357 -0.00196
Mo4 0.00029 0.01442 -0.00555
Mo5 -0.00046 0.00150 0.00612
Mo6 0.00443 0.00947 0.01024
Hf1 -0.01109 -0.04462 -0.00500
Hf2 0.00581 -0.05548 0.00771

F26 moved by -0.00009 -0.00547 0.01397; energy -96894.466425
F1 -0.00034 0.00147 0.00054
F2 0.00012 0.00093 -0.00015
F3 -0.00016 -0.00063 -0.00026
F4 0.00008 -0.00031 0.00068
F5 -0.00058 -0.00087 0.00237
F6 0.00071 -0.00188 -0.00045
F7 0.00401 -0.00724 -0.00434
F8 -0.00074 -0.00036 -0.00022
F9 -0.00044 -0.00011 0.00101
F10 0.00408 -0.00890 -0.00310
F11 0.00151 -0.00293 0.01148
F12 0.00210 0.00119 -0.01147
F13 0.00581 -0.00926 -0.00740
F14 -0.00057 0.00138 -0.00050
F15 0.00081 -0.00213 0.00008
F16 0.00158 0.00105 0.00190
F17 -0.00060 0.00123 0.00013
F18 -0.00071 0.00012 0.00173
F19 -0.00121 -0.00310 0.00145
F20 -0.00054 -0.00073 -0.00026
F21 -0.00030 0.00156 0.00056
F22 0.00111 -0.00008 0.00143
F23 0.00069 -0.00073 0.00082
F24 -0.00057 -0.00092 0.00142
F25 -0.00014 -0.00020 0.00082
F26 -0.08327 0.01682 -0.10679
F27 0.00040 -0.00137 -0.00045
F28 -0.00038 -0.00066 0.00071
F29 0.00029 -0.00074 0.00091
F30 -0.00239 -0.00236 0.00640
F31 -0.00032 -0.00110 0.00060
F32 0.00076 -0.00216 0.00003
F33 -0.00119 -0.00112 0.00217
F34 0.00067 0.00037 0.00100
F35 0.00028 0.00043 -0.00082
F36 0.00047 0.00000 0.00063
F37 0.00046 0.00341 0.00201
F38 -0.00032 -0.00022 0.00013
F39 0.00046 -0.00018 0.00087
F40 0.00024 0.00059 0.00029
F41 0.00037 0.00014 -0.00082
F42 0.00014 -0.00039 0.00010
F43 0.00766 0.01808 0.00669
F44 0.00054 0.02022 -0.00134
Mo1 -0.00113 -0.00077 -0.00961
Mo2 0.00036 0.00689 -0.00185
Mo3 0.00248 0.00318 -0.00926
Mo4 0.00033 0.00766 -0.00121
Mo5 -0.00068 -0.00442 -0.00143
Mo6 0.00057 -0.00348 0.00036
Hf1 0.06391 -0.02805 0.07919
Hf2 -0.00639 0.00075 0.03335

F26 moved by 0.00009 0.00547 -0.01397; energy -96894.466440
F1 -0.00035 0.00131 0.00001
F2 -0.00061 -0.00026 -0.00096
F3 0.00046 0.00048 0.00040
F4 -0.00012 0.00110 -0.00061
F5 0.00073 0.00068 -0.00109
F6 -0.00060 0.00216 0.00027
F7 -0.00842 0.01181 0.00764
F8 -0.00028 0.00063 -0.00021
F9 0.00043 -0.00150 -0.00080
F10 -0.00058 0.00971 -0.00170
F11 -0.00514 0.00192 -0.00694
F12 -0.00428 0.00049 0.00447
F13 -0.00147 0.00479 0.00427
F14 -0.00051 -0.00114 -0.00085
F15 -0.00097 0.00297 -0.00039
F16 -0.00074 0.00034 -0.00122
F17 -0.00002 -0.00075 -0.00043
F18 0.00035 0.00071 -0.00179
F19 0.00141 0.00393 -0.00266
F20 0.00028 0.00089 0.00015
F21 0.00031 0.00005 -0.00076
F22 -0.00041 -0.00046 -0.00053
F23 0.00036 0.00048 -0.00036
F24 0.00093 0.00150 -0.00193
F25 0.00018 -0.00059 -0.00089
F26 0.08527 -0.02210 0.10463
F27 -0.00051 0.00111 0.00064
F28 0.00004 0.00010 -0.00018
F29 -0.00115 -0.00064 -0.00157
F30 0.00267 0.00151 -0.00618
F31 0.00013 0.00031 0.00059
F32 -0.00060 0.00134 0.00029
F33 0.00104 0.00132 -0.00341
F34 -0.00137 0.00018 -0.00188
F35 0.00009 0.00071 -0.00028
F36 0.00060 -0.00024 0.00071
F37 0.00017 -0.00384 -0.00168
F38 -0.00030 -0.00086 -0.00013
F39 0.00007 -0.00047 0.00027
F40 0.00040 0.00050 -0.00027
F41 -0.00075 -0.00128 0.00193
F42 0.00055 -0.00237 -0.00064
F43 -0.00554 -0.02001 0.00014
F44 0.00166 -0.01486 0.00530
Mo1 -0.00083 0.00008 0.00567
Mo2 -0.00118 -0.01205 0.00550
Mo3 -0.00050 -0.00243 0.01316
Mo4 0.00048 -0.00256 -0.00243
Mo5 -0.00076 -0.00193 0.00009
Mo6 0.00088 0.00978 0.00096
Hf1 -0.06970 0.02624 -0.07941
Hf2 0.00826 0.00129 -0.03480

F35 moved by 0.01500 0.00000 0.00002; energy -96894.466437
F1 0.00701 -0.00488 -0.01671
F2 -0.00064 0.00024 -0.00106
F3 -0.00097 -0.00032 -0.00167
F4 -0.00001 0.00025 -0.00010
F5 0.00038 0.00042 -0.00004
F6 0.00319 0.00187 0.00038
F7 -0.00050 -0.00189 -0.00081
F8 -0.00106 0.00004 -0.00092
F9 0.00008 -0.00147 -0.00013
F10 0.00184 0.00043 -0.00269
F11 -0.00172 -0.00013 0.00264
F12 -0.00131 0.00062 -0.00351
F13 0.00206 -0.00186 -0.00177
F14 -0.00093 0.00002 -0.00125
F15 -0.00044 0.00194 0.00019
F16 0.00066 0.00110 0.00052
F17 -0.00740 -0.00019 0.00353
F18 0.00023 0.00149 -0.00066
F19 0.00058 0.00128 -0.00135
F20 0.00093 0.00155 0.00021
F21 -0.00025 0.00203 -0.00015
F22 0.00042 0.00012 0.00028
F23 0.00161 0.00024 0.00117
F24 0.00155 0.00324 0.00049
F25 -0.00026 0.00060 0.00017
F26 -0.00089 -0.00290 -0.00186
F27 -0.00012 -0.00009 -0.00035
F28 0.00019 0.00023 -0.00090
F29 -0.00057 -0.00082 -0.00050
F30 0.00020 -0.00048 -0.00009
F31 0.00043 -0.00009 0.00096
F32 0.00016 -0.00080 -0.00024
F33 -0.00020 0.00002 -0.00032
F34 -0.00043 0.00007 -0.00050
F35 -0.10466 -0.07509 0.12776
F36 0.02423 0.01570 -0.00601
F37 0.00049 -0.00057 -0.00022
F38 0.00030 -0.00025 -0.00144
F39 -0.00630 -0.00623 0.01456
F40 0.01507 0.00481 -0.00804
F41 0.00025 0.00000 -0.00056
F42 0.00054 -0.00156 -0.00090
F43 0.00115 -0.00076 0.00389
F44 0.00132 0.00284 0.00253
Mo1 -0.00149 -0.00492 -0.00089
Mo2 -0.00424 -0.01009 0.00057
Mo3 0.00121 0.00172 0.00243
Mo4 0.00201 0.00274 0.00349
Mo5 0.06751 0.06591 -0.11450
Mo6 0.00006 0.00300 0.00518
Hf1 -0.00081 -0.00219 0.00028
Hf2 -0.00037 0.00313 -0.00101

F35 moved by -0.01500 0.00000 -0.00002; energy -96894.466429
F1 -0.00768 0.00753 0.01689
F2 0.00016 0.00043 -0.00004
F3 0.00128 0.00017 0.00182
F4 -0.00002 0.00054 0.00017
F5 -0.00023 -0.00062 0.00133
F6 -0.00309 -0.00177 -0.00052
F7 -0.00386 0.00649 0.00405
F8 0.00006 0.00024 0.00050
F9 -0.00008 -0.00014 0.00034
F10 0.00162 0.00064 -0.00209
F11 -0.00173 -0.00093 0.00216
F12 -0.00092 0.00106 -0.00342
F13 0.00231 -0.00267 -0.00142
F14 -0.00013 0.00022 -0.00008
F15 0.00029 -0.00113 -0.00051
F16 0.00019 0.00029 0.00016
F17 0.00679 0.00055 -0.00376
F18 -0.00059 -0.00065 0.00058
F19 -0.00038 -0.00050 0.00016
F20 -0.00118 -0.00137 -0.00033
F21 0.00026 -0.00042 -0.00006
F22 0.00028 -0.00067 0.00062
F23 -0.00058 -0.00051 -0.00073
F24 -0.00120 -0.00271 -0.00102
F25 0.00030 -0.00140 -0.00024
F26 -0.00126 -0.00238 -0.00185
F27 0.00001 -0.00017 0.00055
F28 -0.00054 -0.00079 0.00145
F29 -0.00029 -0.00056 -0.00015
F30 0.00015 -0.00036 0.00016
F31 -0.00062 -0.00069 0.00028
F32 0.00000 -0.00003 0.00057
F33 0.00005 0.00018 -0.00094
F34 -0.00027 0.00048 -0.00038
F35 0.10550 0.07434 -0.12574
F36 -0.02259 -0.01528 0.00702
F37 0.00011 0.00011 0.00053
F38 -0.00093 -0.00083 0.00145
F39 0.00689 0.00557 -0.01354
F40 -0.01428 -0.00386 0.00832
F41 -0.00062 -0.00115 0.00169
F42 0.00014 -0.00121 0.00036
F43 0.00109 -0.00092 0.00304
F44 0.00082 0.00245 0.00118
Mo1 -0.00047 0.00426 -0.00304
Mo2 0.00342 0.00508 0.00310
Mo3 0.00075 -0.00098 0.00153
Mo4 -0.00122 0.00238 -0.00720
Mo5 -0.07027 -0.07055 0.11043
Mo6 0.00138 0.00330 -0.00394
Hf1 -0.00099 0.00021 0.00115
Hf2 0.00219 -0.00118 -0.00045

F35 moved by -0.00003 0.01500 0.00000; energy -96894.466220
F1 -0.00625 -0.01130 0.01236
F2 -0.00128 0.00000 -0.00191
F3 -0.00128 -0.00064 -0.00210
F4 -0.00018 0.00076 0.00005
F5 0.00071 0.00099 -0.00074
F6 -0.00145 0.00451 0.00009
F7 -0.00341 0.00380 0.00479
F8 -0.00142 -0.00011 -0.00139
F9 0.00008 -0.00131 0.00014
F10 0.00152 0.00017 -0.00204
F11 -0.00155 0.00069 0.00252
F12 -0.00097 0.00107 -0.00330
F13 0.00171 -0.00083 -0.00177
F14 -0.00117 -0.00006 -0.00157
F15 -0.00130 0.00393 0.00055
F16 0.00053 0.00165 0.00036
F17 0.00136 0.02225 -0.01333
F18 0.00067 0.00225 -0.00134
F19 0.00135 0.00236 -0.00247
F20 0.00273 0.00529 -0.00056
F21 -0.00083 0.00310 -0.00032
F22 0.00045 0.00055 0.00004
F23 0.00211 0.00092 0.00141
F24 0.00308 0.00530 0.00112
F25 -0.00069 0.00189 0.00041
F26 -0.00119 -0.00208 -0.00178
F27 0.00014 -0.00069 -0.00084
F28 0.00042 0.00039 -0.00160
F29 -0.00032 -0.00068 -0.00022
F30 0.00010 -0.00055 0.00026
F31 0.00022 -0.00062 -0.00050
F32 0.00048 -0.00144 -0.00043
F33 -0.00027 0.00015 0.00009
F34 0.00001 0.00033 0.00003
F35 -0.07579 -0.13408 0.14951
F36 0.01671 0.00206 -0.00083
F37 0.00051 -0.00072 -0.00032
F38 0.00005 -0.00042 -0.00121
F39 -0.00402 -0.00758 -0.00417
F40 0.00666 0.01618 -0.01167
F41 0.00039 0.00027 -0.00117
F42 0.00068 -0.00192 -0.00120
F43 0.00149 0.00010 0.00427
F44 0.00134 0.00338 0.00291
Mo1 -0.00108 -0.00967 0.00084
Mo2 -0.00528 -0.01731 0.00073
Mo3 0.00088 0.00045 0.00031
Mo4 0.00160 0.00445 0.00695
Mo5 0.06128 0.10340 -0.13462
Mo6 0.00086 0.00379 0.00729
Hf1 -0.00089 -0.00577 -0.00002
Hf2 0.00058 0.00140 -0.00352

F35 moved by 0.00003 -0.01500 0.00000; energy -96894.466205
F1 0.00560 0.01415 -0.01183
F2 0.00081 0.00067 0.00082
F3 0.00158 0.00050 0.00225
F4 0.00015 0.00003 0.00001
F5 -0.00055 -0.00117 0.00202
F6 0.00157 -0.00427 -0.00024
F7 -0.00100 0.00079 -0.00152
F8 0.00042 0.00039 0.00096
F9 -0.00008 -0.00029 0.00007
F10 0.00194 0.00090 -0.00276
F11 -0.00190 -0.00176 0.00229
F12 -0.00128 0.00059 -0.00364
F13 0.00266 -0.00372 -0.00142
F14 0.00011 0.00030 0.00024
F15 0.00116 -0.00314 -0.00087
F16 0.00031 -0.00026 0.00031
F17 -0.00196 -0.02085 0.01247
F18 -0.00103 -0.00142 0.00127
F19 -0.00118 -0.00160 0.00130
F20 -0.00309 -0.00535 0.00051
F21 0.00084 -0.00150 0.00011
F22 0.00025 -0.00109 0.00086
F23 -0.00110 -0.00120 -0.00098
F24 -0.00284 -0.00490 -0.00172
F25 0.00073 -0.00269 -0.00048
F26 -0.00095 -0.00322 -0.00193
F27 -0.00025 0.00045 0.00105
F28 -0.00076 -0.00095 0.00214
F29 -0.00054 -0.00070 -0.00044
F30 0.00024 -0.00028 -0.00019
F31 -0.00041 -0.00016 0.00167
F32 -0.00033 0.00062 0.00075
F33 0.00014 0.00006 -0.00136
F34 -0.00072 0.00021 -0.00092
F35 0.07357 0.13474 -0.14525
F36 -0.01541 -0.00239 0.00215
F37 0.00010 0.00025 0.00063
F38 -0.00068 -0.00067 0.00124
F39 0.00453 0.00680 0.00547
F40 -0.00608 -0.01481 0.01183
F41 -0.00077 -0.00141 0.00231
F42 0.00001 -0.00085 0.00067
F43 0.00074 -0.00180 0.00267
F44 0.00082 0.00188 0.00080
Mo1 -0.00087 0.00899 -0.00476
Mo2 0.00457 0.01230 0.00292
Mo3 0.00108 0.00027 0.00369
Mo4 -0.00080 0.00060 -0.01061
Mo5 -0.06015 -0.11002 0.12810
Mo6 0.00058 0.00253 -0.00607
Hf1 -0.00092 0.00386 0.00142
Hf2 0.00122 0.00066 0.00211

F35 moved by -0.00009 -0.00547 0.01397; energy -96894.464414
F1 -0.01361 0.01584 0.00831
F2 0.00184 0.00081 0.00239
F3 0.00261 0.00037 0.00476
F4 -0.00015 0.00105 0.00050
F5 -0.00085 -0.00159 0.00277
F6 0.00240 -0.00709 -0.00174
F7 -0.00568 0.00968 0.00433
F8 0.00148 0.00033 0.00253
F9 -0.00061 0.00144 0.00081
F10 0.00166 0.00119 -0.00177
F11 -0.00172 -0.00159 0.00167
F12 -0.00060 0.00157 -0.00339
F13 0.00247 -0.00327 -0.00104
F14 0.00081 0.00041 0.00123
F15 0.00135 -0.00371 -0.00145
F16 0.00008 -0.00053 0.00006
F17 0.00174 -0.01822 -0.00115
F18 -0.00113 -0.00187 0.00118
F19 -0.00102 -0.00165 0.00093
F20 -0.00420 -0.00590 -0.00094
F21 0.00133 -0.00323 -0.00007
F22 0.00024 -0.00142 0.00105
F23 -0.00187 -0.00139 -0.00223
F24 -0.00002 -0.00024 -0.00318
F25 0.00088 -0.00321 -0.00061
F26 -0.00148 -0.00195 -0.00180
F27 0.00018 -0.00075 0.00141
F28 -0.00154 -0.00218 0.00467
F29 0.00001 -0.00027 0.00023
F30 0.00007 -0.00018 0.00042
F31 -0.00017 -0.00107 0.00762
F32 -0.00058 0.00114 0.00157
F33 0.00020 0.00034 -0.00141
F34 -0.00025 0.00074 -0.00042
F35 0.14003 0.18071 -0.32494
F36 -0.01370 -0.00230 -0.01193
F37 -0.00017 0.00083 0.00128
F38 -0.00161 -0.00133 0.00377
F39 0.00928 -0.00341 0.02426
F40 -0.01031 -0.01301 0.02828
F41 -0.00144 -0.00250 0.00411
F42 -0.00003 -0.00126 0.00149
F43 0.00109 -0.00108 0.00214
F44 0.00032 0.00279 0.00026
Mo1 -0.00080 0.01269 -0.00497
Mo2 0.00494 0.01655 0.01144
Mo3 0.00100 -0.00398 0.00059
Mo4 -0.00140 0.00442 -0.02239
Mo5 -0.11371 -0.16289 0.27140
Mo6 0.00069 0.00387 -0.01416
Hf1 -0.00086 0.00177 0.00202
Hf2 0.00290 -0.00544 0.00021

F35 moved by 0.00009 0.00547 -0.01397; energy -96894.464308
F1 0.01315 -0.01353 -0.00770
F2 -0.00236 -0.00015 -0.00352
F3 -0.00232 -0.00052 -0.00454
F4 0.00012 -0.00025 -0.00044
F5 0.00100 0.00142 -0.00150
F6 -0.00230 0.00739 0.00154
F7 0.00132 -0.00517 -0.00120
F8 -0.00248 -0.00005 -0.00295
F9 0.00062 -0.00307 -0.00059
F10 0.00180 -0.00011 -0.00304
F11 -0.00173 0.00054 0.00314
F12 -0.00164 0.00010 -0.00355
F13 0.00190 -0.00126 -0.00217
F14 -0.00189 -0.00018 -0.00259
F15 -0.00151 0.00457 0.00112
F16 0.00078 0.00194 0.00064
F17 -0.00247 0.01908 0.00106
F18 0.00078 0.00271 -0.00124
F19 0.00124 0.00247 -0.00217
F20 0.00389 0.00595 0.00081
F21 -0.00135 0.00489 -0.00012
F22 0.00048 0.00090 -0.00014
F23 0.00292 0.00114 0.00267
F24 0.00046 0.00095 0.00260
F25 -0.00085 0.00246 0.00056
F26 -0.00067 -0.00335 -0.00192
F27 -0.00029 0.00049 -0.00122
F28 0.00121 0.00163 -0.00413
F29 -0.00086 -0.00111 -0.00088
F30 0.00027 -0.00066 -0.00034
F31 0.00003 0.00032 -0.00637
F32 0.00074 -0.00195 -0.00125
F33 -0.00035 -0.00014 0.00017
F34 -0.00044 -0.00019 -0.00046
F35 -0.15278 -0.19352 0.34555
F36 0.01491 0.00193 0.01372
F37 0.00079 -0.00133 -0.00099
F38 0.00099 0.00024 -0.00378
F39 -0.00925 0.00279 -0.02398
F40 0.01121 0.01456 -0.02936
F41 0.00108 0.00137 -0.00303
F42 0.00073 -0.00153 -0.00206
F43 0.00115 -0.00060 0.00480
F44 0.00183 0.00248 0.00345
Mo1 -0.00117 -0.01355 0.00097
Mo2 -0.00579 -0.02192 -0.00758
Mo3 0.00096 0.00472 0.00333
Mo4 0.00217 0.00064 0.01876
Mo5 0.12535 0.17029 -0.29340
Mo6 0.00075 0.00251 0.01561
Hf1 -0.00095 -0.00375 -0.00058
Hf2 -0.00112 0.00749 -0.00159

F38 moved by 0.01500 0.00000 0.00002; energy -96894.466425
F1 0.00083 0.00002 -0.00197
F2 0.02472 0.01469 -0.00704
F3 0.00028 0.00038 -0.00008
F4 -0.00030 0.00186 0.00041
F5 0.00007 0.00010 0.00078
F6 -0.00001 0.00036 -0.00046
F7 -0.00210 0.00211 0.00117
F8 -0.00027 0.00054 -0.00005
F9 0.00267 0.00126 0.00058
F10 0.00164 0.00065 -0.00201
F11 -0.00152 -0.00043 0.00185
F12 -0.00119 0.00040 -0.00354
F13 0.00292 -0.00336 -0.00293
F14 -0.00739 -0.00507 0.01229
F15 -0.00012 0.00056 -0.00049
F16 0.00050 0.00077 0.00041
F17 0.00029 -0.00083 -0.00080
F18 -0.00028 0.00025 0.00014
F19 0.00052 0.00097 -0.00181
F20 -0.00071 0.00005 -0.00091
F21 -0.00015 0.00116 0.00028
F22 0.00055 -0.00010 0.00075
F23 0.00007 -0.00008 -0.00043
F24 0.00065 0.00097 -0.00160
F25 -0.00014 0.00008 0.00002
F26 -0.00117 -0.00309 -0.00204
F27 -0.00031 0.00114 0.00007
F28 0.00026 0.00080 -0.00035
F29 0.00061 -0.00028 0.00063
F30 0.00129 0.00204 0.00081
F31 0.00026 0.00025 -0.00016
F32 -0.00027 0.00066 0.00035
F33 0.00034 0.00088 -0.00131
F34 0.00063 0.00155 -0.00014
F35 0.00080 0.00093 -0.00179
F36 0.00002 -0.00044 0.00001
F37 0.00709 -0.00643 -0.01536
F38 -0.10575 -0.07270 0.13119
F39 0.00079 -0.00026 0.00121
F40 0.00147 -0.00065 -0.00207
F41 0.01459 0.00574 -0.00825
F42 -0.00761 -0.00224 0.00374
F43 0.00090 -0.00116 0.00323
F44 0.00116 0.00222 0.00161
Mo1 -0.00084 -0.00142 -0.00307
Mo2 -0.00011 -0.00420 0.00673
Mo3 -0.00243 -0.00721 0.00039
Mo4 -0.00022 -0.00236 -0.00068
Mo5 -0.00350 -0.00006 0.00505
Mo6 0.07109 0.06640 -0.11648
Hf1 -0.00160 0.00079 0.00260
Hf2 0.00107 0.00186 -0.00036

F38 moved by -0.01500 0.00000 -0.00002; energy -96894.466433
F1 -0.00151 0.00276 0.00254
F2 -0.02463 -0.01338 0.00559
F3 0.00001 -0.00055 0.00022
F4 0.00027 -0.00109 -0.00035
F5 0.00008 -0.00029 0.00050
F6 0.00012 -0.00009 0.00029
F7 -0.00227 0.00242 0.00202
F8 -0.00074 -0.00027 -0.00038
F9 -0.00269 -0.00303 -0.00034
F10 0.00182 0.00041 -0.00278
F11 -0.00193 -0.00063 0.00296
F12 -0.00104 0.00128 -0.00340
F13 0.00144 -0.00115 -0.00026
F14 0.00638 0.00530 -0.01371
F15 -0.00004 0.00027 0.00017
F16 0.00035 0.00063 0.00027
F17 -0.00091 0.00131 0.00050
F18 -0.00007 0.00059 -0.00021
F19 -0.00032 -0.00018 0.00062
F20 0.00045 0.00011 0.00080
F21 0.00016 0.00046 -0.00049
F22 0.00015 -0.00044 0.00014
F23 0.00098 -0.00018 0.00089
F24 -0.00029 -0.00040 0.00109
F25 0.00018 -0.00087 -0.00008
F26 -0.00098 -0.00219 -0.00167
F27 0.00021 -0.00142 0.00012
F28 -0.00061 -0.00137 0.00088
F29 -0.00148 -0.00111 -0.00130
F30 -0.00095 -0.00292 -0.00075
F31 -0.00047 -0.00105 0.00137
F32 0.00043 -0.00150 -0.00003
F33 -0.00049 -0.00069 0.00007
F34 -0.00132 -0.00100 -0.00074
F35 -0.00043 0.00020 0.00070
F36 0.00105 0.00020 0.00133
F37 -0.00647 0.00584 0.01534
F38 0.10546 0.06971 -0.12773
F39 -0.00026 -0.00038 -0.00005
F40 -0.00082 0.00176 0.00213
F41 -0.01476 -0.00703 0.00960
F42 0.00830 -0.00068 -0.00417
F43 0.00134 -0.00051 0.00371
F44 0.00099 0.00307 0.00211
Mo1 -0.00112 0.00071 -0.00086
Mo2 -0.00071 -0.00092 -0.00312
Mo3 0.00438 0.00807 0.00356
Mo4 0.00102 0.00753 -0.00299
Mo5 0.00210 -0.00628 -0.00642
Mo6 -0.07085 -0.05831 0.11466
Hf1 -0.00020 -0.00279 -0.00118
Hf2 0.00074 0.00012 -0.00108

F38 moved by -0.00003 0.01500 0.00000; energy -96894.466280
F1 0.00098 -0.00096 -0.00165
F2 0.01459 0.00125 -0.00212
F3 0.00031 0.00072 -0.00028
F4 -0.00101 0.00364 0.00073
F5 0.00027 0.00066 0.00057
F6 0.00018 -0.00009 -0.00074
F7 -0.00233 0.00270 0.00139
F8 -0.00052 0.00104 -0.00030
F9 -0.00126 0.00350 0.00030
F10 0.00157 0.00103 -0.00154
F11 -0.00163 -0.00045 0.00208
F12 -0.00105 0.00072 -0.00299
F13 0.00251 -0.00338 -0.00242
F14 -0.00438 -0.00736 -0.00420
F15 0.00000 0.00037 -0.00066
F16 0.00075 0.00109 0.00064
F17 -0.00001 -0.00075 -0.00050
F18 -0.00025 0.00049 0.00022
F19 0.00071 0.00107 -0.00247
F20 -0.00094 -0.00012 -0.00123
F21 -0.00046 0.00225 0.00073
F22 0.00096 0.00040 0.00119
F23 -0.00023 -0.00019 -0.00086
F24 0.00090 0.00111 -0.00232
F25 -0.00047 0.00118 0.00018
F26 -0.00097 -0.00313 -0.00171
F27 -0.00079 0.00182 -0.00013
F28 0.00062 0.00138 -0.00095
F29 0.00098 0.00039 0.00080
F30 0.00263 0.00395 0.00118
F31 0.00053 0.00075 -0.00064
F32 -0.00071 0.00180 0.00056
F33 0.00100 0.00174 -0.00235
F34 0.00188 0.00432 -0.00072
F35 0.00048 0.00070 -0.00134
F36 0.00006 -0.00059 0.00012
F37 -0.00525 -0.01232 0.01156
F38 -0.07257 -0.12491 0.14375
F39 -0.00033 -0.00108 0.00017
F40 -0.00090 0.00075 0.00238
F41 0.00407 0.01501 -0.00801
F42 0.00239 0.02446 -0.01652
F43 0.00098 -0.00106 0.00348
F44 0.00117 0.00244 0.00183
Mo1 -0.00111 -0.00544 -0.00435
Mo2 -0.00034 -0.00355 0.00935
Mo3 -0.00323 -0.01375 0.00117
Mo4 0.00039 -0.00608 0.00089
Mo5 -0.00099 0.00284 0.00220
Mo6 0.06114 0.09864 -0.12611
Hf1 -0.00124 0.00082 0.00153
Hf2 0.00102 0.00027 -0.00178

F38 moved by 0.00003 -0.01500 0.00000; energy -96894.466297
F1 -0.00166 0.00376 0.00218
F2 -0.01489 -0.00068 0.00101
F3 -0.00002 -0.00088 0.00041
F4 0.00099 -0.00289 -0.00067
F5 -0.00012 -0.00086 0.00073
F6 -0.00008 0.00036 0.00057
F7 -0.00204 0.00183 0.00180
F8 -0.00050 -0.00076 -0.00014
F9 0.00128 -0.00515 -0.00007
F10 0.00189 0.00003 -0.00327
F11 -0.00182 -0.00061 0.00274
F12 -0.00118 0.00097 -0.00395
F13 0.00185 -0.00112 -0.00076
F14 0.00330 0.00750 0.00303
F15 -0.00016 0.00047 0.00035
F16 0.00010 0.00029 0.00004
F17 -0.00060 0.00122 0.00019
F18 -0.00011 0.00034 -0.00028
F19 -0.00052 -0.00029 0.00129
F20 0.00069 0.00028 0.00113
F21 0.00047 -0.00065 -0.00094
F22 -0.00026 -0.00095 -0.00028
F23 0.00128 -0.00007 0.00132
F24 -0.00055 -0.00053 0.00182
F25 0.00052 -0.00199 -0.00024
F26 -0.00118 -0.00214 -0.00201
F27 0.00068 -0.00211 0.00032
F28 -0.00097 -0.00195 0.00149
F29 -0.00186 -0.00179 -0.00146
F30 -0.00239 -0.00494 -0.00118
F31 -0.00072 -0.00154 0.00184
F32 0.00087 -0.00265 -0.00024
F33 -0.00117 -0.00156 0.00112
F34 -0.00265 -0.00394 -0.00012
F35 -0.00010 0.00044 0.00023
F36 0.00099 0.00035 0.00119
F37 0.00593 0.01191 -0.01132
F38 0.06974 0.12365 -0.13911
F39 0.00084 0.00043 0.00094
F40 0.00152 0.00041 -0.00232
F41 -0.00457 -0.01596 0.00936
F42 -0.00169 -0.02613 0.01532
F43 0.00126 -0.00062 0.00345
F44 0.00097 0.00285 0.00188
Mo1 -0.00086 0.00479 0.00038
Mo2 -0.00048 -0.00157 -0.00578
Mo3 0.00530 0.01462 0.00277
Mo4 0.00044 0.01126 -0.00452
Mo5 -0.00043 -0.00919 -0.00343
Mo6 -0.05749 -0.09304 0.12303
Hf1 -0.00056 -0.00284 -0.00012
Hf2 0.00078 0.00170 0.00037

F38 moved by -0.00009 -0.00547 0.01397; energy -96894.464467
F1 -0.00341 0.00452 0.00586
F2 -0.01490 -0.00136 -0.01300
F3 -0.00016 -0.00135 0.00052
F4 0.00113 -0.00344 -0.00124
F5 0.00014 -0.00046 0.00010
F6 0.00026 -0.00071 0.00099
F7 -0.00247 0.00281 0.00289
F8 -0.00078 -0.00107 -0.00042
F9 0.00209 -0.00787 -0.00156
F10 0.00188 0.00021 -0.00330
F11 -0.00224 -0.00075 0.00395
F12 -0.00081 0.00191 -0.00343
F13 0.00095 0.00071 0.00160
F14 0.00755 -0.00168 0.02208
F15 -0.00002 0.00000 0.00082
F16 0.00024 0.00059 0.00017
F17 -0.00169 0.00344 0.00163
F18 0.00010 0.00098 -0.00057
F19 -0.00144 -0.00162 0.00393
F20 0.00131 0.00009 0.00225
F21 0.00007 0.00053 -0.00105
F22 -0.00038 -0.00076 -0.00057
F23 0.00178 -0.00033 0.00213
F24 -0.00135 -0.00188 0.00387
F25 0.00033 -0.00142 -0.00014
F26 -0.00111 -0.00092 -0.00117
F27 0.00125 -0.00400 0.00008
F28 -0.00110 -0.00249 0.00143
F29 -0.00264 -0.00197 -0.00270
F30 -0.00001 -0.00088 -0.00294
F31 -0.00109 -0.00216 0.00275
F32 0.00110 -0.00333 -0.00037
F33 -0.00101 -0.00158 0.00068
F34 -0.00374 -0.00452 -0.00139
F35 -0.00128 -0.00062 0.00306
F36 0.00247 0.00101 0.00300
F37 -0.01205 0.01383 0.00749
F38 0.14069 0.17087 -0.32223
F39 0.00428 0.00171 0.00441
F40 -0.00119 0.00269 0.00239
F41 -0.00940 -0.01693 0.02773
F42 0.00217 -0.02250 -0.00031
F43 0.00173 0.00013 0.00416
F44 0.00090 0.00390 0.00261
Mo1 -0.00075 0.00135 0.00134
Mo2 -0.00039 0.00314 -0.01335
Mo3 0.00562 0.01851 0.01118
Mo4 0.00068 0.01579 -0.00474
Mo5 0.00124 -0.01271 -0.01657
Mo6 -0.11546 -0.14120 0.27298
Hf1 0.00015 -0.00656 -0.00500
Hf2 0.00086 -0.00158 -0.00193

F38 moved by 0.00009 0.00547 -0.01397; energy -96894.464337
F1 0.00265 -0.00172 -0.00518
F2 0.01458 0.00190 0.01237
F3 0.00047 0.00121 -0.00037
F4 -0.00117 0.00427 0.00131
F5 0.00002 0.00028 0.00119
F6 -0.00015 0.00098 -0.00117
F7 -0.00190 0.00173 0.00030
F8 -0.00022 0.00136 0.00000
F9 -0.00211 0.00630 0.00176
F10 0.00157 0.00086 -0.00147
F11 -0.00120 -0.00031 0.00084
F12 -0.00143 -0.00023 -0.00350
F13 0.00343 -0.00528 -0.00482
F14 -0.00907 0.00191 -0.02423
F15 -0.00013 0.00082 -0.00115
F16 0.00060 0.00080 0.00050
F17 0.00107 -0.00296 -0.00194
F18 -0.00045 -0.00014 0.00049
F19 0.00165 0.00242 -0.00518
F20 -0.00159 0.00007 -0.00239
F21 -0.00006 0.00108 0.00084
F22 0.00109 0.00022 0.00147
F23 -0.00075 0.00007 -0.00170
F24 0.00172 0.00247 -0.00442
F25 -0.00030 0.00063 0.00007
F26 -0.00103 -0.00438 -0.00253
F27 -0.00137 0.00378 0.00013
F28 0.00076 0.00193 -0.00088
F29 0.00179 0.00060 0.00205
F30 0.00042 0.00017 0.00296
F31 0.00090 0.00139 -0.00156
F32 -0.00096 0.00253 0.00071
F33 0.00088 0.00181 -0.00197
F34 0.00301 0.00499 0.00049
F35 0.00165 0.00176 -0.00417
F36 -0.00141 -0.00125 -0.00168
F37 0.01287 -0.01473 -0.00712
F38 -0.15461 -0.18481 0.34382
F39 -0.00373 -0.00234 -0.00326
F40 0.00186 -0.00157 -0.00245
F41 0.00923 0.01637 -0.02768
F42 -0.00160 0.02019 0.00000
F43 0.00051 -0.00182 0.00278
F44 0.00125 0.00138 0.00110
Mo1 -0.00122 -0.00208 -0.00528
Mo2 -0.00042 -0.00827 0.01715
Mo3 -0.00370 -0.01801 -0.00706
Mo4 0.00012 -0.01080 0.00102
Mo5 -0.00266 0.00629 0.01540
Mo6 0.13020 0.15997 -0.29239
Hf1 -0.00197 0.00464 0.00644
Hf2 0.00095 0.00356 0.00046

Mo1 moved by 0.01500 0.00000 0.00002; energy -96894.461578
F1 -0.00088 0.00157 0.00043
F2 0.00111 0.00118 0.00086
F3 -0.00026 -0.00006 -0.00032
F4 -0.00369 0.00617 -0.00059
F5 0.07332 0.05836 -0.11154
F6 0.00042 -0.00037 -0.00024
F7 -0.00209 0.00252 0.00184
F8 -0.00307 -0.00016 -0.00450
F9 -0.00064 -0.00044 0.00027
F10 0.00199 0.00050 -0.00228
F11 -0.00674 -0.00055 0.00452
F12 -0.00144 0.00087 -0.00356
F13 0.00193 -0.00219 -0.00166
F14 -0.00039 0.00010 -0.00056
F15 0.00187 -0.00265 -0.00084
F16 0.23274 0.05894 0.15067
F17 -0.00382 0.00587 -0.00061
F18 0.07217 0.05740 -0.10455
F19 0.00036 0.00029 -0.00066
F20 -0.00004 -0.00001 -0.00002
F21 0.07154 -0.11732 -0.03781
F22 0.22652 0.05659 0.13683
F23 0.00177 0.00051 0.00154
F24 0.00027 0.00007 0.00006
F25 0.06967 -0.11464 -0.03376
F26 -0.00095 -0.00239 -0.00193
F27 -0.00057 -0.00002 0.00024
F28 -0.00298 -0.00050 0.00229
F29 -0.00284 -0.00205 -0.00109
F30 -0.00026 -0.00039 0.00008
F31 -0.00077 -0.00026 0.00060
F32 -0.00135 0.00122 0.00129
F33 -0.00338 -0.00387 0.00265
F34 -0.00261 0.00090 -0.00186
F35 -0.00033 0.00046 -0.00040
F36 -0.00188 -0.00164 -0.00006
F37 0.00066 -0.00062 0.00008
F38 -0.00017 -0.00067 0.00021
F39 -0.00210 0.00026 -0.00087
F40 -0.00309 -0.00370 0.00331
F41 0.00005 -0.00067 0.00053
F42 0.00240 -0.00393 -0.00085
F43 0.00276 0.00068 -0.00005
F44 0.00085 0.00303 0.00359
Mo1 -0.75119 0.00246 -0.00196
Mo2 -0.00431 -0.00046 0.00035
Mo3 0.01547 -0.00111 0.00078
Mo4 0.00991 0.00137 0.00055
Mo5 0.01384 -0.00387 -0.00217
Mo6 -0.00338 0.00442 -0.00109
Hf1 0.00503 -0.00091 0.00434
Hf2 -0.00133 -0.00024 -0.00196

Mo1 moved by -0.01500 0.00000 -0.00002; energy -96894.461602
F1 0.00020 0.00121 0.00012
F2 -0.00158 -0.00049 -0.00194
F3 0.00055 -0.00009 0.00045
F4 0.00366 -0.00544 0.00066
F5 -0.07429 -0.05711 0.11011
F6 -0.00031 0.00065 0.00006
F7 -0.00228 0.00201 0.00135
F8 0.00203 0.00043 0.00407
F9 0.00064 -0.00119 -0.00006
F10 0.00147 0.00057 -0.00250
F11 0.00329 -0.00051 0.00027
F12 -0.00079 0.00081 -0.00337
F13 0.00244 -0.00234 -0.00154
F14 -0.00068 0.00013 -0.00078
F15 -0.00202 0.00351 0.00054
F16 -0.21563 -0.05233 -0.13638
F17 0.00321 -0.00534 0.00029
F18 -0.07137 -0.05791 0.10692
F19 -0.00016 0.00050 -0.00054
F20 -0.00022 0.00017 -0.00010
F21 -0.07280 0.11625 0.03677
F22 -0.24317 -0.06282 -0.14969
F23 -0.00074 -0.00078 -0.00111
F24 0.00009 0.00051 -0.00058
F25 -0.06829 0.11607 0.03436
F26 -0.00120 -0.00290 -0.00179
F27 0.00045 -0.00024 -0.00004
F28 0.00263 -0.00007 -0.00171
F29 0.00199 0.00066 0.00044
F30 0.00060 -0.00045 0.00000
F31 0.00057 -0.00053 0.00060
F32 0.00149 -0.00203 -0.00094
F33 0.00325 0.00403 -0.00388
F34 0.00190 -0.00036 0.00098
F35 0.00070 0.00068 -0.00071
F36 0.00293 0.00141 0.00138
F37 -0.00005 0.00013 0.00022
F38 -0.00045 -0.00042 -0.00020
F39 0.00263 -0.00090 0.00200
F40 0.00373 0.00485 -0.00334
F41 -0.00042 -0.00047 0.00058
F42 -0.00171 0.00114 0.00029
F43 -0.00050 -0.00236 0.00702
F44 0.00129 0.00225 0.00011
Mo1 0.75025 -0.00233 -0.00140
Mo2 0.00351 -0.00471 0.00331
Mo3 -0.01352 0.00195 0.00315
Mo4 -0.00907 0.00373 -0.00428
Mo5 -0.01528 -0.00256 0.00093
Mo6 0.00478 0.00193 0.00238
Hf1 -0.00686 -0.00106 -0.00289
Hf2 0.00315 0.00223 0.00051

Mo1 moved by -0.00003 0.01500 0.00000; energy -96894.460576
F1 0.00519 -0.01439 -0.00186
F2 -0.00549 -0.00510 -0.00704
F3 0.00028 0.00070 -0.00021
F4 0.00521 -0.01097 0.00354
F5 0.06242 0.09096 -0.12050
F6 0.00351 -0.01018 -0.00322
F7 -0.00408 0.00658 0.00662
F8 0.00146 0.00278 0.00073
F9 0.00550 -0.01704 -0.00195
F10 0.00002 0.00040 0.00435
F11 0.00171 0.00613 -0.00900
F12 0.00079 0.00297 -0.00177
F13 0.00235 -0.00255 -0.00367
F14 -0.00458 -0.00367 -0.00506
F15 0.00368 -0.01228 -0.00757
F16 0.05859 0.04417 0.03934
F17 0.00461 -0.01025 0.00316
F18 0.06259 0.09526 -0.12203
F19 0.00138 0.00007 -0.00482
F20 -0.00398 -0.00358 -0.00390
F21 -0.11952 0.28142 0.07926
F22 0.06541 0.04643 0.04164
F23 -0.00432 -0.00499 -0.00586
F24 -0.00083 -0.00461 -0.00053
F25 -0.13408 0.32058 0.08743
F26 -0.00229 -0.00072 -0.00156
F27 -0.00026 0.00113 -0.00042
F28 0.00300 0.00553 -0.00740
F29 0.00090 -0.00459 0.00408
F30 -0.00463 -0.00920 0.01067
F31 -0.00016 0.00030 0.00155
F32 -0.00295 0.00710 0.00342
F33 -0.00790 -0.01374 0.01310
F34 0.00098 -0.00613 0.00192
F35 -0.00441 -0.00878 0.00984
F36 0.00149 -0.00403 0.00478
F37 0.00393 -0.01112 -0.00303
F38 -0.00138 -0.00568 -0.00014
F39 0.00140 -0.00668 0.00281
F40 -0.00727 -0.01358 0.01394
F41 0.00116 -0.00048 -0.00406
F42 0.00417 -0.01489 -0.00839
F43 0.00420 0.00410 0.00565
F44 0.00126 0.00656 0.00641
Mo1 0.00362 -0.88589 -0.00072
Mo2 0.00078 0.03579 0.02736
Mo3 -0.00055 0.06316 -0.03194
Mo4 -0.00067 -0.01612 0.00078
Mo5 -0.00167 0.05909 -0.03399
Mo6 0.00191 0.04273 0.02824
Hf1 -0.00396 -0.01493 0.00970
Hf2 0.00156 -0.00773 -0.01952

Mo1 moved by 0.00003 -0.01500 0.00000; energy -96894.460597
F1 -0.00586 0.01712 0.00239
F2 0.00502 0.00580 0.00599
F3 -0.00001 -0.00086 0.00032
F4 -0.00521 0.01176 -0.00340
F5 -0.06047 -0.09202 0.11830
F6 -0.00341 0.01046 0.00303
F7 -0.00029 -0.00206 -0.00345
F8 -0.00251 -0.00251 -0.00120
F9 -0.00550 0.01546 0.00219
F10 0.00343 0.00067 -0.00910
F11 -0.00517 -0.00712 0.01380
F12 -0.00302 -0.00130 -0.00514
F13 0.00201 -0.00194 0.00049
F14 0.00352 0.00390 0.00373
F15 -0.00385 0.01309 0.00718
F16 -0.05945 -0.04457 -0.03982
F17 -0.00525 0.01071 -0.00353
F18 -0.06492 -0.09364 0.12584
F19 -0.00117 0.00073 0.00359
F20 0.00372 0.00374 0.00377
F21 0.13223 -0.30143 -0.08796
F22 -0.06306 -0.04499 -0.03969
F23 0.00534 0.00469 0.00626
F24 0.00120 0.00520 -0.00003
F25 0.12118 -0.29802 -0.07913
F26 0.00015 -0.00456 -0.00213
F27 0.00017 -0.00143 0.00060
F28 -0.00332 -0.00612 0.00792
F29 -0.00175 0.00321 -0.00470
F30 0.00496 0.00837 -0.01058
F31 -0.00002 -0.00108 -0.00039
F32 0.00309 -0.00790 -0.00308
F33 0.00764 0.01381 -0.01422
F34 -0.00163 0.00665 -0.00275
F35 0.00479 0.00991 -0.01096
F36 -0.00043 0.00379 -0.00348
F37 -0.00331 0.01061 0.00334
F38 0.00075 0.00457 0.00019
F39 -0.00092 0.00604 -0.00173
F40 0.00802 0.01480 -0.01404
F41 -0.00155 -0.00067 0.00519
F42 -0.00346 0.01215 0.00792
F43 -0.00194 -0.00578 0.00134
F44 0.00089 -0.00129 -0.00270
Mo1 -0.00510 0.88333 -0.00337
Mo2 -0.00159 -0.04091 -0.02353
Mo3 0.00251 -0.06233 0.03561
Mo4 0.00151 0.02126 -0.00425
Mo5 0.00021 -0.06547 0.03295
Mo6 -0.00048 -0.03638 -0.02707
Hf1 0.00214 0.01288 -0.00840
Hf2 0.00026 0.00973 0.01802

Mo1 moved by -0.00009 -0.00547 0.01397; energy -96894.460599
F1 -0.00442 0.01261 0.00387
F2 0.00089 -0.00003 0.00116
F3 -0.00588 -0.00230 -0.00746
F4 -0.00691 0.02121 0.00337
F5 -0.12721 -0.13921 0.27256
F6 0.00066 -0.00131 -0.00189
F7 -0.00259 0.00575 -0.00430
F8 -0.01106 -0.00293 -0.01259
F9 -0.00393 0.01049 0.00369
F10 0.00664 0.00695 -0.01695
F11 0.00259 -0.00594 -0.00952
F12 -0.00025 0.00409 -0.01249
F13 0.00500 -0.00886 -0.00680
F14 -0.00160 -0.00103 -0.00211
F15 0.00278 -0.00756 -0.00119
F16 0.12789 0.02341 0.11124
F17 -0.00786 0.02099 0.00342
F18 -0.13886 -0.15435 0.29189
F19 -0.00003 -0.00140 -0.00143
F20 -0.00155 -0.00128 -0.00186
F21 0.00660 -0.02502 0.02105
F22 0.11760 0.01961 0.10266
F23 0.00135 -0.00068 0.00161
F24 -0.00044 0.00004 0.00198
F25 0.01342 -0.04076 0.01606
F26 -0.00433 -0.00178 -0.00901
F27 0.00264 -0.00696 -0.00502
F28 0.00409 -0.00003 -0.01190
F29 0.00260 0.00524 0.00010
F30 0.00290 0.00502 -0.00549
F31 0.00478 0.00545 -0.01213
F32 0.00160 -0.00201 -0.00656
F33 0.00097 0.00414 0.00347
F34 0.00315 0.00482 0.00343
F35 0.00286 0.00658 -0.00627
F36 0.00403 0.00631 0.00139
F37 0.00064 -0.00115 -0.00114
F38 -0.00095 -0.00088 0.00251
F39 0.00388 0.00428 0.00453
F40 0.00164 0.00499 0.00374
F41 -0.00026 -0.00217 0.00025
F42 0.00276 -0.00821 -0.00114
F43 -0.00167 -0.00017 -0.01160
F44 -0.00260 0.00487 -0.00964
Mo1 0.00349 0.32413 -0.81971
Mo2 -0.00227 0.00986 0.00352
Mo3 0.00036 -0.05391 -0.00799
Mo4 0.00313 0.01093 0.05567
Mo5 -0.00159 -0.05834 -0.01053
Mo6 -0.00145 0.01407 0.00024
Hf1 -0.00240 0.01020 0.04032
Hf2 -0.00077 -0.01774 0.04313

Mo1 moved by 0.00009 0.00547 -0.01397; energy -96894.460653
F1 0.00374 -0.00985 -0.00332
F2 -0.00139 0.00070 -0.00226
F3 0.00618 0.00216 0.00760
F4 0.00695 -0.02060 -0.00336
F5 0.14154 0.15150 -0.29328
F6 -0.00056 0.00160 0.00173
F7 -0.00178 -0.00122 0.00749
F8 0.01015 0.00325 0.01224
F9 0.00393 -0.01209 -0.00348
F10 -0.00318 -0.00590 0.01218
F11 -0.00603 0.00480 0.01433
F12 -0.00198 -0.00242 0.00555
F13 -0.00062 0.00430 0.00359
F14 0.00053 0.00126 0.00075
F15 -0.00294 0.00839 0.00090
F16 -0.12347 -0.01998 -0.11096
F17 0.00716 -0.02033 -0.00367
F18 0.12458 0.14223 -0.27009
F19 0.00022 0.00218 0.00025
F20 0.00130 0.00145 0.00176
F21 -0.00820 0.03022 -0.02047
F22 -0.11973 -0.02191 -0.10102
F23 -0.00030 0.00042 -0.00116
F24 0.00080 0.00053 -0.00249
F25 -0.01182 0.03628 -0.01650
F26 0.00218 -0.00352 0.00529
F27 -0.00275 0.00671 0.00522
F28 -0.00445 -0.00047 0.01247
F29 -0.00351 -0.00667 -0.00079
F30 -0.00254 -0.00585 0.00552
F31 -0.00497 -0.00622 0.01331
F32 -0.00148 0.00122 0.00693
F33 -0.00109 -0.00391 -0.00481
F34 -0.00386 -0.00427 -0.00432
F35 -0.00250 -0.00546 0.00521
F36 -0.00291 -0.00650 -0.00002
F37 -0.00002 0.00065 0.00143
F38 0.00033 -0.00021 -0.00250
F39 -0.00335 -0.00493 -0.00338
F40 -0.00102 -0.00393 -0.00364
F41 -0.00010 0.00104 0.00084
F42 -0.00207 0.00542 0.00056
F43 0.00385 -0.00155 0.01845
F44 0.00476 0.00040 0.01330
Mo1 -0.00639 -0.32451 0.81510
Mo2 0.00146 -0.01504 0.00006
Mo3 0.00158 0.05475 0.01219
Mo4 -0.00238 -0.00595 -0.05943
Mo5 0.00017 0.05191 0.00896
Mo6 0.00287 -0.00767 0.00116
Hf1 0.00062 -0.01206 -0.03882
Hf2 0.00258 0.01971 -0.04451

Mo2 moved by 0.01500 0.00000 0.00002; energy -96894.461490
F1 -0.00398 0.00735 -0.00011
F2 0.00001 0.00042 -0.00032
F3 -0.00252 -0.00290 -0.00347
F4 -0.00056 0.00049 0.00016
F5 0.00029 -0.00020 0.00060
F6 0.07196 -0.11358 -0.03776
F7 -0.00195 0.00238 0.00160
F8 -0.00096 -0.00020 -0.00054
F9 -0.00152 0.00084 0.00129
F10 0.00181 0.00042 -0.00246
F11 -0.00703 -0.00753 0.00501
F12 -0.00130 0.00085 -0.00350
F13 -0.00296 0.00483 -0.00450
F14 0.00071 0.00052 0.00095
F15 0.06996 -0.11456 -0.03523
F16 0.00166 0.00150 0.00174
F17 -0.00082 0.00045 -0.00007
F18 0.00002 0.00030 0.00005
F19 0.07293 0.05817 -0.10426
F20 0.24150 0.06415 0.15300
F21 0.00038 0.00045 -0.00018
F22 0.00048 -0.00029 0.00053
F23 0.22395 0.05131 0.14197
F24 0.07299 0.05848 -0.11046
F25 0.00179 -0.00269 -0.00041
F26 -0.00132 -0.00456 -0.00179
F27 -0.00272 0.00118 0.00117
F28 -0.00068 -0.00029 0.00043
F29 -0.00081 -0.00065 -0.00071
F30 -0.00047 -0.00026 -0.00002
F31 -0.00160 -0.00088 0.00261
F32 -0.00048 -0.00085 0.00016
F33 -0.00285 -0.00014 0.00130
F34 -0.00293 -0.00008 -0.00467
F35 -0.00365 -0.00440 0.00329
F36 -0.00192 0.00036 -0.00083
F37 0.00044 0.00006 0.00023
F38 -0.00001 -0.00047 0.00004
F39 -0.00206 -0.00179 -0.00006
F40 -0.00030 0.00052 0.00030
F41 0.00144 0.00064 -0.00089
F42 0.00052 -0.00129 -0.00029
F43 0.00093 0.00069 0.00212
F44 0.00083 0.00276 0.00182
Mo1 -0.00490 0.00087 -0.00353
Mo2 -0.76369 -0.00441 -0.00482
Mo3 0.01049 -0.00071 0.00463
Mo4 0.00994 0.00588 -0.00036
Mo5 0.01449 -0.00375 -0.00282
Mo6 -0.00300 0.00128 -0.00082
Hf1 0.01780 -0.00172 -0.00019
Hf2 -0.00026 0.00110 0.00019

Mo2 moved by -0.01500 0.00000 -0.00002; energy -96894.461502
F1 0.00329 -0.00463 0.00067
F2 -0.00050 0.00024 -0.00078
F3 0.00285 0.00274 0.00362
F4 0.00052 0.00030 -0.00009
F5 -0.00013 0.00001 0.00069
F6 -0.07064 0.11638 0.03843
F7 -0.00242 0.00216 0.00159
F8 -0.00004 0.00048 0.00012
F9 0.00151 -0.00244 -0.00106
F10 0.00165 0.00065 -0.00233
F11 0.00356 0.00654 -0.00025
F12 -0.00093 0.00083 -0.00344
F13 0.00736 -0.00929 0.00128
F14 -0.00179 -0.00029 -0.00231
F15 -0.07111 0.11259 0.03405
F16 -0.00080 -0.00009 -0.00104
F17 0.00021 0.00002 -0.00024
F18 -0.00037 0.00053 -0.00011
F19 -0.07182 -0.05892 0.10583
F20 -0.22478 -0.05808 -0.13938
F21 -0.00037 0.00116 -0.00003
F22 0.00022 -0.00025 0.00037
F23 -0.23977 -0.05649 -0.15561
F24 -0.07376 -0.05655 0.10736
F25 -0.00176 0.00188 0.00034
F26 -0.00084 -0.00072 -0.00193
F27 0.00262 -0.00147 -0.00099
F28 0.00033 -0.00028 0.00011
F29 -0.00005 -0.00073 0.00005
F30 0.00081 -0.00057 0.00008
F31 0.00142 0.00009 -0.00143
F32 0.00064 0.00003 0.00016
F33 0.00270 0.00034 -0.00252
F34 0.00219 0.00062 0.00378
F35 0.00402 0.00547 -0.00435
F36 0.00298 -0.00061 0.00216
F37 0.00017 -0.00054 0.00007
F38 -0.00061 -0.00062 -0.00003
F39 0.00259 0.00113 0.00119
F40 0.00094 0.00057 -0.00028
F41 -0.00181 -0.00178 0.00202
F42 0.00016 -0.00148 -0.00025
F43 0.00132 -0.00236 0.00482
F44 0.00132 0.00253 0.00189
Mo1 0.00292 -0.00156 -0.00043
Mo2 0.76276 -0.00124 0.00866
Mo3 -0.00849 0.00144 -0.00071
Mo4 -0.00917 -0.00075 -0.00329
Mo5 -0.01593 -0.00249 0.00148
Mo6 0.00445 0.00507 0.00211
Hf1 -0.01961 -0.00038 0.00167
Hf2 0.00207 0.00085 -0.00162

Mo2 moved by -0.00003 0.01500 0.00000; energy -96894.460671
F1 0.00453 -0.00811 0.00391
F2 0.00278 0.00166 0.00307
F3 -0.00839 -0.00373 -0.00916
F4 -0.00036 0.00180 -0.00042
F5 0.00176 -0.00025 -0.00452
F6 -0.13123 0.30695 0.09621
F7 0.00200 -0.01148 -0.00386
F8 -0.00491 -0.00156 -0.00553
F9 -0.00291 0.00672 0.00355
F10 -0.00012 -0.00415 0.00126
F11 -0.00880 -0.01575 0.01217
F12 -0.00605 -0.00822 0.00177
F13 0.00687 -0.00698 0.00805
F14 0.00381 0.00265 0.00489
F15 -0.11702 0.27511 0.07353
F16 -0.00518 -0.00486 -0.00673
F17 0.00521 -0.01511 -0.00216
F18 -0.00115 -0.00452 -0.00049
F19 0.06503 0.09849 -0.12181
F20 0.06842 0.04539 0.04548
F21 0.00353 -0.00961 -0.00326
F22 -0.00402 -0.00384 -0.00402
F23 0.05610 0.04008 0.03713
F24 0.06250 0.08945 -0.12267
F25 0.00338 -0.01334 -0.00718
F26 0.00459 -0.01335 0.00413
F27 0.00111 -0.00071 -0.00488
F28 0.00224 0.00180 -0.00683
F29 -0.00005 0.00016 -0.00017
F30 -0.00007 0.00012 0.00092
F31 0.00244 -0.00141 -0.00703
F32 0.00281 -0.00749 -0.00319
F33 0.00292 0.00578 -0.00821
F34 0.00184 0.00303 0.00086
F35 -0.00746 -0.01430 0.01432
F36 0.00150 -0.00659 0.00294
F37 -0.00151 0.00430 0.00351
F38 -0.00196 -0.00154 0.00574
F39 0.00149 -0.00418 0.00505
F40 -0.00463 -0.00812 0.01087
F41 -0.00002 0.00134 0.00337
F42 -0.00122 0.00207 0.00134
F43 -0.00398 -0.01507 0.00781
F44 0.00510 -0.00916 0.00273
Mo1 0.00111 0.03800 0.02637
Mo2 -0.00019 -0.87071 0.00002
Mo3 -0.00019 -0.01831 0.00381
Mo4 0.00367 0.01456 0.03680
Mo5 -0.00132 0.05781 -0.03635
Mo6 -0.00152 -0.00934 -0.02279
Hf1 -0.00201 0.05380 -0.03450
Hf2 -0.00039 0.04076 -0.00573

Mo2 moved by 0.00003 -0.01500 0.00000; energy -96894.460746
F1 -0.00519 0.01092 -0.00330
F2 -0.00326 -0.00099 -0.00415
F3 0.00865 0.00359 0.00927
F4 0.00034 -0.00105 0.00047
F5 -0.00161 0.00005 0.00582
F6 0.11874 -0.28505 -0.08721
F7 -0.00637 0.01599 0.00702
F8 0.00391 0.00185 0.00511
F9 0.00290 -0.00831 -0.00332
F10 0.00359 0.00523 -0.00609
F11 0.00554 0.01480 -0.00748
F12 0.00383 0.00992 -0.00875
F13 -0.00254 0.00241 -0.01130
F14 -0.00488 -0.00243 -0.00625
F15 0.12966 -0.29573 -0.08161
F16 0.00606 0.00629 0.00748
F17 -0.00583 0.01563 0.00187
F18 0.00078 0.00534 0.00048
F19 -0.06712 -0.09703 0.12496
F20 -0.07015 -0.04737 -0.04655
F21 -0.00352 0.01121 0.00306
F22 0.00472 0.00330 0.00493
F23 -0.05300 -0.03859 -0.03528
F24 -0.06035 -0.08973 0.11868
F25 -0.00332 0.01258 0.00719
F26 -0.00675 0.00809 -0.00788
F27 -0.00124 0.00051 0.00507
F28 -0.00259 -0.00236 0.00738
F29 -0.00084 -0.00155 -0.00051
F30 0.00043 -0.00094 -0.00091
F31 -0.00260 0.00063 0.00815
F32 -0.00267 0.00670 0.00352
F33 -0.00304 -0.00561 0.00693
F34 -0.00259 -0.00250 -0.00179
F35 0.00773 0.01531 -0.01529
F36 -0.00038 0.00633 -0.00156
F37 0.00213 -0.00479 -0.00322
F38 0.00133 0.00045 -0.00571
F39 -0.00096 0.00353 -0.00389
F40 0.00527 0.00923 -0.01083
F41 -0.00037 -0.00250 -0.00221
F42 0.00190 -0.00483 -0.00187
F43 0.00622 0.01343 -0.00091
F44 -0.00298 0.01446 0.00096
Mo1 -0.00307 -0.03871 -0.03047
Mo2 -0.00095 0.86599 0.00085
Mo3 0.00219 0.01908 0.00036
Mo4 -0.00285 -0.00960 -0.04043
Mo5 -0.00010 -0.06411 0.03476
Mo6 0.00298 0.01570 0.02400
Hf1 0.00016 -0.05587 0.03616
Hf2 0.00219 -0.03882 0.00441

Mo2 moved by -0.00009 -0.00547 0.01397; energy -96894.460732
F1 -0.00795 0.02134 0.00343
F2 -0.00550 0.00025 -0.00808
F3 -0.00298 -0.00422 -0.00297
F4 0.00263 -0.00700 -0.00486
F5 0.00025 -0.00125 -0.00037
F6 0.00599 -0.02186 0.02155
F7 -0.00397 0.00672 0.00594
F8 -0.00351 -0.00253 -0.00370
F9 0.00186 -0.00294 -0.00671
F10 0.00296 0.00125 -0.00725
F11 -0.00016 0.00406 0.01457
F12 0.00122 0.00620 -0.00675
F13 -0.00480 0.01852 0.00002
F14 -0.00641 -0.00023 -0.01056
F15 0.01231 -0.03675 0.01785
F16 0.00162 0.00042 0.00197
F17 -0.00414 0.01097 0.00308
F18 -0.00068 0.00045 0.00196
F19 -0.13520 -0.14987 0.27349
F20 0.12097 0.02480 0.10205
F21 0.00025 0.00007 -0.00138
F22 -0.00062 -0.00124 -0.00096
F23 0.12924 0.02004 0.11378
F24 -0.12710 -0.14066 0.27868
F25 0.00216 -0.00720 -0.00076
F26 -0.00375 0.00822 -0.00500
F27 0.00504 -0.01395 -0.00602
F28 0.00095 -0.00074 -0.00324
F29 -0.00638 -0.00258 -0.00830
F30 0.00465 0.00496 -0.01275
F31 -0.00179 -0.00396 0.00417
F32 0.00242 -0.00733 -0.00253
F33 0.00437 0.00040 -0.01284
F34 -0.01094 -0.00306 -0.01282
F35 0.00181 0.00500 0.00307
F36 0.00417 0.00450 0.00468
F37 -0.00054 0.00294 -0.00386
F38 0.00488 0.00686 -0.01452
F39 0.00329 0.00553 0.00077
F40 0.00322 0.00624 -0.00586
F41 0.00473 0.00692 -0.01786
F42 0.00162 -0.00328 -0.00469
F43 0.00534 0.00671 0.00524
F44 -0.00127 0.01038 0.00348
Mo1 -0.00311 0.00935 -0.00128
Mo2 0.00027 0.31444 -0.80834
Mo3 0.00351 0.00948 0.05975
Mo4 0.00046 0.03409 0.01323
Mo5 -0.00169 -0.05674 -0.00905
Mo6 0.00096 -0.01268 0.06071
Hf1 -0.00255 -0.05400 -0.01107
Hf2 0.00197 -0.01698 0.00107

Mo2 moved by 0.00009 0.00547 -0.01397; energy -96894.460636
F1 0.00736 -0.01878 -0.00293
F2 0.00501 0.00041 0.00698
F3 0.00331 0.00407 0.00314
F4 -0.00267 0.00781 0.00493
F5 -0.00009 0.00108 0.00164
F6 -0.00429 0.01856 -0.02285
F7 -0.00041 -0.00217 -0.00274
F8 0.00252 0.00281 0.00329
F9 -0.00190 0.00137 0.00697
F10 0.00049 -0.00018 0.00249
F11 -0.00332 -0.00518 -0.00970
F12 -0.00345 -0.00451 -0.00017
F13 0.00901 -0.02286 -0.00314
F14 0.00533 0.00047 0.00916
F15 -0.01399 0.04107 -0.01807
F16 -0.00078 0.00097 -0.00130
F17 0.00353 -0.01049 -0.00339
F18 0.00033 0.00039 -0.00203
F19 0.12165 0.13783 -0.25434
F20 -0.11836 -0.02279 -0.10290
F21 -0.00024 0.00154 0.00116
F22 0.00131 0.00069 0.00185
F23 -0.13199 -0.02237 -0.11298
F24 0.14168 0.15390 -0.30182
F25 -0.00212 0.00641 0.00068
F26 0.00163 -0.01348 0.00131
F27 -0.00513 0.01361 0.00621
F28 -0.00131 0.00017 0.00381
F29 0.00553 0.00121 0.00765
F30 -0.00430 -0.00578 0.01280
F31 0.00160 0.00316 -0.00297
F32 -0.00227 0.00652 0.00288
F33 -0.00452 -0.00014 0.01163
F34 0.01033 0.00364 0.01203
F35 -0.00141 -0.00383 -0.00428
F36 -0.00312 -0.00475 -0.00337
F37 0.00116 -0.00343 0.00416
F38 -0.00551 -0.00797 0.01457
F39 -0.00282 -0.00625 0.00032
F40 -0.00256 -0.00513 0.00583
F41 -0.00510 -0.00804 0.01882
F42 -0.00092 0.00049 0.00414
F43 -0.00310 -0.00839 0.00171
F44 0.00342 -0.00509 0.00024
Mo1 0.00115 -0.01002 -0.00257
Mo2 -0.00063 -0.31912 0.81575
Mo3 -0.00160 -0.00888 -0.05592
Mo4 0.00031 -0.02895 -0.01703
Mo5 0.00024 0.05053 0.00806
Mo6 0.00046 0.01903 -0.05927
Hf1 0.00082 0.05198 0.01225
Hf2 -0.00015 0.01892 -0.00256

Mo5 moved by 0.01500 0.00000 0.00002; energy -96894.461576
F1 0.07657 -0.12070 -0.04165
F2 -0.00277 0.00005 -0.00470
F3 0.00140 0.00035 0.00149
F4 0.00034 0.00000 -0.00002
F5 -0.00041 -0.00004 0.00076
F6 -0.00328 0.00545 -0.00047
F7 -0.00723 0.00369 0.00314
F8 -0.00032 0.00021 -0.00008
F9 0.00207 -0.00335 -0.00041
F10 0.00145 0.00037 -0.00231
F11 -0.00158 -0.00049 0.00255
F12 -0.00103 0.00051 -0.00333
F13 0.00238 -0.00253 -0.00174
F14 -0.00088 0.00017 -0.00101
F15 -0.00059 0.00064 -0.00010
F16 -0.00203 0.00130 -0.00128
F17 0.07364 -0.11454 -0.03743
F18 -0.00365 -0.00393 0.00339
F19 -0.00040 0.00035 -0.00048
F20 -0.00270 -0.00146 -0.00073
F21 -0.00348 0.00631 -0.00064
F22 -0.00202 -0.00169 -0.00022
F23 -0.00215 0.00058 -0.00148
F24 -0.00339 -0.00389 0.00308
F25 -0.00052 -0.00010 0.00002
F26 -0.00137 -0.00291 -0.00193
F27 -0.00002 0.00036 0.00027
F28 0.00012 -0.00015 0.00014
F29 -0.00026 -0.00071 -0.00019
F30 0.00038 -0.00053 0.00005
F31 0.00170 0.00119 -0.00167
F32 0.00033 -0.00043 0.00010
F33 0.00007 -0.00003 -0.00044
F34 0.00103 0.00112 0.00098
F35 0.06975 0.06069 -0.10322
F36 0.23113 0.06250 0.14981
F37 -0.00025 -0.00008 0.00031
F38 -0.00310 -0.00083 0.00196
F39 0.22483 0.05580 0.13780
F40 0.07063 0.06052 -0.10890
F41 -0.00084 -0.00042 0.00056
F42 -0.00121 0.00029 0.00098
F43 0.00083 0.00000 0.00500
F44 0.00276 -0.00108 0.00025
Mo1 0.01358 -0.00125 -0.00323
Mo2 0.01479 -0.00322 0.00067
Mo3 -0.00312 0.00161 0.00011
Mo4 -0.00331 0.00029 -0.00244
Mo5 -0.75171 -0.00539 0.00239
Mo6 0.01020 0.00190 0.00300
Hf1 -0.00324 -0.00026 -0.00055
Hf2 0.00693 0.00378 0.00196

Mo5 moved by -0.01500 0.00000 -0.00002; energy -96894.461592
F1 -0.07823 0.12019 0.04111
F2 0.00225 0.00061 0.00360
F3 -0.00111 -0.00050 -0.00136
F4 -0.00037 0.00078 0.00008
F5 0.00056 -0.00015 0.00054
F6 0.00340 -0.00514 0.00028
F7 0.00285 0.00083 0.00004
F8 -0.00068 0.00006 -0.00034
F9 -0.00207 0.00171 0.00060
F10 0.00201 0.00069 -0.00248
F11 -0.00187 -0.00056 0.00225
F12 -0.00121 0.00117 -0.00361
F13 0.00198 -0.00199 -0.00146
F14 -0.00019 0.00007 -0.00033
F15 0.00044 0.00020 -0.00022
F16 0.00287 0.00008 0.00196
F17 -0.07319 0.11788 0.03804
F18 0.00330 0.00472 -0.00343
F19 0.00061 0.00045 -0.00073
F20 0.00244 0.00163 0.00060
F21 0.00348 -0.00476 0.00044
F22 0.00273 0.00114 0.00113
F23 0.00320 -0.00083 0.00193
F24 0.00375 0.00451 -0.00363
F25 0.00056 -0.00069 -0.00008
F26 -0.00078 -0.00237 -0.00179
F27 -0.00009 -0.00063 -0.00007
F28 -0.00047 -0.00041 0.00041
F29 -0.00059 -0.00068 -0.00046
F30 -0.00004 -0.00030 0.00002
F31 -0.00190 -0.00199 0.00291
F32 -0.00018 -0.00040 0.00023
F33 -0.00022 0.00022 -0.00081
F34 -0.00172 -0.00056 -0.00184
F35 -0.06803 -0.06073 0.10409
F36 -0.21408 -0.05707 -0.13508
F37 0.00086 -0.00040 -0.00001
F38 0.00248 -0.00027 -0.00192
F39 -0.24139 -0.06203 -0.15045
F40 -0.07131 -0.05811 0.10655
F41 0.00047 -0.00072 0.00055
F42 0.00188 -0.00304 -0.00149
F43 0.00141 -0.00169 0.00192
F44 -0.00059 0.00639 0.00349
Mo1 -0.01554 0.00063 -0.00075
Mo2 -0.01562 -0.00200 0.00305
Mo3 0.00504 -0.00084 0.00384
Mo4 0.00414 0.00485 -0.00127
Mo5 0.75128 -0.00076 -0.00277
Mo6 -0.00872 0.00441 -0.00176
Hf1 0.00145 -0.00175 0.00198
Hf2 -0.00516 -0.00179 -0.00338

Mo5 moved by -0.00003 0.01500 0.00000; energy -96894.460554
F1 -0.12437 0.27677 0.08248
F2 0.00218 0.00328 0.00094
F3 0.00404 0.00241 0.00490
F4 0.00344 -0.01066 -0.00277
F5 -0.00490 -0.00860 0.01142
F6 0.00448 -0.00979 0.00310
F7 -0.00086 0.00540 -0.00554
F8 0.00230 0.00131 0.00334
F9 0.00366 -0.01437 -0.00786
F10 0.00402 0.00202 -0.00858
F11 -0.00242 -0.00776 0.00101
F12 -0.00285 -0.00179 -0.00736
F13 0.00557 -0.01153 -0.00349
F14 -0.00007 0.00110 -0.00044
F15 0.00584 -0.01602 -0.00172
F16 0.00168 -0.00578 0.00287
F17 -0.13503 0.30225 0.09096
F18 -0.00800 -0.01395 0.01438
F19 -0.00508 -0.00890 0.00954
F20 0.00068 -0.00378 0.00396
F21 0.00503 -0.00986 0.00350
F22 0.00148 -0.00429 0.00484
F23 0.00214 -0.00638 0.00294
F24 -0.00721 -0.01322 0.01354
F25 0.00529 -0.01652 -0.00167
F26 -0.00104 -0.00729 -0.00502
F27 -0.00193 0.00472 0.00349
F28 -0.00180 -0.00116 0.00577
F29 -0.00443 -0.00422 -0.00476
F30 0.00162 -0.00051 -0.00470
F31 0.00027 0.00198 0.00295
F32 -0.00141 0.00287 0.00127
F33 -0.00105 -0.00480 -0.00102
F34 -0.00551 -0.00511 -0.00677
F35 0.06719 0.10743 -0.13432
F36 0.06735 0.04692 0.04520
F37 -0.00006 0.00142 -0.00018
F38 0.00282 0.00546 -0.00784
F39 0.06325 0.04559 0.04072
F40 0.06370 0.09613 -0.12542
F41 -0.00033 0.00007 0.00151
F42 -0.00285 0.00645 0.00343
F43 -0.00130 -0.00785 -0.00359
F44 -0.00254 -0.00362 -0.00777
Mo1 -0.00163 0.06194 -0.03692
Mo2 -0.00105 0.05836 -0.03175
Mo3 0.00219 0.03994 0.02910
Mo4 -0.00145 -0.00994 -0.02384
Mo5 -0.00108 -0.88577 0.00312
Mo6 -0.00053 -0.01693 0.00170
Hf1 -0.00068 0.03156 0.01399
Hf2 0.00133 0.00507 0.02746

Mo5 moved by 0.00003 -0.01500 0.00000; energy -96894.460650
F1 0.13659 -0.29447 -0.09054
F2 -0.00271 -0.00262 -0.00210
F3 -0.00374 -0.00258 -0.00478
F4 -0.00346 0.01142 0.00284
F5 0.00505 0.00843 -0.01011
F6 -0.00440 0.01004 -0.00334
F7 -0.00355 -0.00079 0.00875
F8 -0.00329 -0.00103 -0.00374
F9 -0.00364 0.01277 0.00814
F10 -0.00057 -0.00094 0.00379
F11 -0.00100 0.00672 0.00375
F12 0.00063 0.00348 0.00041
F13 -0.00120 0.00701 0.00027
F14 -0.00102 -0.00087 -0.00093
F15 -0.00598 0.01681 0.00138
F16 -0.00078 0.00715 -0.00214
F17 0.12159 -0.28061 -0.08266
F18 0.00754 0.01466 -0.01432
F19 0.00529 0.00969 -0.01077
F20 -0.00094 0.00395 -0.00410
F21 -0.00500 0.01150 -0.00364
F22 -0.00077 0.00376 -0.00391
F23 -0.00114 0.00614 -0.00254
F24 0.00767 0.01392 -0.01418
F25 -0.00526 0.01578 0.00163
F26 -0.00112 0.00202 0.00130
F27 0.00183 -0.00499 -0.00331
F28 0.00144 0.00060 -0.00520
F29 0.00358 0.00283 0.00412
F30 -0.00128 -0.00034 0.00479
F31 -0.00049 -0.00279 -0.00170
F32 0.00156 -0.00368 -0.00094
F33 0.00088 0.00499 -0.00019
F34 0.00483 0.00569 0.00594
F35 -0.06930 -0.10603 0.13824
F36 -0.06763 -0.04921 -0.04477
F37 0.00069 -0.00194 0.00047
F38 -0.00342 -0.00658 0.00782
F39 -0.06104 -0.04439 -0.03847
F40 -0.06100 -0.09558 0.12139
F41 -0.00003 -0.00119 -0.00045
F42 0.00353 -0.00919 -0.00396
F43 0.00355 0.00617 0.01048
F44 0.00465 0.00893 0.01143
Mo1 -0.00032 -0.06262 0.03268
Mo2 0.00021 -0.06356 0.03568
Mo3 -0.00024 -0.03916 -0.02528
Mo4 0.00228 0.01509 0.02006
Mo5 -0.00033 0.87920 -0.00568
Mo6 0.00200 0.02328 -0.00018
Hf1 -0.00113 -0.03356 -0.01245
Hf2 0.00049 -0.00322 -0.02888

Mo5 moved by -0.00009 -0.00547 0.01397; energy -96894.460603
F1 0.00418 -0.02080 0.02309
F2 -0.01087 -0.00289 -0.01298
F3 -0.00520 -0.00025 -0.00870
F4 0.00022 -0.00053 -0.00110
F5 0.00288 0.00530 -0.00502
F6 -0.00726 0.02041 0.00330
F7 0.00341 -0.01280 -0.00836
F8 -0.00568 0.00031 -0.00782
F9 0.00243 -0.00807 -0.00086
F10 0.00323 0.00009 -0.00783
F11 -0.00219 0.00114 0.00587
F12 -0.00356 -0.00303 -0.00548
F13 0.00273 -0.00284 -0.00533
F14 -0.00651 -0.00206 -0.00864
F15 -0.00431 0.01195 0.00270
F16 0.00400 0.00515 0.00449
F17 0.00846 -0.02817 0.01934
F18 0.00110 0.00460 0.00403
F19 0.00322 0.00668 -0.00657
F20 0.00369 0.00651 0.00070
F21 -0.00721 0.02126 0.00306
F22 0.00353 0.00570 0.00078
F23 0.00411 0.00420 0.00423
F24 0.00153 0.00471 0.00350
F25 -0.00352 0.01071 0.00295
F26 -0.00004 -0.00721 -0.00390
F27 -0.00093 0.00324 -0.00383
F28 0.00508 0.00691 -0.01420
F29 -0.00147 -0.00180 -0.00176
F30 0.00023 -0.00183 -0.00062
F31 0.00584 0.00700 -0.01848
F32 0.00099 -0.00165 -0.00420
F33 -0.00081 -0.00034 0.00204
F34 0.00073 -0.00017 0.00117
F35 -0.13714 -0.16863 0.29460
F36 0.12221 0.02423 0.10780
F37 0.00308 -0.00729 -0.00500
F38 0.00392 -0.00008 -0.01205
F39 0.11956 0.01969 0.10550
F40 -0.12398 -0.14452 0.27121
F41 0.00413 0.00545 -0.01223
F42 0.00241 -0.00367 -0.00726
F43 0.00012 -0.00339 0.00569
F44 0.00257 -0.00396 0.00160
Mo1 -0.00226 -0.05420 -0.01110
Mo2 -0.00225 -0.05796 -0.00754
Mo3 -0.00108 0.01170 0.00173
Mo4 -0.00031 -0.01464 0.05770
Mo5 0.00844 0.32392 -0.82148
Mo6 0.00324 0.01132 0.05907
Hf1 -0.00173 0.00405 0.00107
Hf2 -0.00289 0.02660 0.01524

Mo5 moved by 0.00009 0.00547 -0.01397; energy -96894.460590
F1 -0.00659 0.02713 -0.02165
F2 0.01048 0.00360 0.01196
F3 0.00548 0.00010 0.00878
F4 -0.00025 0.00130 0.00115
F5 -0.00271 -0.00547 0.00626
F6 0.00728 -0.01996 -0.00343
F7 -0.00776 0.01722 0.01154
F8 0.00467 -0.00005 0.00739
F9 -0.00242 0.00644 0.00104
F10 0.00022 0.00095 0.00305
F11 -0.00125 -0.00220 -0.00106
F12 0.00132 0.00470 -0.00144
F13 0.00163 -0.00167 0.00215
F14 0.00545 0.00231 0.00730
F15 0.00416 -0.01113 -0.00302
F16 -0.00316 -0.00376 -0.00383
F17 -0.00740 0.02503 -0.02043
F18 -0.00143 -0.00372 -0.00418
F19 -0.00304 -0.00591 0.00541
F20 -0.00390 -0.00629 -0.00078
F21 0.00730 -0.01982 -0.00332
F22 -0.00288 -0.00629 0.00009
F23 -0.00305 -0.00447 -0.00376
F24 -0.00119 -0.00415 -0.00393
F25 0.00356 -0.01148 -0.00301
F26 -0.00210 0.00192 0.00021
F27 0.00082 -0.00351 0.00402
F28 -0.00543 -0.00750 0.01477
F29 0.00060 0.00041 0.00109
F30 0.00012 0.00101 0.00067
F31 -0.00603 -0.00777 0.01953
F32 -0.00083 0.00080 0.00451
F33 0.00066 0.00054 -0.00330
F34 -0.00144 0.00072 -0.00206
F35 0.12383 0.15535 -0.27370
F36 -0.11797 -0.02255 -0.10699
F37 -0.00247 0.00684 0.00531
F38 -0.00454 -0.00095 0.01208
F39 -0.12205 -0.02221 -0.10368
F40 0.13852 0.15884 -0.29321
F41 -0.00450 -0.00656 0.01332
F42 -0.00176 0.00094 0.00677
F43 0.00212 0.00171 0.00126
F44 -0.00040 0.00925 0.00216
Mo1 0.00029 0.05357 0.00742
Mo2 0.00144 0.05272 0.01093
Mo3 0.00302 -0.01090 0.00232
Mo4 0.00111 0.01976 -0.06121
Mo5 -0.01021 -0.32904 0.81993
Mo6 -0.00186 -0.00513 -0.05786
Hf1 -0.00006 -0.00608 0.00030
Hf2 0.00467 -0.02454 -0.01675

Hf1 moved by 0.01500 0.00000 0.00002; energy -96894.463908
F1 -0.00016 0.00124 0.00026
F2 -0.00001 0.00035 -0.00011
F3 0.00032 0.00007 0.00012
F4 0.00011 0.00031 0.00020
F5 -0.00061 -0.00018 0.00143
F6 -0.00064 0.00026 0.00008
F7 -0.00680 0.00357 0.00607
F8 -0.00026 0.00032 -0.00006
F9 0.00030 -0.00130 0.00009
F10 -0.00282 0.00281 0.00169
F11 0.07382 0.05090 -0.13296
F12 -0.00257 -0.00295 -0.01258
F13 0.07780 -0.12879 -0.06317
F14 -0.00130 -0.00111 -0.00177
F15 -0.00559 0.00876 -0.00194
F16 -0.00031 0.00084 -0.00120
F17 0.00073 -0.00105 -0.00070
F18 -0.00210 0.00053 0.00158
F19 -0.00548 -0.00688 0.00389
F20 -0.00309 0.00069 -0.00195
F21 -0.00071 0.00183 0.00046
F22 0.00061 0.00004 0.00081
F23 -0.00240 -0.00179 -0.00071
F24 -0.00048 0.00035 -0.00011
F25 -0.00125 0.00120 0.00123
F26 0.09890 0.00757 0.07825
F27 -0.00017 0.00053 0.00020
F28 -0.00012 -0.00012 0.00033
F29 0.00037 -0.00058 0.00082
F30 0.00113 -0.00002 -0.00102
F31 0.00041 0.00055 -0.00035
F32 0.00037 -0.00118 0.00021
F33 -0.00007 -0.00025 -0.00018
F34 -0.00022 0.00018 -0.00026
F35 0.00027 0.00058 -0.00050
F36 0.00129 0.00049 0.00154
F37 -0.00158 0.00071 0.00139
F38 -0.00101 -0.00089 0.00100
F39 0.00042 -0.00028 0.00071
F40 0.00048 0.00067 0.00001
F41 -0.00147 -0.00090 0.00258
F42 -0.00035 -0.00076 0.00025
F43 0.09261 0.04155 0.06452
F44 -0.00030 -0.00107 -0.00738
Mo1 0.00498 -0.00337 -0.00469
Mo2 0.01829 -0.00360 -0.00032
Mo3 -0.00127 0.00100 0.00049
Mo4 -0.00076 0.00122 -0.00121
Mo5 -0.00307 -0.00294 -0.00149
Mo6 0.00677 0.00365 -0.00319
Hf1 -0.44084 0.03505 0.08787
Hf2 0.10789 -0.00771 -0.02012

Hf1 moved by -0.01500 0.00000 -0.00002; energy -96894.463935
F1 -0.00053 0.00155 0.00029
F2 -0.00047 0.00032 -0.00098
F3 -0.00002 -0.00021 0.00002
F4 -0.00014 0.00048 -0.00014
F5 0.00077 0.00000 -0.00016
F6 0.00074 0.00001 -0.00025
F7 0.00240 0.00105 -0.00286
F8 -0.00075 -0.00003 -0.00036
F9 -0.00030 -0.00032 0.00012
F10 0.00630 -0.00169 -0.00655
F11 -0.07715 -0.05047 0.13380
F12 0.00028 0.00447 0.00574
F13 -0.07355 0.12808 0.06184
F14 0.00026 0.00134 0.00044
F15 0.00546 -0.00808 0.00169
F16 0.00113 0.00054 0.00188
F17 -0.00136 0.00155 0.00041
F18 0.00174 0.00029 -0.00162
F19 0.00566 0.00752 -0.00504
F20 0.00279 -0.00053 0.00181
F21 0.00072 -0.00022 -0.00067
F22 0.00009 -0.00058 0.00009
F23 0.00348 0.00154 0.00117
F24 0.00085 0.00022 -0.00041
F25 0.00129 -0.00200 -0.00129
F26 -0.09231 -0.01376 -0.07516
F27 0.00005 -0.00076 0.00001
F28 -0.00022 -0.00043 0.00020
F29 -0.00124 -0.00080 -0.00149
F30 -0.00078 -0.00081 0.00107
F31 -0.00060 -0.00132 0.00154
F32 -0.00022 0.00038 0.00011
F33 -0.00007 0.00046 -0.00110
F34 -0.00049 0.00037 -0.00063
F35 0.00010 0.00056 -0.00060
F36 -0.00022 -0.00072 -0.00020
F37 0.00219 -0.00121 -0.00110
F38 0.00039 -0.00020 -0.00099
F39 0.00011 -0.00036 0.00043
F40 0.00016 0.00043 0.00002
F41 0.00109 -0.00025 -0.00146
F42 0.00103 -0.00200 -0.00078
F43 -0.09911 -0.04857 -0.06191
F44 0.00250 0.00617 0.01113
Mo1 -0.00693 0.00270 0.00075
Mo2 -0.01911 -0.00143 0.00395
Mo3 0.00322 -0.00026 0.00354
Mo4 0.00157 0.00380 -0.00245
Mo5 0.00163 -0.00343 0.00014
Mo6 -0.00534 0.00272 0.00444
Hf1 0.43905 -0.03434 -0.08752
Hf2 -0.10608 0.00832 0.01922

Hf1 moved by -0.00003 0.01500 0.00000; energy -96894.463126
F1 0.00274 -0.00707 -0.00195
F2 -0.00349 -0.00076 -0.00434
F3 -0.00192 -0.00408 -0.00147
F4 -0.00134 0.00359 0.00252
F5 0.00010 0.00054 0.00038
F6 0.00494 -0.01332 -0.00159
F7 -0.00069 -0.01165 0.00011
F8 -0.00124 -0.00258 -0.00020
F9 -0.00141 0.00236 0.00186
F10 -0.00258 -0.00581 0.01450
F11 0.04921 0.06355 -0.10001
F12 0.00843 0.03836 -0.02785
F13 -0.13660 0.27458 0.11595
F14 -0.00721 -0.00192 -0.00814
F15 0.00647 -0.01039 0.00503
F16 0.00085 0.00282 -0.00027
F17 0.00332 -0.01092 -0.00597
F18 0.00237 0.00474 -0.00729
F19 -0.01069 -0.01622 0.01427
F20 0.00063 -0.00527 0.00188
F21 -0.00001 0.00099 -0.00078
F22 0.00016 0.00030 -0.00020
F23 0.00304 -0.00264 0.00515
F24 -0.00464 -0.00752 0.01027
F25 -0.00217 0.00566 0.00223
F26 -0.02810 0.04092 -0.01438
F27 0.00388 -0.01162 -0.00314
F28 -0.00168 -0.00423 0.00312
F29 0.00336 0.00100 0.00477
F30 -0.00074 0.00019 0.00464
F31 -0.00355 -0.00889 0.00656
F32 0.00373 -0.01078 0.00028
F33 -0.00185 -0.00092 0.00515
F34 0.00261 0.00147 0.00321
F35 -0.00102 -0.00426 0.00054
F36 -0.00362 -0.00484 -0.00438
F37 0.00064 0.00168 -0.00247
F38 0.00148 0.00129 -0.00528
F39 -0.00283 -0.00321 -0.00250
F40 0.00119 -0.00017 -0.00300
F41 0.00199 -0.00019 -0.00626
F42 0.00228 -0.00604 -0.00296
F43 0.07378 0.06653 0.03457
F44 0.00499 0.05364 0.02214
Mo1 -0.00091 -0.01418 0.00467
Mo2 -0.00109 0.05227 -0.03383
Mo3 -0.00022 -0.00837 -0.02158
Mo4 0.00052 0.04231 -0.00543
Mo5 0.00000 0.02938 0.01746
Mo6 0.00347 0.00722 0.02978
Hf1 0.04071 -0.54633 0.00845
Hf2 -0.00725 0.02881 -0.05409

Hf1 moved by 0.00003 -0.01500 0.00000; energy -96894.463200
F1 -0.00343 0.00984 0.00251
F2 0.00301 0.00144 0.00324
F3 0.00220 0.00392 0.00159
F4 0.00131 -0.00280 -0.00247
F5 0.00007 -0.00071 0.00085
F6 -0.00484 0.01362 0.00144
F7 -0.00356 0.01611 0.00301
F8 0.00022 0.00286 -0.00025
F9 0.00140 -0.00396 -0.00164
F10 0.00600 0.00683 -0.01932
F11 -0.05198 -0.06521 0.10314
F12 -0.01151 -0.03738 0.02253
F13 0.13020 -0.26357 -0.10983
F14 0.00610 0.00217 0.00675
F15 -0.00655 0.01127 -0.00521
F16 -0.00007 -0.00146 0.00088
F17 -0.00394 0.01145 0.00574
F18 -0.00272 -0.00394 0.00723
F19 0.01062 0.01677 -0.01527
F20 -0.00083 0.00541 -0.00193
F21 0.00004 0.00057 0.00055
F22 0.00051 -0.00086 0.00106
F23 -0.00196 0.00241 -0.00465
F24 0.00499 0.00810 -0.01076
F25 0.00223 -0.00648 -0.00231
F26 0.02559 -0.04607 0.01043
F27 -0.00399 0.01133 0.00331
F28 0.00135 0.00369 -0.00262
F29 -0.00423 -0.00239 -0.00544
F30 0.00107 -0.00105 -0.00455
F31 0.00338 0.00816 -0.00542
F32 -0.00358 0.00999 0.00002
F33 0.00171 0.00113 -0.00640
F34 -0.00330 -0.00092 -0.00408
F35 0.00138 0.00538 -0.00161
F36 0.00471 0.00462 0.00576
F37 -0.00004 -0.00209 0.00278
F38 -0.00211 -0.00237 0.00530
F39 0.00337 0.00256 0.00366
F40 -0.00056 0.00125 0.00306
F41 -0.00234 -0.00094 0.00731
F42 -0.00160 0.00330 0.00243
F43 -0.07443 -0.06853 -0.02866
F44 -0.00042 -0.05395 -0.01948
Mo1 -0.00102 0.01362 -0.00835
Mo2 0.00026 -0.05740 0.03702
Mo3 0.00219 0.00910 0.02550
Mo4 0.00028 -0.03727 0.00194
Mo5 -0.00144 -0.03574 -0.01896
Mo6 -0.00201 -0.00107 -0.02846
Hf1 -0.03070 0.53546 -0.01443
Hf2 0.00904 -0.02615 0.05318

Hf1 moved by -0.00009 -0.00547 0.01397; energy -96894.463318
F1 -0.00076 0.00255 -0.00027
F2 -0.00299 -0.00199 -0.00362
F3 0.00155 0.00193 0.00155
F4 -0.00065 0.00320 -0.00282
F5 0.00330 0.00303 -0.00817
F6 -0.00382 0.01058 0.00319
F7 -0.00723 0.01622 0.01224
F8 -0.00086 0.00131 -0.00125
F9 0.00060 -0.00124 -0.00311
F10 0.00073 0.00839 -0.00539
F11 -0.14496 -0.11788 0.29151
F12 0.00775 -0.01081 0.05341
F13 -0.01204 0.00744 0.02784
F14 -0.00455 -0.00403 -0.00449
F15 -0.01036 0.02368 0.00214
F16 -0.00856 -0.00287 -0.00963
F17 0.00045 -0.00239 0.00041
F18 0.00222 -0.00072 -0.00624
F19 0.00207 0.00530 0.00410
F20 0.00422 0.00410 0.00447
F21 0.00233 -0.00569 -0.00418
F22 -0.00434 -0.00221 -0.00510
F23 0.00324 0.00514 0.00067
F24 0.00300 0.00580 -0.00551
F25 0.00176 -0.00378 -0.00527
F26 0.08462 -0.01284 0.08498
F27 -0.00144 0.00360 0.00193
F28 0.00085 0.00123 -0.00242
F29 -0.00479 -0.00058 -0.00768
F30 0.00472 0.00558 -0.01465
F31 0.00101 0.00326 -0.00061
F32 -0.00268 0.00774 0.00003
F33 0.00426 0.00591 -0.01243
F34 -0.00428 0.00035 -0.00622
F35 0.00022 0.00165 0.00009
F36 0.00198 0.00060 0.00250
F37 0.00411 -0.01044 -0.00493
F38 0.00080 -0.00045 -0.00346
F39 -0.00008 -0.00052 -0.00020
F40 0.00034 -0.00019 -0.00049
F41 -0.00124 -0.00333 0.00292
F42 0.00216 -0.00704 -0.00301
F43 0.01054 -0.01345 0.05142
F44 0.01644 -0.02473 0.02523
Mo1 0.00223 0.01305 0.03850
Mo2 -0.00111 -0.05532 -0.00951
Mo3 0.00024 -0.01391 0.04759
Mo4 0.00122 -0.01672 -0.00058
Mo5 -0.00215 -0.00271 -0.00203
Mo6 0.00213 0.02793 0.01624
Hf1 0.06291 0.20520 -0.47596
Hf2 -0.01505 -0.05886 -0.06365

Hf1 moved by 0.00009 0.00547 -0.01397; energy -96894.463198
F1 0.00009 0.00019 0.00081
F2 0.00251 0.00266 0.00254
F3 -0.00125 -0.00208 -0.00140
F4 0.00062 -0.00241 0.00288
F5 -0.00314 -0.00320 0.00946
F6 0.00394 -0.01033 -0.00339
F7 0.00288 -0.01175 -0.00902
F8 -0.00014 -0.00103 0.00084
F9 -0.00059 -0.00041 0.00330
F10 0.00258 -0.00732 0.00082
F11 0.15494 0.12498 -0.30755
F12 -0.01224 0.00919 -0.05613
F13 0.01770 -0.01342 -0.03270
F14 0.00350 0.00424 0.00319
F15 0.01044 -0.02322 -0.00252
F16 0.00955 0.00434 0.01045
F17 -0.00105 0.00283 -0.00075
F18 -0.00259 0.00163 0.00616
F19 -0.00184 -0.00446 -0.00550
F20 -0.00454 -0.00394 -0.00467
F21 -0.00233 0.00736 0.00398
F22 0.00506 0.00169 0.00601
F23 -0.00228 -0.00548 -0.00028
F24 -0.00262 -0.00522 0.00493
F25 -0.00176 0.00305 0.00527
F26 -0.08221 0.00768 -0.08706
F27 0.00133 -0.00383 -0.00172
F28 -0.00120 -0.00179 0.00298
F29 0.00393 -0.00080 0.00700
F30 -0.00437 -0.00639 0.01459
F31 -0.00122 -0.00405 0.00183
F32 0.00283 -0.00851 0.00031
F33 -0.00442 -0.00573 0.01121
F34 0.00357 0.00019 0.00533
F35 0.00015 -0.00053 -0.00120
F36 -0.00093 -0.00086 -0.00119
F37 -0.00347 0.00987 0.00522
F38 -0.00143 -0.00066 0.00351
F39 0.00059 -0.00014 0.00132
F40 0.00031 0.00130 0.00048
F41 0.00084 0.00217 -0.00175
F42 -0.00148 0.00428 0.00249
F43 -0.00816 0.01157 -0.04415
F44 -0.01432 0.03048 -0.02179
Mo1 -0.00428 -0.01401 -0.04258
Mo2 0.00031 0.05048 0.01372
Mo3 0.00170 0.01468 -0.04353
Mo4 -0.00040 0.02174 -0.00320
Mo5 0.00071 -0.00355 0.00084
Mo6 -0.00069 -0.02150 -0.01515
Hf1 -0.08191 -0.21096 0.49491
Hf2 0.01688 0.06102 0.06099
```

The force constants are Φ(iα, jβ) = −ΔF(jβ)/Δu(iα), with the forces at rest taken off. In the first cell the force on F1 changes by -0.11341 eV/Å along its shift, so its spring that way is 0.11341/0.015 = 7.560 eV/Å² from this one sense. The two senses are averaged, and symmetry supplies the other atoms.

An exact Φ is symmetric, and each row sums to zero over the atoms, since moving the whole crystal costs nothing. The raw one is asymmetric by 0.0023 eV/Å² in root mean square and 0.065 at most, and its sums miss zero by up to 0.0033. Both faults were taken out. That repair, weighted by the masses and applied to a mode's eigenvector, measures the mode's noise, which is taken as no less than the root-mean-square asymmetry divided by the mode's mean mass, weighted by the squared displacements. For the lowest mode its size is 7.96e-05 eV/Å²/amu, which is worth 521.47 × √7.96e-05 = 4.7 cm⁻¹. A mode whose frequency is under its own noise can't be told from zero.

Each site's own block of Φ gives the springs that hold it when all other atoms stand still, and the frequencies at which it would rattle alone:

| Site | Atoms | Principal springs (eV/Å²) | Lone frequencies (cm⁻¹) |
| --- | --- | --- | --- |
| F1 | 2 | 2.75 3.17 29.52 | 198 213 650 |
| F2 | 2 | 2.81 3.00 29.14 | 200 207 646 |
| F3 | 2 | 2.76 3.36 29.45 | 199 219 649 |
| F4 | 2 | 2.80 3.28 30.07 | 200 217 656 |
| F5 | 2 | 2.65 3.16 29.53 | 195 213 650 |
| F6 | 2 | 2.73 3.10 29.82 | 198 211 653 |
| F7 | 2 | 1.39 2.11 28.34 | 141 174 637 |
| F8 | 2 | 2.73 3.30 29.40 | 198 217 649 |
| F9 | 2 | 2.82 3.07 29.41 | 201 210 649 |
| F10 | 2 | 1.41 2.10 28.37 | 142 173 637 |
| F12 | 2 | 2.95 8.89 15.47 | 205 357 471 |
| F14 | 2 | 2.80 2.91 29.01 | 200 204 644 |
| F15 | 2 | 2.99 3.11 28.27 | 207 211 636 |
| F16 | 2 | 2.83 2.88 28.99 | 201 203 644 |
| F17 | 2 | 2.78 3.09 29.42 | 199 210 649 |
| F18 | 2 | 2.80 3.10 29.35 | 200 211 648 |
| F19 | 2 | 2.97 3.14 28.23 | 206 212 636 |
| F22 | 2 | 2.87 3.00 29.15 | 203 207 646 |
| F24 | 2 | 2.79 3.16 29.88 | 200 213 654 |
| F26 | 2 | 2.94 8.91 15.45 | 205 357 470 |
| F35 | 2 | 2.81 3.23 30.04 | 201 215 656 |
| F38 | 2 | 2.73 3.06 29.65 | 198 209 651 |
| Mo1 | 2 | 50.04 58.48 59.00 | 377 407 409 |
| Mo2 | 2 | 50.86 57.89 58.18 | 380 405 406 |
| Mo5 | 2 | 50.09 58.43 59.07 | 377 407 409 |
| Hf1 | 2 | 24.95 36.37 38.49 | 195 235 242 |

### The modes

Dividing Φ by the square roots of the two masses gives the dynamical matrix, whose eigenvalues are the squared frequencies. Three are the crystal's rigid translations, which leaves 153 optical modes. The matrix was first split by the point group's representations, so that each mode has a label however close two frequencies lie. By symmetry the optical modes are 78Ag, allowed in Raman spectra alone; 75Au, allowed in infrared spectra alone.

For the highest mode the eigenvalue is 2.2197 eV/Å²/amu, and 521.47 × √2.2197 = 776.9 cm⁻¹. These are transverse frequencies, without the field of a long polar wave. The number of atoms that take part is the inverse of the sum of the squares of their shares of the kinetic energy.

| Mode | cm⁻¹ | THz | Symmetry | Allowed in | Atoms taking part | Kinetic energy and motion |
| --- | --- | --- | --- | --- | --- | --- |
| 1 | 29.8 | 0.89 | Au | infrared | 6.8 | Hf 53%, F 34% |
| 2 | 33.4 | 1.00 | Au | infrared | 14.8 | F 43%, Hf 29%, Mo 27% |
| 3 | 35.7 | 1.07 | Ag | Raman | 17.2 | F 56%, Mo 44% |
| 4 | 38.0 | 1.14 | Au | infrared | 22.2 | F 55%, Mo 38% |
| 5 | 39.1 | 1.17 | Ag | Raman | 20.1 | F 56%, Mo 43% |
| 6 | 40.8 | 1.22 | Au | infrared | 25.0 | F 55%, Mo 41% |
| 7 | 41.4 | 1.24 | Ag | Raman | 21.4 | F 55%, Mo 44% |
| 8 | 43.1 | 1.29 | Au | infrared | 11.8 | F 42%, Hf 36%, Mo 22% |
| 9 | 45.5 | 1.37 | Ag | Raman | 10.4 | Hf 41%, F 37%, Mo 22% |
| 10 | 47.4 | 1.42 | Au | infrared | 23.0 | F 57%, Mo 39% |
| 11 | 48.6 | 1.46 | Ag | Raman | 25.7 | F 54%, Mo 38% |
| 12 | 50.4 | 1.51 | Ag | Raman | 19.7 | F 57%, Mo 43% |
| 13 | 56.6 | 1.70 | Au | infrared | 24.3 | F 52%, Mo 33% |
| 14 | 60.1 | 1.80 | Ag | Raman | 19.2 | F 48%, Mo 36%, Hf 16% |
| 15 | 60.3 | 1.81 | Au | infrared | 29.7 | F 67%, Mo 27% |
| 16 | 63.1 | 1.89 | Ag | Raman | 20.1 | F 52%, Mo 37% |
| 17 | 63.2 | 1.89 | Au | infrared | 33.0 | F 71%, Mo 24% |
| 18 | 64.0 | 1.92 | Ag | Raman | 21.7 | F 54%, Mo 45% |
| 19 | 65.8 | 1.97 | Au | infrared | 23.8 | F 62%, Mo 35% |
| 20 | 70.8 | 2.12 | Ag | Raman | 22.9 | F 58%, Mo 42% |
| 21 | 74.4 | 2.23 | Ag | Raman | 29.7 | F 92% |
| 22 | 78.3 | 2.35 | Au | infrared | 33.6 | F 94% |
| 23 | 80.1 | 2.40 | Au | infrared | 24.1 | F 96% |
| 24 | 82.5 | 2.47 | Ag | Raman | 18.6 | F 96% |
| 25 | 83.0 | 2.49 | Au | infrared | 30.1 | F 98% |
| 26 | 84.8 | 2.54 | Au | infrared | 21.8 | F 98% |
| 27 | 84.8 | 2.54 | Ag | Raman | 17.9 | F 94% |
| 28 | 86.0 | 2.58 | Ag | Raman | 24.0 | F 97% |
| 29 | 87.1 | 2.61 | Au | infrared | 27.1 | F 98% |
| 30 | 89.6 | 2.69 | Au | infrared | 31.9 | F 97% |
| 31 | 90.3 | 2.71 | Ag | Raman | 33.7 | F 97% |
| 32 | 92.1 | 2.76 | Ag | Raman | 28.9 | F 95% |
| 33 | 93.6 | 2.81 | Au | infrared | 22.0 | F 96% |
| 34 | 94.7 | 2.84 | Au | infrared | 20.0 | F 96% |
| 35 | 96.2 | 2.88 | Ag | Raman | 28.1 | F 96% |
| 36 | 96.8 | 2.90 | Ag | Raman | 31.4 | F 97% |
| 37 | 98.2 | 2.94 | Ag | Raman | 31.1 | F 98% |
| 38 | 117.9 | 3.53 | Au | infrared | 22.7 | F 100% |
| 39 | 119.2 | 3.57 | Ag | Raman | 12.0 | F 81%, Hf 16% |
| 40 | 122.7 | 3.68 | Au | infrared | 7.7 | F 97% |
| 41 | 123.0 | 3.69 | Ag | Raman | 8.2 | F 90% |
| 42 | 131.8 | 3.95 | Ag | Raman | 14.6 | F 86% |
| 43 | 132.5 | 3.97 | Au | infrared | 26.2 | F 99% |
| 44 | 133.8 | 4.01 | Ag | Raman | 24.4 | F 96% |
| 45 | 135.1 | 4.05 | Au | infrared | 25.3 | F 98% |
| 46 | 136.8 | 4.10 | Ag | Raman | 6.3 | Hf 52%, F 47% |
| 47 | 137.8 | 4.13 | Au | infrared | 15.9 | F 99% |
| 48 | 139.1 | 4.17 | Ag | Raman | 22.6 | F 98% |
| 49 | 141.3 | 4.24 | Au | infrared | 24.0 | F 99% |
| 50 | 142.3 | 4.27 | Ag | Raman | 23.2 | F 97% |
| 51 | 143.8 | 4.31 | Au | infrared | 25.9 | F 99% |
| 52 | 145.7 | 4.37 | Ag | Raman | 19.2 | F 97% |
| 53 | 147.9 | 4.43 | Ag | Raman | 22.9 | F 99% |
| 54 | 149.3 | 4.48 | Au | infrared | 25.4 | F 99% |
| 55 | 150.2 | 4.50 | Au | infrared | 25.2 | F 98% |
| 56 | 150.8 | 4.52 | Ag | Raman | 36.4 | F 98% |
| 57 | 152.3 | 4.57 | Au | infrared | 15.0 | F 96% |
| 58 | 154.3 | 4.63 | Ag | Raman | 28.6 | F 98% |
| 59 | 155.0 | 4.65 | Ag | Raman | 21.6 | F 97% |
| 60 | 159.5 | 4.78 | Au | infrared | 19.2 | F 100% |
| 61 | 162.4 | 4.87 | Ag | Raman | 13.6 | F 75%, Hf 23% |
| 62 | 164.3 | 4.93 | Au | infrared | 25.1 | F 100% |
| 63 | 165.2 | 4.95 | Ag | Raman | 25.5 | F 93% |
| 64 | 175.7 | 5.27 | Ag | Raman | 7.3 | F 61%, Hf 39% |
| 65 | 181.1 | 5.43 | Au | infrared | 7.6 | F 86% |
| 66 | 197.8 | 5.93 | Au | infrared | 8.2 | F 90% |
| 67 | 201.7 | 6.05 | Ag | Raman | 11.4 | F 86% |
| 68 | 217.3 | 6.51 | Ag | Raman | 8.5 | F 95% |
| 69 | 235.6 | 7.06 | Au | infrared | 23.1 | F 71%, Mo 29% |
| 70 | 239.0 | 7.16 | Au | infrared | 32.8 | F 73%, Mo 27% |
| 71 | 239.5 | 7.18 | Ag | Raman | 21.0 | F 73%, Mo 27% |
| 72 | 239.7 | 7.19 | Au | infrared | 29.4 | F 73%, Mo 27% |
| 73 | 241.0 | 7.22 | Au | infrared | 29.0 | F 73%, Mo 26% |
| 74 | 241.9 | 7.25 | Ag | Raman | 26.9 | F 74%, Mo 26% |
| 75 | 245.5 | 7.36 | Au | infrared | 31.2 | F 76%, Mo 24% |
| 76 | 245.7 | 7.36 | Ag | Raman | 30.9 | F 75%, Mo 25% |
| 77 | 247.8 | 7.43 | Ag | Raman | 32.3 | F 76%, Mo 23% |
| 78 | 252.5 | 7.57 | Au | infrared | 38.1 | F 78%, Mo 22% |
| 79 | 254.3 | 7.62 | Ag | Raman | 25.2 | F 78%, Mo 22% |
| 80 | 254.6 | 7.63 | Au | infrared | 38.3 | F 79%, Mo 21% |
| 81 | 255.8 | 7.67 | Ag | Raman | 30.3 | F 80%, Mo 19% |
| 82 | 256.6 | 7.69 | Au | infrared | 29.2 | F 78%, Mo 21% |
| 83 | 261.4 | 7.84 | Ag | Raman | 33.1 | F 79%, Mo 21% |
| 84 | 263.9 | 7.91 | Ag | Raman | 33.2 | F 79%, Mo 21% |
| 85 | 266.2 | 7.98 | Au | infrared | 32.8 | F 79%, Mo 21% |
| 86 | 268.5 | 8.05 | Ag | Raman | 29.6 | F 80%, Mo 20% |
| 87 | 278.6 | 8.35 | Au | infrared | 5.7 | F 97% |
| 88 | 297.5 | 8.92 | Au | infrared | 6.2 | F 97%; stretches Hf–F |
| 89 | 303.9 | 9.11 | Au | infrared | 27.0 | F 100% |
| 90 | 304.7 | 9.13 | Ag | Raman | 18.6 | F 100% |
| 91 | 305.8 | 9.17 | Au | infrared | 26.3 | F 100% |
| 92 | 306.0 | 9.17 | Au | infrared | 24.9 | F 100% |
| 93 | 308.2 | 9.24 | Ag | Raman | 27.0 | F 100% |
| 94 | 308.4 | 9.25 | Au | infrared | 25.6 | F 100% |
| 95 | 308.7 | 9.26 | Ag | Raman | 19.5 | F 100% |
| 96 | 309.3 | 9.27 | Au | infrared | 28.7 | F 100% |
| 97 | 309.9 | 9.29 | Ag | Raman | 22.5 | F 100% |
| 98 | 311.1 | 9.33 | Au | infrared | 18.6 | F 100% |
| 99 | 311.8 | 9.35 | Ag | Raman | 13.1 | F 100% |
| 100 | 312.2 | 9.36 | Ag | Raman | 30.1 | F 100% |
| 101 | 312.5 | 9.37 | Au | infrared | 22.2 | F 100% |
| 102 | 313.5 | 9.40 | Au | infrared | 21.1 | F 100% |
| 103 | 313.6 | 9.40 | Ag | Raman | 26.8 | F 100% |
| 104 | 315.1 | 9.45 | Au | infrared | 12.4 | F 100% |
| 105 | 316.5 | 9.49 | Ag | Raman | 21.7 | F 100% |
| 106 | 320.3 | 9.60 | Ag | Raman | 32.8 | F 100% |
| 107 | 344.9 | 10.34 | Au | infrared | 5.3 | F 93%; stretches Hf–F |
| 108 | 351.8 | 10.55 | Ag | Raman | 4.4 | F 98%; stretches Hf–F |
| 109 | 387.3 | 11.61 | Ag | Raman | 4.1 | F 100%; stretches Hf–F |
| 110 | 458.9 | 13.76 | Au | infrared | 5.6 | F 85%, Hf 15%; stretches Hf–F |
| 111 | 494.1 | 14.81 | Ag | Raman | 4.3 | F 97%; stretches Hf–F |
| 112 | 503.0 | 15.08 | Ag | Raman | 4.7 | F 92%; stretches Hf–F |
| 113 | 527.0 | 15.80 | Au | infrared | 5.1 | F 94%; stretches Hf–F |
| 114 | 634.2 | 19.01 | Ag | Raman | 8.6 | F 98%; stretches Mo–F |
| 115 | 635.8 | 19.06 | Au | infrared | 10.8 | F 98%; stretches Mo–F |
| 116 | 641.2 | 19.22 | Ag | Raman | 13.4 | F 100%; stretches Mo–F |
| 117 | 641.6 | 19.23 | Au | infrared | 16.9 | F 100%; stretches Mo–F |
| 118 | 642.7 | 19.27 | Au | infrared | 22.7 | F 100%; stretches Mo–F |
| 119 | 643.1 | 19.28 | Ag | Raman | 15.9 | F 100%; stretches Mo–F |
| 120 | 644.1 | 19.31 | Au | infrared | 22.3 | F 100%; stretches Mo–F |
| 121 | 644.2 | 19.31 | Ag | Raman | 20.2 | F 100%; stretches Mo–F |
| 122 | 644.7 | 19.33 | Ag | Raman | 9.8 | F 100%; stretches Mo–F |
| 123 | 646.7 | 19.39 | Au | infrared | 16.6 | F 99%; stretches Mo–F |
| 124 | 647.9 | 19.42 | Ag | Raman | 24.4 | F 99%; stretches Mo–F |
| 125 | 652.7 | 19.57 | Au | infrared | 18.8 | F 99%; stretches Mo–F |
| 126 | 653.5 | 19.59 | Ag | Raman | 7.7 | F 90%; stretches Hf–F |
| 127 | 656.4 | 19.68 | Au | infrared | 9.4 | F 90%; stretches Hf–F |
| 128 | 672.4 | 20.16 | Au | infrared | 5.6 | F 96%; stretches Hf–F |
| 129 | 686.7 | 20.59 | Ag | Raman | 5.4 | F 92%; stretches Hf–F |
| 130 | 692.5 | 20.76 | Au | infrared | 25.3 | F 75%, Mo 25%; stretches Mo–F |
| 131 | 693.6 | 20.79 | Au | infrared | 26.3 | F 75%, Mo 25%; stretches Mo–F |
| 132 | 697.3 | 20.91 | Ag | Raman | 22.0 | F 75%, Mo 25%; stretches Mo–F |
| 133 | 697.5 | 20.91 | Au | infrared | 19.8 | F 75%, Mo 25%; stretches Mo–F |
| 134 | 699.7 | 20.98 | Ag | Raman | 19.4 | F 75%, Mo 25%; stretches Mo–F |
| 135 | 700.7 | 21.01 | Au | infrared | 31.9 | F 74%, Mo 25%; stretches Mo–F |
| 136 | 701.7 | 21.04 | Au | infrared | 16.6 | F 75%, Mo 25%; stretches Mo–F |
| 137 | 702.2 | 21.05 | Ag | Raman | 22.1 | F 75%, Mo 25%; stretches Mo–F |
| 138 | 707.2 | 21.20 | Ag | Raman | 21.6 | F 74%, Mo 26%; stretches Mo–F |
| 139 | 710.1 | 21.29 | Au | infrared | 25.1 | F 74%, Mo 26%; stretches Mo–F |
| 140 | 713.1 | 21.38 | Ag | Raman | 35.1 | F 74%, Mo 26%; stretches Mo–F |
| 141 | 717.2 | 21.50 | Ag | Raman | 26.4 | F 74%, Mo 26%; stretches Mo–F |
| 142 | 731.7 | 21.94 | Au | infrared | 14.0 | F 97%; stretches Mo–F |
| 143 | 733.7 | 22.00 | Ag | Raman | 15.2 | F 99%; stretches Mo–F |
| 144 | 734.7 | 22.02 | Au | infrared | 12.8 | F 100%; stretches Mo–F |
| 145 | 734.8 | 22.03 | Ag | Raman | 15.2 | F 100%; stretches Mo–F |
| 146 | 734.9 | 22.03 | Au | infrared | 12.6 | F 100%; stretches Mo–F |
| 147 | 735.4 | 22.05 | Ag | Raman | 12.7 | F 100%; stretches Mo–F |
| 148 | 744.6 | 22.32 | Au | infrared | 25.9 | F 75%, Mo 24%; stretches Mo–F |
| 149 | 754.8 | 22.63 | Au | infrared | 25.3 | F 72%, Mo 27%; stretches Mo–F |
| 150 | 755.9 | 22.66 | Ag | Raman | 25.8 | F 72%, Mo 28%; stretches Mo–F |
| 151 | 764.8 | 22.93 | Ag | Raman | 17.3 | F 71%, Mo 29%; stretches Mo–F |
| 152 | 770.8 | 23.11 | Au | infrared | 27.1 | F 71%, Mo 29%; stretches Mo–F |
| 153 | 776.9 | 23.29 | Ag | Raman | 24.7 | F 71%, Mo 29%; stretches Mo–F |

The eigenvectors of the lowest and highest modes follow, weighted by mass and of unit length, with one partner of any degenerate set:

| Atom | 30 cm⁻¹ (Au) | 33 cm⁻¹ (Au) | 36 cm⁻¹ (Ag) | 771 cm⁻¹ (Au) | 777 cm⁻¹ (Ag) |
| --- | --- | --- | --- | --- | --- |
| F1 | -0.079 -0.006 -0.010 | -0.072 -0.048 0.071 | 0.145 -0.003 -0.017 | -0.082 0.170 0.058 | 0.052 -0.105 -0.042 |
| F2 | -0.065 0.028 -0.009 | -0.058 -0.036 0.051 | -0.136 0.026 0.003 | 0.016 0.014 0.009 | 0.135 0.037 0.094 |
| F3 | -0.044 0.003 -0.031 | -0.039 0.024 -0.024 | -0.150 0.000 -0.012 | 0.074 0.017 0.055 | 0.121 0.036 0.085 |
| F4 | -0.098 0.004 -0.031 | 0.105 -0.084 -0.018 | -0.031 -0.013 -0.017 | 0.089 -0.203 -0.063 | -0.022 0.045 0.014 |
| F5 | -0.098 0.011 -0.033 | 0.092 -0.111 -0.008 | 0.004 0.010 0.002 | 0.035 0.032 -0.073 | 0.022 0.019 -0.042 |
| F6 | -0.073 -0.050 0.002 | -0.049 -0.017 -0.015 | 0.161 0.021 -0.020 | 0.003 -0.012 0.002 | 0.047 -0.104 -0.040 |
| F7 | 0.078 0.005 -0.014 | 0.004 0.112 -0.009 | -0.043 -0.001 -0.042 | -0.013 0.030 0.014 | -0.017 0.042 0.022 |
| F8 | -0.046 -0.041 -0.011 | -0.025 -0.011 -0.028 | -0.166 -0.010 0.016 | 0.105 0.024 0.075 | 0.127 0.031 0.091 |
| F9 | -0.065 0.017 -0.024 | 0.056 -0.113 0.004 | -0.025 -0.012 -0.011 | 0.071 -0.150 -0.052 | -0.039 0.086 0.030 |
| F10 | 0.071 -0.030 -0.004 | -0.009 0.064 -0.056 | -0.055 -0.030 -0.036 | -0.020 -0.016 0.049 | -0.015 -0.013 0.038 |
| F11 | 0.071 -0.030 -0.004 | -0.009 0.064 -0.056 | 0.055 0.030 0.036 | -0.020 -0.016 0.049 | 0.015 0.013 -0.038 |
| F12 | 0.159 0.006 0.056 | 0.011 0.119 -0.023 | -0.001 -0.009 0.000 | 0.003 -0.001 0.004 | 0.001 -0.003 0.004 |
| F13 | 0.078 0.005 -0.014 | 0.004 0.112 -0.009 | 0.043 0.001 0.042 | -0.013 0.030 0.014 | 0.017 -0.042 -0.022 |
| F14 | -0.059 -0.026 0.004 | -0.070 -0.050 0.076 | -0.149 -0.010 0.040 | 0.007 0.005 0.003 | 0.134 0.038 0.097 |
| F15 | 0.001 0.010 -0.062 | -0.009 -0.002 -0.004 | 0.127 -0.017 0.047 | 0.001 -0.002 0.005 | 0.027 -0.056 -0.022 |
| F16 | -0.074 0.038 -0.038 | 0.093 -0.112 -0.015 | 0.037 0.017 0.000 | -0.111 -0.034 -0.077 | -0.062 -0.015 -0.045 |
| F17 | -0.035 0.014 -0.001 | -0.045 -0.024 0.034 | 0.130 -0.010 -0.017 | -0.060 0.124 0.037 | 0.045 -0.092 -0.036 |
| F18 | -0.046 0.005 -0.009 | 0.070 -0.064 0.006 | 0.046 0.016 0.027 | 0.030 0.028 -0.059 | 0.036 0.038 -0.076 |
| F19 | 0.003 -0.069 -0.029 | -0.028 -0.019 -0.026 | 0.111 0.048 0.008 | -0.064 -0.068 0.126 | 0.053 0.054 -0.105 |
| F20 | -0.044 0.003 -0.031 | -0.039 0.024 -0.024 | 0.150 0.000 0.012 | 0.074 0.017 0.055 | -0.121 -0.036 -0.085 |
| F21 | -0.065 0.017 -0.024 | 0.056 -0.113 0.004 | 0.025 0.012 0.011 | 0.071 -0.150 -0.052 | 0.039 -0.086 -0.030 |
| F22 | -0.082 -0.011 -0.005 | 0.080 -0.087 -0.005 | 0.015 0.005 0.037 | -0.120 -0.034 -0.082 | -0.063 -0.021 -0.042 |
| F23 | -0.046 -0.041 -0.011 | -0.025 -0.011 -0.028 | 0.166 0.010 -0.016 | 0.105 0.024 0.075 | -0.127 -0.031 -0.091 |
| F24 | -0.073 0.018 -0.026 | -0.032 -0.018 -0.029 | 0.177 -0.020 0.008 | -0.086 -0.089 0.171 | 0.082 0.084 -0.168 |
| F25 | -0.098 0.004 -0.031 | 0.105 -0.084 -0.018 | 0.031 0.013 0.017 | 0.089 -0.203 -0.063 | 0.022 -0.045 -0.014 |
| F26 | 0.160 0.019 0.050 | 0.008 0.118 -0.022 | -0.003 -0.007 0.009 | 0.001 0.001 0.003 | 0.000 -0.006 -0.001 |
| F27 | -0.073 -0.050 0.002 | -0.049 -0.017 -0.015 | -0.161 -0.021 0.020 | 0.003 -0.012 0.002 | -0.047 0.104 0.040 |
| F28 | -0.073 0.018 -0.026 | -0.032 -0.018 -0.029 | -0.177 0.020 -0.008 | -0.086 -0.089 0.171 | -0.082 -0.084 0.168 |
| F29 | -0.074 0.038 -0.038 | 0.093 -0.112 -0.015 | -0.037 -0.017 0.000 | -0.111 -0.034 -0.077 | 0.062 0.015 0.045 |
| F30 | -0.046 0.005 -0.009 | 0.070 -0.064 0.006 | -0.046 -0.016 -0.027 | 0.030 0.028 -0.059 | -0.036 -0.038 0.076 |
| F31 | 0.003 -0.069 -0.029 | -0.028 -0.019 -0.026 | -0.111 -0.048 -0.008 | -0.064 -0.068 0.126 | -0.053 -0.054 0.105 |
| F32 | 0.001 0.010 -0.062 | -0.009 -0.002 -0.004 | -0.127 0.017 -0.047 | 0.001 -0.002 0.005 | -0.027 0.056 0.022 |
| F33 | -0.098 0.011 -0.033 | 0.092 -0.111 -0.008 | -0.004 -0.010 -0.002 | 0.035 0.032 -0.073 | -0.022 -0.019 0.042 |
| F34 | -0.082 -0.011 -0.005 | 0.080 -0.087 -0.005 | -0.015 -0.005 -0.037 | -0.120 -0.034 -0.082 | 0.063 0.021 0.042 |
| F35 | -0.080 -0.003 -0.016 | -0.089 -0.019 0.058 | 0.158 0.003 -0.003 | 0.060 0.071 -0.118 | 0.092 0.107 -0.192 |
| F36 | -0.059 -0.026 0.004 | -0.070 -0.050 0.076 | 0.149 0.010 -0.040 | 0.007 0.005 0.003 | -0.134 -0.038 -0.097 |
| F37 | -0.035 0.014 -0.001 | -0.045 -0.024 0.034 | -0.130 0.010 0.017 | -0.060 0.124 0.037 | -0.045 0.092 0.036 |
| F38 | -0.049 -0.006 -0.003 | -0.036 -0.059 0.062 | -0.111 -0.002 0.029 | 0.071 0.085 -0.146 | -0.086 -0.092 0.175 |
| F39 | -0.065 0.028 -0.009 | -0.058 -0.036 0.051 | 0.136 -0.026 -0.003 | 0.016 0.014 0.009 | -0.135 -0.037 -0.094 |
| F40 | -0.049 -0.006 -0.003 | -0.036 -0.059 0.062 | 0.111 0.002 -0.029 | 0.071 0.085 -0.146 | 0.086 0.092 -0.175 |
| F41 | -0.080 -0.003 -0.016 | -0.089 -0.019 0.058 | -0.158 -0.003 0.003 | 0.060 0.071 -0.118 | -0.092 -0.107 0.192 |
| F42 | -0.079 -0.006 -0.010 | -0.072 -0.048 0.071 | -0.145 0.003 0.017 | -0.082 0.170 0.058 | -0.052 0.105 0.042 |
| F43 | 0.159 0.006 0.056 | 0.011 0.119 -0.023 | 0.001 0.009 0.000 | 0.003 -0.001 0.004 | -0.001 0.003 -0.004 |
| F44 | 0.160 0.019 0.050 | 0.008 0.118 -0.022 | 0.003 0.007 -0.009 | 0.001 0.001 0.003 | 0.000 0.006 0.001 |
| Mo1 | -0.173 0.023 -0.048 | 0.187 -0.220 -0.013 | 0.061 0.026 0.035 | 0.003 0.160 0.178 | 0.003 0.048 0.110 |
| Mo2 | -0.082 -0.052 -0.069 | -0.069 -0.010 -0.052 | 0.335 0.018 0.020 | -0.014 0.058 -0.191 | 0.017 0.038 0.225 |
| Mo3 | -0.173 0.023 -0.048 | 0.187 -0.220 -0.013 | -0.061 -0.026 -0.035 | 0.003 0.160 0.178 | -0.003 -0.048 -0.110 |
| Mo4 | -0.082 -0.052 -0.069 | -0.069 -0.010 -0.052 | -0.335 -0.018 -0.020 | -0.014 0.058 -0.191 | -0.017 -0.038 -0.225 |
| Mo5 | -0.138 0.005 -0.007 | -0.138 -0.088 0.133 | 0.315 -0.011 -0.040 | -0.005 -0.208 0.070 | -0.003 0.031 0.279 |
| Mo6 | -0.138 0.005 -0.007 | -0.138 -0.088 0.133 | -0.315 0.011 0.040 | -0.005 -0.208 0.070 | 0.003 -0.031 -0.279 |
| Hf1 | 0.483 0.039 0.171 | 0.029 0.375 -0.076 | 0.010 0.002 -0.005 | 0.009 -0.005 -0.022 | -0.009 0.009 0.020 |
| Hf2 | 0.483 0.039 0.171 | 0.029 0.375 -0.076 | -0.010 -0.002 0.005 | 0.009 -0.005 -0.022 | 0.009 -0.009 -0.020 |

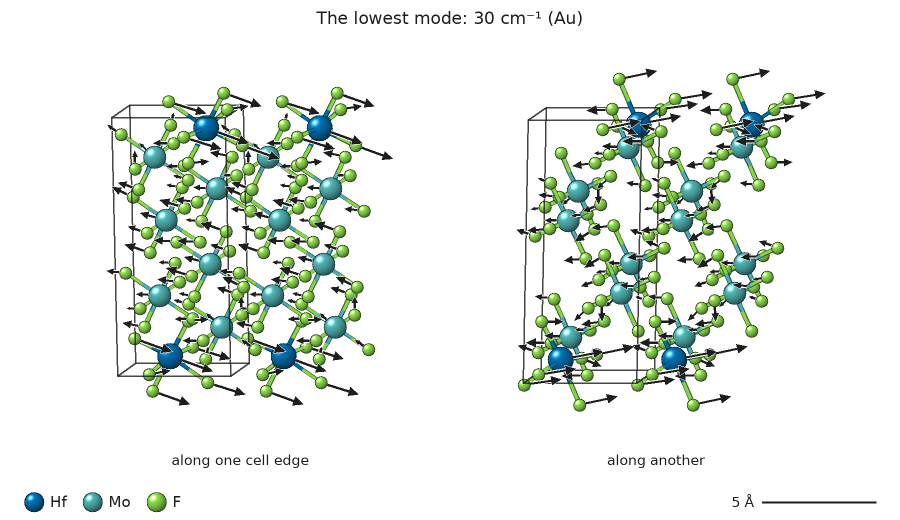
The lowest mode of polymorph S2 of HfMo3F22, at 30 cm⁻¹ (Au). Its kinetic energy and motion: Hf 53%, F 34%. The arrows give the atoms' displacements, much enlarged and seen along two edges of the cell. Those under 15% of the largest are left out.

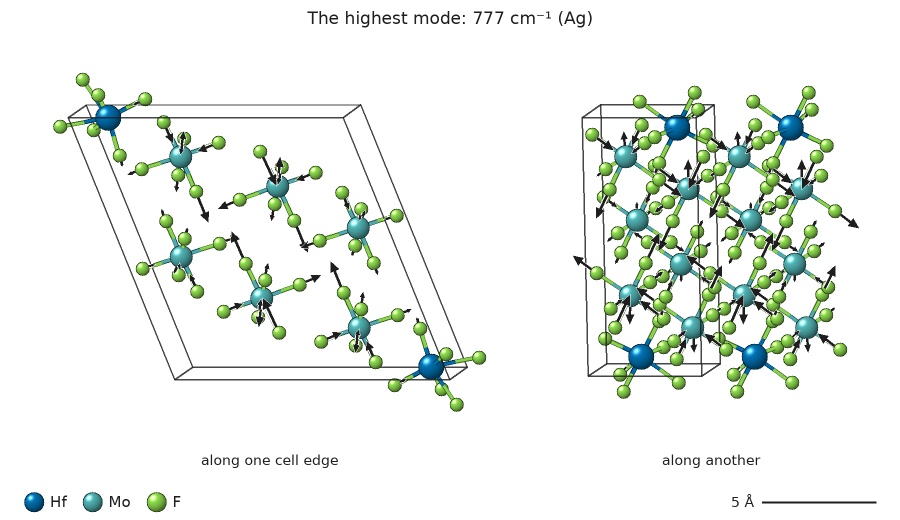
The highest mode of polymorph S2 of HfMo3F22, at 777 cm⁻¹ (Ag). Its kinetic energy and motion: F 71%, Mo 29%; stretches Mo–F. The arrows give the atoms' displacements, much enlarged and seen along two edges of the cell. Those under 15% of the largest are left out.

### Convergence and error bars

To test the settings, a mode was frozen in, by 0.03 Å for the atom that moves most, in both senses. The table has its normal coordinate Q in Å √amu, and the returned forces projected on it, in eV/(Å √amu). The frequency is 521.47 times the root of (F₋ − F₊)/2Q.

| Mode | k-mesh | Cutoff (eV) | Q | F₊ | F₋ | cm⁻¹ |
| --- | --- | --- | --- | --- | --- | --- |
| 236 cm⁻¹ (Au) | 5×2×2 | 500 | 0.59828 | -0.123003 | 0.123004 | 236.45 |
| 236 cm⁻¹ (Au) | 7×3×3 | 500 | 0.59828 | -0.123003 | 0.123003 | 236.45 |
| 236 cm⁻¹ (Au) | 5×2×2 | 650 | 0.59828 | -0.123291 | 0.123291 | 236.72 |
| 777 cm⁻¹ (Ag) | 5×2×2 | 500 | 0.55006 | -1.220986 | 1.228311 | 778.09 |
| 777 cm⁻¹ (Ag) | 7×3×3 | 500 | 0.55006 | -1.220987 | 1.228314 | 778.09 |
| 777 cm⁻¹ (Ag) | 5×2×2 | 650 | 0.55006 | -1.219218 | 1.226540 | 777.53 |

So the mode at 236 cm⁻¹ (Au) moves by 0.00 for the finer mesh, 0.28 for the higher cutoff, 0.83 for freezing the mode in place of single atoms and 0.32 for the noise in the force constants, which add in quadrature to ±1.0 cm⁻¹.

So the mode at 777 cm⁻¹ (Ag) moves by 0.00 for the finer mesh, 0.56 for the higher cutoff, 1.18 for freezing the mode in place of single atoms and 0.12 for the noise in the force constants, which add in quadrature to ±1.4 cm⁻¹.

The error bars are numerical, and rounded up. They leave out the functional's own error, which is usually the larger, and all effects of temperature.

### Against the learned potential

The search for structures calculated the same modes in its learned interatomic potential, which is neither PET-MAD nor PET-OMat, and returned the frequencies in the last column.

| Place | DFT (cm⁻¹) | Potential (cm⁻¹) |
| --- | --- | --- |
| 1 | 30 | 28 |
| 2 | 33 | 30 |
| 3 | 36 | 31 |
| 4 | 38 | 33 |
| 5 | 39 | 33 |
| 6 | 41 | 35 |
| 7 | 41 | 36 |
| 8 | 43 | 39 |
| 9 | 46 | 41 |
| 10 | 47 | 42 |
| 11 | 49 | 43 |
| 12 | 50 | 44 |
| 13 | 57 | 50 |
| 14 | 60 | 51 |
| 15 | 60 | 53 |
| 16 | 63 | 55 |
| 17 | 63 | 57 |
| 18 | 64 | 58 |
| 19 | 66 | 58 |
| 20 | 71 | 62 |
| 21 | 74 | 62 |
| 22 | 78 | 66 |
| 23 | 80 | 69 |
| 24 | 82 | 70 |
| 25 | 83 | 71 |
| 26 | 85 | 73 |
| 27 | 85 | 74 |
| 28 | 86 | 74 |
| 29 | 87 | 75 |
| 30 | 90 | 78 |
| 31 | 90 | 78 |
| 32 | 92 | 79 |
| 33 | 94 | 81 |
| 34 | 95 | 83 |
| 35 | 96 | 84 |
| 36 | 97 | 85 |
| 37 | 98 | 87 |
| 38 | 118 | 108 |
| 39 | 119 | 112 |
| 40 | 123 | 117 |
| 41 | 123 | 117 |
| 42 | 132 | 124 |
| 43 | 132 | 130 |
| 44 | 134 | 131 |
| 45 | 135 | 133 |
| 46 | 137 | 135 |
| 47 | 138 | 135 |
| 48 | 139 | 136 |
| 49 | 141 | 138 |
| 50 | 142 | 139 |
| 51 | 144 | 140 |
| 52 | 146 | 142 |
| 53 | 148 | 145 |
| 54 | 149 | 145 |
| 55 | 150 | 146 |
| 56 | 151 | 146 |
| 57 | 152 | 148 |
| 58 | 154 | 149 |
| 59 | 155 | 150 |
| 60 | 160 | 152 |
| 61 | 162 | 156 |
| 62 | 164 | 157 |
| 63 | 165 | 162 |
| 64 | 176 | 179 |
| 65 | 181 | 189 |
| 66 | 198 | 197 |
| 67 | 202 | 199 |
| 68 | 217 | 218 |
| 69 | 236 | 245 |
| 70 | 239 | 247 |
| 71 | 240 | 248 |
| 72 | 240 | 249 |
| 73 | 241 | 250 |
| 74 | 242 | 251 |
| 75 | 246 | 253 |
| 76 | 246 | 254 |
| 77 | 248 | 255 |
| 78 | 252 | 259 |
| 79 | 254 | 261 |
| 80 | 255 | 262 |
| 81 | 256 | 262 |
| 82 | 257 | 265 |
| 83 | 261 | 270 |
| 84 | 264 | 273 |
| 85 | 266 | 274 |
| 86 | 269 | 276 |
| 87 | 279 | 279 |
| 88 | 298 | 310 |
| 89 | 304 | 312 |
| 90 | 305 | 312 |
| 91 | 306 | 313 |
| 92 | 306 | 313 |
| 93 | 308 | 314 |
| 94 | 308 | 315 |
| 95 | 309 | 315 |
| 96 | 309 | 315 |
| 97 | 310 | 316 |
| 98 | 311 | 317 |
| 99 | 312 | 317 |
| 100 | 312 | 317 |
| 101 | 313 | 318 |
| 102 | 314 | 319 |
| 103 | 314 | 319 |
| 104 | 315 | 320 |
| 105 | 317 | 321 |
| 106 | 320 | 324 |
| 107 | 345 | 352 |
| 108 | 352 | 366 |
| 109 | 387 | 398 |
| 110 | 459 | 459 |
| 111 | 494 | 499 |
| 112 | 503 | 506 |
| 113 | 527 | 529 |
| 114 | 634 | 644 |
| 115 | 636 | 645 |
| 116 | 641 | 648 |
| 117 | 642 | 649 |
| 118 | 643 | 650 |
| 119 | 643 | 651 |
| 120 | 644 | 652 |
| 121 | 644 | 652 |
| 122 | 645 | 653 |
| 123 | 647 | 655 |
| 124 | 648 | 657 |
| 125 | 653 | 661 |
| 126 | 654 | 661 |
| 127 | 656 | 664 |
| 128 | 672 | 682 |
| 129 | 687 | 697 |
| 130 | 693 | 705 |
| 131 | 694 | 706 |
| 132 | 697 | 711 |
| 133 | 698 | 711 |
| 134 | 700 | 714 |
| 135 | 701 | 715 |
| 136 | 702 | 715 |
| 137 | 702 | 717 |
| 138 | 707 | 721 |
| 139 | 710 | 725 |
| 140 | 713 | 729 |
| 141 | 717 | 732 |
| 142 | 732 | 747 |
| 143 | 734 | 748 |
| 144 | 735 | 748 |
| 145 | 735 | 748 |
| 146 | 735 | 749 |
| 147 | 735 | 750 |
| 148 | 745 | 762 |
| 149 | 755 | 773 |
| 150 | 756 | 773 |
| 151 | 765 | 783 |
| 152 | 771 | 789 |
| 153 | 777 | 795 |

Paired in order of frequency, the learned potential's 153 optical modes differ from DFT's by 9 cm⁻¹ in root mean square, and by 18 at most. Above 100 cm⁻¹ the potential is 1.7% higher at the median. Its lowest is 28 cm⁻¹ and its highest 795. Each method is on its own relaxed cell.

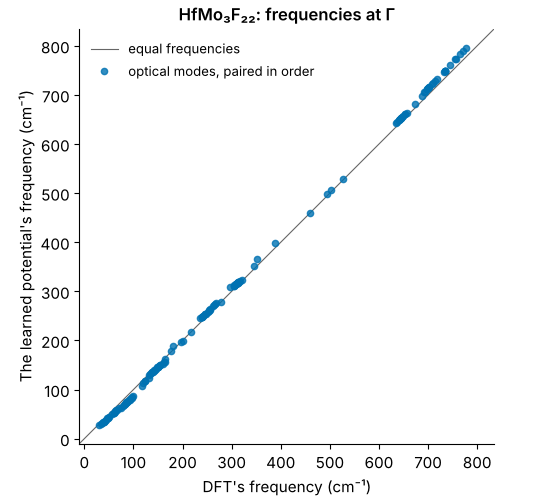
The optical frequencies at Γ of polymorph S2 of HfMo3F22, in the learned potential against DFT, paired in order of frequency and not by symmetry. An imaginary frequency is drawn as negative.


```
Our DFT code, r²SCAN+rVV10, a relaxation of the cell and the atoms: 52 atoms (P-1 at rest), 5×2×2 k-points, 500 eV, 6 s on one NVIDIA H100 GPU
Our DFT code, r²SCAN+rVV10, the forces and stress at rest: 52 atoms (P-1 at rest), 5×2×2 k-points, 500 eV, 3 s on one NVIDIA H100 GPU
Our DFT code, r²SCAN+rVV10, the forces of a displaced cell: 52 atoms (P-1 at rest), 5×2×2 k-points, 500 eV, 4 s (median of 156 runs) on one NVIDIA H100 GPU
Our DFT code, r²SCAN+rVV10, the forces of a frozen mode: 52 atoms (P-1 at rest), 5×2×2 k-points, 500 eV, 4 s (median of 4 runs) on one NVIDIA H100 GPU
Our DFT code, r²SCAN+rVV10, the forces of a frozen mode: 52 atoms (P-1 at rest), 7×3×3 k-points, 500 eV, 5 s (median of 4 runs) on one NVIDIA H100 GPU
Our DFT code, r²SCAN+rVV10, the forces of a frozen mode: 52 atoms (P-1 at rest), 5×2×2 k-points, 650 eV, 4 s (median of 4 runs) on one NVIDIA H100 GPU
```

### Limits

Only Γ was calculated, so these modes say nothing of distortions that enlarge the cell. They are harmonic, at 0 K.

## The vibrations under pressure: polymorph S2 of HfMo3F22

The modes are from r²SCAN+rVV10, in our DFT code.

Pressure shortens bonds and usually raises their frequencies, and a mode that falls instead may point to a coming distortion. The elastic constants and the atoms' shifts under strain, from strained cells, gave the cell and the atoms for a small pressure of each sign. Each of those cells then had its force constants calculated as the relaxed one had, by displacements of 0.015 Å in r²SCAN+rVV10, in our DFT code.

### The squeezed cell

Its vectors, as rows in Å, are:

```
 4.9801   0.0004   0.0032
-0.0217  12.1670  -0.0008
-0.0798  -4.5199  11.5313
```

It returned this stress in GPa, positive in tension:

```
-0.1848  -0.0005  -0.0008
-0.0005  -0.1829  -0.0015
-0.0008  -0.0015  -0.1848
```

So its pressure is +0.1914 GPa from the relaxed cell's -0.0072, at a volume -1.20% from it. The largest force left on an atom is 4.5 meV/Å. Its displaced cells returned these forces in eV/Å, with the shifts in Å:

```
at rest
F1 -0.00064 0.00183 0.00052
F2 -0.00063 0.00017 -0.00093
F3 0.00053 0.00011 0.00051
F4 -0.00033 0.00090 0.00028
F5 -0.00011 -0.00027 0.00098
F6 0.00029 -0.00045 -0.00027
F7 -0.00256 0.00324 0.00179
F8 -0.00089 -0.00006 -0.00064
F9 0.00026 -0.00124 -0.00010
F10 0.00208 0.00114 -0.00309
F11 -0.00208 -0.00114 0.00309
F12 -0.00130 0.00081 -0.00385
F13 0.00256 -0.00324 -0.00179
F14 -0.00019 0.00027 -0.00036
F15 -0.00004 0.00066 -0.00002
F16 0.00005 0.00055 0.00001
F17 -0.00008 -0.00025 -0.00034
F18 -0.00003 0.00065 -0.00043
F19 0.00006 0.00050 -0.00075
F20 -0.00053 -0.00011 -0.00051
F21 -0.00026 0.00124 0.00010
F22 0.00074 -0.00012 0.00082
F23 0.00089 0.00006 0.00064
F24 -0.00002 -0.00002 0.00022
F25 0.00033 -0.00090 -0.00028
F26 -0.00124 -0.00292 -0.00218
F27 -0.00029 0.00045 0.00027
F28 0.00002 0.00002 -0.00022
F29 -0.00005 -0.00055 -0.00001
F30 0.00003 -0.00065 0.00043
F31 -0.00006 -0.00050 0.00075
F32 0.00004 -0.00066 0.00002
F33 0.00011 0.00027 -0.00098
F34 -0.00074 0.00012 -0.00082
F35 0.00044 0.00081 -0.00102
F36 0.00019 -0.00027 0.00036
F37 0.00008 0.00025 0.00034
F38 -0.00014 -0.00028 -0.00043
F39 0.00063 -0.00017 0.00093
F40 0.00014 0.00028 0.00043
F41 -0.00044 -0.00081 0.00102
F42 0.00064 -0.00183 -0.00052
F43 0.00130 -0.00081 0.00385
F44 0.00124 0.00292 0.00218
Mo1 -0.00105 -0.00035 -0.00183
Mo2 -0.00043 -0.00224 0.00167
Mo3 0.00105 0.00035 0.00183
Mo4 0.00043 0.00224 -0.00167
Mo5 -0.00077 -0.00300 -0.00059
Mo6 0.00077 0.00300 0.00059
Hf1 -0.00091 -0.00067 0.00066
Hf2 0.00091 0.00067 -0.00066

F1 moved by 0.01500 0.00000 0.00001
F1 -0.11471 0.14523 0.05010
F2 0.00008 0.00060 -0.00032
F3 0.00055 0.00031 0.00042
F4 -0.00002 -0.00032 -0.00010
F5 -0.00045 -0.00100 0.00172
F6 0.00132 -0.00168 0.00190
F7 -0.00177 0.00212 0.00035
F8 -0.00090 0.00002 -0.00068
F9 0.00111 -0.00090 0.00091
F10 0.00235 0.00116 -0.00384
F11 -0.00221 -0.00184 0.00316
F12 -0.00162 0.00037 -0.00422
F13 0.00286 -0.00407 -0.00195
F14 -0.00017 0.00042 -0.00043
F15 0.00052 -0.00078 0.00000
F16 0.00011 0.00000 0.00019
F17 0.01476 -0.01114 -0.00333
F18 -0.00038 -0.00047 0.00057
F19 -0.00030 -0.00037 0.00040
F20 0.00056 0.00029 0.00039
F21 0.00025 -0.00016 0.00036
F22 0.00085 -0.00044 0.00109
F23 0.00192 -0.00079 0.00186
F24 0.00265 -0.00169 0.00228
F25 0.00082 -0.00242 -0.00046
F26 -0.00107 -0.00357 -0.00242
F27 -0.00056 0.00111 0.00048
F28 0.00002 0.00015 -0.00022
F29 -0.00062 -0.00092 -0.00064
F30 0.00013 -0.00059 -0.00024
F31 0.00011 -0.00008 0.00010
F32 -0.00001 -0.00058 -0.00010
F33 -0.00004 -0.00021 -0.00111
F34 -0.00212 -0.00139 -0.00259
F35 0.00783 -0.00502 -0.01751
F36 -0.00681 0.01201 0.00609
F37 0.00011 0.00047 0.00024
F38 0.00106 0.00108 -0.00331
F39 0.02563 -0.01282 0.00561
F40 -0.00776 0.00217 0.00318
F41 -0.00023 -0.00046 0.00074
F42 0.00033 -0.00089 -0.00021
F43 0.00097 -0.00167 0.00328
F44 0.00115 0.00233 0.00172
Mo1 -0.00159 0.00524 -0.00408
Mo2 -0.00408 0.00269 -0.00478
Mo3 0.00315 0.00418 0.00597
Mo4 0.00060 0.00065 -0.00092
Mo5 0.07690 -0.13122 -0.04478
Mo6 -0.00079 -0.00023 0.00159
Hf1 -0.00072 0.00247 0.00142
Hf2 0.00021 0.00263 0.00209

F1 moved by -0.01500 0.00000 -0.00001
F1 0.11334 -0.14597 -0.05058
F2 -0.00133 -0.00026 -0.00154
F3 0.00052 -0.00009 0.00061
F4 -0.00064 0.00211 0.00067
F5 0.00022 0.00046 0.00024
F6 -0.00074 0.00076 -0.00241
F7 -0.00335 0.00436 0.00323
F8 -0.00088 -0.00014 -0.00061
F9 -0.00061 -0.00160 -0.00116
F10 0.00182 0.00111 -0.00235
F11 -0.00195 -0.00045 0.00302
F12 -0.00098 0.00125 -0.00349
F13 0.00226 -0.00241 -0.00164
F14 -0.00022 0.00012 -0.00030
F15 -0.00059 0.00208 -0.00005
F16 -0.00001 0.00110 -0.00016
F17 -0.01512 0.01042 0.00257
F18 0.00031 0.00175 -0.00143
F19 0.00041 0.00135 -0.00189
F20 -0.00162 -0.00050 -0.00141
F21 -0.00076 0.00265 -0.00016
F22 0.00063 0.00020 0.00056
F23 -0.00015 0.00091 -0.00058
F24 -0.00265 0.00151 -0.00177
F25 -0.00016 0.00062 -0.00011
F26 -0.00140 -0.00228 -0.00194
F27 -0.00002 -0.00021 0.00006
F28 0.00002 -0.00010 -0.00021
F29 0.00052 -0.00019 0.00062
F30 -0.00007 -0.00072 0.00111
F31 -0.00022 -0.00091 0.00139
F32 0.00009 -0.00074 0.00014
F33 0.00027 0.00074 -0.00085
F34 0.00061 0.00162 0.00094
F35 -0.00697 0.00676 0.01583
F36 0.00714 -0.01252 -0.00530
F37 0.00004 0.00003 0.00045
F38 -0.00135 -0.00163 0.00241
F39 -0.02492 0.01316 -0.00392
F40 0.00807 -0.00182 -0.00231
F41 -0.00064 -0.00115 0.00131
F42 0.00094 -0.00277 -0.00082
F43 0.00162 0.00004 0.00440
F44 0.00131 0.00350 0.00263
Mo1 -0.00051 -0.00590 0.00040
Mo2 0.00324 -0.00708 0.00806
Mo3 -0.00103 -0.00349 -0.00232
Mo4 0.00024 0.00381 -0.00243
Mo5 -0.07757 0.12930 0.04493
Mo6 0.00233 0.00622 -0.00039
Hf1 -0.00110 -0.00378 -0.00009
Hf2 0.00161 -0.00127 -0.00338

F1 moved by -0.00003 0.01500 0.00000
F1 0.15158 -0.34705 -0.10139
F2 -0.00195 -0.00087 -0.00217
F3 0.00024 -0.00043 0.00037
F4 -0.00133 0.00479 0.00159
F5 0.00095 0.00185 -0.00123
F6 -0.00076 -0.00067 -0.00362
F7 -0.00359 0.00515 0.00479
F8 -0.00098 -0.00021 -0.00070
F9 0.00066 0.00353 0.00442
F10 0.00138 0.00105 -0.00097
F11 -0.00174 0.00082 0.00288
F12 -0.00052 0.00191 -0.00279
F13 0.00174 -0.00101 -0.00145
F14 -0.00049 -0.00021 -0.00056
F15 -0.00152 0.00415 -0.00010
F16 -0.00001 0.00215 -0.00039
F17 -0.00959 0.03022 0.00565
F18 0.00148 0.00389 -0.00332
F19 0.00141 0.00269 -0.00405
F20 -0.00280 -0.00065 -0.00284
F21 -0.00161 0.00466 -0.00035
F22 0.00083 0.00111 0.00021
F23 -0.00309 0.00431 -0.00409
F24 0.00162 0.00403 -0.00561
F25 -0.00108 0.00345 0.00023
F26 -0.00153 -0.00130 -0.00146
F27 0.00032 -0.00111 -0.00034
F28 0.00011 -0.00010 -0.00052
F29 0.00175 0.00085 0.00204
F30 -0.00065 -0.00106 0.00267
F31 -0.00063 -0.00161 0.00227
F32 0.00011 -0.00072 0.00032
F33 0.00046 0.00168 -0.00071
F34 0.00176 0.00364 0.00327
F35 -0.00576 -0.01215 0.00975
F36 0.00785 0.01156 0.01550
F37 0.00037 -0.00089 0.00036
F38 -0.00156 -0.00271 0.00208
F39 -0.01624 -0.00563 -0.00649
F40 -0.00063 0.02613 -0.01292
F41 -0.00062 -0.00136 0.00098
F42 0.00159 -0.00422 -0.00158
F43 0.00207 0.00127 0.00527
F44 0.00154 0.00517 0.00415
Mo1 -0.00087 -0.01628 0.00417
Mo2 0.00564 -0.01185 0.01973
Mo3 -0.00151 -0.01338 -0.01090
Mo4 0.00052 0.00575 -0.00233
Mo5 -0.12789 0.29199 0.08919
Mo6 0.00248 0.01096 0.00112
Hf1 -0.00106 -0.00926 -0.00141
Hf2 0.00154 -0.00402 -0.00869

F1 moved by 0.00003 -0.01500 0.00000
F1 -0.14050 0.33053 0.09423
F2 0.00069 0.00120 0.00032
F3 0.00082 0.00064 0.00065
F4 0.00066 -0.00299 -0.00102
F5 -0.00117 -0.00238 0.00316
F6 0.00132 -0.00015 0.00308
F7 -0.00153 0.00132 -0.00119
F8 -0.00081 0.00010 -0.00059
F9 -0.00018 -0.00594 -0.00462
F10 0.00278 0.00122 -0.00520
F11 -0.00242 -0.00309 0.00331
F12 -0.00207 -0.00029 -0.00490
F13 0.00337 -0.00544 -0.00213
F14 0.00012 0.00074 -0.00015
F15 0.00144 -0.00282 0.00006
F16 0.00009 -0.00103 0.00040
F17 0.00928 -0.02971 -0.00625
F18 -0.00153 -0.00258 0.00244
F19 -0.00129 -0.00169 0.00256
F20 0.00175 0.00044 0.00183
F21 0.00109 -0.00218 0.00054
F22 0.00065 -0.00134 0.00143
F23 0.00495 -0.00436 0.00551
F24 -0.00166 -0.00407 0.00604
F25 0.00173 -0.00523 -0.00080
F26 -0.00094 -0.00453 -0.00288
F27 -0.00090 0.00200 0.00088
F28 -0.00007 0.00015 0.00008
F29 -0.00184 -0.00195 -0.00207
F30 0.00072 -0.00023 -0.00181
F31 0.00052 0.00061 -0.00077
F32 -0.00002 -0.00061 -0.00028
F33 -0.00023 -0.00113 -0.00125
F34 -0.00325 -0.00346 -0.00499
F35 0.00670 0.01336 -0.01181
F36 -0.00716 -0.01191 -0.01434
F37 -0.00023 0.00141 0.00034
F38 0.00123 0.00211 -0.00282
F39 0.01724 0.00493 0.00815
F40 0.00093 -0.02469 0.01318
F41 -0.00027 -0.00027 0.00110
F42 -0.00030 0.00052 0.00054
F43 0.00053 -0.00288 0.00245
F44 0.00094 0.00069 0.00022
Mo1 -0.00123 0.01554 -0.00774
Mo2 -0.00653 0.00718 -0.01644
Mo3 0.00365 0.01394 0.01458
Mo4 0.00033 -0.00123 -0.00099
Mo5 0.11398 -0.27883 -0.08195
Mo6 -0.00090 -0.00488 -0.00011
Hf1 -0.00076 0.00786 0.00268
Hf2 0.00027 0.00537 0.00732

F1 moved by -0.00010 -0.00547 0.01397
F1 -0.00673 0.03465 -0.03922
F2 -0.00011 0.00026 -0.00025
F3 0.00099 0.00024 0.00113
F4 -0.00035 0.00121 0.00039
F5 -0.00027 -0.00058 0.00126
F6 0.00265 -0.00364 0.00266
F7 -0.00287 0.00393 0.00232
F8 -0.00054 -0.00002 -0.00017
F9 0.00107 0.00128 0.00165
F10 0.00197 0.00114 -0.00273
F11 -0.00218 -0.00165 0.00308
F12 -0.00125 0.00086 -0.00362
F13 0.00262 -0.00352 -0.00139
F14 0.00037 0.00041 0.00043
F15 0.00072 -0.00102 -0.00025
F16 -0.00015 0.00013 -0.00022
F17 0.00065 -0.00504 0.00775
F18 -0.00017 0.00024 -0.00059
F19 -0.00049 -0.00054 0.00046
F20 -0.00002 -0.00041 -0.00006
F21 0.00021 0.00002 -0.00004
F22 0.00046 -0.00056 0.00077
F23 0.00197 -0.00266 0.00190
F24 -0.00011 -0.00137 0.00075
F25 0.00063 -0.00183 -0.00059
F26 -0.00117 -0.00288 -0.00192
F27 -0.00036 0.00054 0.00069
F28 -0.00031 -0.00041 0.00067
F29 0.00006 -0.00029 0.00013
F30 0.00004 -0.00045 0.00037
F31 -0.00033 -0.00073 0.00151
F32 -0.00004 -0.00047 0.00030
F33 0.00036 0.00052 -0.00172
F34 -0.00101 0.00054 -0.00099
F35 -0.01324 0.01691 0.00766
F36 -0.00017 0.01034 -0.00083
F37 -0.00019 0.00078 0.00083
F38 -0.00182 -0.00125 0.00369
F39 0.00879 -0.00493 -0.00429
F40 0.00414 -0.02346 -0.00073
F41 -0.00097 -0.00150 0.00249
F42 0.00058 -0.00195 -0.00005
F43 0.00123 -0.00090 0.00378
F44 0.00123 0.00300 0.00219
Mo1 -0.00097 0.00347 -0.00117
Mo2 -0.00303 0.00464 -0.00037
Mo3 0.00144 -0.00233 0.00262
Mo4 0.00037 0.00246 -0.00528
Mo5 0.00466 -0.02706 0.02181
Mo6 0.00133 0.00360 -0.00536
Hf1 -0.00086 0.00039 0.00004
Hf2 0.00117 -0.00013 -0.00150

F1 moved by 0.00010 0.00547 -0.01397
F1 0.00427 -0.02864 0.04077
F2 -0.00114 0.00008 -0.00161
F3 0.00008 -0.00002 -0.00010
F4 -0.00031 0.00056 0.00017
F5 0.00003 0.00003 0.00071
F6 -0.00197 0.00266 -0.00302
F7 -0.00224 0.00253 0.00125
F8 -0.00124 -0.00009 -0.00112
F9 -0.00060 -0.00382 -0.00190
F10 0.00219 0.00114 -0.00347
F11 -0.00198 -0.00065 0.00310
F12 -0.00135 0.00075 -0.00409
F13 0.00250 -0.00297 -0.00220
F14 -0.00076 0.00013 -0.00116
F15 -0.00078 0.00230 0.00020
F16 0.00025 0.00096 0.00026
F17 -0.00058 0.00410 -0.00861
F18 0.00010 0.00103 -0.00024
F19 0.00060 0.00151 -0.00193
F20 -0.00103 0.00019 -0.00095
F21 -0.00072 0.00245 0.00025
F22 0.00103 0.00032 0.00089
F23 -0.00014 0.00266 -0.00056
F24 0.00006 0.00131 -0.00031
F25 0.00004 0.00001 0.00002
F26 -0.00130 -0.00298 -0.00244
F27 -0.00023 0.00037 -0.00015
F28 0.00036 0.00046 -0.00110
F29 -0.00017 -0.00082 -0.00017
F30 0.00002 -0.00085 0.00048
F31 0.00022 -0.00025 -0.00003
F32 0.00012 -0.00084 -0.00026
F33 -0.00013 0.00000 -0.00023
F34 -0.00048 -0.00031 -0.00066
F35 0.01370 -0.01494 -0.00945
F36 0.00055 -0.01084 0.00144
F37 0.00035 -0.00028 -0.00014
F38 0.00161 0.00072 -0.00473
F39 -0.00753 0.00460 0.00630
F40 -0.00390 0.02477 0.00159
F41 0.00010 -0.00011 -0.00046
F42 0.00070 -0.00170 -0.00098
F43 0.00136 -0.00074 0.00389
F44 0.00124 0.00282 0.00215
Mo1 -0.00114 -0.00406 -0.00256
Mo2 0.00210 -0.00903 0.00365
Mo3 0.00065 0.00309 0.00108
Mo4 0.00048 0.00197 0.00195
Mo5 -0.00490 0.01817 -0.02365
Mo6 0.00019 0.00236 0.00656
Hf1 -0.00095 -0.00165 0.00130
Hf2 0.00064 0.00151 0.00026

F2 moved by 0.01500 0.00000 0.00001
F1 0.00006 0.00052 0.00056
F2 -0.29743 -0.06775 -0.16623
F3 0.00019 -0.00031 0.00019
F4 -0.00033 0.00089 0.00011
F5 0.00009 0.00034 0.00043
F6 0.00057 -0.00131 -0.00011
F7 -0.00293 0.00409 0.00251
F8 -0.00054 -0.00027 -0.00067
F9 0.00117 -0.00476 -0.00057
F10 0.00212 0.00146 -0.00318
F11 -0.00243 -0.00119 0.00417
F12 -0.00097 0.00162 -0.00346
F13 0.00223 -0.00181 0.00005
F14 0.03514 0.00576 0.01146
F15 -0.00001 0.00051 0.00035
F16 0.00040 0.00099 0.00041
F17 -0.00033 0.00052 0.00035
F18 -0.00012 0.00101 -0.00015
F19 -0.00064 -0.00048 0.00116
F20 -0.00027 -0.00030 0.00004
F21 -0.00158 0.00376 0.00076
F22 0.00067 0.00010 0.00061
F23 0.00119 -0.00008 0.00113
F24 -0.00047 -0.00076 0.00126
F25 -0.00015 0.00033 0.00005
F26 -0.00118 -0.00163 -0.00127
F27 0.00067 -0.00167 -0.00005
F28 0.00102 0.00223 -0.00295
F29 -0.00044 -0.00050 -0.00067
F30 0.00110 0.00082 -0.00147
F31 0.00001 -0.00043 0.00074
F32 0.00013 -0.00057 -0.00019
F33 0.00035 0.00032 -0.00132
F34 -0.00042 0.00031 -0.00101
F35 0.00004 -0.00025 0.00083
F36 0.00114 -0.00014 0.00170
F37 -0.00671 0.00809 0.00317
F38 0.02448 0.01418 -0.01020
F39 0.00195 0.00004 0.00304
F40 0.00073 -0.00028 0.00470
F41 -0.00680 -0.00506 0.00931
F42 0.02571 -0.01825 0.00181
F43 0.00170 -0.00016 0.00444
F44 0.00117 0.00381 0.00274
Mo1 0.00029 -0.00559 -0.00263
Mo2 -0.00017 0.00081 -0.00281
Mo3 -0.00133 0.00153 0.00616
Mo4 -0.00191 0.00346 0.00209
Mo5 -0.00321 -0.00051 -0.01121
Mo6 0.22567 0.06292 0.14967
Hf1 -0.00067 -0.00394 -0.00361
Hf2 0.00106 -0.00244 -0.00223

F2 moved by -0.01500 0.00000 -0.00001
F1 -0.00135 0.00316 0.00048
F2 0.31340 0.07374 0.17831
F3 0.00088 0.00052 0.00084
F4 -0.00033 0.00089 0.00046
F5 -0.00032 -0.00088 0.00154
F6 0.00001 0.00042 -0.00043
F7 -0.00219 0.00237 0.00107
F8 -0.00124 0.00017 -0.00061
F9 -0.00068 0.00233 0.00038
F10 0.00204 0.00081 -0.00300
F11 -0.00173 -0.00109 0.00199
F12 -0.00162 -0.00001 -0.00425
F13 0.00288 -0.00467 -0.00365
F14 -0.03638 -0.00535 -0.01245
F15 -0.00007 0.00080 -0.00040
F16 -0.00031 0.00011 -0.00039
F17 0.00017 -0.00102 -0.00104
F18 0.00007 0.00028 -0.00072
F19 0.00076 0.00148 -0.00268
F20 -0.00080 0.00009 -0.00107
F21 0.00110 -0.00137 -0.00059
F22 0.00082 -0.00034 0.00105
F23 0.00058 0.00019 0.00016
F24 0.00044 0.00073 -0.00084
F25 0.00082 -0.00215 -0.00062
F26 -0.00129 -0.00422 -0.00309
F27 -0.00126 0.00260 0.00059
F28 -0.00101 -0.00222 0.00256
F29 0.00034 -0.00061 0.00064
F30 -0.00106 -0.00215 0.00236
F31 -0.00013 -0.00056 0.00076
F32 -0.00005 -0.00075 0.00024
F33 -0.00013 0.00021 -0.00062
F34 -0.00106 -0.00007 -0.00063
F35 0.00084 0.00187 -0.00289
F36 -0.00077 -0.00040 -0.00098
F37 0.00720 -0.00760 -0.00236
F38 -0.02521 -0.01528 0.00966
F39 -0.00076 -0.00038 -0.00128
F40 -0.00044 0.00085 -0.00378
F41 0.00626 0.00356 -0.00720
F42 -0.02485 0.01516 -0.00298
F43 0.00089 -0.00146 0.00325
F44 0.00130 0.00202 0.00160
Mo1 -0.00244 0.00503 -0.00100
Mo2 -0.00069 -0.00531 0.00619
Mo3 0.00347 -0.00082 -0.00258
Mo4 0.00281 0.00097 -0.00546
Mo5 0.00180 -0.00550 0.01010
Mo6 -0.24033 -0.06260 -0.16255
Hf1 -0.00115 0.00262 0.00498
Hf2 0.00075 0.00382 0.00094

F2 moved by -0.00003 0.01500 0.00000
F1 -0.00021 0.00079 0.00021
F2 -0.07101 -0.06227 -0.04598
F3 0.00018 0.00009 -0.00001
F4 -0.00084 0.00251 0.00040
F5 0.00006 0.00040 0.00072
F6 0.00049 -0.00099 -0.00046
F7 -0.00288 0.00406 0.00208
F8 -0.00070 0.00022 -0.00078
F9 -0.00050 0.00236 -0.00096
F10 0.00212 0.00171 -0.00296
F11 -0.00233 -0.00122 0.00381
F12 -0.00106 0.00145 -0.00328
F13 0.00240 -0.00305 -0.00092
F14 0.00338 0.01071 0.00295
F15 0.00004 0.00050 0.00001
F16 0.00051 0.00100 0.00052
F17 -0.00006 -0.00038 -0.00018
F18 -0.00025 0.00072 0.00012
F19 -0.00011 0.00016 -0.00051
F20 -0.00070 -0.00030 -0.00066
F21 -0.00180 0.00488 0.00197
F22 0.00095 0.00030 0.00111
F23 0.00078 -0.00004 0.00051
F24 0.00002 -0.00010 0.00002
F25 -0.00020 0.00061 0.00012
F26 -0.00096 -0.00214 -0.00122
F27 0.00003 0.00007 -0.00018
F28 0.00137 0.00433 -0.00386
F29 -0.00002 -0.00001 -0.00010
F30 0.00047 0.00047 -0.00059
F31 0.00041 0.00033 -0.00014
F32 -0.00032 0.00060 0.00000
F33 0.00055 0.00117 -0.00196
F34 -0.00095 0.00043 -0.00119
F35 0.00034 0.00047 -0.00064
F36 0.00035 -0.00037 0.00065
F37 0.01306 0.01291 0.01694
F38 0.01364 0.00074 -0.00168
F39 0.00084 -0.00063 0.00072
F40 0.00023 -0.00049 0.00237
F41 -0.00631 -0.00802 -0.00518
F42 -0.01252 -0.00715 -0.00785
F43 0.00151 -0.00047 0.00428
F44 0.00122 0.00345 0.00254
Mo1 -0.00019 -0.00588 -0.00438
Mo2 -0.00033 -0.00090 0.00209
Mo3 0.00164 -0.00612 0.00430
Mo4 -0.00108 -0.00166 0.00323
Mo5 -0.00104 0.00000 -0.00294
Mo6 0.05970 0.04877 0.04122
Hf1 -0.00090 -0.00179 -0.00232
Hf2 0.00095 -0.00225 -0.00200

F2 moved by 0.00003 -0.01500 0.00000
F1 -0.00107 0.00286 0.00082
F2 0.06913 0.06130 0.04373
F3 0.00088 0.00012 0.00103
F4 0.00018 -0.00071 0.00017
F5 -0.00028 -0.00093 0.00123
F6 0.00009 0.00008 -0.00008
F7 -0.00224 0.00242 0.00151
F8 -0.00108 -0.00034 -0.00051
F9 0.00102 -0.00496 0.00081
F10 0.00204 0.00058 -0.00323
F11 -0.00184 -0.00106 0.00239
F12 -0.00153 0.00017 -0.00442
F13 0.00272 -0.00340 -0.00264
F14 -0.00337 -0.01021 -0.00342
F15 -0.00012 0.00082 -0.00005
F16 -0.00041 0.00011 -0.00048
F17 -0.00009 -0.00012 -0.00051
F18 0.00018 0.00057 -0.00097
F19 0.00022 0.00082 -0.00096
F20 -0.00037 0.00008 -0.00036
F21 0.00123 -0.00228 -0.00169
F22 0.00053 -0.00054 0.00054
F23 0.00101 0.00015 0.00078
F24 -0.00006 0.00005 0.00042
F25 0.00085 -0.00238 -0.00068
F26 -0.00152 -0.00369 -0.00313
F27 -0.00059 0.00079 0.00071
F28 -0.00129 -0.00410 0.00331
F29 -0.00007 -0.00109 0.00007
F30 -0.00040 -0.00175 0.00144
F31 -0.00052 -0.00131 0.00162
F32 0.00040 -0.00191 0.00004
F33 -0.00031 -0.00063 0.00000
F34 -0.00053 -0.00018 -0.00046
F35 0.00053 0.00114 -0.00140
F36 0.00003 -0.00016 0.00008
F37 -0.01327 -0.01290 -0.01690
F38 -0.01411 -0.00122 0.00084
F39 0.00042 0.00029 0.00114
F40 0.00005 0.00103 -0.00151
F41 0.00549 0.00630 0.00730
F42 0.01354 0.00339 0.00674
F43 0.00109 -0.00114 0.00342
F44 0.00124 0.00240 0.00181
Mo1 -0.00188 0.00512 0.00069
Mo2 -0.00051 -0.00356 0.00120
Mo3 0.00044 0.00677 -0.00064
Mo4 0.00189 0.00614 -0.00647
Mo5 -0.00051 -0.00596 0.00173
Mo6 -0.05716 -0.04094 -0.03930
Hf1 -0.00092 0.00039 0.00359
Hf2 0.00087 0.00357 0.00068

F2 moved by -0.00010 -0.00547 0.01397
F1 -0.00023 0.00105 0.00085
F2 -0.13115 -0.01798 -0.13099
F3 0.00032 -0.00044 0.00057
F4 -0.00007 0.00001 -0.00005
F5 0.00013 0.00018 0.00029
F6 0.00050 -0.00115 0.00012
F7 -0.00280 0.00374 0.00257
F8 -0.00112 -0.00049 -0.00092
F9 0.00149 -0.00643 -0.00033
F10 0.00207 0.00111 -0.00322
F11 -0.00238 -0.00116 0.00404
F12 -0.00108 0.00136 -0.00365
F13 0.00213 -0.00164 -0.00023
F14 0.00760 0.00019 0.01459
F15 -0.00006 0.00061 0.00045
F16 0.00026 0.00088 0.00026
F17 -0.00040 0.00090 0.00043
F18 -0.00002 0.00105 -0.00039
F19 -0.00068 -0.00048 0.00158
F20 -0.00002 -0.00019 0.00038
F21 -0.00137 0.00393 0.00077
F22 0.00046 0.00000 0.00044
F23 0.00138 -0.00005 0.00139
F24 -0.00064 -0.00097 0.00177
F25 0.00004 -0.00008 -0.00006
F26 -0.00124 -0.00192 -0.00160
F27 0.00043 -0.00162 0.00004
F28 -0.00017 -0.00183 0.00008
F29 -0.00064 -0.00079 -0.00081
F30 0.00076 -0.00002 -0.00114
F31 -0.00043 -0.00122 0.00160
F32 0.00043 -0.00170 -0.00018
F33 0.00012 -0.00007 -0.00090
F34 -0.00071 -0.00010 -0.00103
F35 0.00000 -0.00037 0.00133
F36 0.00136 0.00001 0.00199
F37 0.00104 0.01000 -0.00140
F38 -0.01123 -0.00222 -0.01320
F39 0.00256 -0.00020 0.00845
F40 0.00079 0.00024 0.00355
F41 0.01457 -0.00261 0.02517
F42 0.00967 -0.00662 -0.00574
F43 0.00164 -0.00025 0.00437
F44 0.00119 0.00366 0.00271
Mo1 -0.00004 -0.00443 -0.00153
Mo2 -0.00023 0.00068 -0.00473
Mo3 -0.00053 0.00484 0.00576
Mo4 0.00040 0.00790 -0.00166
Mo5 -0.00461 -0.00268 -0.01178
Mo6 0.11001 0.02233 0.10487
Hf1 -0.00050 -0.00382 -0.00278
Hf2 0.00102 -0.00114 -0.00208

F2 moved by 0.00010 0.00547 -0.01397
F1 -0.00104 0.00260 0.00018
F2 0.13363 0.02006 0.12926
F3 0.00076 0.00066 0.00047
F4 -0.00059 0.00177 0.00062
F5 -0.00035 -0.00071 0.00166
F6 0.00008 0.00025 -0.00066
F7 -0.00232 0.00275 0.00103
F8 -0.00066 0.00037 -0.00036
F9 -0.00095 0.00382 0.00014
F10 0.00208 0.00117 -0.00296
F11 -0.00179 -0.00113 0.00216
F12 -0.00151 0.00026 -0.00404
F13 0.00299 -0.00483 -0.00333
F14 -0.00771 0.00052 -0.01546
F15 -0.00001 0.00070 -0.00049
F16 -0.00017 0.00023 -0.00023
F17 0.00024 -0.00138 -0.00111
F18 -0.00003 0.00025 -0.00048
F19 0.00079 0.00146 -0.00307
F20 -0.00105 -0.00003 -0.00141
F21 0.00085 -0.00143 -0.00058
F22 0.00103 -0.00025 0.00120
F23 0.00040 0.00016 -0.00010
F24 0.00059 0.00091 -0.00133
F25 0.00063 -0.00171 -0.00050
F26 -0.00123 -0.00391 -0.00273
F27 -0.00101 0.00251 0.00051
F28 0.00020 0.00191 -0.00050
F29 0.00054 -0.00031 0.00077
F30 -0.00068 -0.00127 0.00197
F31 0.00031 0.00022 -0.00009
F32 -0.00034 0.00037 0.00023
F33 0.00011 0.00060 -0.00106
F34 -0.00078 0.00034 -0.00063
F35 0.00087 0.00197 -0.00333
F36 -0.00096 -0.00054 -0.00124
F37 -0.00081 -0.00947 0.00224
F38 0.01080 0.00163 0.01225
F39 -0.00128 -0.00015 -0.00624
F40 -0.00047 0.00033 -0.00267
F41 -0.01602 0.00112 -0.02427
F42 -0.00836 0.00291 0.00483
F43 0.00095 -0.00136 0.00334
F44 0.00128 0.00220 0.00166
Mo1 -0.00205 0.00373 -0.00208
Mo2 -0.00061 -0.00511 0.00805
Mo3 0.00260 -0.00411 -0.00202
Mo4 0.00045 -0.00337 -0.00176
Mo5 0.00296 -0.00335 0.01046
Mo6 -0.11183 -0.01828 -0.10305
Hf1 -0.00132 0.00244 0.00403
Hf2 0.00080 0.00245 0.00073

F3 moved by 0.01500 0.00000 0.00001
F1 -0.00063 0.00154 0.00090
F2 -0.00098 -0.00018 -0.00131
F3 -0.31344 -0.07347 -0.18233
F4 -0.00085 0.00268 0.00103
F5 -0.00065 -0.00069 0.00295
F6 0.00086 0.00262 0.00246
F7 -0.00171 -0.00229 0.00154
F8 0.03636 0.00229 0.01151
F9 -0.00006 -0.00035 0.00036
F10 0.00331 0.00320 -0.00505
F11 -0.00197 -0.00060 0.00310
F12 -0.00133 0.00126 -0.00443
F13 0.00229 -0.00252 -0.00196
F14 0.00017 0.00009 -0.00042
F15 -0.00051 0.00269 0.00069
F16 0.00069 0.00073 0.00089
F17 0.00017 -0.00116 -0.00025
F18 -0.00044 0.00007 0.00080
F19 0.00073 0.00144 -0.00150
F20 0.00095 0.00116 0.00134
F21 -0.00023 0.00096 0.00060
F22 0.00175 0.00008 0.00220
F23 0.00195 0.00084 0.00181
F24 -0.00034 -0.00020 0.00139
F25 0.00005 -0.00010 0.00031
F26 -0.00128 -0.00275 -0.00245
F27 0.02807 -0.01864 0.00385
F28 -0.00723 -0.00363 0.00701
F29 0.00037 -0.00007 0.00050
F30 0.00008 -0.00035 0.00047
F31 0.02246 0.01362 -0.00887
F32 -0.00710 0.00785 0.00246
F33 -0.00011 0.00034 -0.00025
F34 -0.00020 0.00052 -0.00019
F35 -0.00071 -0.00066 0.00109
F36 0.00013 -0.00063 0.00040
F37 0.00015 0.00038 0.00011
F38 0.00000 -0.00011 -0.00071
F39 0.00090 -0.00034 0.00143
F40 -0.00045 -0.00055 0.00168
F41 0.00064 0.00224 -0.00227
F42 0.00174 -0.00413 -0.00086
F43 0.00147 -0.00061 0.00367
F44 0.00114 0.00339 0.00191
Mo1 -0.00145 -0.00020 -0.00836
Mo2 -0.00317 -0.01092 -0.00518
Mo3 0.00114 -0.00357 -0.00127
Mo4 0.24148 0.07530 0.16322
Mo5 0.00051 0.00097 -0.00486
Mo6 -0.00186 0.00384 0.00504
Hf1 -0.00074 -0.00278 0.00137
Hf2 -0.00211 0.00137 0.00444

F3 moved by -0.01500 0.00000 -0.00001
F1 -0.00066 0.00213 0.00014
F2 -0.00028 0.00052 -0.00056
F3 0.29733 0.06783 0.16930
F4 0.00019 -0.00087 -0.00045
F5 0.00041 0.00015 -0.00098
F6 -0.00029 -0.00356 -0.00306
F7 -0.00334 0.00866 0.00205
F8 -0.03730 -0.00238 -0.01255
F9 0.00058 -0.00213 -0.00055
F10 0.00087 -0.00089 -0.00115
F11 -0.00219 -0.00167 0.00309
F12 -0.00127 0.00036 -0.00328
F13 0.00283 -0.00394 -0.00163
F14 -0.00054 0.00044 -0.00030
F15 0.00043 -0.00136 -0.00073
F16 -0.00059 0.00038 -0.00085
F17 -0.00031 0.00065 -0.00043
F18 0.00037 0.00121 -0.00165
F19 -0.00061 -0.00044 -0.00002
F20 -0.00195 -0.00131 -0.00229
F21 -0.00028 0.00152 -0.00040
F22 -0.00025 -0.00032 -0.00053
F23 -0.00015 -0.00073 -0.00051
F24 0.00030 0.00015 -0.00095
F25 0.00060 -0.00169 -0.00088
F26 -0.00119 -0.00309 -0.00190
F27 -0.02808 0.01888 -0.00314
F28 0.00694 0.00357 -0.00753
F29 -0.00046 -0.00103 -0.00052
F30 -0.00002 -0.00095 0.00039
F31 -0.02222 -0.01414 0.01009
F32 0.00686 -0.00916 -0.00254
F33 0.00034 0.00019 -0.00169
F34 -0.00128 -0.00028 -0.00145
F35 0.00156 0.00223 -0.00307
F36 0.00024 0.00008 0.00032
F37 0.00000 0.00012 0.00057
F38 -0.00028 -0.00045 -0.00014
F39 0.00037 0.00000 0.00045
F40 0.00072 0.00109 -0.00080
F41 -0.00148 -0.00381 0.00427
F42 -0.00044 0.00042 -0.00017
F43 0.00112 -0.00101 0.00403
F44 0.00133 0.00246 0.00244
Mo1 -0.00065 -0.00048 0.00463
Mo2 0.00218 0.00640 0.00845
Mo3 0.00096 0.00422 0.00489
Mo4 -0.22455 -0.06468 -0.15244
Mo5 -0.00201 -0.00691 0.00358
Mo6 0.00336 0.00221 -0.00383
Hf1 -0.00108 0.00141 -0.00005
Hf2 0.00387 -0.00003 -0.00567

F3 moved by -0.00003 0.01500 0.00000
F1 -0.00044 0.00131 0.00045
F2 -0.00104 0.00016 -0.00153
F3 -0.06925 -0.07004 -0.04866
F4 -0.00070 0.00234 0.00105
F5 -0.00042 -0.00071 0.00202
F6 0.00070 0.00010 0.00086
F7 -0.00356 0.00988 -0.00140
F8 0.00514 0.01031 0.00413
F9 -0.00007 -0.00030 0.00025
F10 0.00244 0.00236 -0.00386
F11 -0.00189 -0.00054 0.00277
F12 -0.00075 0.00202 -0.00417
F13 0.00211 -0.00189 -0.00145
F14 0.00003 0.00058 -0.00049
F15 -0.00033 0.00209 0.00055
F16 0.00023 0.00059 0.00027
F17 0.00017 -0.00092 -0.00063
F18 -0.00011 0.00050 -0.00018
F19 0.00020 0.00089 -0.00061
F20 0.00069 0.00382 0.00419
F21 -0.00012 0.00079 0.00008
F22 0.00090 -0.00020 0.00110
F23 0.00168 0.00053 0.00158
F24 -0.00029 -0.00037 0.00124
F25 0.00023 -0.00062 -0.00004
F26 -0.00167 -0.00178 -0.00233
F27 -0.01651 -0.00404 -0.00776
F28 -0.00502 -0.00720 -0.00511
F29 0.00045 -0.00006 0.00060
F30 0.00010 -0.00025 0.00052
F31 0.01201 0.00101 -0.00070
F32 0.01329 0.01329 0.01630
F33 -0.00008 0.00030 -0.00038
F34 -0.00027 0.00048 -0.00031
F35 0.00019 0.00023 -0.00078
F36 -0.00020 -0.00060 -0.00007
F37 -0.00025 0.00140 0.00035
F38 0.00033 0.00053 -0.00149
F39 0.00044 -0.00036 0.00077
F40 0.00011 0.00008 0.00035
F41 0.00104 0.00475 -0.00335
F42 0.00102 -0.00236 -0.00104
F43 0.00181 0.00016 0.00341
F44 0.00065 0.00387 0.00167
Mo1 -0.00102 0.00045 -0.00389
Mo2 -0.00324 -0.00591 -0.00422
Mo3 0.00095 -0.00334 -0.00110
Mo4 0.06064 0.04743 0.04202
Mo5 -0.00035 -0.00050 0.00023
Mo6 -0.00078 -0.00091 0.00595
Hf1 -0.00077 -0.00469 0.00125
Hf2 0.00156 -0.00470 0.00156

F3 moved by 0.00003 -0.01500 0.00000
F1 -0.00084 0.00237 0.00058
F2 -0.00021 0.00018 -0.00033
F3 0.07069 0.07158 0.05013
F4 0.00005 -0.00056 -0.00048
F5 0.00019 0.00017 -0.00009
F6 -0.00012 -0.00099 -0.00140
F7 -0.00157 -0.00315 0.00485
F8 -0.00730 -0.01030 -0.00565
F9 0.00059 -0.00219 -0.00045
F10 0.00172 -0.00011 -0.00232
F11 -0.00228 -0.00175 0.00341
F12 -0.00185 -0.00041 -0.00354
F13 0.00301 -0.00460 -0.00214
F14 -0.00041 -0.00005 -0.00023
F15 0.00025 -0.00080 -0.00060
F16 -0.00015 0.00051 -0.00026
F17 -0.00033 0.00043 -0.00006
F18 0.00006 0.00080 -0.00069
F19 -0.00009 0.00010 -0.00089
F20 -0.00177 -0.00419 -0.00542
F21 -0.00039 0.00169 0.00011
F22 0.00058 -0.00004 0.00053
F23 0.00008 -0.00042 -0.00031
F24 0.00025 0.00033 -0.00082
F25 0.00044 -0.00120 -0.00054
F26 -0.00080 -0.00408 -0.00203
F27 0.01624 0.00502 0.00838
F28 0.00501 0.00733 0.00459
F29 -0.00054 -0.00105 -0.00063
F30 -0.00004 -0.00106 0.00035
F31 -0.01195 -0.00206 0.00219
F32 -0.01284 -0.01408 -0.01560
F33 0.00031 0.00023 -0.00158
F34 -0.00122 -0.00025 -0.00134
F35 0.00068 0.00138 -0.00127
F36 0.00059 0.00007 0.00080
F37 0.00040 -0.00091 0.00034
F38 -0.00062 -0.00110 0.00066
F39 0.00083 0.00003 0.00110
F40 0.00018 0.00048 0.00050
F41 -0.00196 -0.00660 0.00556
F42 0.00024 -0.00127 0.00002
F43 0.00078 -0.00179 0.00429
F44 0.00182 0.00196 0.00268
Mo1 -0.00106 -0.00113 0.00032
Mo2 0.00247 0.00147 0.00765
Mo3 0.00114 0.00406 0.00476
Mo4 -0.06062 -0.04494 -0.04601
Mo5 -0.00120 -0.00554 -0.00142
Mo6 0.00238 0.00692 -0.00488
Hf1 -0.00105 0.00338 0.00007
Hf2 0.00026 0.00611 -0.00289

F3 moved by -0.00010 -0.00547 0.01397
F1 -0.00080 0.00189 0.00110
F2 -0.00079 -0.00031 -0.00086
F3 -0.13694 -0.02080 -0.12884
F4 -0.00067 0.00207 0.00072
F5 -0.00060 -0.00051 0.00262
F6 0.00073 0.00231 0.00180
F7 -0.00096 -0.00585 0.00280
F8 0.00593 -0.00197 0.01425
F9 0.00011 -0.00081 0.00026
F10 0.00292 0.00202 -0.00505
F11 -0.00206 -0.00085 0.00328
F12 -0.00164 0.00062 -0.00440
F13 0.00257 -0.00321 -0.00229
F14 -0.00046 -0.00016 -0.00069
F15 -0.00040 0.00237 0.00059
F16 0.00074 0.00076 0.00096
F17 0.00012 -0.00104 -0.00003
F18 -0.00051 0.00001 0.00099
F19 0.00063 0.00134 -0.00165
F20 0.00069 0.00288 0.00207
F21 -0.00038 0.00129 0.00080
F22 0.00193 0.00022 0.00243
F23 0.00171 0.00076 0.00157
F24 -0.00022 -0.00006 0.00103
F25 0.00004 -0.00004 0.00032
F26 -0.00110 -0.00341 -0.00248
F27 0.01015 -0.00441 -0.00538
F28 0.01452 -0.00068 0.02507
F29 0.00016 -0.00030 0.00025
F30 0.00003 -0.00061 0.00047
F31 -0.00893 -0.00226 -0.01108
F32 0.00056 0.00857 -0.00235
F33 -0.00005 0.00031 -0.00042
F34 -0.00036 0.00037 -0.00035
F35 -0.00110 -0.00102 0.00273
F36 0.00041 -0.00048 0.00093
F37 0.00040 -0.00069 0.00009
F38 -0.00046 -0.00090 0.00028
F39 0.00121 -0.00024 0.00182
F40 -0.00064 -0.00074 0.00233
F41 -0.00074 -0.00352 0.00162
F42 0.00133 -0.00379 -0.00073
F43 0.00121 -0.00110 0.00388
F44 0.00139 0.00256 0.00215
Mo1 -0.00141 -0.00091 -0.00869
Mo2 -0.00270 -0.00948 -0.00263
Mo3 0.00112 -0.00186 -0.00031
Mo4 0.11419 0.02911 0.10086
Mo5 0.00039 0.00058 -0.00780
Mo6 0.00075 0.00819 0.00082
Hf1 -0.00091 -0.00065 0.00135
Hf2 -0.00106 0.00440 0.00379

F3 moved by 0.00010 0.00547 -0.01397
F1 -0.00048 0.00177 -0.00008
F2 -0.00048 0.00064 -0.00102
F3 0.13451 0.01912 0.12971
F4 0.00002 -0.00029 -0.00016
F5 0.00038 -0.00002 -0.00070
F6 -0.00017 -0.00326 -0.00238
F7 -0.00419 0.01260 0.00074
F8 -0.00800 0.00170 -0.01542
F9 0.00041 -0.00168 -0.00046
F10 0.00123 0.00023 -0.00110
F11 -0.00211 -0.00144 0.00291
F12 -0.00095 0.00099 -0.00329
F13 0.00254 -0.00326 -0.00129
F14 0.00008 0.00070 -0.00004
F15 0.00033 -0.00107 -0.00063
F16 -0.00065 0.00035 -0.00094
F17 -0.00027 0.00055 -0.00066
F18 0.00046 0.00130 -0.00186
F19 -0.00053 -0.00035 0.00018
F20 -0.00177 -0.00313 -0.00310
F21 -0.00014 0.00120 -0.00061
F22 -0.00044 -0.00046 -0.00078
F23 0.00006 -0.00066 -0.00029
F24 0.00018 0.00001 -0.00060
F25 0.00062 -0.00175 -0.00089
F26 -0.00137 -0.00243 -0.00187
F27 -0.01076 0.00534 0.00577
F28 -0.01395 0.00068 -0.02435
F29 -0.00026 -0.00081 -0.00028
F30 0.00003 -0.00070 0.00039
F31 0.00896 0.00130 0.01266
F32 -0.00056 -0.00993 0.00225
F33 0.00029 0.00023 -0.00154
F34 -0.00113 -0.00013 -0.00131
F35 0.00202 0.00267 -0.00491
F36 -0.00002 -0.00005 -0.00021
F37 -0.00025 0.00120 0.00060
F38 0.00018 0.00035 -0.00115
F39 0.00004 -0.00010 0.00003
F40 0.00094 0.00131 -0.00150
F41 -0.00013 0.00185 0.00042
F42 -0.00005 0.00013 -0.00032
F43 0.00139 -0.00051 0.00382
F44 0.00108 0.00328 0.00221
Mo1 -0.00069 0.00019 0.00508
Mo2 0.00186 0.00509 0.00597
Mo3 0.00098 0.00258 0.00400
Mo4 -0.11009 -0.02269 -0.10492
Mo5 -0.00196 -0.00662 0.00671
Mo6 0.00080 -0.00224 0.00042
Hf1 -0.00091 -0.00070 -0.00006
Hf2 0.00291 -0.00306 -0.00519

F4 moved by 0.01500 0.00000 0.00001
F1 -0.00033 0.00083 0.00010
F2 -0.00063 -0.00034 -0.00085
F3 0.00001 -0.00027 -0.00001
F4 -0.10615 0.14104 0.04074
F5 0.00296 -0.00120 0.00249
F6 0.00051 -0.00087 -0.00060
F7 -0.00249 0.00320 0.00158
F8 -0.00203 -0.00117 -0.00215
F9 0.01469 -0.01009 -0.00293
F10 0.00381 0.00261 -0.00801
F11 -0.00220 -0.00089 0.00345
F12 -0.00095 0.00130 -0.00324
F13 0.00236 -0.00280 -0.00150
F14 -0.00011 -0.00004 -0.00015
F15 -0.00005 0.00100 -0.00017
F16 0.00105 0.00081 0.00088
F17 0.00023 -0.00115 -0.00056
F18 -0.00031 -0.00016 0.00070
F19 0.00027 0.00069 -0.00115
F20 -0.00081 -0.00021 -0.00087
F21 0.00027 -0.00018 0.00006
F22 0.00162 -0.00092 0.00182
F23 0.00064 0.00007 0.00031
F24 0.00059 0.00023 -0.00113
F25 0.00203 -0.00299 0.00293
F26 -0.00130 -0.00242 -0.00187
F27 0.00002 -0.00061 -0.00014
F28 -0.00010 -0.00039 -0.00039
F29 0.02373 -0.01599 0.00575
F30 -0.00697 0.00192 0.00285
F31 0.00001 -0.00049 0.00022
F32 0.00061 -0.00046 0.00069
F33 0.00712 -0.00653 -0.01705
F34 -0.00726 0.01385 0.00519
F35 0.00044 0.00064 -0.00123
F36 -0.00012 -0.00060 0.00005
F37 0.00057 -0.00118 0.00053
F38 -0.00043 -0.00130 0.00042
F39 0.00014 -0.00070 0.00040
F40 -0.00002 -0.00023 0.00057
F41 -0.00072 -0.00153 0.00167
F42 0.00113 -0.00325 -0.00075
F43 0.00168 -0.00031 0.00389
F44 0.00098 0.00327 0.00214
Mo1 -0.00476 0.00495 -0.00730
Mo2 -0.00097 -0.00260 0.00440
Mo3 0.07031 -0.12544 -0.03347
Mo4 0.00223 0.00560 0.00199
Mo5 -0.00041 0.00050 0.00103
Mo6 0.00024 0.00835 -0.00117
Hf1 -0.00079 -0.00202 -0.00057
Hf2 -0.00038 -0.00155 0.00037

F4 moved by -0.01500 0.00000 -0.00001
F1 -0.00095 0.00282 0.00092
F2 -0.00063 0.00067 -0.00101
F3 0.00105 0.00048 0.00103
F4 0.10501 -0.14275 -0.04116
F5 -0.00318 0.00052 -0.00046
F6 0.00007 -0.00003 0.00005
F7 -0.00262 0.00327 0.00200
F8 0.00023 0.00105 0.00085
F9 -0.01432 0.00732 0.00265
F10 0.00034 -0.00033 0.00175
F11 -0.00197 -0.00139 0.00273
F12 -0.00164 0.00032 -0.00446
F13 0.00275 -0.00366 -0.00208
F14 -0.00027 0.00056 -0.00057
F15 -0.00003 0.00032 0.00013
F16 -0.00095 0.00030 -0.00084
F17 -0.00037 0.00064 -0.00013
F18 0.00025 0.00144 -0.00155
F19 -0.00015 0.00030 -0.00035
F20 -0.00026 0.00000 -0.00016
F21 -0.00078 0.00263 0.00013
F22 -0.00015 0.00068 -0.00018
F23 0.00114 0.00004 0.00097
F24 -0.00063 -0.00027 0.00155
F25 -0.00137 0.00116 -0.00345
F26 -0.00117 -0.00341 -0.00248
F27 -0.00060 0.00151 0.00067
F28 0.00015 0.00043 -0.00005
F29 -0.02443 0.01560 -0.00600
F30 0.00703 -0.00336 -0.00196
F31 -0.00012 -0.00050 0.00127
F32 -0.00054 -0.00088 -0.00069
F33 -0.00690 0.00722 0.01543
F34 0.00571 -0.01354 -0.00675
F35 0.00043 0.00097 -0.00082
F36 0.00049 0.00006 0.00067
F37 -0.00042 0.00168 0.00016
F38 0.00014 0.00072 -0.00126
F39 0.00111 0.00035 0.00145
F40 0.00030 0.00078 0.00028
F41 -0.00016 -0.00009 0.00038
F42 0.00015 -0.00044 -0.00028
F43 0.00092 -0.00130 0.00381
F44 0.00148 0.00258 0.00221
Mo1 0.00267 -0.00553 0.00358
Mo2 0.00012 -0.00190 -0.00105
Mo3 -0.06688 0.12925 0.03800
Mo4 -0.00136 -0.00110 -0.00531
Mo5 -0.00113 -0.00645 -0.00218
Mo6 0.00132 -0.00230 0.00231
Hf1 -0.00104 0.00065 0.00187
Hf2 0.00219 0.00288 -0.00165

F4 moved by -0.00003 0.01500 0.00000
F1 -0.00186 0.00574 0.00239
F2 -0.00063 0.00179 -0.00125
F3 0.00230 0.00157 0.00236
F4 0.14821 -0.37221 -0.09655
F5 0.00257 0.00427 -0.00498
F6 -0.00020 0.00059 0.00061
F7 -0.00242 0.00276 0.00233
F8 0.00151 0.00277 0.00310
F9 -0.01081 0.03057 0.00726
F10 -0.00001 -0.00214 0.00075
F11 -0.00173 -0.00167 0.00176
F12 -0.00225 -0.00064 -0.00519
F13 0.00305 -0.00433 -0.00271
F14 -0.00009 0.00149 -0.00093
F15 0.00025 -0.00056 0.00012
F16 -0.00221 0.00027 -0.00248
F17 -0.00103 0.00261 0.00036
F18 0.00135 0.00291 -0.00409
F19 -0.00036 0.00002 0.00021
F20 0.00027 0.00018 0.00053
F21 -0.00178 0.00500 0.00015
F22 -0.00290 0.00390 -0.00341
F23 0.00176 -0.00003 0.00197
F24 -0.00120 -0.00101 0.00344
F25 -0.00177 -0.00036 -0.00459
F26 -0.00117 -0.00414 -0.00343
F27 -0.00139 0.00411 0.00175
F28 0.00030 0.00138 0.00023
F29 -0.01818 -0.00503 -0.00817
F30 0.00077 0.02037 -0.01238
F31 -0.00073 -0.00083 0.00277
F32 0.00004 0.00338 0.00391
F33 -0.00695 -0.01161 0.01073
F34 0.00806 0.01307 0.01429
F35 0.00029 0.00117 -0.00017
F36 0.00115 0.00075 0.00136
F37 -0.00129 0.00378 -0.00006
F38 0.00136 0.00304 -0.00331
F39 0.00187 0.00134 0.00241
F40 0.00062 0.00189 -0.00006
F41 0.00058 0.00152 -0.00114
F42 -0.00089 0.00252 0.00019
F43 0.00051 -0.00183 0.00336
F44 0.00170 0.00203 0.00205
Mo1 0.00482 -0.01189 0.01643
Mo2 -0.00032 -0.00078 -0.00583
Mo3 -0.12081 0.32131 0.08484
Mo4 -0.00187 -0.01090 -0.01417
Mo5 -0.00117 -0.01422 -0.00599
Mo6 0.00108 -0.01337 0.00627
Hf1 -0.00100 0.00258 0.00497
Hf2 0.00256 0.00684 -0.00201

F4 moved by 0.00003 -0.01500 0.00000
F1 0.00057 -0.00204 -0.00134
F2 -0.00064 -0.00144 -0.00063
F3 -0.00124 -0.00134 -0.00134
F4 -0.13645 0.35097 0.08901
F5 -0.00281 -0.00480 0.00693
F6 0.00078 -0.00150 -0.00115
F7 -0.00271 0.00374 0.00128
F8 -0.00329 -0.00292 -0.00444
F9 0.01107 -0.03193 -0.00729
F10 0.00409 0.00440 -0.00676
F11 -0.00244 -0.00061 0.00443
F12 -0.00036 0.00223 -0.00250
F13 0.00207 -0.00217 -0.00089
F14 -0.00030 -0.00095 0.00019
F15 -0.00032 0.00186 -0.00016
F16 0.00232 0.00084 0.00252
F17 0.00087 -0.00309 -0.00103
F18 -0.00141 -0.00161 0.00323
F19 0.00047 0.00097 -0.00170
F20 -0.00133 -0.00040 -0.00155
F21 0.00127 -0.00249 0.00005
F22 0.00447 -0.00430 0.00517
F23 0.00002 0.00014 -0.00068
F24 0.00115 0.00095 -0.00300
F25 0.00239 -0.00132 0.00402
F26 -0.00129 -0.00172 -0.00093
F27 0.00080 -0.00319 -0.00121
F28 -0.00026 -0.00131 -0.00068
F29 0.01779 0.00354 0.00793
F30 -0.00064 -0.02100 0.01272
F31 0.00062 -0.00015 -0.00128
F32 0.00001 -0.00463 -0.00387
F33 0.00723 0.01171 -0.01267
F34 -0.00918 -0.01262 -0.01548
F35 0.00058 0.00044 -0.00186
F36 -0.00076 -0.00128 -0.00062
F37 0.00144 -0.00328 0.00073
F38 -0.00163 -0.00358 0.00243
F39 -0.00060 -0.00166 -0.00053
F40 -0.00034 -0.00133 0.00092
F41 -0.00145 -0.00312 0.00317
F42 0.00216 -0.00616 -0.00122
F43 0.00207 0.00019 0.00436
F44 0.00078 0.00380 0.00232
Mo1 -0.00695 0.01098 -0.02011
Mo2 -0.00052 -0.00365 0.00915
Mo3 0.11056 -0.29852 -0.07309
Mo4 0.00276 0.01523 0.01085
Mo5 -0.00038 0.00813 0.00472
Mo6 0.00048 0.01930 -0.00501
Hf1 -0.00082 -0.00387 -0.00367
Hf2 -0.00069 -0.00544 0.00055

F4 moved by -0.00010 -0.00547 0.01397
F1 -0.00055 0.00162 0.00042
F2 -0.00079 -0.00032 -0.00111
F3 0.00058 0.00029 0.00056
F4 -0.01387 0.04681 -0.03823
F5 -0.00077 -0.00166 0.00143
F6 0.00017 -0.00014 -0.00003
F7 -0.00283 0.00380 0.00228
F8 -0.00125 0.00013 -0.00098
F9 0.00213 -0.00835 0.00730
F10 -0.00094 0.00063 0.00408
F11 -0.00252 -0.00145 0.00444
F12 -0.00132 0.00054 -0.00291
F13 0.00253 -0.00334 -0.00140
F14 -0.00043 -0.00020 -0.00040
F15 -0.00021 0.00110 0.00039
F16 0.00071 0.00023 0.00056
F17 0.00009 -0.00073 -0.00027
F18 -0.00058 -0.00038 0.00083
F19 -0.00017 0.00027 -0.00017
F20 -0.00027 0.00002 -0.00019
F21 0.00056 -0.00056 -0.00021
F22 0.00173 -0.00256 0.00191
F23 0.00121 0.00024 0.00097
F24 -0.00019 0.00008 0.00064
F25 0.00413 -0.00513 0.00470
F26 -0.00088 -0.00321 -0.00136
F27 -0.00030 0.00058 0.00035
F28 0.00024 0.00020 -0.00092
F29 0.01045 -0.00655 -0.00448
F30 0.00281 -0.02068 0.00004
F31 0.00001 -0.00024 0.00062
F32 0.00045 0.00128 0.00133
F33 -0.01245 0.01683 0.00679
F34 -0.00112 0.01019 -0.00301
F35 0.00037 0.00069 -0.00085
F36 0.00022 -0.00035 0.00047
F37 0.00059 -0.00108 0.00024
F38 -0.00034 -0.00084 -0.00039
F39 0.00048 -0.00035 0.00076
F40 0.00001 -0.00012 0.00058
F41 -0.00062 -0.00124 0.00139
F42 0.00103 -0.00294 -0.00089
F43 0.00112 -0.00124 0.00484
F44 0.00162 0.00276 0.00290
Mo1 -0.00380 0.00712 -0.00377
Mo2 -0.00033 -0.00321 -0.00068
Mo3 0.01159 -0.03584 0.01930
Mo4 0.00091 0.00029 -0.00045
Mo5 -0.00068 -0.00151 -0.00078
Mo6 0.00071 0.00743 0.00090
Hf1 -0.00072 0.00048 -0.00288
Hf2 0.00151 0.00057 -0.00466

F4 moved by 0.00010 0.00547 -0.01397
F1 -0.00072 0.00201 0.00060
F2 -0.00046 0.00064 -0.00075
F3 0.00048 -0.00008 0.00046
F4 0.01203 -0.04247 0.03905
F5 0.00051 0.00110 0.00053
F6 0.00042 -0.00076 -0.00051
F7 -0.00228 0.00267 0.00131
F8 -0.00054 -0.00025 -0.00031
F9 -0.00141 0.00545 -0.00771
F10 0.00526 0.00168 -0.01061
F11 -0.00164 -0.00083 0.00175
F12 -0.00127 0.00108 -0.00478
F13 0.00258 -0.00312 -0.00218
F14 0.00006 0.00073 -0.00032
F15 0.00012 0.00023 -0.00043
F16 -0.00059 0.00087 -0.00052
F17 -0.00023 0.00020 -0.00043
F18 0.00051 0.00165 -0.00167
F19 0.00029 0.00073 -0.00133
F20 -0.00080 -0.00023 -0.00084
F21 -0.00105 0.00301 0.00041
F22 -0.00020 0.00223 -0.00022
F23 0.00057 -0.00012 0.00031
F24 0.00016 -0.00011 -0.00023
F25 -0.00330 0.00320 -0.00499
F26 -0.00159 -0.00263 -0.00299
F27 -0.00028 0.00031 0.00018
F28 -0.00020 -0.00016 0.00048
F29 -0.01062 0.00547 0.00461
F30 -0.00277 0.02007 0.00082
F31 -0.00013 -0.00075 0.00087
F32 -0.00039 -0.00265 -0.00134
F33 0.01231 -0.01593 -0.00853
F34 -0.00037 -0.00995 0.00124
F35 0.00051 0.00092 -0.00120
F36 0.00015 -0.00019 0.00025
F37 -0.00043 0.00157 0.00046
F38 0.00004 0.00025 -0.00043
F39 0.00076 -0.00001 0.00109
F40 0.00027 0.00066 0.00028
F41 -0.00027 -0.00039 0.00067
F42 0.00026 -0.00075 -0.00014
F43 0.00148 -0.00037 0.00286
F44 0.00085 0.00309 0.00145
Mo1 0.00164 -0.00769 0.00008
Mo2 -0.00052 -0.00131 0.00407
Mo3 -0.00833 0.03350 -0.01589
Mo4 -0.00006 0.00425 -0.00284
Mo5 -0.00086 -0.00439 -0.00035
Mo6 0.00083 -0.00134 0.00021
Hf1 -0.00110 -0.00186 0.00416
Hf2 0.00030 0.00076 0.00334

F5 moved by 0.01500 0.00000 0.00001
F1 -0.00098 0.00290 0.00077
F2 -0.00042 0.00034 -0.00061
F3 0.00000 -0.00020 -0.00014
F4 0.00276 0.00367 0.00066
F5 -0.10949 -0.06772 0.13396
F6 0.00037 -0.00071 -0.00053
F7 -0.00258 0.00346 0.00118
F8 -0.00032 0.00006 0.00000
F9 -0.00006 0.00028 0.00034
F10 0.00251 0.00178 -0.00457
F11 -0.00127 -0.00128 0.00122
F12 -0.00111 0.00127 -0.00469
F13 0.00276 -0.00362 -0.00219
F14 -0.00012 0.00033 -0.00030
F15 0.00013 -0.00012 -0.00029
F16 -0.00678 -0.00443 0.01262
F17 -0.00039 0.00112 -0.00036
F18 0.01470 0.00641 -0.00982
F19 0.00007 0.00037 -0.00091
F20 -0.00076 -0.00030 -0.00078
F21 -0.00810 0.00151 0.00359
F22 0.02544 0.01252 -0.00484
F23 0.00077 -0.00015 0.00054
F24 -0.00013 -0.00008 0.00045
F25 0.00733 -0.00790 -0.01613
F26 -0.00159 -0.00269 -0.00280
F27 0.00031 -0.00062 -0.00041
F28 0.00134 -0.00143 -0.00278
F29 0.00094 0.00071 0.00034
F30 0.00043 0.00014 -0.00024
F31 0.00063 -0.00012 -0.00056
F32 0.00105 -0.00193 -0.00196
F33 0.00106 0.00240 -0.00019
F34 0.00033 0.00055 0.00015
F35 0.00075 0.00144 -0.00177
F36 0.00030 0.00020 0.00021
F37 -0.00008 0.00069 0.00039
F38 -0.00014 -0.00008 -0.00029
F39 0.00087 0.00027 0.00111
F40 0.00056 0.00137 -0.00016
F41 -0.00057 -0.00101 0.00124
F42 0.00049 -0.00149 -0.00012
F43 0.00128 -0.00059 0.00299
F44 0.00082 0.00320 0.00106
Mo1 0.07281 0.06008 -0.11943
Mo2 -0.00021 -0.00053 0.00251
Mo3 -0.00228 -0.00754 -0.00017
Mo4 -0.00242 0.00525 0.00430
Mo5 -0.00126 -0.00804 0.00046
Mo6 0.00092 0.00202 -0.00059
Hf1 -0.00161 -0.00065 0.00414
Hf2 0.00091 -0.00113 0.00336

F5 moved by -0.01500 0.00000 -0.00001
F1 -0.00031 0.00078 0.00026
F2 -0.00084 0.00000 -0.00126
F3 0.00106 0.00041 0.00116
F4 -0.00338 -0.00171 -0.00012
F5 0.10900 0.06914 -0.13581
F6 0.00021 -0.00018 -0.00002
F7 -0.00253 0.00301 0.00240
F8 -0.00147 -0.00019 -0.00132
F9 0.00057 -0.00274 -0.00054
F10 0.00166 0.00049 -0.00162
F11 -0.00289 -0.00101 0.00496
F12 -0.00149 0.00035 -0.00302
F13 0.00236 -0.00286 -0.00140
F14 -0.00026 0.00020 -0.00043
F15 -0.00021 0.00144 0.00025
F16 0.00682 0.00555 -0.01251
F17 0.00023 -0.00160 -0.00032
F18 -0.01496 -0.00499 0.00873
F19 0.00004 0.00062 -0.00059
F20 -0.00031 0.00008 -0.00026
F21 0.00761 0.00113 -0.00351
F22 -0.02451 -0.01338 0.00684
F23 0.00101 0.00027 0.00075
F24 0.00008 0.00004 -0.00002
F25 -0.00668 0.00625 0.01591
F26 -0.00088 -0.00315 -0.00156
F27 -0.00088 0.00151 0.00094
F28 -0.00129 0.00146 0.00230
F29 -0.00104 -0.00182 -0.00037
F30 -0.00037 -0.00143 0.00109
F31 -0.00074 -0.00086 0.00204
F32 -0.00097 0.00060 0.00199
F33 -0.00083 -0.00184 -0.00175
F34 -0.00180 -0.00031 -0.00179
F35 0.00013 0.00018 -0.00028
F36 0.00008 -0.00073 0.00052
F37 0.00023 -0.00019 0.00029
F38 -0.00014 -0.00047 -0.00057
F39 0.00039 -0.00060 0.00075
F40 -0.00027 -0.00082 0.00102
F41 -0.00031 -0.00060 0.00081
F42 0.00079 -0.00218 -0.00091
F43 0.00131 -0.00103 0.00470
F44 0.00165 0.00264 0.00328
Mo1 -0.07387 -0.06262 0.11923
Mo2 -0.00064 -0.00394 0.00082
Mo3 0.00438 0.00812 0.00382
Mo4 0.00323 -0.00077 -0.00757
Mo5 -0.00029 0.00199 -0.00165
Mo6 0.00063 0.00398 0.00176
Hf1 -0.00021 -0.00068 -0.00280
Hf2 0.00091 0.00246 -0.00463

F5 moved by -0.00003 0.01500 0.00000
F1 -0.00137 0.00395 0.00101
F2 -0.00002 0.00083 -0.00020
F3 0.00012 -0.00033 0.00008
F4 -0.00120 0.00544 0.00056
F5 -0.06744 -0.11865 0.13360
F6 0.00015 -0.00007 -0.00026
F7 -0.00237 0.00297 0.00087
F8 -0.00134 -0.00070 -0.00089
F9 -0.00078 0.00194 0.00070
F10 0.00272 0.00169 -0.00540
F11 -0.00181 -0.00154 0.00208
F12 -0.00126 0.00116 -0.00500
F13 0.00272 -0.00355 -0.00210
F14 0.00014 0.00068 -0.00007
F15 0.00006 0.00022 0.00002
F16 -0.00358 -0.00643 -0.00348
F17 -0.00087 0.00179 -0.00055
F18 0.00465 0.01508 -0.00942
F19 -0.00001 0.00037 -0.00060
F20 -0.00045 -0.00007 -0.00045
F21 0.00266 0.02538 -0.01603
F22 0.01449 0.00046 -0.00062
F23 0.00122 0.00014 0.00108
F24 -0.00018 0.00008 0.00079
F25 -0.00661 -0.01259 0.01276
F26 -0.00156 -0.00275 -0.00296
F27 -0.00004 -0.00042 -0.00005
F28 -0.00142 0.00060 0.00248
F29 0.00212 0.00337 -0.00025
F30 0.00106 0.00100 -0.00124
F31 0.00022 -0.00041 0.00000
F32 0.00126 -0.00289 -0.00172
F33 0.00228 0.00421 0.00013
F34 0.00063 0.00119 0.00024
F35 0.00096 0.00190 -0.00221
F36 0.00032 0.00050 0.00004
F37 -0.00042 0.00174 0.00058
F38 0.00005 0.00050 -0.00053
F39 0.00069 0.00073 0.00093
F40 0.00093 0.00195 -0.00075
F41 -0.00051 -0.00075 0.00129
F42 0.00016 -0.00042 0.00031
F43 0.00117 -0.00073 0.00239
F44 0.00078 0.00297 0.00086
Mo1 0.05552 0.09141 -0.11944
Mo2 -0.00053 -0.00238 0.00031
Mo3 -0.00299 -0.01361 0.00067
Mo4 0.00019 0.00801 0.00080
Mo5 -0.00072 -0.01163 0.00184
Mo6 0.00065 -0.00199 -0.00180
Hf1 -0.00101 -0.00003 0.00430
Hf2 0.00055 -0.00035 0.00528

F5 moved by 0.00003 -0.01500 0.00000
F1 0.00008 -0.00027 0.00003
F2 -0.00124 -0.00049 -0.00167
F3 0.00095 0.00055 0.00095
F4 0.00053 -0.00361 -0.00001
F5 0.06920 0.11806 -0.13573
F6 0.00043 -0.00082 -0.00027
F7 -0.00274 0.00349 0.00271
F8 -0.00042 0.00059 -0.00038
F9 0.00128 -0.00438 -0.00089
F10 0.00145 0.00058 -0.00081
F11 -0.00234 -0.00075 0.00407
F12 -0.00134 0.00046 -0.00272
F13 0.00239 -0.00293 -0.00149
F14 -0.00053 -0.00014 -0.00066
F15 -0.00013 0.00108 -0.00006
F16 0.00368 0.00762 0.00335
F17 0.00071 -0.00226 -0.00012
F18 -0.00458 -0.01397 0.00832
F19 0.00012 0.00062 -0.00089
F20 -0.00061 -0.00014 -0.00057
F21 -0.00322 -0.02398 0.01690
F22 -0.01316 -0.00060 0.00227
F23 0.00056 -0.00003 0.00022
F24 0.00013 -0.00013 -0.00034
F25 0.00719 0.01072 -0.01324
F26 -0.00092 -0.00309 -0.00141
F27 -0.00054 0.00132 0.00059
F28 0.00150 -0.00062 -0.00296
F29 -0.00215 -0.00431 0.00018
F30 -0.00098 -0.00227 0.00207
F31 -0.00034 -0.00058 0.00150
F32 -0.00118 0.00155 0.00177
F33 -0.00196 -0.00354 -0.00202
F34 -0.00208 -0.00094 -0.00187
F35 -0.00009 -0.00028 0.00017
F36 0.00007 -0.00103 0.00069
F37 0.00057 -0.00123 0.00010
F38 -0.00033 -0.00105 -0.00034
F39 0.00058 -0.00106 0.00094
F40 -0.00065 -0.00139 0.00160
F41 -0.00036 -0.00085 0.00075
F42 0.00111 -0.00322 -0.00134
F43 0.00142 -0.00089 0.00528
F44 0.00169 0.00288 0.00347
Mo1 -0.05957 -0.09111 0.11958
Mo2 -0.00032 -0.00208 0.00298
Mo3 0.00498 0.01416 0.00298
Mo4 0.00065 -0.00351 -0.00419
Mo5 -0.00085 0.00556 -0.00308
Mo6 0.00090 0.00792 0.00301
Hf1 -0.00082 -0.00130 -0.00292
Hf2 0.00127 0.00170 -0.00652

F5 moved by -0.00010 -0.00547 0.01397
F1 0.00033 -0.00101 -0.00019
F2 -0.00137 -0.00031 -0.00198
F3 0.00252 0.00125 0.00274
F4 0.00135 -0.00634 -0.00153
F5 0.15832 0.17520 -0.34291
F6 0.00000 0.00039 0.00049
F7 -0.00249 0.00248 0.00353
F8 0.00315 0.00193 0.00314
F9 0.00148 -0.00500 -0.00157
F10 0.00070 -0.00089 0.00128
F11 -0.00340 -0.00060 0.00739
F12 -0.00179 -0.00053 -0.00146
F13 0.00201 -0.00208 -0.00066
F14 -0.00036 0.00018 -0.00051
F15 -0.00081 0.00310 0.00072
F16 0.00831 -0.00119 0.02269
F17 0.00132 -0.00430 -0.00040
F18 -0.01011 -0.01459 0.02800
F19 -0.00002 0.00087 -0.00026
F20 0.00011 0.00044 0.00025
F21 0.00099 -0.02071 0.00055
F22 -0.01401 -0.00163 -0.01213
F23 0.00110 0.00052 0.00079
F24 0.00018 0.00013 -0.00031
F25 -0.01243 0.01449 0.00686
F26 -0.00024 -0.00362 -0.00038
F27 -0.00165 0.00358 0.00211
F28 -0.00179 0.00236 0.00279
F29 -0.00334 -0.00507 -0.00109
F30 -0.00088 -0.00232 0.00166
F31 -0.00169 -0.00166 0.00441
F32 -0.00251 0.00215 0.00487
F33 0.00003 -0.00022 -0.00396
F34 -0.00297 -0.00117 -0.00309
F35 -0.00040 -0.00090 0.00106
F36 -0.00005 -0.00152 0.00083
F37 0.00037 -0.00067 0.00025
F38 -0.00008 -0.00064 -0.00097
F39 0.00028 -0.00142 0.00065
F40 -0.00080 -0.00198 0.00154
F41 -0.00011 -0.00013 0.00039
F42 0.00069 -0.00209 -0.00147
F43 0.00137 -0.00156 0.00744
F44 0.00239 0.00206 0.00518
Mo1 -0.13284 -0.15146 0.29188
Mo2 -0.00043 -0.00707 -0.00076
Mo3 0.00562 0.01842 0.01149
Mo4 0.00232 -0.00700 -0.01780
Mo5 -0.00069 0.01035 -0.00321
Mo6 0.00100 0.00443 0.00403
Hf1 -0.00011 -0.00118 -0.00970
Hf2 0.00148 0.00652 -0.01269

F5 moved by 0.00010 0.00547 -0.01397
F1 -0.00159 0.00464 0.00121
F2 0.00011 0.00065 0.00011
F3 -0.00145 -0.00104 -0.00170
F4 -0.00199 0.00809 0.00211
F5 -0.14496 -0.16358 0.32326
F6 0.00059 -0.00129 -0.00103
F7 -0.00262 0.00399 0.00006
F8 -0.00495 -0.00207 -0.00445
F9 -0.00095 0.00248 0.00138
F10 0.00344 0.00316 -0.00743
F11 -0.00077 -0.00166 -0.00119
F12 -0.00080 0.00215 -0.00622
F13 0.00310 -0.00437 -0.00291
F14 -0.00002 0.00036 -0.00021
F15 0.00073 -0.00177 -0.00077
F16 -0.00778 0.00231 -0.02188
F17 -0.00146 0.00376 -0.00030
F18 0.00983 0.01537 -0.02781
F19 0.00014 0.00013 -0.00124
F20 -0.00118 -0.00066 -0.00128
F21 -0.00141 0.02271 -0.00056
F22 0.01531 0.00150 0.01331
F23 0.00068 -0.00041 0.00048
F24 -0.00022 -0.00017 0.00072
F25 0.01289 -0.01585 -0.00751
F26 -0.00223 -0.00222 -0.00396
F27 0.00107 -0.00269 -0.00157
F28 0.00181 -0.00233 -0.00315
F29 0.00328 0.00403 0.00108
F30 0.00093 0.00099 -0.00077
F31 0.00158 0.00065 -0.00290
F32 0.00266 -0.00351 -0.00494
F33 0.00013 0.00064 0.00206
F34 0.00148 0.00139 0.00144
F35 0.00127 0.00250 -0.00310
F36 0.00042 0.00097 -0.00011
F37 -0.00022 0.00117 0.00044
F38 -0.00020 0.00007 0.00012
F39 0.00097 0.00107 0.00121
F40 0.00108 0.00253 -0.00070
F41 -0.00077 -0.00148 0.00166
F42 0.00059 -0.00156 0.00044
F43 0.00124 -0.00006 0.00029
F44 0.00009 0.00379 -0.00080
Mo1 0.11720 0.13900 -0.27478
Mo2 -0.00042 0.00258 0.00413
Mo3 -0.00349 -0.01749 -0.00799
Mo4 -0.00148 0.01158 0.01432
Mo5 -0.00085 -0.01623 0.00207
Mo6 0.00056 0.00157 -0.00287
Hf1 -0.00171 -0.00022 0.01093
Hf2 0.00034 -0.00516 0.01128

F6 moved by 0.01500 0.00000 0.00001
F1 0.00039 0.00080 0.00258
F2 -0.00035 0.00037 -0.00063
F3 0.00111 0.00052 0.00118
F4 -0.00011 0.00041 -0.00004
F5 -0.00004 -0.00041 0.00061
F6 -0.10813 0.14150 0.04487
F7 -0.00217 0.00178 0.00126
F8 -0.00136 -0.00020 -0.00126
F9 0.00029 -0.00096 -0.00026
F10 0.00196 0.00062 -0.00303
F11 -0.00206 -0.00230 0.00376
F12 -0.00177 -0.00005 -0.00357
F13 0.00299 -0.00462 -0.00102
F14 0.00011 0.00051 0.00002
F15 0.01440 -0.00895 -0.00159
F16 -0.00047 0.00002 -0.00058
F17 0.00040 -0.00146 -0.00035
F18 -0.00016 0.00017 -0.00035
F19 -0.00738 0.00379 0.00175
F20 0.02790 -0.01684 0.00461
F21 0.00004 0.00038 -0.00014
F22 0.00037 -0.00044 0.00045
F23 -0.00610 0.01298 0.00681
F24 0.00583 -0.00528 -0.01393
F25 0.00064 -0.00198 -0.00072
F26 -0.00073 -0.00381 -0.00182
F27 0.00081 0.00007 -0.00195
F28 0.00059 0.00034 -0.00135
F29 -0.00032 -0.00065 -0.00038
F30 0.00020 -0.00049 0.00000
F31 0.00105 -0.00097 -0.00168
F32 0.00064 -0.00162 -0.00058
F33 0.00071 0.00052 -0.00232
F34 -0.00101 0.00012 -0.00117
F35 0.00385 -0.00068 0.00092
F36 0.00115 -0.00099 0.00145
F37 -0.00013 0.00075 0.00058
F38 -0.00021 -0.00015 -0.00015
F39 0.00159 0.00014 0.00183
F40 -0.00011 -0.00046 0.00154
F41 -0.00050 -0.00061 0.00136
F42 0.00037 -0.00123 -0.00035
F43 0.00080 -0.00200 0.00415
F44 0.00160 0.00180 0.00223
Mo1 -0.00068 0.00312 0.00019
Mo2 0.06987 -0.12849 -0.04183
Mo3 0.00053 0.00013 0.00464
Mo4 -0.00227 0.00336 0.00423
Mo5 -0.00413 0.00140 -0.00669
Mo6 0.00081 0.00111 -0.00110
Hf1 -0.00162 0.00425 -0.00161
Hf2 0.00080 0.00462 -0.00059

F6 moved by -0.01500 0.00000 -0.00001
F1 -0.00167 0.00288 -0.00158
F2 -0.00091 -0.00003 -0.00124
F3 -0.00004 -0.00030 -0.00011
F4 -0.00055 0.00139 0.00061
F5 -0.00020 -0.00013 0.00135
F6 0.10897 -0.13869 -0.04426
F7 -0.00295 0.00470 0.00233
F8 -0.00042 0.00010 -0.00002
F9 0.00022 -0.00153 0.00006
F10 0.00220 0.00166 -0.00315
F11 -0.00209 0.00003 0.00241
F12 -0.00082 0.00168 -0.00413
F13 0.00212 -0.00187 -0.00257
F14 -0.00049 0.00002 -0.00075
F15 -0.01433 0.01055 0.00162
F16 0.00057 0.00109 0.00062
F17 -0.00056 0.00098 -0.00034
F18 0.00011 0.00113 -0.00051
F19 0.00750 -0.00262 -0.00326
F20 -0.02825 0.01583 -0.00544
F21 -0.00056 0.00212 0.00034
F22 0.00112 0.00021 0.00121
F23 0.00793 -0.01292 -0.00561
F24 -0.00588 0.00511 0.01409
F25 0.00002 0.00020 0.00016
F26 -0.00174 -0.00202 -0.00254
F27 -0.00139 0.00085 0.00253
F28 -0.00055 -0.00030 0.00093
F29 0.00022 -0.00046 0.00036
F30 -0.00015 -0.00081 0.00086
F31 -0.00116 -0.00002 0.00320
F32 -0.00057 0.00031 0.00063
F33 -0.00048 0.00001 0.00038
F34 -0.00048 0.00012 -0.00048
F35 -0.00302 0.00244 -0.00307
F36 -0.00076 0.00045 -0.00072
F37 0.00028 -0.00026 0.00010
F38 -0.00007 -0.00041 -0.00071
F39 -0.00034 -0.00048 0.00002
F40 0.00040 0.00103 -0.00071
F41 -0.00038 -0.00100 0.00069
F42 0.00091 -0.00245 -0.00069
F43 0.00180 0.00039 0.00354
F44 0.00086 0.00405 0.00212
Mo1 -0.00142 -0.00385 -0.00387
Mo2 -0.07189 0.12068 0.04412
Mo3 0.00156 0.00056 -0.00101
Mo4 0.00316 0.00109 -0.00764
Mo5 0.00258 -0.00749 0.00559
Mo6 0.00074 0.00491 0.00229
Hf1 -0.00020 -0.00563 0.00296
Hf2 0.00102 -0.00331 -0.00072

F6 moved by -0.00003 0.01500 0.00000
F1 -0.00185 0.00153 -0.00298
F2 -0.00150 -0.00036 -0.00190
F3 0.00360 0.00064 0.00373
F4 -0.00075 0.00194 0.00102
F5 -0.00038 0.00011 0.00201
F6 0.13482 -0.33896 -0.10026
F7 -0.00379 0.00748 0.00348
F8 0.00064 0.00029 0.00130
F9 0.00045 -0.00234 0.00004
F10 0.00236 0.00248 -0.00323
F11 -0.00090 0.00244 0.00118
F12 0.00006 0.00323 -0.00465
F13 0.00139 -0.00062 -0.00336
F14 -0.00126 -0.00044 -0.00174
F15 -0.01060 0.03052 0.00335
F16 0.00131 0.00199 0.00155
F17 -0.00148 0.00297 -0.00031
F18 0.00037 0.00209 -0.00075
F19 0.00130 0.02384 -0.01308
F20 -0.01919 -0.00446 -0.00757
F21 -0.00116 0.00384 0.00080
F22 0.00178 0.00082 0.00186
F23 0.00852 0.01168 0.01588
F24 -0.00614 -0.01117 0.01089
F25 -0.00073 0.00274 0.00128
F26 -0.00258 0.00002 -0.00322
F27 -0.00065 -0.00047 0.00158
F28 -0.00109 -0.00096 0.00263
F29 0.00061 -0.00036 0.00088
F30 -0.00028 -0.00105 0.00138
F31 -0.00269 0.00027 0.00630
F32 -0.00110 0.00159 0.00141
F33 -0.00095 -0.00060 0.00204
F34 0.00006 0.00004 0.00037
F35 0.00226 0.00532 -0.00718
F36 -0.00320 0.00333 -0.00369
F37 0.00059 -0.00107 -0.00037
F38 0.00009 -0.00050 -0.00143
F39 -0.00151 -0.00054 -0.00145
F40 0.00144 0.00225 -0.00300
F41 -0.00040 -0.00137 0.00012
F42 0.00130 -0.00338 -0.00103
F43 0.00266 0.00256 0.00301
F44 0.00021 0.00608 0.00207
Mo1 -0.00156 -0.01073 -0.00744
Mo2 -0.10965 0.28394 0.09128
Mo3 0.00117 0.00162 -0.00508
Mo4 0.00176 0.00182 -0.01679
Mo5 0.00459 -0.01285 0.01746
Mo6 0.00127 0.00788 0.00619
Hf1 -0.00078 -0.01428 0.00665
Hf2 0.00156 -0.01087 -0.00121

F6 moved by 0.00003 -0.01500 0.00000
F1 0.00060 0.00206 0.00402
F2 0.00024 0.00070 0.00003
F3 -0.00257 -0.00046 -0.00272
F4 0.00009 -0.00015 -0.00046
F5 0.00015 -0.00064 -0.00008
F6 -0.14624 0.35941 0.10861
F7 -0.00132 -0.00103 0.00011
F8 -0.00245 -0.00042 -0.00260
F9 0.00006 -0.00013 -0.00023
F10 0.00179 -0.00022 -0.00294
F11 -0.00328 -0.00475 0.00502
F12 -0.00266 -0.00163 -0.00304
F13 0.00374 -0.00584 -0.00020
F14 0.00089 0.00098 0.00102
F15 0.01075 -0.03025 -0.00343
F16 -0.00123 -0.00089 -0.00154
F17 0.00133 -0.00349 -0.00038
F18 -0.00043 -0.00080 -0.00012
F19 -0.00128 -0.02365 0.01215
F20 0.01841 0.00462 0.00675
F21 0.00065 -0.00137 -0.00061
F22 -0.00031 -0.00107 -0.00023
F23 -0.00706 -0.01174 -0.01504
F24 0.00607 0.01151 -0.01050
F25 0.00140 -0.00456 -0.00186
F26 0.00012 -0.00588 -0.00112
F27 0.00013 0.00130 -0.00112
F28 0.00114 0.00101 -0.00308
F29 -0.00071 -0.00075 -0.00091
F30 0.00034 -0.00025 -0.00052
F31 0.00253 -0.00125 -0.00472
F32 0.00119 -0.00295 -0.00138
F33 0.00119 0.00114 -0.00400
F34 -0.00154 0.00020 -0.00201
F35 -0.00140 -0.00372 0.00515
F36 0.00351 -0.00375 0.00432
F37 -0.00044 0.00159 0.00106
F38 -0.00037 -0.00005 0.00057
F39 0.00276 0.00019 0.00331
F40 -0.00115 -0.00171 0.00386
F41 -0.00047 -0.00022 0.00191
F42 -0.00002 -0.00028 -0.00001
F43 -0.00007 -0.00421 0.00470
F44 0.00227 -0.00026 0.00229
Mo1 -0.00053 0.01010 0.00388
Mo2 0.12080 -0.30878 -0.09703
Mo3 0.00093 -0.00096 0.00876
Mo4 -0.00091 0.00287 0.01356
Mo5 -0.00610 0.00703 -0.01863
Mo6 0.00027 -0.00194 -0.00500
Hf1 -0.00104 0.01301 -0.00542
Hf2 0.00026 0.01229 -0.00014

F6 moved by -0.00010 -0.00547 0.01397
F1 0.00176 -0.00114 0.00332
F2 -0.00017 0.00019 -0.00026
F3 0.00200 0.00097 0.00188
F4 -0.00048 0.00134 0.00058
F5 -0.00026 -0.00040 0.00136
F6 -0.00801 0.02761 -0.03661
F7 -0.00239 0.00281 0.00112
F8 -0.00039 0.00029 -0.00014
F9 0.00010 -0.00084 0.00033
F10 0.00212 0.00128 -0.00305
F11 -0.00222 -0.00155 0.00233
F12 -0.00146 0.00050 -0.00375
F13 0.00297 -0.00433 -0.00177
F14 0.00023 0.00026 0.00031
F15 -0.00022 -0.00255 0.00868
F16 0.00003 0.00050 0.00002
F17 0.00060 -0.00175 -0.00062
F18 -0.00015 0.00032 -0.00023
F19 0.00258 -0.02246 -0.00179
F20 0.00939 -0.00584 -0.00651
F21 -0.00015 0.00094 0.00024
F22 0.00087 -0.00014 0.00105
F23 0.00073 0.01137 -0.00007
F24 -0.01040 0.01425 0.00663
F25 0.00033 -0.00083 -0.00023
F26 -0.00108 -0.00366 -0.00204
F27 -0.00229 0.00204 0.00375
F28 -0.00033 -0.00002 0.00053
F29 0.00026 -0.00042 0.00040
F30 -0.00021 -0.00089 0.00106
F31 -0.00006 0.00054 0.00052
F32 -0.00041 0.00031 0.00043
F33 -0.00013 0.00028 -0.00034
F34 -0.00037 0.00031 -0.00041
F35 0.00018 -0.00070 -0.00038
F36 0.00096 -0.00232 0.00124
F37 0.00011 0.00008 0.00062
F38 -0.00058 -0.00081 0.00078
F39 0.00109 -0.00045 0.00139
F40 -0.00035 -0.00064 0.00155
F41 -0.00087 -0.00149 0.00232
F42 0.00060 -0.00184 -0.00013
F43 0.00103 -0.00141 0.00368
F44 0.00131 0.00235 0.00188
Mo1 -0.00101 0.00045 -0.00280
Mo2 0.00487 -0.02227 0.02356
Mo3 0.00115 -0.00060 -0.00105
Mo4 0.00097 -0.00225 -0.00424
Mo5 -0.00302 0.00357 -0.00250
Mo6 0.00075 0.00444 -0.00413
Hf1 -0.00077 0.00280 0.00129
Hf2 0.00076 0.00178 0.00020

F6 moved by 0.00010 0.00547 -0.01397
F1 -0.00314 0.00489 -0.00247
F2 -0.00110 0.00015 -0.00161
F3 -0.00088 -0.00073 -0.00080
F4 -0.00018 0.00046 0.00000
F5 0.00002 -0.00014 0.00060
F6 0.00981 -0.03101 0.03545
F7 -0.00274 0.00369 0.00248
F8 -0.00138 -0.00040 -0.00114
F9 0.00042 -0.00166 -0.00053
F10 0.00204 0.00101 -0.00314
F11 -0.00195 -0.00070 0.00382
F12 -0.00113 0.00113 -0.00396
F13 0.00213 -0.00213 -0.00184
F14 -0.00061 0.00027 -0.00104
F15 -0.00010 0.00434 -0.00862
F16 0.00008 0.00062 0.00003
F17 -0.00077 0.00129 -0.00006
F18 0.00010 0.00099 -0.00064
F19 -0.00246 0.02277 0.00028
F20 -0.01045 0.00563 0.00532
F21 -0.00037 0.00157 -0.00004
F22 0.00063 -0.00009 0.00061
F23 0.00105 -0.01131 0.00149
F24 0.01069 -0.01464 -0.00640
F25 0.00032 -0.00093 -0.00033
F26 -0.00140 -0.00218 -0.00233
F27 0.00162 -0.00112 -0.00303
F28 0.00036 0.00007 -0.00094
F29 -0.00035 -0.00069 -0.00042
F30 0.00026 -0.00042 -0.00019
F31 -0.00006 -0.00153 0.00098
F32 0.00048 -0.00162 -0.00038
F33 0.00035 0.00025 -0.00159
F34 -0.00111 -0.00008 -0.00123
F35 0.00071 0.00233 -0.00168
F36 -0.00063 0.00187 -0.00055
F37 0.00004 0.00041 0.00006
F38 0.00029 0.00025 -0.00164
F39 0.00014 0.00011 0.00047
F40 0.00064 0.00122 -0.00073
F41 0.00000 -0.00013 -0.00027
F42 0.00069 -0.00184 -0.00090
F43 0.00157 -0.00018 0.00401
F44 0.00115 0.00351 0.00247
Mo1 -0.00109 -0.00124 -0.00090
Mo2 -0.00693 0.02074 -0.01944
Mo3 0.00094 0.00131 0.00465
Mo4 -0.00010 0.00668 0.00082
Mo5 0.00154 -0.00967 0.00139
Mo6 0.00080 0.00160 0.00533
Hf1 -0.00102 -0.00423 0.00011
Hf2 0.00106 -0.00051 -0.00151

F7 moved by 0.01500 0.00000 0.00001
F1 0.00015 0.00080 -0.00022
F2 -0.00100 -0.00015 -0.00131
F3 0.00132 -0.00088 0.00184
F4 -0.00026 0.00104 0.00004
F5 -0.00014 -0.00008 0.00112
F6 0.00068 -0.00168 -0.00056
F7 -0.10024 0.14331 0.06996
F8 0.00028 0.00037 0.00032
F9 0.00049 -0.00181 -0.00047
F10 0.00750 0.00351 -0.01136
F11 -0.00256 -0.00180 0.00461
F12 -0.00938 0.00385 -0.00275
F13 0.00316 -0.00465 -0.00210
F14 -0.00066 -0.00026 -0.00091
F15 0.00032 -0.00033 -0.00005
F16 0.00026 0.00077 0.00030
F17 0.00118 -0.00115 -0.00334
F18 -0.00007 0.00085 -0.00015
F19 -0.00033 -0.00039 -0.00010
F20 -0.00080 -0.00056 -0.00068
F21 -0.00052 0.00185 0.00022
F22 0.00097 0.00008 0.00106
F23 0.00074 -0.00026 0.00056
F24 -0.00020 -0.00051 0.00046
F25 0.00014 -0.00041 -0.00012
F26 0.00819 -0.01430 0.00022
F27 0.00015 -0.00074 0.00026
F28 0.00003 -0.00063 0.00074
F29 -0.00048 -0.00061 -0.00055
F30 0.00047 -0.00042 -0.00069
F31 0.00891 -0.00116 0.00239
F32 0.00150 -0.00281 0.00358
F33 0.00032 0.00043 -0.00149
F34 -0.00106 -0.00001 -0.00124
F35 0.00217 -0.00053 -0.00546
F36 0.00289 0.00083 0.00306
F37 0.00045 -0.00092 -0.00017
F38 -0.00006 -0.00043 -0.00079
F39 0.00030 -0.00033 0.00040
F40 0.00090 0.00061 -0.00079
F41 -0.00057 -0.00129 0.00114
F42 0.00094 -0.00264 -0.00077
F43 -0.00112 0.00049 0.00626
F44 0.01328 0.00110 0.00535
Mo1 -0.00096 -0.00227 -0.00303
Mo2 -0.00018 0.00200 0.00139
Mo3 0.00080 0.00052 0.00496
Mo4 -0.00470 0.00699 -0.00737
Mo5 -0.00593 -0.00171 0.00595
Mo6 0.00098 0.00644 0.00253
Hf1 -0.00544 0.00076 -0.00430
Hf2 0.07719 -0.13093 -0.06797

F7 moved by -0.01500 0.00000 -0.00001
F1 -0.00143 0.00286 0.00125
F2 -0.00026 0.00048 -0.00055
F3 -0.00030 0.00112 -0.00085
F4 -0.00039 0.00075 0.00052
F5 -0.00009 -0.00045 0.00083
F6 -0.00010 0.00078 0.00002
F7 0.09466 -0.14078 -0.06841
F8 -0.00205 -0.00047 -0.00159
F9 0.00003 -0.00067 0.00027
F10 -0.00332 -0.00115 0.00516
F11 -0.00160 -0.00047 0.00156
F12 0.00686 -0.00221 -0.00493
F13 0.00195 -0.00181 -0.00148
F14 0.00027 0.00078 0.00017
F15 -0.00039 0.00164 0.00001
F16 -0.00016 0.00034 -0.00026
F17 -0.00135 0.00066 0.00263
F18 0.00001 0.00044 -0.00070
F19 0.00044 0.00137 -0.00139
F20 -0.00026 0.00034 -0.00035
F21 0.00000 0.00063 -0.00002
F22 0.00051 -0.00032 0.00059
F23 0.00103 0.00037 0.00072
F24 0.00016 0.00047 -0.00003
F25 0.00052 -0.00138 -0.00045
F26 -0.01064 0.00835 -0.00455
F27 -0.00073 0.00161 0.00028
F28 0.00000 0.00066 -0.00115
F29 0.00038 -0.00050 0.00052
F30 -0.00041 -0.00088 0.00155
F31 -0.00896 -0.00011 -0.00069
F32 -0.00147 0.00153 -0.00352
F33 -0.00009 0.00010 -0.00046
F34 -0.00042 0.00024 -0.00041
F35 -0.00132 0.00212 0.00338
F36 -0.00252 -0.00138 -0.00238
F37 -0.00030 0.00141 0.00086
F38 -0.00023 -0.00014 -0.00006
F39 0.00095 -0.00001 0.00146
F40 -0.00061 -0.00005 0.00163
F41 -0.00031 -0.00032 0.00090
F42 0.00034 -0.00102 -0.00027
F43 0.00367 -0.00219 0.00143
F44 -0.01075 0.00495 -0.00099
Mo1 -0.00114 0.00157 -0.00064
Mo2 -0.00067 -0.00646 0.00194
Mo3 0.00130 0.00017 -0.00129
Mo4 0.00566 -0.00247 0.00392
Mo5 0.00436 -0.00430 -0.00711
Mo6 0.00057 -0.00041 -0.00134
Hf1 0.00362 -0.00215 0.00560
Hf2 -0.07505 0.13635 0.06867

F7 moved by -0.00003 0.01500 0.00000
F1 -0.00176 0.00376 0.00202
F2 0.00024 0.00099 -0.00007
F3 -0.00489 0.00647 -0.00678
F4 -0.00036 0.00040 0.00070
F5 0.00011 -0.00053 0.00007
F6 -0.00117 0.00381 0.00092
F7 0.14508 -0.29429 -0.12765
F8 -0.00360 -0.00082 -0.00347
F9 -0.00026 0.00009 0.00075
F10 -0.00530 -0.01586 0.01358
F11 -0.00053 0.00116 -0.00125
F12 0.00727 0.00835 -0.00060
F13 0.00114 0.00147 -0.00074
F14 0.00091 0.00155 0.00088
F15 -0.00131 0.00419 0.00019
F16 -0.00089 0.00001 -0.00123
F17 0.00059 -0.00260 -0.00061
F18 0.00022 0.00029 -0.00172
F19 0.00105 0.00298 -0.00238
F20 0.00018 0.00125 0.00005
F21 0.00039 -0.00037 -0.00043
F22 -0.00012 -0.00066 -0.00014
F23 0.00144 0.00108 0.00105
F24 0.00032 0.00125 -0.00023
F25 0.00076 -0.00198 -0.00082
F26 -0.01156 0.01585 -0.00521
F27 -0.00166 0.00306 0.00010
F28 0.00123 0.00157 -0.00381
F29 0.00097 -0.00042 0.00139
F30 -0.00083 -0.00125 0.00301
F31 0.00154 0.00376 -0.00601
F32 -0.00032 -0.00351 -0.00382
F33 -0.00027 -0.00005 0.00013
F34 0.00003 0.00042 0.00015
F35 -0.00391 0.00249 0.00780
F36 0.00297 -0.00027 0.00365
F37 -0.00105 0.00348 0.00176
F38 -0.00030 0.00016 0.00034
F39 0.00206 0.00002 0.00273
F40 -0.00098 -0.00086 0.00322
F41 -0.00003 0.00066 0.00050
F42 -0.00019 0.00039 0.00005
F43 0.00490 0.00906 -0.00170
F44 -0.00740 0.00252 -0.00571
Mo1 -0.00079 0.00403 0.00363
Mo2 -0.00031 -0.01607 0.00105
Mo3 0.00113 0.00001 -0.00546
Mo4 0.00755 -0.00243 0.01894
Mo5 0.00068 0.00015 -0.01564
Mo6 0.00050 -0.00635 -0.00370
Hf1 0.00035 -0.01467 0.01030
Hf2 -0.13384 0.27624 0.12019

F7 moved by 0.00003 -0.01500 0.00000
F1 0.00048 -0.00007 -0.00098
F2 -0.00148 -0.00065 -0.00179
F3 0.00606 -0.00654 0.00803
F4 -0.00029 0.00138 -0.00014
F5 -0.00034 -0.00001 0.00189
F6 0.00175 -0.00470 -0.00146
F7 -0.13977 0.28650 0.12185
F8 0.00184 0.00071 0.00219
F9 0.00077 -0.00256 -0.00094
F10 0.00940 0.01774 -0.01953
F11 -0.00362 -0.00344 0.00740
F12 -0.00976 -0.00667 -0.00705
F13 0.00398 -0.00793 -0.00285
F14 -0.00129 -0.00102 -0.00160
F15 0.00123 -0.00288 -0.00024
F16 0.00099 0.00110 0.00127
F17 -0.00081 0.00218 0.00001
F18 -0.00029 0.00098 0.00089
F19 -0.00094 -0.00198 0.00088
F20 -0.00124 -0.00146 -0.00108
F21 -0.00090 0.00284 0.00064
F22 0.00160 0.00041 0.00179
F23 0.00034 -0.00097 0.00023
F24 -0.00036 -0.00128 0.00065
F25 -0.00010 0.00018 0.00025
F26 0.00899 -0.02141 0.00078
F27 0.00109 -0.00216 0.00043
F28 -0.00119 -0.00151 0.00340
F29 -0.00107 -0.00069 -0.00141
F30 0.00089 -0.00005 -0.00214
F31 -0.00161 -0.00470 0.00747
F32 0.00034 0.00232 0.00381
F33 0.00050 0.00058 -0.00207
F34 -0.00150 -0.00017 -0.00179
F35 0.00490 -0.00095 -0.01004
F36 -0.00254 -0.00022 -0.00287
F37 0.00120 -0.00297 -0.00107
F38 0.00001 -0.00072 -0.00118
F39 -0.00080 -0.00034 -0.00086
F40 0.00126 0.00142 -0.00236
F41 -0.00085 -0.00227 0.00154
F42 0.00147 -0.00404 -0.00108
F43 -0.00229 -0.01050 0.00928
F44 0.00976 0.00320 0.00992
Mo1 -0.00130 -0.00467 -0.00733
Mo2 -0.00054 0.01158 0.00231
Mo3 0.00098 0.00069 0.00908
Mo4 -0.00676 0.00667 -0.02229
Mo5 -0.00225 -0.00639 0.01435
Mo6 0.00104 0.01233 0.00485
Hf1 -0.00212 0.01341 -0.00887
Hf2 0.12517 -0.26030 -0.11219

F7 moved by -0.00010 -0.00547 0.01397
F1 -0.00157 0.00391 0.00158
F2 -0.00028 0.00014 -0.00037
F3 0.00231 -0.00527 0.00314
F4 -0.00051 0.00157 0.00080
F5 -0.00076 -0.00103 0.00270
F6 0.00032 -0.00043 -0.00078
F7 0.00995 -0.00661 -0.03886
F8 0.00021 -0.00039 0.00021
F9 0.00002 -0.00048 0.00038
F10 0.00057 0.01098 -0.00445
F11 -0.00195 -0.00146 0.00271
F12 -0.00064 0.00344 -0.00553
F13 0.00279 -0.00398 -0.00261
F14 -0.00004 0.00020 -0.00010
F15 0.00009 0.00026 -0.00018
F16 0.00044 0.00037 0.00071
F17 -0.00338 0.00237 0.00555
F18 -0.00072 -0.00054 0.00145
F19 0.00027 0.00063 -0.00131
F20 -0.00095 -0.00028 -0.00110
F21 -0.00015 0.00078 0.00061
F22 0.00133 -0.00018 0.00174
F23 0.00072 0.00006 0.00042
F24 0.00024 0.00044 -0.00032
F25 0.00044 -0.00135 -0.00003
F26 -0.00570 0.00268 -0.00227
F27 0.00094 -0.00197 -0.00020
F28 -0.00074 -0.00148 0.00163
F29 0.00047 -0.00023 0.00064
F30 -0.00015 -0.00065 0.00097
F31 -0.00014 -0.00284 0.00110
F32 0.00558 -0.00716 0.00668
F33 -0.00011 0.00010 -0.00037
F34 -0.00034 0.00036 -0.00033
F35 -0.00039 0.00334 -0.00009
F36 0.00362 0.00153 0.00359
F37 0.00009 0.00022 0.00048
F38 -0.00049 -0.00064 0.00054
F39 0.00182 0.00057 0.00215
F40 -0.00072 -0.00010 0.00235
F41 -0.00076 -0.00152 0.00173
F42 0.00080 -0.00233 -0.00020
F43 0.00000 -0.00944 0.00172
F44 -0.00005 -0.00062 -0.00230
Mo1 -0.00091 0.00280 -0.00792
Mo2 -0.00046 -0.00232 0.00430
Mo3 0.00097 -0.00152 -0.00153
Mo4 -0.00497 0.01308 -0.00398
Mo5 0.00017 -0.01081 -0.00785
Mo6 0.00074 0.00469 -0.00235
Hf1 0.00276 0.00309 0.00724
Hf2 -0.01081 0.00805 0.02789

F7 moved by 0.00010 0.00547 -0.01397
F1 0.00030 -0.00027 -0.00057
F2 -0.00099 0.00019 -0.00151
F3 -0.00120 0.00528 -0.00202
F4 -0.00015 0.00024 -0.00024
F5 0.00053 0.00050 -0.00075
F6 0.00026 -0.00049 0.00023
F7 -0.01651 0.01539 0.04395
F8 -0.00197 0.00028 -0.00149
F9 0.00050 -0.00201 -0.00059
F10 0.00353 -0.00853 -0.00179
F11 -0.00222 -0.00083 0.00351
F12 -0.00206 -0.00189 -0.00219
F13 0.00233 -0.00252 -0.00098
F14 -0.00036 0.00032 -0.00064
F15 -0.00017 0.00105 0.00014
F16 -0.00034 0.00074 -0.00068
F17 0.00335 -0.00289 -0.00649
F18 0.00066 0.00184 -0.00231
F19 -0.00016 0.00035 -0.00017
F20 -0.00012 0.00005 0.00007
F21 -0.00037 0.00172 -0.00041
F22 0.00016 -0.00006 -0.00009
F23 0.00106 0.00004 0.00087
F24 -0.00029 -0.00049 0.00076
F25 0.00021 -0.00043 -0.00054
F26 0.00340 -0.00881 -0.00201
F27 -0.00150 0.00285 0.00074
F28 0.00078 0.00151 -0.00204
F29 -0.00057 -0.00088 -0.00068
F30 0.00022 -0.00065 -0.00013
F31 0.00005 0.00186 0.00037
F32 -0.00534 0.00573 -0.00636
F33 0.00034 0.00044 -0.00159
F34 -0.00115 -0.00013 -0.00132
F35 0.00127 -0.00174 -0.00194
F36 -0.00331 -0.00211 -0.00292
F37 0.00007 0.00026 0.00019
F38 0.00021 0.00008 -0.00140
F39 -0.00058 -0.00092 -0.00030
F40 0.00102 0.00066 -0.00153
F41 -0.00012 -0.00010 0.00032
F42 0.00049 -0.00136 -0.00084
F43 0.00261 0.00801 0.00604
F44 0.00256 0.00648 0.00676
Mo1 -0.00119 -0.00353 0.00427
Mo2 -0.00039 -0.00209 -0.00098
Mo3 0.00113 0.00219 0.00523
Mo4 0.00573 -0.00857 0.00067
Mo5 -0.00174 0.00491 0.00673
Mo6 0.00081 0.00138 0.00357
Hf1 -0.00468 -0.00436 -0.00609
Hf2 0.01384 -0.00873 -0.03084

F8 moved by 0.01500 0.00000 0.00001
F1 -0.00065 0.00175 0.00085
F2 -0.00028 0.00036 -0.00110
F3 0.03695 0.00633 0.01063
F4 -0.00145 0.00326 0.00082
F5 0.00047 -0.00072 0.00519
F6 -0.00018 0.00109 0.00086
F7 -0.00140 0.00054 0.00190
F8 -0.29666 -0.06452 -0.17067
F9 -0.00021 -0.00016 0.00027
F10 0.00293 0.00484 -0.00707
F11 -0.00219 -0.00091 0.00367
F12 -0.00128 0.00047 -0.00386
F13 0.00241 -0.00269 -0.00176
F14 -0.00058 0.00029 -0.00102
F15 -0.00051 0.00202 0.00059
F16 0.00102 0.00066 0.00136
F17 0.00018 -0.00104 -0.00014
F18 -0.00047 -0.00031 0.00148
F19 0.00002 0.00091 -0.00043
F20 0.00051 0.00069 0.00069
F21 0.00040 -0.00001 0.00020
F22 0.00212 0.00016 0.00290
F23 0.00160 0.00050 0.00148
F24 -0.00032 -0.00013 0.00115
F25 0.00008 -0.00003 0.00039
F26 -0.00125 -0.00287 -0.00241
F27 -0.00714 0.00822 0.00317
F28 0.02881 0.01566 -0.01045
F29 -0.00010 -0.00035 -0.00022
F30 0.00019 -0.00012 0.00000
F31 -0.00695 -0.00475 0.00812
F32 0.02134 -0.01707 0.00282
F33 0.00000 0.00060 -0.00063
F34 -0.00039 0.00053 -0.00043
F35 -0.00013 -0.00012 0.00074
F36 0.00051 -0.00043 0.00101
F37 0.00013 0.00013 0.00014
F38 0.00009 -0.00030 -0.00073
F39 0.00093 -0.00028 0.00141
F40 -0.00032 -0.00049 0.00148
F41 0.00066 0.00083 -0.00092
F42 0.00166 -0.00582 -0.00095
F43 0.00149 -0.00071 0.00398
F44 0.00111 0.00251 0.00220
Mo1 -0.00352 0.00167 -0.01257
Mo2 -0.00087 -0.00667 -0.00333
Mo3 0.00229 -0.00446 0.00085
Mo4 0.22417 0.05462 0.15506
Mo5 -0.00060 -0.00019 -0.00508
Mo6 -0.00192 0.00469 0.00509
Hf1 -0.00067 -0.00141 -0.00002
Hf2 -0.00204 0.00322 0.00327

F8 moved by -0.01500 0.00000 -0.00001
F1 -0.00063 0.00191 0.00018
F2 -0.00098 -0.00002 -0.00076
F3 -0.03672 -0.00626 -0.00980
F4 0.00082 -0.00154 -0.00028
F5 -0.00068 0.00020 -0.00317
F6 0.00076 -0.00200 -0.00141
F7 -0.00373 0.00598 0.00168
F8 0.31193 0.06959 0.18366
F9 0.00073 -0.00235 -0.00048
F10 0.00116 -0.00263 0.00095
F11 -0.00197 -0.00137 0.00251
F12 -0.00131 0.00115 -0.00384
F13 0.00271 -0.00379 -0.00183
F14 0.00019 0.00024 0.00029
F15 0.00043 -0.00072 -0.00064
F16 -0.00094 0.00044 -0.00135
F17 -0.00033 0.00055 -0.00055
F18 0.00041 0.00161 -0.00235
F19 0.00010 0.00008 -0.00107
F20 -0.00159 -0.00091 -0.00173
F21 -0.00093 0.00252 0.00001
F22 -0.00070 -0.00041 -0.00135
F23 0.00018 -0.00039 -0.00020
F24 0.00028 0.00009 -0.00073
F25 0.00058 -0.00177 -0.00097
F26 -0.00122 -0.00297 -0.00195
F27 0.00689 -0.00735 -0.00250
F28 -0.02935 -0.01622 0.01035
F29 0.00002 -0.00076 0.00020
F30 -0.00013 -0.00119 0.00087
F31 0.00715 0.00385 -0.00655
F32 -0.02161 0.01628 -0.00289
F33 0.00024 -0.00006 -0.00134
F34 -0.00111 -0.00030 -0.00123
F35 0.00101 0.00174 -0.00281
F36 -0.00013 -0.00011 -0.00029
F37 0.00002 0.00036 0.00055
F38 -0.00038 -0.00027 -0.00012
F39 0.00033 -0.00005 0.00045
F40 0.00061 0.00105 -0.00064
F41 -0.00155 -0.00248 0.00300
F42 -0.00041 0.00221 -0.00008
F43 0.00110 -0.00091 0.00372
F44 0.00136 0.00334 0.00215
Mo1 0.00156 -0.00236 0.00899
Mo2 0.00003 0.00225 0.00673
Mo3 -0.00024 0.00527 0.00283
Mo4 -0.23926 -0.05515 -0.17293
Mo5 -0.00096 -0.00584 0.00394
Mo6 0.00353 0.00134 -0.00398
Hf1 -0.00116 0.00007 0.00134
Hf2 0.00392 -0.00194 -0.00463

F8 moved by -0.00003 0.01500 0.00000
F1 -0.00056 0.00168 0.00049
F2 -0.00085 0.00045 -0.00129
F3 0.00301 0.01040 0.00271
F4 -0.00146 0.00378 0.00162
F5 0.00001 -0.00092 0.00287
F6 0.00014 -0.00009 0.00024
F7 -0.00213 0.00245 0.00113
F8 -0.06780 -0.06166 -0.04112
F9 -0.00024 0.00006 0.00032
F10 0.00374 0.00958 -0.00821
F11 -0.00199 -0.00080 0.00298
F12 -0.00086 0.00159 -0.00409
F13 0.00224 -0.00221 -0.00138
F14 -0.00011 0.00080 -0.00039
F15 -0.00031 0.00141 0.00033
F16 0.00021 0.00046 0.00029
F17 0.00011 -0.00072 -0.00052
F18 -0.00012 0.00036 -0.00005
F19 -0.00011 0.00063 -0.00019
F20 0.00025 0.00037 0.00044
F21 0.00014 0.00026 -0.00018
F22 0.00099 -0.00059 0.00069
F23 0.00134 0.00027 0.00118
F24 -0.00024 -0.00017 0.00087
F25 0.00034 -0.00099 -0.00012
F26 -0.00155 -0.00203 -0.00237
F27 0.01249 0.01195 0.01682
F28 0.01497 0.00060 -0.00144
F29 0.00022 -0.00013 0.00034
F30 0.00016 -0.00005 0.00027
F31 -0.00545 -0.00705 -0.00518
F32 -0.01243 -0.00448 -0.00736
F33 -0.00010 0.00035 -0.00044
F34 -0.00029 0.00054 -0.00036
F35 0.00033 0.00055 -0.00091
F36 0.00001 -0.00044 0.00019
F37 -0.00045 0.00179 0.00050
F38 0.00026 0.00063 -0.00138
F39 0.00049 -0.00026 0.00078
F40 0.00019 0.00022 0.00019
F41 -0.00007 0.00027 0.00008
F42 -0.00020 0.00242 -0.00165
F43 0.00174 -0.00010 0.00344
F44 0.00071 0.00340 0.00170
Mo1 -0.00133 0.00234 -0.00414
Mo2 -0.00077 -0.00397 -0.00190
Mo3 0.00171 -0.00455 -0.00069
Mo4 0.05435 0.04202 0.03705
Mo5 -0.00070 -0.00182 0.00007
Mo6 0.00150 -0.00335 0.00280
Hf1 -0.00073 -0.00342 0.00085
Hf2 -0.00081 -0.00184 0.00413

F8 moved by 0.00003 -0.01500 0.00000
F1 -0.00072 0.00199 0.00054
F2 -0.00041 -0.00011 -0.00058
F3 -0.00152 -0.01019 -0.00143
F4 0.00076 -0.00189 -0.00100
F5 -0.00024 0.00037 -0.00090
F6 0.00044 -0.00079 -0.00077
F7 -0.00297 0.00398 0.00245
F8 0.06499 0.06004 0.03923
F9 0.00075 -0.00252 -0.00050
F10 0.00046 -0.00693 0.00184
F11 -0.00218 -0.00148 0.00320
F12 -0.00173 0.00002 -0.00361
F13 0.00288 -0.00426 -0.00221
F14 -0.00027 -0.00026 -0.00034
F15 0.00023 -0.00008 -0.00036
F16 -0.00011 0.00065 -0.00026
F17 -0.00026 0.00022 -0.00017
F18 0.00006 0.00093 -0.00081
F19 0.00023 0.00037 -0.00131
F20 -0.00131 -0.00058 -0.00147
F21 -0.00064 0.00221 0.00037
F22 0.00051 0.00035 0.00096
F23 0.00045 -0.00015 0.00011
F24 0.00019 0.00012 -0.00044
F25 0.00032 -0.00081 -0.00044
F26 -0.00093 -0.00381 -0.00199
F27 -0.01342 -0.01149 -0.01692
F28 -0.01512 -0.00044 0.00102
F29 -0.00031 -0.00097 -0.00036
F30 -0.00010 -0.00125 0.00059
F31 0.00539 0.00595 0.00673
F32 0.01222 0.00311 0.00731
F33 0.00032 0.00019 -0.00150
F34 -0.00119 -0.00029 -0.00128
F35 0.00053 0.00105 -0.00111
F36 0.00037 -0.00009 0.00055
F37 0.00060 -0.00128 0.00019
F38 -0.00055 -0.00120 0.00053
F39 0.00077 -0.00008 0.00109
F40 0.00009 0.00033 0.00067
F41 -0.00080 -0.00186 0.00195
F42 0.00150 -0.00626 0.00068
F43 0.00085 -0.00152 0.00425
F44 0.00176 0.00244 0.00265
Mo1 -0.00077 -0.00299 0.00045
Mo2 -0.00008 -0.00057 0.00520
Mo3 0.00040 0.00517 0.00430
Mo4 -0.05214 -0.03583 -0.03932
Mo5 -0.00085 -0.00416 -0.00129
Mo6 0.00003 0.00934 -0.00161
Hf1 -0.00109 0.00206 0.00048
Hf2 0.00259 0.00322 -0.00537

F8 moved by -0.00010 -0.00547 0.01397
F1 -0.00070 0.00184 0.00098
F2 -0.00058 -0.00006 -0.00114
F3 0.01074 0.00096 0.01628
F4 -0.00131 0.00336 0.00083
F5 0.00046 -0.00025 0.00398
F6 -0.00023 0.00123 0.00075
F7 -0.00184 0.00090 0.00187
F8 -0.13693 -0.01418 -0.14119
F9 -0.00004 -0.00051 0.00016
F10 0.00176 -0.00268 -0.00336
F11 -0.00231 -0.00110 0.00400
F12 -0.00173 -0.00001 -0.00391
F13 0.00260 -0.00323 -0.00202
F14 -0.00081 -0.00001 -0.00119
F15 -0.00047 0.00191 0.00055
F16 0.00125 0.00080 0.00168
F17 0.00014 -0.00096 0.00007
F18 -0.00052 -0.00043 0.00200
F19 0.00006 0.00087 -0.00062
F20 0.00026 0.00060 0.00041
F21 0.00014 0.00048 0.00047
F22 0.00272 0.00003 0.00878
F23 0.00151 0.00048 0.00139
F24 -0.00029 -0.00009 0.00103
F25 0.00002 0.00038 0.00047
F26 -0.00097 -0.00361 -0.00225
F27 0.00084 0.01052 -0.00092
F28 -0.01263 -0.00227 -0.01350
F29 -0.00034 -0.00045 -0.00042
F30 0.00024 -0.00027 -0.00018
F31 0.01357 -0.00310 0.02453
F32 0.00898 -0.00626 -0.00424
F33 0.00010 0.00064 -0.00086
F34 -0.00052 0.00043 -0.00057
F35 -0.00019 -0.00021 0.00125
F36 0.00077 -0.00034 0.00139
F37 0.00040 -0.00071 -0.00004
F38 -0.00014 -0.00069 -0.00031
F39 0.00113 -0.00026 0.00168
F40 -0.00050 -0.00073 0.00204
F41 0.00032 -0.00006 -0.00068
F42 0.00209 -0.00793 -0.00060
F43 0.00114 -0.00128 0.00443
F44 0.00155 0.00196 0.00265
Mo1 -0.00501 -0.00044 -0.01317
Mo2 -0.00060 -0.00660 -0.00253
Mo3 0.00205 -0.00353 0.00195
Mo4 0.11574 0.02046 0.11107
Mo5 -0.00068 -0.00010 -0.00718
Mo6 -0.00110 0.00792 0.00484
Hf1 -0.00083 0.00035 -0.00047
Hf2 0.00068 0.00624 -0.00020

F8 moved by 0.00010 0.00547 -0.01397
F1 -0.00058 0.00182 0.00005
F2 -0.00068 0.00040 -0.00074
F3 -0.00946 -0.00058 -0.01547
F4 0.00065 -0.00155 -0.00027
F5 -0.00066 -0.00026 -0.00200
F6 0.00081 -0.00212 -0.00128
F7 -0.00329 0.00557 0.00175
F8 0.13966 0.01592 0.14047
F9 0.00056 -0.00197 -0.00036
F10 0.00238 0.00502 -0.00280
F11 -0.00186 -0.00118 0.00219
F12 -0.00087 0.00161 -0.00379
F13 0.00251 -0.00324 -0.00157
F14 0.00042 0.00054 0.00045
F15 0.00038 -0.00057 -0.00059
F16 -0.00113 0.00032 -0.00163
F17 -0.00029 0.00045 -0.00075
F18 0.00046 0.00171 -0.00282
F19 0.00005 0.00012 -0.00087
F20 -0.00132 -0.00081 -0.00143
F21 -0.00065 0.00200 -0.00028
F22 -0.00122 -0.00027 -0.00677
F23 0.00028 -0.00036 -0.00009
F24 0.00024 0.00004 -0.00059
F25 0.00064 -0.00215 -0.00103
F26 -0.00149 -0.00224 -0.00210
F27 -0.00135 -0.00962 0.00161
F28 0.01254 0.00230 0.01298
F29 0.00024 -0.00066 0.00038
F30 -0.00018 -0.00103 0.00103
F31 -0.01420 0.00223 -0.02419
F32 -0.00890 0.00492 0.00440
F33 0.00014 -0.00010 -0.00110
F34 -0.00097 -0.00019 -0.00108
F35 0.00106 0.00181 -0.00330
F36 -0.00039 -0.00020 -0.00067
F37 -0.00025 0.00120 0.00072
F38 -0.00014 0.00013 -0.00054
F39 0.00013 -0.00008 0.00018
F40 0.00078 0.00127 -0.00118
F41 -0.00118 -0.00153 0.00269
F42 -0.00079 0.00411 -0.00042
F43 0.00145 -0.00034 0.00329
F44 0.00093 0.00388 0.00172
Mo1 0.00280 -0.00028 0.00940
Mo2 -0.00025 0.00210 0.00581
Mo3 0.00005 0.00420 0.00174
Mo4 -0.11899 -0.01808 -0.11412
Mo5 -0.00086 -0.00587 0.00598
Mo6 0.00263 -0.00187 -0.00358
Hf1 -0.00099 -0.00169 0.00175
Hf2 0.00114 -0.00484 -0.00121

F9 moved by 0.01500 0.00000 0.00001
F1 0.00023 0.00227 0.00161
F2 0.00030 -0.00059 0.00009
F3 0.00022 -0.00022 0.00022
F4 0.01428 -0.00988 -0.00195
F5 -0.00042 -0.00129 0.00187
F6 0.00032 -0.00025 -0.00036
F7 -0.00233 0.00273 0.00134
F8 -0.00136 -0.00055 -0.00116
F9 -0.10788 0.14161 0.04436
F10 0.00284 0.00106 -0.00483
F11 -0.00209 -0.00101 0.00325
F12 -0.00138 0.00105 -0.00424
F13 0.00230 -0.00259 -0.00143
F14 0.00079 0.00059 0.00051
F15 -0.00033 0.00153 0.00023
F16 0.00018 0.00025 0.00028
F17 0.00025 -0.00140 -0.00076
F18 -0.00035 -0.00008 0.00029
F19 0.00028 0.00082 -0.00097
F20 -0.00051 0.00003 -0.00059
F21 0.00025 -0.00026 -0.00012
F22 0.00080 -0.00066 0.00097
F23 0.00155 0.00045 0.00123
F24 0.00112 0.00122 -0.00230
F25 0.00086 -0.00242 -0.00001
F26 -0.00131 -0.00253 -0.00249
F27 0.00001 -0.00044 0.00004
F28 -0.00014 -0.00047 -0.00008
F29 -0.00674 0.01231 0.00594
F30 0.00677 -0.00676 -0.01509
F31 -0.00006 -0.00069 0.00051
F32 0.00038 -0.00170 -0.00038
F33 -0.00774 0.00328 0.00139
F34 0.02459 -0.01451 0.00413
F35 0.00052 0.00089 -0.00165
F36 -0.00037 -0.00066 -0.00024
F37 0.00129 -0.00122 0.00272
F38 0.00275 -0.00152 0.00135
F39 -0.00070 -0.00168 -0.00086
F40 -0.00001 -0.00019 0.00031
F41 -0.00069 -0.00164 0.00214
F42 0.00114 -0.00318 -0.00054
F43 0.00147 -0.00059 0.00362
F44 0.00100 0.00300 0.00188
Mo1 -0.00170 0.00520 -0.00390
Mo2 -0.00195 -0.00516 0.00253
Mo3 0.07258 -0.12716 -0.03962
Mo4 0.00080 0.00578 -0.00002
Mo5 0.00132 0.00066 0.00349
Mo6 -0.00273 0.00801 -0.00528
Hf1 -0.00061 -0.00209 0.00074
Hf2 0.00018 0.00066 0.00184

F9 moved by -0.01500 0.00000 -0.00001
F1 -0.00149 0.00142 -0.00053
F2 -0.00155 0.00093 -0.00195
F3 0.00085 0.00044 0.00081
F4 -0.01474 0.01192 0.00258
F5 0.00020 0.00076 0.00007
F6 0.00026 -0.00064 -0.00018
F7 -0.00279 0.00375 0.00225
F8 -0.00042 0.00045 -0.00012
F9 0.10869 -0.14022 -0.04333
F10 0.00132 0.00121 -0.00134
F11 -0.00207 -0.00128 0.00293
F12 -0.00121 0.00056 -0.00346
F13 0.00282 -0.00389 -0.00216
F14 -0.00118 -0.00006 -0.00125
F15 0.00025 -0.00022 -0.00028
F16 -0.00009 0.00086 -0.00025
F17 -0.00040 0.00091 0.00008
F18 0.00029 0.00138 -0.00116
F19 -0.00016 0.00017 -0.00052
F20 -0.00056 -0.00024 -0.00044
F21 -0.00077 0.00275 0.00032
F22 0.00068 0.00042 0.00067
F23 0.00022 -0.00034 0.00006
F24 -0.00117 -0.00128 0.00277
F25 -0.00020 0.00063 -0.00056
F26 -0.00117 -0.00332 -0.00186
F27 -0.00059 0.00136 0.00051
F28 0.00018 0.00053 -0.00035
F29 0.00670 -0.01346 -0.00604
F30 -0.00671 0.00532 0.01563
F31 -0.00005 -0.00030 0.00099
F32 -0.00030 0.00039 0.00043
F33 0.00796 -0.00255 -0.00336
F34 -0.02550 0.01404 -0.00560
F35 0.00036 0.00072 -0.00039
F36 0.00076 0.00012 0.00097
F37 -0.00114 0.00174 -0.00207
F38 -0.00307 0.00109 -0.00228
F39 0.00198 0.00135 0.00273
F40 0.00030 0.00075 0.00055
F41 -0.00018 0.00005 -0.00011
F42 0.00013 -0.00047 -0.00049
F43 0.00112 -0.00103 0.00407
F44 0.00147 0.00284 0.00248
Mo1 -0.00040 -0.00592 0.00028
Mo2 0.00111 0.00071 0.00078
Mo3 -0.07162 0.12430 0.04220
Mo4 0.00004 -0.00135 -0.00334
Mo5 -0.00289 -0.00667 -0.00469
Mo6 0.00428 -0.00210 0.00652
Hf1 -0.00121 0.00076 0.00058
Hf2 0.00164 0.00070 -0.00317

F9 moved by -0.00003 0.01500 0.00000
F1 -0.00028 0.00652 0.00511
F2 -0.00421 0.00389 -0.00508
F3 0.00141 0.00105 0.00135
F4 -0.00899 0.03161 0.00502
F5 0.00140 0.00289 -0.00178
F6 0.00058 -0.00156 -0.00027
F7 -0.00312 0.00456 0.00313
F8 0.00020 0.00123 0.00065
F9 0.13551 -0.33711 -0.09125
F10 0.00094 0.00091 0.00094
F11 -0.00197 -0.00127 0.00233
F12 -0.00136 -0.00003 -0.00261
F13 0.00317 -0.00483 -0.00292
F14 -0.00237 -0.00019 -0.00280
F15 0.00087 -0.00162 -0.00098
F16 0.00009 0.00178 -0.00060
F17 -0.00117 0.00363 0.00115
F18 0.00103 0.00286 -0.00265
F19 -0.00012 -0.00003 -0.00092
F20 -0.00082 -0.00056 -0.00065
F21 -0.00176 0.00568 0.00075
F22 0.00068 0.00150 0.00046
F23 -0.00038 -0.00092 -0.00058
F24 -0.00135 -0.00230 0.00245
F25 -0.00107 0.00285 -0.00074
F26 -0.00107 -0.00391 -0.00181
F27 -0.00116 0.00304 0.00094
F28 0.00047 0.00151 -0.00066
F29 0.00775 0.01131 0.01508
F30 -0.00667 -0.01215 0.01176
F31 -0.00018 -0.00007 0.00160
F32 -0.00117 0.00304 0.00165
F33 0.00029 0.02452 -0.01432
F34 -0.01802 -0.00451 -0.00801
F35 -0.00023 0.00027 0.00122
F36 0.00204 0.00125 0.00245
F37 -0.00135 0.00027 -0.00340
F38 0.00202 0.00415 -0.00642
F39 0.00319 0.00345 0.00527
F40 0.00050 0.00174 0.00070
F41 0.00080 0.00153 -0.00246
F42 -0.00076 0.00158 -0.00049
F43 0.00092 -0.00124 0.00434
F44 0.00181 0.00280 0.00295
Mo1 -0.00067 -0.01674 0.00395
Mo2 0.00122 0.00532 0.00240
Mo3 -0.11028 0.28146 0.08159
Mo4 0.00007 -0.00825 -0.00653
Mo5 -0.00337 -0.01664 -0.01385
Mo6 0.00641 -0.00764 0.01873
Hf1 -0.00140 0.00249 0.00147
Hf2 0.00195 0.00085 -0.00766

F9 moved by 0.00003 -0.01500 0.00000
F1 -0.00097 -0.00293 -0.00407
F2 0.00288 -0.00343 0.00311
F3 -0.00036 -0.00084 -0.00034
F4 0.00848 -0.03089 -0.00452
F5 -0.00164 -0.00344 0.00375
F6 0.00001 0.00065 -0.00028
F7 -0.00199 0.00191 0.00045
F8 -0.00200 -0.00135 -0.00195
F9 -0.14719 0.35595 0.09915
F10 0.00323 0.00137 -0.00714
F11 -0.00219 -0.00100 0.00385
F12 -0.00122 0.00165 -0.00509
F13 0.00194 -0.00163 -0.00066
F14 0.00197 0.00072 0.00206
F15 -0.00096 0.00297 0.00094
F16 0.00001 -0.00068 0.00064
F17 0.00103 -0.00414 -0.00184
F18 -0.00110 -0.00158 0.00181
F19 0.00025 0.00103 -0.00061
F20 -0.00026 0.00034 -0.00040
F21 0.00125 -0.00322 -0.00056
F22 0.00081 -0.00176 0.00120
F23 0.00215 0.00104 0.00185
F24 0.00136 0.00230 -0.00213
F25 0.00174 -0.00465 0.00018
F26 -0.00140 -0.00192 -0.00254
F27 0.00058 -0.00216 -0.00041
F28 -0.00043 -0.00146 0.00022
F29 -0.00817 -0.01260 -0.01556
F30 0.00669 0.01124 -0.01093
F31 0.00008 -0.00092 -0.00012
F32 0.00125 -0.00438 -0.00162
F33 -0.00013 -0.02482 0.01298
F34 0.01682 0.00512 0.00657
F35 0.00110 0.00133 -0.00326
F36 -0.00166 -0.00179 -0.00172
F37 0.00153 0.00014 0.00408
F38 -0.00231 -0.00472 0.00557
F39 -0.00194 -0.00373 -0.00333
F40 -0.00022 -0.00120 0.00017
F41 -0.00168 -0.00315 0.00450
F42 0.00205 -0.00527 -0.00054
F43 0.00168 -0.00037 0.00336
F44 0.00066 0.00305 0.00140
Mo1 -0.00143 0.01612 -0.00767
Mo2 -0.00210 -0.00987 0.00110
Mo3 0.12460 -0.30104 -0.08629
Mo4 0.00078 0.01278 0.00327
Mo5 0.00178 0.01077 0.01265
Mo6 -0.00482 0.01384 -0.01751
Hf1 -0.00042 -0.00388 -0.00017
Hf2 -0.00014 0.00047 0.00637

F9 moved by -0.00010 -0.00547 0.01397
F1 0.00020 0.00435 0.00229
F2 0.00020 -0.00195 -0.00003
F3 0.00064 0.00010 0.00070
F4 0.00005 -0.00343 0.00878
F5 -0.00025 -0.00066 0.00079
F6 0.00003 0.00008 0.00021
F7 -0.00270 0.00354 0.00210
F8 -0.00093 -0.00013 -0.00069
F9 -0.00905 0.03450 -0.03724
F10 0.00183 0.00137 -0.00248
F11 -0.00240 -0.00157 0.00399
F12 -0.00122 0.00091 -0.00329
F13 0.00245 -0.00316 -0.00108
F14 0.00033 -0.00004 0.00012
F15 -0.00006 0.00050 0.00045
F16 -0.00023 0.00010 -0.00007
F17 -0.00010 0.00003 -0.00023
F18 -0.00018 0.00032 -0.00016
F19 -0.00056 -0.00019 0.00072
F20 0.00003 0.00004 0.00024
F21 0.00008 0.00025 -0.00027
F22 0.00055 -0.00056 0.00059
F23 0.00143 0.00015 0.00135
F24 -0.00162 -0.00092 0.00403
F25 0.00080 -0.00220 -0.00041
F26 -0.00099 -0.00284 -0.00150
F27 -0.00020 0.00017 0.00043
F28 -0.00009 -0.00029 -0.00006
F29 -0.00037 0.01031 -0.00131
F30 -0.01159 0.01470 0.00736
F31 -0.00015 -0.00059 0.00101
F32 0.00005 -0.00062 0.00006
F33 0.00342 -0.02446 -0.00144
F34 0.00808 -0.00500 -0.00612
F35 0.00046 0.00103 -0.00111
F36 0.00030 -0.00001 0.00050
F37 0.00280 -0.00321 0.00368
F38 -0.00051 -0.00173 0.00015
F39 0.00034 0.00024 0.00072
F40 0.00038 0.00053 -0.00032
F41 -0.00093 -0.00185 0.00223
F42 0.00138 -0.00347 -0.00083
F43 0.00129 -0.00092 0.00433
F44 0.00138 0.00297 0.00257
Mo1 -0.00101 0.00362 -0.00102
Mo2 0.00012 -0.00174 -0.00423
Mo3 0.00780 -0.02575 0.02269
Mo4 0.00047 0.00304 -0.00237
Mo5 -0.00032 -0.00557 0.00030
Mo6 -0.00173 0.01020 -0.00141
Hf1 -0.00074 -0.00016 -0.00222
Hf2 0.00107 -0.00002 -0.00250

F9 moved by 0.00010 0.00547 -0.01397
F1 -0.00145 -0.00061 -0.00121
F2 -0.00150 0.00236 -0.00188
F3 0.00044 0.00013 0.00033
F4 -0.00091 0.00569 -0.00805
F5 0.00003 0.00015 0.00114
F6 0.00055 -0.00097 -0.00075
F7 -0.00242 0.00293 0.00149
F8 -0.00084 0.00004 -0.00058
F9 0.01071 -0.03934 0.03668
F10 0.00232 0.00089 -0.00366
F11 -0.00176 -0.00072 0.00218
F12 -0.00138 0.00070 -0.00441
F13 0.00267 -0.00333 -0.00252
F14 -0.00073 0.00057 -0.00086
F15 -0.00001 0.00080 -0.00050
F16 0.00032 0.00101 0.00009
F17 -0.00006 -0.00051 -0.00046
F18 0.00013 0.00098 -0.00072
F19 0.00066 0.00118 -0.00221
F20 -0.00110 -0.00026 -0.00126
F21 -0.00060 0.00226 0.00047
F22 0.00093 0.00032 0.00105
F23 0.00034 -0.00004 -0.00007
F24 0.00150 0.00085 -0.00344
F25 -0.00015 0.00042 -0.00016
F26 -0.00148 -0.00301 -0.00285
F27 -0.00039 0.00075 0.00012
F28 0.00014 0.00036 -0.00037
F29 0.00028 -0.01146 0.00141
F30 0.01202 -0.01635 -0.00671
F31 0.00004 -0.00040 0.00050
F32 0.00002 -0.00067 0.00000
F33 -0.00317 0.02423 -0.00051
F34 -0.00955 0.00523 0.00432
F35 0.00041 0.00059 -0.00093
F36 0.00009 -0.00051 0.00024
F37 -0.00277 0.00381 -0.00320
F38 0.00024 0.00119 -0.00101
F39 0.00093 -0.00058 0.00114
F40 -0.00009 0.00003 0.00117
F41 0.00006 0.00026 -0.00020
F42 -0.00012 -0.00016 -0.00020
F43 0.00130 -0.00071 0.00337
F44 0.00110 0.00287 0.00179
Mo1 -0.00106 -0.00440 -0.00255
Mo2 -0.00094 -0.00271 0.00755
Mo3 -0.00693 0.02932 -0.01854
Mo4 0.00036 0.00134 -0.00102
Mo5 -0.00122 -0.00050 -0.00153
Mo6 0.00335 -0.00430 0.00263
Hf1 -0.00108 -0.00115 0.00355
Hf2 0.00075 0.00139 0.00114

F10 moved by 0.01500 0.00000 0.00001
F1 -0.00038 0.00114 0.00013
F2 -0.00059 0.00021 -0.00092
F3 0.00174 0.00047 0.00156
F4 0.00141 -0.00114 -0.00381
F5 0.00031 0.00037 -0.00024
F6 0.00017 -0.00017 -0.00012
F7 0.00283 -0.00405 -0.00265
F8 0.00001 0.00160 -0.00033
F9 0.00102 -0.00238 -0.00080
F10 -0.09535 -0.05571 0.14660
F11 -0.00150 -0.00040 0.00192
F12 0.01064 0.00446 -0.00297
F13 0.00208 -0.00170 -0.00105
F14 -0.00003 0.00040 -0.00010
F15 -0.00032 0.00149 -0.00011
F16 -0.00047 0.00056 -0.00082
F17 0.00036 -0.00119 -0.00101
F18 0.00038 0.00122 -0.00175
F19 0.00022 0.00093 -0.00097
F20 -0.00043 0.00008 -0.00041
F21 -0.00027 0.00135 -0.00020
F22 0.00029 -0.00007 0.00020
F23 0.00078 0.00015 0.00044
F24 0.00013 0.00014 -0.00019
F25 0.00022 -0.00054 -0.00062
F26 -0.00360 -0.00225 0.00054
F27 -0.00027 0.00163 0.00059
F28 0.00041 0.00076 -0.00089
F29 0.00258 0.00047 0.00266
F30 0.00135 -0.00203 -0.00248
F31 0.00152 0.00364 0.00185
F32 0.00940 0.00044 0.00084
F33 0.00092 0.00053 -0.00228
F34 -0.00109 -0.00012 -0.00135
F35 0.00055 0.00060 -0.00118
F36 -0.00027 -0.00061 -0.00010
F37 -0.00003 0.00047 0.00065
F38 -0.00024 -0.00045 -0.00032
F39 0.00028 -0.00041 0.00052
F40 0.00035 0.00037 -0.00010
F41 -0.00043 -0.00063 0.00110
F42 0.00051 -0.00150 -0.00049
F43 0.01069 0.00896 -0.00215
F44 -0.00689 0.00144 0.00503
Mo1 -0.00079 -0.00206 0.00282
Mo2 -0.00034 -0.00410 0.00227
Mo3 -0.00406 0.00381 0.00776
Mo4 -0.00495 -0.00491 -0.00278
Mo5 -0.00106 -0.00069 0.00195
Mo6 0.00092 0.00230 -0.00020
Hf1 -0.00541 -0.00503 -0.00205
Hf2 0.07668 0.05213 -0.14400

F10 moved by -0.01500 0.00000 -0.00001
F1 -0.00091 0.00253 0.00090
F2 -0.00067 0.00013 -0.00095
F3 -0.00069 -0.00026 -0.00055
F4 -0.00206 0.00295 0.00441
F5 -0.00054 -0.00090 0.00219
F6 0.00042 -0.00074 -0.00042
F7 -0.00798 0.01061 0.00620
F8 -0.00176 -0.00167 -0.00095
F9 -0.00051 -0.00010 0.00061
F10 0.09999 0.05652 -0.14863
F11 -0.00267 -0.00188 0.00426
F12 -0.01329 -0.00271 -0.00489
F13 0.00304 -0.00478 -0.00254
F14 -0.00035 0.00013 -0.00063
F15 0.00024 -0.00017 0.00006
F16 0.00057 0.00054 0.00085
F17 -0.00052 0.00069 0.00033
F18 -0.00044 0.00007 0.00090
F19 -0.00010 0.00005 -0.00052
F20 -0.00064 -0.00030 -0.00062
F21 -0.00025 0.00113 0.00040
F22 0.00120 -0.00017 0.00145
F23 0.00100 -0.00004 0.00085
F24 -0.00017 -0.00019 0.00063
F25 0.00044 -0.00126 0.00005
F26 0.00116 -0.00365 -0.00485
F27 -0.00030 -0.00075 -0.00005
F28 -0.00037 -0.00073 0.00046
F29 -0.00266 -0.00155 -0.00264
F30 -0.00128 0.00074 0.00336
F31 -0.00159 -0.00462 -0.00039
F32 -0.00937 -0.00212 -0.00076
F33 -0.00070 0.00000 0.00033
F34 -0.00039 0.00036 -0.00030
F35 0.00033 0.00102 -0.00087
F36 0.00065 0.00008 0.00083
F37 0.00018 0.00002 0.00004
F38 -0.00005 -0.00011 -0.00053
F39 0.00098 0.00008 0.00134
F40 -0.00006 0.00018 0.00095
F41 -0.00045 -0.00099 0.00095
F42 0.00077 -0.00218 -0.00054
F43 -0.00811 -0.01067 0.00992
F44 0.00929 0.00441 -0.00070
Mo1 -0.00131 0.00138 -0.00648
Mo2 -0.00051 -0.00037 0.00106
Mo3 0.00618 -0.00315 -0.00414
Mo4 0.00570 0.00952 -0.00050
Mo5 -0.00049 -0.00532 -0.00314
Mo6 0.00063 0.00373 0.00138
Hf1 0.00358 0.00366 0.00340
Hf2 -0.07519 -0.04920 0.13845

F10 moved by -0.00003 0.01500 0.00000
F1 -0.00062 0.00175 0.00049
F2 -0.00031 0.00073 -0.00074
F3 0.00256 0.00134 0.00197
F4 0.00115 -0.00236 -0.00157
F5 0.00053 0.00028 -0.00096
F6 -0.00023 0.00089 0.00040
F7 -0.00022 -0.01355 0.00572
F8 0.00278 0.00800 -0.00148
F9 0.00018 -0.00147 0.00007
F10 -0.05407 -0.07094 0.10334
F11 -0.00135 -0.00008 0.00074
F12 0.00172 0.00277 -0.00533
F13 0.00190 -0.00096 -0.00124
F14 0.00034 0.00111 0.00020
F15 -0.00053 0.00200 0.00004
F16 -0.00069 0.00036 -0.00103
F17 0.00021 -0.00104 -0.00075
F18 0.00048 0.00118 -0.00206
F19 0.00039 0.00152 -0.00119
F20 0.00000 0.00049 0.00004
F21 -0.00012 0.00111 -0.00040
F22 -0.00001 -0.00028 -0.00023
F23 0.00112 0.00039 0.00082
F24 0.00000 0.00022 0.00024
F25 0.00058 -0.00143 -0.00082
F26 -0.00382 0.00574 -0.00897
F27 -0.00145 0.00402 0.00120
F28 0.00154 0.00199 -0.00237
F29 0.00111 -0.00098 0.00144
F30 -0.00279 0.00042 0.00585
F31 0.00428 0.00668 0.00309
F32 -0.00086 0.00439 -0.00011
F33 -0.00002 -0.00013 -0.00056
F34 -0.00059 -0.00022 -0.00055
F35 0.00033 0.00044 -0.00047
F36 0.00006 -0.00052 0.00031
F37 -0.00065 0.00241 0.00115
F38 -0.00002 0.00023 -0.00059
F39 0.00058 -0.00025 0.00089
F40 0.00025 0.00036 0.00022
F41 -0.00003 0.00044 0.00035
F42 -0.00005 0.00011 -0.00029
F43 0.00263 0.00313 0.00190
F44 -0.00214 0.00212 -0.00077
Mo1 -0.00109 -0.00046 0.00501
Mo2 -0.00054 -0.00692 0.00057
Mo3 0.00103 0.00703 -0.00146
Mo4 -0.00666 -0.01309 -0.00274
Mo5 -0.00093 -0.00153 -0.00046
Mo6 0.00081 -0.00430 -0.00044
Hf1 0.00140 -0.00697 0.00671
Hf2 0.05184 0.06381 -0.10517

F10 moved by 0.00003 -0.01500 0.00000
F1 -0.00067 0.00192 0.00055
F2 -0.00095 -0.00040 -0.00113
F3 -0.00153 -0.00114 -0.00096
F4 -0.00179 0.00417 0.00209
F5 -0.00076 -0.00083 0.00294
F6 0.00081 -0.00181 -0.00095
F7 -0.00486 0.02001 -0.00212
F8 -0.00468 -0.00851 0.00028
F9 0.00033 -0.00101 -0.00026
F10 0.05794 0.07498 -0.10855
F11 -0.00283 -0.00222 0.00546
F12 -0.00435 -0.00120 -0.00244
F13 0.00323 -0.00555 -0.00236
F14 -0.00073 -0.00058 -0.00093
F15 0.00045 -0.00071 -0.00009
F16 0.00080 0.00074 0.00108
F17 -0.00037 0.00056 0.00007
F18 -0.00055 0.00010 0.00122
F19 -0.00027 -0.00053 -0.00031
F20 -0.00107 -0.00072 -0.00107
F21 -0.00039 0.00138 0.00061
F22 0.00151 0.00004 0.00190
F23 0.00066 -0.00028 0.00047
F24 -0.00005 -0.00027 0.00019
F25 0.00008 -0.00037 0.00025
F26 0.00132 -0.01135 0.00439
F27 0.00088 -0.00316 -0.00068
F28 -0.00152 -0.00196 0.00197
F29 -0.00121 -0.00013 -0.00148
F30 0.00279 -0.00162 -0.00489
F31 -0.00450 -0.00784 -0.00172
F32 0.00090 -0.00571 0.00017
F33 0.00025 0.00066 -0.00139
F34 -0.00090 0.00045 -0.00110
F35 0.00054 0.00118 -0.00159
F36 0.00032 -0.00001 0.00042
F37 0.00081 -0.00193 -0.00047
F38 -0.00027 -0.00080 -0.00026
F39 0.00068 -0.00009 0.00098
F40 0.00004 0.00019 0.00064
F41 -0.00085 -0.00206 0.00170
F42 0.00134 -0.00380 -0.00074
F43 -0.00022 -0.00497 0.00598
F44 0.00468 0.00368 0.00518
Mo1 -0.00101 -0.00023 -0.00875
Mo2 -0.00031 0.00250 0.00280
Mo3 0.00109 -0.00634 0.00514
Mo4 0.00764 0.01764 -0.00057
Mo5 -0.00061 -0.00450 -0.00072
Mo6 0.00074 0.01037 0.00160
Hf1 -0.00311 0.00578 -0.00534
Hf2 -0.04947 -0.06378 0.10279

F10 moved by -0.00010 -0.00547 0.01397
F1 -0.00134 0.00383 0.00166
F2 -0.00083 0.00009 -0.00109
F3 -0.00204 -0.00106 -0.00230
F4 -0.00552 0.00563 0.00982
F5 -0.00172 -0.00261 0.00519
F6 0.00053 -0.00107 -0.00052
F7 -0.01109 0.02459 0.00507
F8 -0.00602 -0.00783 -0.00248
F9 -0.00136 0.00262 0.00190
F10 0.15430 0.12323 -0.32137
F11 -0.00344 -0.00372 0.00690
F12 -0.01102 -0.00489 -0.01271
F13 0.00422 -0.00809 -0.00396
F14 -0.00097 -0.00024 -0.00145
F15 0.00066 -0.00143 0.00038
F16 0.00154 0.00047 0.00243
F17 -0.00103 0.00219 0.00143
F18 -0.00148 -0.00127 0.00384
F19 -0.00057 -0.00101 0.00028
F20 -0.00072 -0.00062 -0.00064
F21 -0.00015 0.00058 0.00091
F22 0.00182 -0.00039 0.00250
F23 0.00135 -0.00017 0.00145
F24 -0.00056 -0.00059 0.00170
F25 0.00058 -0.00195 0.00077
F26 0.00199 -0.01223 -0.00279
F27 0.00076 -0.00264 -0.00152
F28 -0.00073 -0.00119 0.00023
F29 0.00457 0.00227 0.00426
F30 -0.00086 0.00191 0.00143
F31 0.00215 0.00312 -0.00439
F32 0.00171 -0.00811 -0.00276
F33 -0.00159 -0.00052 0.00280
F34 0.00140 0.00144 0.00143
F35 0.00019 0.00127 -0.00044
F36 0.00159 0.00080 0.00197
F37 0.00021 0.00000 -0.00062
F38 0.00018 0.00035 -0.00098
F39 0.00166 0.00052 0.00216
F40 -0.00042 -0.00007 0.00194
F41 -0.00036 -0.00115 0.00057
F42 0.00096 -0.00275 -0.00068
F43 -0.01166 -0.01916 0.01692
F44 0.01060 -0.00191 0.01047
Mo1 -0.00092 0.00606 -0.01650
Mo2 -0.00044 0.00287 -0.00154
Mo3 0.00311 -0.01299 -0.01307
Mo4 0.00550 0.01686 0.01483
Mo5 -0.00064 -0.00933 -0.00844
Mo6 0.00089 0.00439 0.00399
Hf1 0.00203 0.01745 0.00136
Hf2 -0.13699 -0.11360 0.28966

F10 moved by 0.00010 0.00547 -0.01397
F1 0.00007 -0.00018 -0.00063
F2 -0.00043 0.00025 -0.00078
F3 0.00311 0.00129 0.00333
F4 0.00468 -0.00375 -0.00892
F5 0.00150 0.00208 -0.00326
F6 0.00004 0.00019 -0.00001
F7 0.00607 -0.01856 -0.00144
F8 0.00418 0.00758 0.00117
F9 0.00186 -0.00508 -0.00209
F10 -0.16350 -0.12872 0.33539
F11 -0.00072 0.00146 -0.00073
F12 0.00859 0.00652 0.00529
F13 0.00088 0.00165 0.00039
F14 0.00059 0.00077 0.00072
F15 -0.00075 0.00277 -0.00042
F16 -0.00145 0.00063 -0.00241
F17 0.00089 -0.00271 -0.00212
F18 0.00142 0.00256 -0.00471
F19 0.00068 0.00201 -0.00177
F20 -0.00034 0.00041 -0.00038
F21 -0.00036 0.00189 -0.00072
F22 -0.00035 0.00014 -0.00087
F23 0.00043 0.00028 -0.00016
F24 0.00052 0.00054 -0.00127
F25 0.00008 0.00015 -0.00134
F26 -0.00446 0.00645 -0.00146
F27 -0.00135 0.00357 0.00206
F28 0.00078 0.00127 -0.00069
F29 -0.00465 -0.00334 -0.00430
F30 0.00097 -0.00320 -0.00068
F31 -0.00218 -0.00396 0.00586
F32 -0.00168 0.00690 0.00277
F33 0.00181 0.00106 -0.00474
F34 -0.00289 -0.00120 -0.00309
F35 0.00068 0.00033 -0.00160
F36 -0.00121 -0.00134 -0.00124
F37 -0.00006 0.00048 0.00130
F38 -0.00046 -0.00091 0.00012
F39 -0.00041 -0.00086 -0.00030
F40 0.00071 0.00062 -0.00110
F41 -0.00051 -0.00046 0.00147
F42 0.00032 -0.00092 -0.00035
F43 0.01451 0.01797 -0.00953
F44 -0.00828 0.00780 -0.00624
Mo1 -0.00117 -0.00673 0.01293
Mo2 -0.00041 -0.00741 0.00484
Mo3 -0.00098 0.01353 0.01688
Mo4 -0.00468 -0.01269 -0.01800
Mo5 -0.00092 0.00337 0.00727
Mo6 0.00065 0.00162 -0.00279
Hf1 -0.00400 -0.01890 -0.00027
Hf2 0.15213 0.12274 -0.31139

F12 moved by 0.01500 0.00000 0.00001
F1 -0.00096 0.00260 0.00086
F2 -0.00031 0.00040 -0.00061
F3 0.00050 0.00066 0.00036
F4 0.00001 -0.00004 -0.00011
F5 0.00007 -0.00023 0.00046
F6 -0.00018 0.00090 0.00008
F7 -0.01052 0.01166 0.00580
F8 -0.00088 0.00037 -0.00093
F9 0.00017 -0.00131 -0.00004
F10 0.01401 0.00410 -0.01224
F11 0.00735 0.00029 -0.01027
F12 -0.16273 -0.06738 -0.05324
F13 0.00013 0.00033 -0.00176
F14 0.00049 0.00070 0.00022
F15 -0.00046 0.00178 -0.00005
F16 -0.00026 0.00028 -0.00023
F17 -0.00034 0.00022 0.00021
F18 0.00003 0.00031 -0.00044
F19 0.00049 0.00144 -0.00131
F20 -0.00036 0.00040 -0.00041
F21 -0.00008 0.00086 -0.00006
F22 0.00050 -0.00029 0.00056
F23 0.00109 0.00050 0.00066
F24 0.00023 0.00051 -0.00025
F25 0.00071 -0.00167 -0.00078
F26 0.03252 -0.00839 -0.00094
F27 -0.00079 0.00181 0.00051
F28 0.00044 0.00070 -0.00110
F29 -0.00123 -0.00091 -0.00142
F30 0.00039 -0.00138 0.00419
F31 0.00069 0.00089 -0.00038
F32 -0.00053 0.00033 -0.00032
F33 0.00010 0.00014 -0.00096
F34 -0.00077 -0.00004 -0.00066
F35 0.00024 0.00096 -0.00041
F36 0.00080 0.00001 0.00106
F37 -0.00025 0.00027 0.00034
F38 -0.00021 -0.00021 -0.00008
F39 0.00103 0.00004 0.00139
F40 -0.00008 0.00014 0.00102
F41 -0.00041 -0.00043 0.00114
F42 0.00032 -0.00108 -0.00029
F43 -0.00508 -0.00830 0.01836
F44 0.03224 -0.01531 0.00185
Mo1 -0.00138 0.00156 -0.00017
Mo2 -0.00061 -0.00716 0.00224
Mo3 0.00278 0.00347 0.00003
Mo4 0.00025 -0.00287 0.00086
Mo5 -0.00068 -0.00473 -0.00387
Mo6 0.00046 0.00059 -0.00143
Hf1 -0.00224 0.00947 0.01488
Hf2 0.09328 0.07303 0.03764

F12 moved by -0.01500 0.00000 -0.00001
F1 -0.00031 0.00105 0.00016
F2 -0.00096 -0.00007 -0.00126
F3 0.00057 -0.00045 0.00068
F4 -0.00068 0.00185 0.00068
F5 -0.00030 -0.00031 0.00150
F6 0.00077 -0.00182 -0.00063
F7 0.00573 -0.00535 -0.00227
F8 -0.00091 -0.00049 -0.00035
F9 0.00034 -0.00117 -0.00016
F10 -0.00993 -0.00201 0.00628
F11 -0.01146 -0.00259 0.01656
F12 0.16702 0.07387 0.05053
F13 0.00491 -0.00685 -0.00174
F14 -0.00086 -0.00017 -0.00094
F15 0.00038 -0.00048 0.00001
F16 0.00036 0.00083 0.00026
F17 0.00019 -0.00072 -0.00091
F18 -0.00008 0.00099 -0.00043
F19 -0.00038 -0.00045 -0.00018
F20 -0.00071 -0.00063 -0.00062
F21 -0.00044 0.00162 0.00025
F22 0.00099 0.00005 0.00110
F23 0.00069 -0.00039 0.00063
F24 -0.00027 -0.00056 0.00068
F25 -0.00005 -0.00012 0.00021
F26 -0.03486 0.00305 -0.00369
F27 0.00021 -0.00092 0.00003
F28 -0.00041 -0.00066 0.00068
F29 0.00111 -0.00020 0.00134
F30 -0.00032 0.00009 -0.00329
F31 -0.00082 -0.00191 0.00192
F32 0.00061 -0.00162 0.00037
F33 0.00013 0.00040 -0.00100
F34 -0.00073 0.00028 -0.00099
F35 0.00064 0.00065 -0.00165
F36 -0.00044 -0.00056 -0.00035
F37 0.00043 0.00018 0.00032
F38 -0.00007 -0.00035 -0.00079
F39 0.00022 -0.00039 0.00047
F40 0.00037 0.00042 -0.00018
F41 -0.00047 -0.00119 0.00092
F42 0.00097 -0.00262 -0.00075
F43 0.00794 0.00668 -0.01044
F44 -0.02993 0.02123 0.00207
Mo1 -0.00072 -0.00228 -0.00349
Mo2 -0.00024 0.00274 0.00111
Mo3 -0.00061 -0.00281 0.00368
Mo4 0.00064 0.00741 -0.00428
Mo5 -0.00086 -0.00124 0.00277
Mo6 0.00105 0.00552 0.00263
Hf1 0.00092 -0.01037 -0.01437
Hf2 -0.09936 -0.07720 -0.04306

F12 moved by -0.00003 0.01500 0.00000
F1 -0.00108 0.00294 0.00100
F2 0.00018 0.00081 -0.00008
F3 0.00098 0.00133 0.00080
F4 0.00016 -0.00053 -0.00057
F5 0.00035 0.00008 -0.00032
F6 -0.00058 0.00198 0.00034
F7 0.00039 0.01068 0.00755
F8 -0.00123 0.00073 -0.00121
F9 0.00050 -0.00209 -0.00032
F10 0.00562 0.00313 -0.00839
F11 0.00779 0.00300 -0.01528
F12 -0.07081 -0.09690 -0.00300
F13 0.00393 0.00673 -0.00743
F14 0.00070 0.00108 0.00069
F15 -0.00089 0.00287 -0.00025
F16 -0.00077 0.00011 -0.00093
F17 -0.00031 0.00031 0.00044
F18 -0.00002 0.00024 -0.00072
F19 0.00098 0.00241 -0.00213
F20 -0.00034 0.00087 -0.00045
F21 -0.00004 0.00081 -0.00019
F22 0.00021 -0.00033 0.00019
F23 0.00099 0.00077 0.00041
F24 0.00051 0.00101 -0.00090
F25 0.00083 -0.00191 -0.00114
F26 0.00382 -0.00980 -0.00456
F27 -0.00149 0.00383 0.00092
F28 0.00083 0.00182 -0.00207
F29 -0.00140 -0.00151 -0.00213
F30 0.00002 -0.00193 0.00226
F31 0.00076 0.00171 -0.00055
F32 -0.00216 0.00622 -0.00082
F33 0.00033 0.00035 -0.00176
F34 -0.00122 -0.00024 -0.00122
F35 0.00021 0.00105 -0.00014
F36 0.00125 0.00032 0.00164
F37 -0.00187 0.00437 0.00316
F38 -0.00059 -0.00041 0.00069
F39 0.00128 0.00016 0.00166
F40 -0.00019 0.00005 0.00139
F41 -0.00035 0.00016 0.00114
F42 -0.00022 0.00023 0.00020
F43 -0.00615 -0.01442 -0.00248
F44 0.01426 -0.01212 0.01696
Mo1 -0.00102 0.00181 0.00255
Mo2 -0.00041 -0.01142 0.00390
Mo3 0.00263 0.00536 0.00457
Mo4 0.00198 -0.01220 0.00086
Mo5 -0.00110 -0.00567 -0.00582
Mo6 0.00164 -0.00409 -0.00498
Hf1 -0.00434 0.03774 0.00397
Hf2 0.04541 0.06847 0.01253

F12 moved by 0.00003 -0.01500 0.00000
F1 -0.00020 0.00073 0.00003
F2 -0.00144 -0.00047 -0.00178
F3 0.00009 -0.00111 0.00023
F4 -0.00082 0.00233 0.00113
F5 -0.00058 -0.00062 0.00228
F6 0.00115 -0.00288 -0.00088
F7 -0.00569 -0.00433 -0.00410
F8 -0.00055 -0.00084 -0.00008
F9 0.00002 -0.00041 0.00011
F10 -0.00151 -0.00085 0.00222
F11 -0.01183 -0.00514 0.02122
F12 0.06973 0.09786 -0.00212
F13 0.00123 -0.01283 0.00363
F14 -0.00107 -0.00055 -0.00141
F15 0.00081 -0.00155 0.00021
F16 0.00086 0.00099 0.00096
F17 0.00015 -0.00080 -0.00113
F18 -0.00004 0.00105 -0.00014
F19 -0.00086 -0.00141 0.00063
F20 -0.00073 -0.00108 -0.00058
F21 -0.00048 0.00168 0.00038
F22 0.00127 0.00009 0.00146
F23 0.00079 -0.00065 0.00087
F24 -0.00055 -0.00105 0.00131
F25 -0.00016 0.00011 0.00057
F26 -0.00615 0.00385 0.00023
F27 0.00091 -0.00293 -0.00038
F28 -0.00079 -0.00177 0.00164
F29 0.00129 0.00041 0.00207
F30 0.00004 0.00062 -0.00142
F31 -0.00087 -0.00269 0.00204
F32 0.00225 -0.00763 0.00090
F33 -0.00010 0.00019 -0.00022
F34 -0.00028 0.00048 -0.00044
F35 0.00066 0.00057 -0.00191
F36 -0.00087 -0.00086 -0.00092
F37 0.00199 -0.00383 -0.00242
F38 0.00030 -0.00016 -0.00153
F39 -0.00002 -0.00050 0.00020
F40 0.00047 0.00050 -0.00054
F41 -0.00053 -0.00178 0.00092
F42 0.00149 -0.00390 -0.00123
F43 0.00880 0.01260 0.01050
F44 -0.01205 0.01802 -0.01268
Mo1 -0.00108 -0.00250 -0.00620
Mo2 -0.00043 0.00690 -0.00052
Mo3 -0.00051 -0.00467 -0.00082
Mo4 -0.00115 0.01668 -0.00421
Mo5 -0.00044 -0.00035 0.00465
Mo6 -0.00009 0.01013 0.00610
Hf1 0.00337 -0.03810 -0.00409
Hf2 -0.04581 -0.06757 -0.01478

F12 moved by -0.00010 -0.00547 0.01397
F1 -0.00082 0.00241 0.00095
F2 -0.00056 0.00046 -0.00084
F3 -0.00017 -0.00063 -0.00027
F4 0.00006 0.00017 0.00104
F5 -0.00106 -0.00146 0.00340
F6 0.00087 -0.00208 -0.00068
F7 -0.00262 0.00352 -0.00080
F8 -0.00078 -0.00057 -0.00059
F9 -0.00019 0.00023 0.00099
F10 0.00159 -0.00095 -0.01070
F11 -0.01126 -0.00452 0.02202
F12 -0.02386 0.03457 -0.14085
F13 0.00431 -0.01187 -0.00389
F14 -0.00088 0.00027 -0.00119
F15 0.00096 -0.00220 0.00012
F16 0.00140 0.00083 0.00200
F17 -0.00058 0.00118 0.00015
F18 -0.00075 0.00009 0.00212
F19 -0.00063 -0.00109 0.00001
F20 -0.00077 -0.00087 -0.00067
F21 -0.00054 0.00185 0.00086
F22 0.00166 0.00000 0.00206
F23 0.00098 -0.00058 0.00115
F24 -0.00066 -0.00100 0.00173
F25 0.00019 -0.00100 0.00083
F26 -0.00592 0.00057 -0.00883
F27 0.00044 -0.00158 -0.00044
F28 -0.00028 -0.00087 0.00055
F29 0.00279 -0.00022 0.00682
F30 0.00060 -0.00079 0.00504
F31 0.00022 -0.00090 -0.00005
F32 0.00201 -0.00706 -0.00009
F33 -0.00076 -0.00111 0.00235
F34 0.00089 0.00043 0.00128
F35 0.00048 0.00088 -0.00120
F36 0.00030 0.00002 0.00049
F37 -0.00112 0.00340 0.00110
F38 -0.00005 0.00022 -0.00063
F39 0.00095 0.00011 0.00134
F40 0.00004 0.00037 0.00078
F41 -0.00007 -0.00041 -0.00006
F42 0.00043 -0.00128 -0.00032
F43 0.01711 -0.00184 0.03917
F44 -0.01533 0.01255 0.00184
Mo1 -0.00113 0.00049 -0.01188
Mo2 -0.00045 0.00603 -0.00056
Mo3 -0.00290 0.00052 -0.01359
Mo4 -0.00144 0.01160 0.00083
Mo5 -0.00053 -0.00568 -0.00218
Mo6 0.00192 -0.00099 0.00229
Hf1 -0.00670 -0.03634 0.04278
Hf2 0.04263 0.00514 0.05419

F12 moved by 0.00010 0.00547 -0.01397
F1 -0.00047 0.00127 0.00009
F2 -0.00070 -0.00013 -0.00103
F3 0.00123 0.00085 0.00129
F4 -0.00072 0.00161 -0.00048
F5 0.00084 0.00092 -0.00146
F6 -0.00030 0.00121 0.00015
F7 -0.00254 0.00311 0.00447
F8 -0.00101 0.00046 -0.00071
F9 0.00070 -0.00269 -0.00119
F10 0.00256 0.00323 0.00435
F11 0.00729 0.00228 -0.01637
F12 0.01881 -0.03657 0.13771
F13 0.00076 0.00553 0.00037
F14 0.00050 0.00026 0.00046
F15 -0.00106 0.00355 -0.00015
F16 -0.00132 0.00026 -0.00199
F17 0.00043 -0.00167 -0.00083
F18 0.00069 0.00119 -0.00299
F19 0.00075 0.00209 -0.00151
F20 -0.00029 0.00067 -0.00036
F21 0.00004 0.00061 -0.00067
F22 -0.00019 -0.00025 -0.00042
F23 0.00081 0.00070 0.00014
F24 0.00062 0.00097 -0.00130
F25 0.00048 -0.00082 -0.00141
F26 0.00362 -0.00660 0.00464
F27 -0.00102 0.00249 0.00098
F28 0.00033 0.00093 -0.00100
F29 -0.00289 -0.00089 -0.00667
F30 -0.00049 -0.00048 -0.00413
F31 -0.00031 -0.00006 0.00151
F32 -0.00193 0.00569 0.00013
F33 0.00100 0.00164 -0.00429
F34 -0.00236 -0.00018 -0.00291
F35 0.00039 0.00074 -0.00084
F36 0.00009 -0.00055 0.00026
F37 0.00127 -0.00290 -0.00042
F38 -0.00024 -0.00077 -0.00023
F39 0.00032 -0.00045 0.00053
F40 0.00024 0.00018 0.00008
F41 -0.00081 -0.00120 0.00211
F42 0.00085 -0.00239 -0.00071
F43 -0.01522 0.00022 -0.03291
F44 0.01817 -0.00702 0.00268
Mo1 -0.00096 -0.00110 0.00830
Mo2 -0.00040 -0.01061 0.00387
Mo3 0.00493 0.00015 0.01720
Mo4 0.00227 -0.00719 -0.00408
Mo5 -0.00103 -0.00035 0.00093
Mo6 -0.00037 0.00700 -0.00111
Hf1 0.00730 0.03879 -0.04522
Hf2 -0.04071 -0.00378 -0.05487

F14 moved by 0.01500 0.00000 0.00001
F1 -0.00061 0.00152 0.00101
F2 0.03553 0.00364 0.00899
F3 0.00089 0.00033 0.00030
F4 -0.00024 0.00100 0.00006
F5 -0.00004 0.00007 0.00093
F6 0.00059 -0.00153 -0.00024
F7 -0.00302 0.00434 0.00239
F8 -0.00127 0.00002 -0.00128
F9 0.00125 -0.00343 -0.00037
F10 0.00224 0.00168 -0.00372
F11 -0.00254 -0.00127 0.00454
F12 -0.00062 0.00169 -0.00424
F13 0.00523 -0.00048 0.00298
F14 -0.30453 -0.07530 -0.18089
F15 0.00004 0.00025 0.00047
F16 0.00055 0.00096 0.00063
F17 -0.00035 0.00044 0.00025
F18 -0.00021 0.00075 0.00017
F19 -0.00133 -0.00118 0.00171
F20 -0.00059 -0.00051 -0.00044
F21 -0.00082 0.00310 0.00093
F22 0.00111 0.00035 0.00125
F23 0.00121 -0.00013 0.00121
F24 -0.00063 -0.00088 0.00157
F25 0.00002 0.00006 0.00012
F26 -0.00236 -0.00027 -0.00118
F27 0.00068 -0.00293 -0.00019
F28 0.00111 0.00151 -0.00207
F29 0.00027 -0.00075 -0.00009
F30 0.00108 0.00182 -0.00257
F31 0.00020 -0.00037 0.00040
F32 0.00005 -0.00057 -0.00014
F33 0.00023 0.00039 -0.00118
F34 -0.00106 -0.00023 -0.00117
F35 0.00003 0.00014 0.00020
F36 0.00081 -0.00009 0.00120
F37 0.02751 -0.01834 0.00404
F38 -0.00712 -0.00419 0.00691
F39 0.00159 -0.00001 0.00225
F40 -0.00038 -0.00019 0.00236
F41 0.02332 0.01562 -0.00805
F42 -0.00649 0.00568 0.00192
F43 0.00191 0.00026 0.00438
F44 0.00103 0.00423 0.00262
Mo1 -0.00090 -0.00446 -0.00460
Mo2 0.00086 0.00221 -0.00302
Mo3 -0.00141 0.00134 0.00596
Mo4 -0.00209 0.00317 0.00269
Mo5 -0.00111 -0.00251 -0.00695
Mo6 0.23044 0.07401 0.16508
Hf1 -0.00170 -0.00744 -0.00643
Hf2 0.00168 -0.00356 -0.00072

F14 moved by -0.01500 0.00000 -0.00001
F1 -0.00066 0.00214 0.00003
F2 -0.03599 -0.00325 -0.01068
F3 0.00018 -0.00011 0.00072
F4 -0.00041 0.00079 0.00050
F5 -0.00019 -0.00060 0.00103
F6 -0.00001 0.00062 -0.00030
F7 -0.00210 0.00214 0.00120
F8 -0.00050 -0.00013 -0.00001
F9 -0.00072 0.00091 0.00018
F10 0.00192 0.00060 -0.00247
F11 -0.00162 -0.00101 0.00164
F12 -0.00197 -0.00007 -0.00346
F13 -0.00017 -0.00601 -0.00667
F14 0.28806 0.07007 0.16652
F15 -0.00012 0.00106 -0.00051
F16 -0.00045 0.00015 -0.00059
F17 0.00020 -0.00092 -0.00093
F18 0.00014 0.00054 -0.00102
F19 0.00141 0.00212 -0.00312
F20 -0.00048 0.00028 -0.00059
F21 0.00030 -0.00060 -0.00073
F22 0.00038 -0.00059 0.00040
F23 0.00057 0.00024 0.00009
F24 0.00058 0.00082 -0.00111
F25 0.00063 -0.00184 -0.00068
F26 -0.00010 -0.00551 -0.00313
F27 -0.00123 0.00378 0.00072
F28 -0.00105 -0.00144 0.00161
F29 -0.00037 -0.00036 0.00006
F30 -0.00099 -0.00309 0.00339
F31 -0.00031 -0.00061 0.00108
F32 0.00003 -0.00074 0.00018
F33 0.00000 0.00014 -0.00077
F34 -0.00042 0.00047 -0.00048
F35 0.00084 0.00145 -0.00222
F36 -0.00042 -0.00044 -0.00046
F37 -0.02683 0.01820 -0.00318
F38 0.00653 0.00352 -0.00782
F39 -0.00032 -0.00033 -0.00037
F40 0.00066 0.00074 -0.00149
F41 -0.02374 -0.01666 0.00980
F42 0.00746 -0.00932 -0.00308
F43 0.00068 -0.00186 0.00332
F44 0.00145 0.00163 0.00174
Mo1 -0.00120 0.00373 0.00091
Mo2 -0.00166 -0.00661 0.00624
Mo3 0.00346 -0.00061 -0.00227
Mo4 0.00289 0.00128 -0.00595
Mo5 -0.00044 -0.00348 0.00568
Mo6 -0.21389 -0.06213 -0.15005
Hf1 -0.00019 0.00606 0.00771
Hf2 0.00017 0.00484 -0.00060

F14 moved by -0.00003 0.01500 0.00000
F1 -0.00049 0.00136 0.00048
F2 0.00466 0.01068 0.00289
F3 0.00035 0.00042 0.00017
F4 -0.00063 0.00212 0.00026
F5 -0.00005 0.00014 0.00104
F6 0.00054 -0.00115 -0.00055
F7 -0.00307 0.00451 0.00222
F8 -0.00087 0.00047 -0.00073
F9 0.00058 -0.00167 -0.00060
F10 0.00222 0.00198 -0.00330
F11 -0.00242 -0.00140 0.00413
F12 -0.00087 0.00162 -0.00353
F13 0.00365 -0.00325 0.00015
F14 -0.07209 -0.06386 -0.04978
F15 0.00017 0.00011 0.00000
F16 0.00048 0.00091 0.00051
F17 -0.00018 -0.00004 -0.00011
F18 -0.00019 0.00068 0.00009
F19 -0.00022 -0.00021 -0.00049
F20 -0.00089 -0.00044 -0.00088
F21 -0.00064 0.00275 0.00096
F22 0.00120 0.00035 0.00137
F23 0.00073 -0.00012 0.00050
F24 -0.00006 -0.00024 0.00017
F25 0.00001 0.00011 0.00003
F26 -0.00195 0.00073 0.00062
F27 -0.00102 0.00405 -0.00062
F28 0.00046 0.00115 -0.00122
F29 0.00013 -0.00024 -0.00018
F30 0.00142 0.00377 -0.00343
F31 0.00043 0.00050 -0.00021
F32 -0.00055 0.00102 0.00012
F33 0.00058 0.00103 -0.00200
F34 -0.00113 0.00012 -0.00141
F35 0.00034 0.00063 -0.00078
F36 0.00036 -0.00023 0.00061
F37 -0.01498 -0.00491 -0.00774
F38 -0.00533 -0.00764 -0.00534
F39 0.00075 -0.00027 0.00117
F40 -0.00017 -0.00020 0.00145
F41 0.01512 0.00145 -0.00025
F42 0.01307 0.01013 0.01586
F43 0.00158 -0.00022 0.00438
F44 0.00125 0.00385 0.00267
Mo1 -0.00106 -0.00414 -0.00455
Mo2 -0.00002 0.00030 0.00231
Mo3 -0.00048 -0.00362 0.00717
Mo4 0.00094 -0.00429 0.00077
Mo5 -0.00072 -0.00199 -0.00252
Mo6 0.05968 0.04995 0.04446
Hf1 -0.00213 -0.00271 -0.00461
Hf2 0.00151 -0.00407 -0.00171

F14 moved by 0.00003 -0.01500 0.00000
F1 -0.00079 0.00231 0.00055
F2 -0.00631 -0.01025 -0.00499
F3 0.00071 -0.00021 0.00085
F4 -0.00003 -0.00033 0.00031
F5 -0.00018 -0.00068 0.00091
F6 0.00004 0.00026 0.00001
F7 -0.00204 0.00195 0.00136
F8 -0.00092 -0.00059 -0.00056
F9 -0.00008 -0.00077 0.00041
F10 0.00194 0.00029 -0.00288
F11 -0.00174 -0.00088 0.00204
F12 -0.00173 -0.00001 -0.00418
F13 0.00146 -0.00319 -0.00374
F14 0.07196 0.06580 0.04934
F15 -0.00026 0.00121 -0.00004
F16 -0.00039 0.00019 -0.00049
F17 0.00003 -0.00047 -0.00059
F18 0.00013 0.00061 -0.00096
F19 0.00034 0.00121 -0.00101
F20 -0.00018 0.00023 -0.00015
F21 0.00014 -0.00028 -0.00076
F22 0.00028 -0.00060 0.00028
F23 0.00105 0.00023 0.00079
F24 0.00002 0.00020 0.00025
F25 0.00066 -0.00192 -0.00060
F26 -0.00048 -0.00671 -0.00509
F27 0.00043 -0.00304 0.00111
F28 -0.00043 -0.00111 0.00081
F29 -0.00023 -0.00087 0.00016
F30 -0.00139 -0.00525 0.00442
F31 -0.00055 -0.00150 0.00171
F32 0.00064 -0.00235 -0.00008
F33 -0.00035 -0.00050 0.00007
F34 -0.00034 0.00012 -0.00023
F35 0.00054 0.00099 -0.00128
F36 0.00001 -0.00030 0.00011
F37 0.01541 0.00549 0.00851
F38 0.00499 0.00716 0.00441
F39 0.00049 -0.00007 0.00067
F40 0.00046 0.00075 -0.00062
F41 -0.01575 -0.00313 0.00229
F42 -0.01147 -0.01336 -0.01627
F43 0.00101 -0.00140 0.00331
F44 0.00122 0.00199 0.00168
Mo1 -0.00104 0.00349 0.00091
Mo2 -0.00083 -0.00482 0.00104
Mo3 0.00262 0.00430 -0.00363
Mo4 -0.00008 0.00881 -0.00412
Mo5 -0.00082 -0.00399 0.00143
Mo6 -0.05882 -0.04588 -0.04391
Hf1 0.00034 0.00138 0.00601
Hf2 0.00029 0.00549 0.00042

F14 moved by -0.00010 -0.00547 0.01397
F1 -0.00076 0.00182 0.00124
F2 0.00811 -0.00076 0.01391
F3 0.00054 -0.00013 0.00027
F4 -0.00003 -0.00006 0.00005
F5 -0.00008 -0.00014 0.00091
F6 0.00055 -0.00146 0.00001
F7 -0.00287 0.00391 0.00235
F8 -0.00150 -0.00027 -0.00143
F9 0.00095 -0.00332 -0.00031
F10 0.00228 0.00135 -0.00388
F11 -0.00239 -0.00110 0.00428
F12 -0.00092 0.00148 -0.00440
F13 0.00463 -0.00024 0.00190
F14 -0.13516 -0.02296 -0.13126
F15 -0.00017 0.00065 0.00066
F16 0.00044 0.00084 0.00052
F17 -0.00038 0.00052 0.00029
F18 -0.00017 0.00073 0.00005
F19 -0.00190 -0.00171 0.00401
F20 -0.00036 -0.00038 0.00003
F21 -0.00067 0.00260 0.00066
F22 0.00095 0.00017 0.00105
F23 0.00155 -0.00005 0.00165
F24 -0.00087 -0.00111 0.00233
F25 0.00017 -0.00036 0.00006
F26 -0.00209 0.00024 -0.00126
F27 0.00097 -0.00448 0.00003
F28 0.00072 0.00062 -0.00174
F29 -0.00030 -0.00098 -0.00033
F30 -0.00013 -0.00255 0.00063
F31 -0.00007 -0.00085 0.00085
F32 0.00037 -0.00153 -0.00030
F33 -0.00020 -0.00031 -0.00025
F34 -0.00090 -0.00037 -0.00074
F35 -0.00007 0.00002 0.00047
F36 0.00090 -0.00005 0.00133
F37 0.01066 -0.00503 -0.00502
F38 0.01411 -0.00094 0.02377
F39 0.00182 0.00013 0.00256
F40 -0.00035 -0.00004 0.00218
F41 -0.01218 -0.00313 -0.01178
F42 0.00148 0.00772 -0.00212
F43 0.00184 0.00016 0.00424
F44 0.00103 0.00406 0.00254
Mo1 -0.00094 -0.00304 -0.00385
Mo2 0.00094 0.00203 -0.00636
Mo3 0.00095 0.00565 0.00207
Mo4 -0.00115 0.00672 0.00226
Mo5 -0.00110 -0.00315 -0.00777
Mo6 0.11171 0.02824 0.10795
Hf1 -0.00147 -0.00685 -0.00403
Hf2 0.00150 -0.00231 -0.00027

F14 moved by 0.00010 0.00547 -0.01397
F1 -0.00053 0.00185 -0.00021
F2 -0.00960 0.00095 -0.01562
F3 0.00052 0.00034 0.00076
F4 -0.00063 0.00186 0.00051
F5 -0.00015 -0.00039 0.00104
F6 0.00002 0.00058 -0.00055
F7 -0.00225 0.00255 0.00123
F8 -0.00027 0.00016 0.00015
F9 -0.00044 0.00085 0.00010
F10 0.00188 0.00092 -0.00229
F11 -0.00177 -0.00119 0.00189
F12 -0.00167 0.00013 -0.00329
F13 0.00041 -0.00629 -0.00555
F14 0.13100 0.02160 0.13009
F15 0.00010 0.00066 -0.00071
F16 -0.00035 0.00026 -0.00049
F17 0.00023 -0.00102 -0.00098
F18 0.00011 0.00057 -0.00092
F19 0.00207 0.00275 -0.00567
F20 -0.00070 0.00017 -0.00106
F21 0.00016 -0.00014 -0.00047
F22 0.00053 -0.00042 0.00059
F23 0.00022 0.00016 -0.00038
F24 0.00084 0.00108 -0.00193
F25 0.00050 -0.00144 -0.00064
F26 -0.00037 -0.00612 -0.00308
F27 -0.00157 0.00550 0.00050
F28 -0.00069 -0.00059 0.00134
F29 0.00020 -0.00012 0.00030
F30 0.00021 0.00122 0.00022
F31 -0.00004 -0.00014 0.00065
F32 -0.00030 0.00022 0.00035
F33 0.00044 0.00085 -0.00171
F34 -0.00059 0.00061 -0.00092
F35 0.00095 0.00160 -0.00252
F36 -0.00052 -0.00049 -0.00060
F37 -0.01053 0.00556 0.00556
F38 -0.01389 0.00031 -0.02352
F39 -0.00056 -0.00047 -0.00069
F40 0.00064 0.00061 -0.00136
F41 0.01143 0.00155 0.01392
F42 -0.00027 -0.01140 0.00095
F43 0.00074 -0.00178 0.00346
F44 0.00145 0.00178 0.00182
Mo1 -0.00116 0.00239 0.00024
Mo2 -0.00182 -0.00655 0.00980
Mo3 0.00114 -0.00501 0.00166
Mo4 0.00202 -0.00228 -0.00567
Mo5 -0.00045 -0.00289 0.00662
Mo6 -0.10666 -0.02020 -0.10723
Hf1 -0.00034 0.00559 0.00536
Hf2 0.00032 0.00367 -0.00107

F15 moved by 0.01500 0.00000 0.00001
F1 -0.00008 0.00035 0.00075
F2 -0.00060 0.00025 -0.00093
F3 0.00006 -0.00018 0.00000
F4 -0.00034 0.00118 0.00021
F5 0.00006 -0.00017 0.00019
F6 0.01456 -0.01119 -0.00443
F7 -0.00220 0.00196 0.00144
F8 -0.00136 -0.00033 -0.00121
F9 -0.00003 -0.00033 0.00023
F10 0.00179 0.00064 -0.00253
F11 0.00735 -0.00213 0.00467
F12 -0.00172 -0.00005 -0.00310
F13 0.00403 -0.00357 0.00400
F14 -0.00011 0.00049 -0.00042
F15 -0.10821 0.13259 0.04041
F16 -0.00132 -0.00085 -0.00182
F17 0.00049 -0.00185 -0.00060
F18 -0.00015 0.00017 -0.00067
F19 0.00941 -0.00530 -0.01803
F20 -0.00755 0.01297 0.00519
F21 0.00008 0.00003 -0.00036
F22 0.00010 -0.00052 0.00016
F23 0.02213 -0.01193 0.00549
F24 -0.00744 0.00149 0.00325
F25 0.00090 -0.00088 0.00016
F26 -0.00046 -0.00323 -0.00131
F27 0.00032 -0.00069 -0.00065
F28 0.00030 0.00011 -0.00094
F29 0.00002 -0.00040 0.00000
F30 0.00017 -0.00040 0.00029
F31 0.00014 -0.00083 0.00015
F32 0.00046 -0.00163 -0.00035
F33 0.00113 0.00150 -0.00328
F34 -0.00002 0.00055 -0.00017
F35 0.00006 -0.00045 0.00005
F36 0.00020 -0.00087 0.00049
F37 -0.00022 0.00090 0.00062
F38 -0.00019 -0.00020 -0.00033
F39 0.00072 -0.00053 0.00120
F40 -0.00022 -0.00053 0.00123
F41 -0.00036 -0.00039 0.00047
F42 0.00059 -0.00177 -0.00058
F43 0.00072 -0.00302 0.00509
F44 0.00169 0.00178 0.00248
Mo1 0.00093 0.00344 0.00281
Mo2 0.07040 -0.12347 -0.03117
Mo3 -0.00039 -0.00271 0.00228
Mo4 -0.00015 0.00501 0.00200
Mo5 -0.00129 0.00301 -0.00289
Mo6 0.00104 0.00149 0.00096
Hf1 -0.00666 0.00608 -0.00832
Hf2 0.00121 0.00442 -0.00220

F15 moved by -0.01500 0.00000 -0.00001
F1 -0.00119 0.00331 0.00029
F2 -0.00066 0.00009 -0.00093
F3 0.00099 0.00039 0.00101
F4 -0.00032 0.00061 0.00035
F5 -0.00029 -0.00036 0.00176
F6 -0.01418 0.01009 0.00383
F7 -0.00291 0.00449 0.00214
F8 -0.00042 0.00021 -0.00008
F9 0.00054 -0.00214 -0.00042
F10 0.00236 0.00162 -0.00365
F11 -0.01142 -0.00040 0.00158
F12 -0.00088 0.00166 -0.00459
F13 0.00106 -0.00290 -0.00750
F14 -0.00027 0.00005 -0.00031
F15 0.10795 -0.13511 -0.04170
F16 0.00140 0.00195 0.00184
F17 -0.00064 0.00134 -0.00009
F18 0.00009 0.00112 -0.00019
F19 -0.00935 0.00646 0.01692
F20 0.00643 -0.01316 -0.00615
F21 -0.00060 0.00245 0.00056
F22 0.00138 0.00027 0.00148
F23 -0.02082 0.01266 -0.00437
F24 0.00743 -0.00171 -0.00280
F25 -0.00025 -0.00092 -0.00076
F26 -0.00200 -0.00261 -0.00303
F27 -0.00090 0.00159 0.00118
F28 -0.00025 -0.00006 0.00050
F29 -0.00012 -0.00070 -0.00003
F30 -0.00011 -0.00090 0.00057
F31 -0.00025 -0.00016 0.00133
F32 -0.00038 0.00030 0.00039
F33 -0.00090 -0.00095 0.00129
F34 -0.00145 -0.00031 -0.00147
F35 0.00080 0.00205 -0.00208
F36 0.00019 0.00033 0.00025
F37 0.00037 -0.00040 0.00007
F38 -0.00010 -0.00036 -0.00052
F39 0.00054 0.00019 0.00066
F40 0.00050 0.00108 -0.00038
F41 -0.00051 -0.00121 0.00157
F42 0.00069 -0.00189 -0.00046
F43 0.00186 0.00139 0.00260
F44 0.00079 0.00405 0.00188
Mo1 -0.00301 -0.00414 -0.00645
Mo2 -0.07033 0.12257 0.03553
Mo3 0.00247 0.00338 0.00139
Mo4 0.00100 -0.00052 -0.00529
Mo5 -0.00025 -0.00898 0.00166
Mo6 0.00051 0.00450 0.00021
Hf1 0.00480 -0.00730 0.00951
Hf2 0.00061 -0.00303 0.00088

F15 moved by -0.00003 0.01500 0.00000
F1 -0.00207 0.00532 0.00009
F2 -0.00078 0.00001 -0.00104
F3 0.00256 0.00156 0.00295
F4 0.00000 -0.00030 0.00029
F5 -0.00090 -0.00069 0.00342
F6 -0.00958 0.03046 0.00796
F7 -0.00355 0.00678 0.00275
F8 0.00049 0.00069 0.00100
F9 0.00114 -0.00355 -0.00116
F10 0.00291 0.00250 -0.00480
F11 -0.00079 0.00393 -0.00300
F12 -0.00016 0.00303 -0.00606
F13 0.00037 -0.00609 -0.00989
F14 -0.00060 -0.00029 -0.00059
F15 0.14037 -0.34546 -0.09064
F16 0.00283 0.00403 0.00459
F17 -0.00166 0.00420 0.00037
F18 0.00027 0.00201 0.00010
F19 -0.00796 -0.01236 0.01130
F20 0.00815 0.01368 0.01508
F21 -0.00131 0.00495 0.00157
F22 0.00267 0.00125 0.00286
F23 -0.01595 -0.00391 -0.00709
F24 -0.00017 0.02358 -0.01307
F25 0.00052 0.00315 0.00340
F26 -0.00310 -0.00165 -0.00446
F27 -0.00125 0.00272 0.00219
F28 -0.00065 -0.00027 0.00181
F29 -0.00041 -0.00100 -0.00031
F30 -0.00006 -0.00108 0.00020
F31 -0.00043 0.00035 0.00214
F32 -0.00093 0.00187 0.00100
F33 -0.00117 -0.00198 0.00124
F34 -0.00212 -0.00091 -0.00216
F35 0.00200 0.00440 -0.00412
F36 0.00027 0.00142 0.00008
F37 0.00070 -0.00123 -0.00032
F38 0.00000 -0.00033 -0.00090
F39 0.00072 0.00109 0.00031
F40 0.00124 0.00253 -0.00187
F41 -0.00082 -0.00185 0.00228
F42 0.00072 -0.00190 -0.00034
F43 0.00228 0.00606 -0.00024
F44 0.00013 0.00576 0.00138
Mo1 -0.00416 -0.01319 -0.01551
Mo2 -0.12056 0.29261 0.07405
Mo3 0.00271 0.00795 0.00301
Mo4 -0.00002 -0.00492 -0.01206
Mo5 -0.00056 -0.01962 0.00549
Mo6 0.00076 0.00633 0.00060
Hf1 0.00780 -0.01176 0.02208
Hf2 0.00012 -0.00985 0.00402

F15 moved by 0.00003 -0.01500 0.00000
F1 0.00079 -0.00166 0.00093
F2 -0.00048 0.00033 -0.00083
F3 -0.00148 -0.00133 -0.00190
F4 -0.00067 0.00211 0.00030
F5 0.00067 0.00017 -0.00147
F6 0.00999 -0.03031 -0.00832
F7 -0.00158 -0.00029 0.00084
F8 -0.00226 -0.00080 -0.00227
F9 -0.00061 0.00104 0.00096
F10 0.00125 -0.00022 -0.00137
F11 -0.00333 -0.00619 0.00916
F12 -0.00242 -0.00139 -0.00163
F13 0.00471 -0.00025 0.00630
F14 0.00021 0.00081 -0.00014
F15 -0.12818 0.32547 0.08343
F16 -0.00274 -0.00297 -0.00463
F17 0.00151 -0.00468 -0.00106
F18 -0.00033 -0.00070 -0.00097
F19 0.00813 0.01295 -0.01280
F20 -0.00887 -0.01366 -0.01564
F21 0.00078 -0.00246 -0.00137
F22 -0.00119 -0.00149 -0.00121
F23 0.01746 0.00370 0.00816
F24 0.00017 -0.02286 0.01293
F25 0.00011 -0.00486 -0.00396
F26 0.00063 -0.00417 0.00012
F27 0.00067 -0.00182 -0.00165
F28 0.00069 0.00032 -0.00223
F29 0.00033 -0.00010 0.00030
F30 0.00011 -0.00024 0.00069
F31 0.00030 -0.00135 -0.00062
F32 0.00100 -0.00317 -0.00095
F33 0.00136 0.00248 -0.00309
F34 0.00064 0.00114 0.00053
F35 -0.00111 -0.00277 0.00205
F36 0.00010 -0.00195 0.00063
F37 -0.00054 0.00172 0.00101
F38 -0.00029 -0.00023 0.00004
F39 0.00054 -0.00142 0.00155
F40 -0.00094 -0.00197 0.00270
F41 -0.00005 0.00024 -0.00023
F42 0.00057 -0.00179 -0.00069
F43 0.00033 -0.00781 0.00802
F44 0.00234 0.00010 0.00298
Mo1 0.00212 0.01236 0.01188
Mo2 0.10754 -0.27695 -0.06330
Mo3 -0.00058 -0.00719 0.00048
Mo4 0.00086 0.00938 0.00863
Mo5 -0.00099 0.01356 -0.00659
Mo6 0.00079 -0.00028 0.00060
Hf1 -0.00975 0.01028 -0.02089
Hf2 0.00172 0.01116 -0.00540

F15 moved by -0.00010 -0.00547 0.01397
F1 -0.00010 0.00049 0.00042
F2 -0.00023 0.00025 -0.00041
F3 0.00045 0.00011 0.00045
F4 -0.00059 0.00147 0.00075
F5 -0.00008 -0.00007 0.00084
F6 0.00236 -0.00851 0.00653
F7 -0.00223 0.00214 0.00136
F8 -0.00083 -0.00001 -0.00055
F9 0.00017 -0.00130 0.00041
F10 0.00170 0.00070 -0.00204
F11 -0.00186 -0.00312 0.00247
F12 -0.00174 -0.00022 -0.00299
F13 0.00673 -0.00573 0.00647
F14 0.00041 0.00049 0.00042
F15 -0.01041 0.04222 -0.03675
F16 -0.00037 0.00087 -0.00036
F17 0.00034 -0.00139 -0.00072
F18 0.00020 0.00083 -0.00120
F19 -0.01271 0.01667 0.00658
F20 -0.00127 0.00966 -0.00268
F21 -0.00025 0.00141 0.00018
F22 0.00078 0.00008 0.00087
F23 0.00947 -0.00528 -0.00351
F24 0.00368 -0.02232 -0.00025
F25 0.00088 0.00123 0.00110
F26 -0.00048 -0.00404 -0.00135
F27 -0.00050 0.00092 0.00048
F28 -0.00002 0.00004 -0.00011
F29 0.00054 -0.00043 0.00081
F30 -0.00053 -0.00129 0.00194
F31 -0.00003 -0.00054 0.00058
F32 0.00005 -0.00068 0.00014
F33 -0.00124 -0.00054 0.00243
F34 -0.00014 0.00025 -0.00005
F35 0.00020 0.00016 -0.00092
F36 0.00001 -0.00079 0.00018
F37 -0.00006 0.00046 0.00087
F38 -0.00051 -0.00074 0.00055
F39 0.00040 -0.00064 0.00095
F40 -0.00008 -0.00017 0.00087
F41 -0.00068 -0.00097 0.00176
F42 0.00050 -0.00153 -0.00019
F43 0.00062 -0.00417 0.00494
F44 0.00175 0.00157 0.00222
Mo1 -0.00057 -0.00259 -0.00058
Mo2 0.00890 -0.03474 0.02250
Mo3 0.00151 0.00064 -0.00425
Mo4 0.00059 0.00173 -0.00182
Mo5 -0.00081 0.00163 -0.00051
Mo6 0.00072 0.00280 -0.00342
Hf1 -0.00592 0.00827 -0.00295
Hf2 0.00126 0.00468 -0.00250

F15 moved by 0.00010 0.00547 -0.01397
F1 -0.00118 0.00317 0.00062
F2 -0.00103 0.00009 -0.00145
F3 0.00059 0.00009 0.00056
F4 -0.00007 0.00033 -0.00018
F5 -0.00015 -0.00046 0.00110
F6 -0.00157 0.00720 -0.00734
F7 -0.00288 0.00430 0.00222
F8 -0.00097 -0.00011 -0.00076
F9 0.00034 -0.00117 -0.00061
F10 0.00246 0.00156 -0.00413
F11 -0.00230 0.00083 0.00368
F12 -0.00087 0.00181 -0.00470
F13 -0.00145 -0.00077 -0.00966
F14 -0.00079 0.00005 -0.00114
F15 0.00939 -0.03881 0.03670
F16 0.00045 0.00022 0.00037
F17 -0.00048 0.00087 0.00002
F18 -0.00026 0.00045 0.00033
F19 0.01245 -0.01532 -0.00788
F20 0.00019 -0.00988 0.00153
F21 -0.00026 0.00105 0.00001
F22 0.00070 -0.00033 0.00077
F23 -0.00774 0.00542 0.00495
F24 -0.00376 0.02302 0.00068
F25 -0.00024 -0.00309 -0.00172
F26 -0.00197 -0.00182 -0.00299
F27 -0.00007 -0.00003 0.00005
F28 0.00007 0.00001 -0.00034
F29 -0.00063 -0.00068 -0.00083
F30 0.00060 -0.00001 -0.00109
F31 -0.00008 -0.00046 0.00090
F32 0.00004 -0.00066 -0.00010
F33 0.00153 0.00111 -0.00452
F34 -0.00134 -0.00001 -0.00159
F35 0.00067 0.00143 -0.00110
F36 0.00038 0.00025 0.00056
F37 0.00021 0.00005 -0.00017
F38 0.00022 0.00018 -0.00140
F39 0.00086 0.00030 0.00093
F40 0.00036 0.00071 -0.00001
F41 -0.00020 -0.00063 0.00028
F42 0.00078 -0.00213 -0.00084
F43 0.00197 0.00245 0.00280
F44 0.00073 0.00425 0.00214
Mo1 -0.00152 0.00197 -0.00301
Mo2 -0.00861 0.02748 -0.01926
Mo3 0.00056 0.00001 0.00791
Mo4 0.00026 0.00280 -0.00141
Mo5 -0.00076 -0.00753 -0.00074
Mo6 0.00083 0.00316 0.00458
Hf1 0.00396 -0.00948 0.00418
Hf2 0.00057 -0.00323 0.00115

F16 moved by 0.01500 0.00000 0.00001
F1 -0.00058 0.00178 0.00028
F2 -0.00028 0.00063 -0.00052
F3 0.00117 0.00029 0.00133
F4 0.00066 -0.00135 0.00010
F5 -0.00676 -0.00386 0.00818
F6 -0.00023 0.00081 0.00019
F7 -0.00235 0.00230 0.00184
F8 0.00008 0.00011 0.00070
F9 0.00039 -0.00120 -0.00038
F10 0.00156 0.00040 -0.00179
F11 0.00056 0.00005 0.00857
F12 -0.00161 0.00000 -0.00272
F13 0.00213 -0.00222 -0.00084
F14 0.00031 0.00070 0.00023
F15 -0.00138 0.00340 0.00061
F16 -0.29052 -0.06426 -0.16779
F17 0.00088 -0.00381 -0.00083
F18 0.02627 0.01607 -0.01041
F19 0.00004 0.00100 -0.00047
F20 -0.00013 0.00038 -0.00010
F21 -0.00682 0.00919 0.00288
F22 0.03669 0.00417 0.01004
F23 0.00084 0.00032 0.00044
F24 0.00021 0.00060 -0.00037
F25 0.02418 -0.01854 0.00408
F26 -0.00058 -0.00345 -0.00112
F27 -0.00056 0.00110 0.00085
F28 -0.00051 -0.00040 0.00168
F29 -0.00032 -0.00091 -0.00030
F30 0.00009 -0.00057 0.00033
F31 -0.00053 -0.00114 0.00195
F32 0.00011 -0.00103 0.00051
F33 0.00109 0.00239 -0.00367
F34 -0.00044 -0.00011 -0.00087
F35 0.00067 0.00092 -0.00136
F36 0.00051 -0.00009 0.00017
F37 -0.00026 0.00119 0.00080
F38 -0.00007 0.00005 -0.00050
F39 0.00024 -0.00014 0.00031
F40 0.00119 0.00172 -0.00139
F41 -0.00058 -0.00069 0.00153
F42 0.00007 -0.00005 0.00031
F43 0.00012 -0.00215 0.00633
F44 0.00197 0.00190 0.00256
Mo1 0.21514 0.05656 0.15137
Mo2 0.00079 -0.00786 0.00079
Mo3 -0.00137 0.00167 0.00565
Mo4 0.00006 0.00263 -0.00794
Mo5 -0.00323 -0.00177 0.00373
Mo6 0.00094 -0.00102 -0.00210
Hf1 -0.00156 -0.00022 -0.00903
Hf2 0.00171 0.00448 -0.00384

F16 moved by -0.01500 0.00000 -0.00001
F1 -0.00070 0.00188 0.00075
F2 -0.00099 -0.00029 -0.00135
F3 -0.00011 -0.00008 -0.00031
F4 -0.00134 0.00318 0.00047
F5 0.00683 0.00343 -0.00617
F6 0.00082 -0.00173 -0.00074
F7 -0.00277 0.00419 0.00174
F8 -0.00188 -0.00022 -0.00200
F9 0.00012 -0.00128 0.00018
F10 0.00261 0.00189 -0.00441
F11 -0.00468 -0.00228 -0.00229
F12 -0.00098 0.00163 -0.00500
F13 0.00299 -0.00426 -0.00276
F14 -0.00069 -0.00017 -0.00097
F15 0.00133 -0.00217 -0.00068
F16 0.30695 0.07066 0.18168
F17 -0.00106 0.00336 0.00015
F18 -0.02683 -0.01534 0.00987
F19 0.00008 -0.00001 -0.00103
F20 -0.00095 -0.00061 -0.00094
F21 0.00662 -0.00673 -0.00257
F22 -0.03599 -0.00451 -0.00857
F23 0.00096 -0.00021 0.00086
F24 -0.00025 -0.00066 0.00082
F25 -0.02399 0.01736 -0.00481
F26 -0.00189 -0.00239 -0.00325
F27 -0.00002 -0.00021 -0.00032
F28 0.00056 0.00046 -0.00213
F29 0.00022 -0.00020 0.00027
F30 -0.00003 -0.00073 0.00053
F31 0.00042 0.00015 -0.00047
F32 -0.00003 -0.00029 -0.00047
F33 -0.00089 -0.00189 0.00176
F34 -0.00105 0.00035 -0.00077
F35 0.00020 0.00069 -0.00068
F36 -0.00013 -0.00045 0.00056
F37 0.00041 -0.00070 -0.00012
F38 -0.00022 -0.00061 -0.00036
F39 0.00102 -0.00020 0.00156
F40 -0.00092 -0.00119 0.00227
F41 -0.00030 -0.00092 0.00051
F42 0.00122 -0.00364 -0.00135
F43 0.00247 0.00055 0.00129
F44 0.00050 0.00396 0.00180
Mo1 -0.23250 -0.06262 -0.16909
Mo2 -0.00169 0.00351 0.00258
Mo3 0.00352 -0.00103 -0.00203
Mo4 0.00080 0.00185 0.00467
Mo5 0.00174 -0.00422 -0.00498
Mo6 0.00061 0.00706 0.00331
Hf1 -0.00018 -0.00112 0.01039
Hf2 0.00009 -0.00319 0.00258

F16 moved by -0.00003 0.01500 0.00000
F1 -0.00119 0.00343 0.00069
F2 -0.00019 0.00062 -0.00041
F3 0.00071 0.00015 0.00076
F4 -0.00007 0.00060 -0.00018
F5 -0.00506 -0.00734 -0.00367
F6 -0.00025 0.00100 0.00023
F7 -0.00234 0.00269 0.00138
F8 -0.00077 -0.00015 -0.00042
F9 -0.00004 -0.00001 -0.00011
F10 0.00209 0.00095 -0.00325
F11 -0.00107 -0.00157 0.00595
F12 -0.00158 0.00037 -0.00372
F13 0.00250 -0.00311 -0.00139
F14 0.00022 0.00063 0.00009
F15 -0.00146 0.00420 0.00172
F16 -0.06706 -0.06137 -0.04607
F17 -0.00085 0.00347 -0.00116
F18 0.01466 0.00179 -0.00178
F19 -0.00014 0.00063 -0.00024
F20 -0.00005 0.00039 -0.00004
F21 0.01246 0.01298 0.01626
F22 0.00481 0.01005 0.00375
F23 0.00109 0.00048 0.00092
F24 0.00016 0.00066 -0.00007
F25 -0.01566 -0.00521 -0.00859
F26 -0.00093 -0.00331 -0.00194
F27 -0.00039 0.00065 0.00050
F28 -0.00028 -0.00041 0.00071
F29 -0.00041 -0.00054 -0.00055
F30 0.00044 0.00011 -0.00052
F31 -0.00015 -0.00064 0.00093
F32 0.00019 -0.00111 -0.00002
F33 0.00139 0.00419 -0.00440
F34 -0.00058 0.00042 -0.00096
F35 0.00085 0.00178 -0.00198
F36 0.00000 0.00005 0.00002
F37 -0.00025 0.00120 0.00067
F38 -0.00007 0.00013 -0.00038
F39 0.00069 0.00037 0.00089
F40 0.00056 0.00138 -0.00053
F41 -0.00057 -0.00079 0.00149
F42 0.00027 -0.00044 0.00031
F43 0.00094 -0.00177 0.00383
F44 0.00136 0.00229 0.00188
Mo1 0.05462 0.04479 0.03948
Mo2 0.00039 -0.00791 -0.00084
Mo3 -0.00036 -0.00361 0.00679
Mo4 0.00047 0.00310 -0.00342
Mo5 -0.00015 -0.00957 0.00168
Mo6 0.00077 -0.00057 -0.00201
Hf1 -0.00075 0.00149 -0.00243
Hf2 0.00102 0.00239 0.00014

F16 moved by 0.00003 -0.01500 0.00000
F1 -0.00009 0.00025 0.00035
F2 -0.00107 -0.00028 -0.00146
F3 0.00036 0.00007 0.00028
F4 -0.00057 0.00116 0.00073
F5 0.00488 0.00672 0.00570
F6 0.00082 -0.00188 -0.00076
F7 -0.00278 0.00378 0.00221
F8 -0.00099 0.00004 -0.00085
F9 0.00056 -0.00246 -0.00009
F10 0.00207 0.00132 -0.00293
F11 -0.00308 -0.00073 0.00025
F12 -0.00102 0.00124 -0.00398
F13 0.00261 -0.00337 -0.00219
F14 -0.00059 -0.00009 -0.00082
F15 0.00133 -0.00278 -0.00169
F16 0.06654 0.06119 0.04562
F17 0.00071 -0.00409 0.00053
F18 -0.01491 -0.00040 0.00092
F19 0.00025 0.00036 -0.00125
F20 -0.00101 -0.00060 -0.00098
F21 -0.01332 -0.01096 -0.01670
F22 -0.00292 -0.01033 -0.00188
F23 0.00069 -0.00036 0.00037
F24 -0.00021 -0.00070 0.00050
F25 0.01600 0.00335 0.00792
F26 -0.00154 -0.00254 -0.00241
F27 -0.00020 0.00027 0.00005
F28 0.00032 0.00046 -0.00112
F29 0.00030 -0.00058 0.00052
F30 -0.00038 -0.00141 0.00137
F31 0.00003 -0.00036 0.00058
F32 -0.00011 -0.00021 0.00007
F33 -0.00113 -0.00350 0.00234
F34 -0.00090 -0.00018 -0.00069
F35 0.00003 -0.00017 -0.00007
F36 0.00038 -0.00058 0.00071
F37 0.00040 -0.00069 0.00002
F38 -0.00021 -0.00068 -0.00047
F39 0.00057 -0.00070 0.00098
F40 -0.00027 -0.00081 0.00137
F41 -0.00031 -0.00082 0.00056
F42 0.00100 -0.00322 -0.00134
F43 0.00165 0.00014 0.00388
F44 0.00111 0.00354 0.00247
Mo1 -0.05570 -0.04370 -0.04227
Mo2 -0.00122 0.00335 0.00414
Mo3 0.00241 0.00430 -0.00305
Mo4 0.00037 0.00137 0.00000
Mo5 -0.00141 0.00354 -0.00284
Mo6 0.00079 0.00654 0.00317
Hf1 -0.00108 -0.00281 0.00371
Hf2 0.00081 -0.00102 -0.00146

F16 moved by -0.00010 -0.00547 0.01397
F1 -0.00028 0.00088 0.00007
F2 -0.00041 0.00047 -0.00069
F3 0.00127 0.00034 0.00147
F4 0.00037 -0.00132 0.00009
F5 0.01319 -0.00081 0.02323
F6 -0.00007 0.00046 0.00010
F7 -0.00238 0.00227 0.00218
F8 0.00032 0.00023 0.00103
F9 0.00062 -0.00227 -0.00040
F10 0.00129 0.00022 -0.00100
F11 0.00003 0.00039 0.00686
F12 -0.00142 0.00009 -0.00224
F13 0.00208 -0.00198 -0.00077
F14 0.00023 0.00060 0.00016
F15 -0.00123 0.00367 0.00065
F16 -0.13379 -0.01863 -0.13250
F17 0.00128 -0.00570 -0.00068
F18 -0.01181 -0.00136 -0.01381
F19 0.00010 0.00101 -0.00065
F20 -0.00024 0.00028 -0.00020
F21 0.00070 0.01110 -0.00159
F22 0.01070 -0.00023 0.01612
F23 0.00062 0.00022 0.00026
F24 0.00023 0.00044 -0.00048
F25 0.01140 -0.00670 -0.00467
F26 -0.00065 -0.00327 -0.00087
F27 -0.00060 0.00121 0.00092
F28 -0.00050 -0.00029 0.00164
F29 -0.00018 -0.00106 0.00009
F30 -0.00029 -0.00126 0.00119
F31 -0.00066 -0.00129 0.00228
F32 0.00000 -0.00078 0.00074
F33 -0.00003 -0.00134 -0.00087
F34 -0.00098 -0.00035 -0.00111
F35 0.00046 0.00048 -0.00095
F36 0.00019 -0.00055 0.00010
F37 -0.00013 0.00085 0.00076
F38 -0.00011 -0.00015 -0.00050
F39 0.00000 -0.00044 0.00012
F40 0.00090 0.00095 -0.00121
F41 -0.00056 -0.00071 0.00146
F42 0.00019 -0.00043 0.00008
F43 0.00011 -0.00243 0.00994
F44 0.00193 0.00210 0.00313
Mo1 0.10867 0.01919 0.10877
Mo2 0.00058 -0.00684 0.00165
Mo3 0.00086 0.00594 0.00202
Mo4 0.00006 0.00209 -0.00902
Mo5 -0.00253 0.00174 0.00371
Mo6 0.00091 0.00014 -0.00154
Hf1 -0.00242 -0.00207 -0.00860
Hf2 0.00196 0.00486 -0.00648

F16 moved by 0.00010 0.00547 -0.01397
F1 -0.00100 0.00277 0.00096
F2 -0.00084 -0.00013 -0.00117
F3 -0.00021 -0.00013 -0.00044
F4 -0.00103 0.00310 0.00049
F5 -0.01391 0.00033 -0.02234
F6 0.00065 -0.00135 -0.00064
F7 -0.00274 0.00419 0.00140
F8 -0.00211 -0.00035 -0.00232
F9 -0.00010 -0.00022 0.00020
F10 0.00286 0.00204 -0.00516
F11 -0.00413 -0.00262 -0.00065
F12 -0.00117 0.00153 -0.00543
F13 0.00303 -0.00447 -0.00280
F14 -0.00060 -0.00006 -0.00088
F15 0.00114 -0.00233 -0.00070
F16 0.13807 0.02168 0.13306
F17 -0.00141 0.00507 0.00000
F18 0.01162 0.00264 0.01285
F19 0.00001 -0.00001 -0.00086
F20 -0.00083 -0.00050 -0.00083
F21 -0.00113 -0.00859 0.00193
F22 -0.00898 0.00015 -0.01466
F23 0.00116 -0.00011 0.00102
F24 -0.00027 -0.00048 0.00090
F25 -0.01075 0.00488 0.00424
F26 -0.00182 -0.00257 -0.00347
F27 0.00002 -0.00031 -0.00038
F28 0.00054 0.00033 -0.00204
F29 0.00009 -0.00005 -0.00010
F30 0.00034 -0.00005 -0.00031
F31 0.00054 0.00029 -0.00077
F32 0.00009 -0.00055 -0.00070
F33 0.00024 0.00189 -0.00106
F34 -0.00050 0.00058 -0.00053
F35 0.00042 0.00113 -0.00110
F36 0.00019 0.00001 0.00062
F37 0.00028 -0.00033 -0.00007
F38 -0.00018 -0.00041 -0.00035
F39 0.00125 0.00011 0.00173
F40 -0.00060 -0.00038 0.00203
F41 -0.00032 -0.00091 0.00060
F42 0.00109 -0.00322 -0.00110
F43 0.00242 0.00076 -0.00199
F44 0.00055 0.00374 0.00123
Mo1 -0.11461 -0.02198 -0.11208
Mo2 -0.00142 0.00234 0.00172
Mo3 0.00124 -0.00520 0.00156
Mo4 0.00079 0.00242 0.00564
Mo5 0.00096 -0.00771 -0.00481
Mo6 0.00064 0.00583 0.00267
Hf1 0.00054 0.00066 0.00981
Hf2 -0.00012 -0.00346 0.00509

F17 moved by 0.01500 0.00000 0.00001
F1 0.01439 -0.00744 -0.00236
F2 -0.00088 0.00019 -0.00127
F3 0.00077 0.00036 0.00082
F4 -0.00003 -0.00005 0.00009
F5 -0.00042 -0.00105 0.00215
F6 0.00077 -0.00186 -0.00008
F7 -0.00129 0.00394 -0.00150
F8 -0.00064 0.00013 -0.00034
F9 0.00058 -0.00233 -0.00055
F10 0.00252 0.00143 -0.00400
F11 -0.00219 -0.00187 0.00295
F12 -0.00156 0.00058 -0.00448
F13 0.00293 -0.00435 -0.00222
F14 -0.00046 0.00016 -0.00073
F15 0.00052 -0.00092 -0.00020
F16 0.00102 -0.00023 0.00116
F17 -0.11166 0.14501 0.04524
F18 0.00268 -0.00066 0.00142
F19 -0.00030 -0.00029 -0.00008
F20 -0.00046 -0.00043 -0.00029
F21 0.00096 -0.00019 0.00252
F22 0.00177 0.00018 0.00173
F23 0.00094 -0.00047 0.00079
F24 -0.00034 -0.00108 0.00113
F25 0.00083 -0.00225 -0.00026
F26 -0.00118 -0.00338 -0.00267
F27 -0.00050 0.00096 0.00051
F28 -0.00005 0.00015 0.00006
F29 -0.00038 -0.00087 -0.00036
F30 0.00006 -0.00081 0.00016
F31 -0.00012 -0.00030 0.00114
F32 -0.00025 -0.00005 0.00012
F33 -0.00004 -0.00023 -0.00086
F34 -0.00125 -0.00042 -0.00137
F35 -0.00660 0.00248 0.00181
F36 0.02769 -0.01580 0.00610
F37 0.00031 -0.00019 0.00001
F38 0.00046 0.00001 -0.00180
F39 -0.00630 0.01297 0.00699
F40 0.00696 -0.00533 -0.01523
F41 -0.00025 -0.00060 0.00058
F42 0.00068 -0.00153 -0.00069
F43 0.00097 -0.00273 0.00181
F44 0.00155 0.00337 0.00259
Mo1 -0.00459 0.00458 -0.00800
Mo2 -0.00094 0.00331 -0.00029
Mo3 0.00141 0.00397 0.00359
Mo4 0.00057 0.00041 -0.00331
Mo5 0.07198 -0.13310 -0.04242
Mo6 0.00021 0.00263 0.00343
Hf1 0.00014 0.00298 0.00292
Hf2 -0.00098 0.00096 0.00352

F17 moved by -0.01500 0.00000 -0.00001
F1 -0.01549 0.01136 0.00348
F2 -0.00038 0.00015 -0.00060
F3 0.00029 -0.00015 0.00020
F4 -0.00063 0.00185 0.00049
F5 0.00020 0.00053 -0.00022
F6 -0.00019 0.00096 -0.00046
F7 -0.00382 0.00253 0.00515
F8 -0.00115 -0.00024 -0.00095
F9 -0.00007 -0.00014 0.00036
F10 0.00164 0.00085 -0.00218
F11 -0.00198 -0.00041 0.00323
F12 -0.00103 0.00104 -0.00321
F13 0.00218 -0.00211 -0.00137
F14 0.00008 0.00037 0.00001
F15 -0.00061 0.00225 0.00015
F16 -0.00091 0.00133 -0.00113
F17 0.11164 -0.14138 -0.04467
F18 -0.00277 0.00208 -0.00236
F19 0.00042 0.00129 -0.00143
F20 -0.00061 0.00021 -0.00074
F21 -0.00148 0.00270 -0.00236
F22 -0.00029 -0.00043 -0.00009
F23 0.00084 0.00058 0.00049
F24 0.00031 0.00104 -0.00072
F25 -0.00017 0.00048 -0.00030
F26 -0.00130 -0.00245 -0.00168
F27 -0.00008 -0.00007 0.00003
F28 0.00009 -0.00011 -0.00050
F29 0.00029 -0.00023 0.00034
F30 0.00000 -0.00049 0.00071
F31 0.00001 -0.00069 0.00036
F32 0.00034 -0.00128 -0.00007
F33 0.00027 0.00077 -0.00110
F34 -0.00023 0.00067 -0.00027
F35 0.00746 -0.00072 -0.00387
F36 -0.02665 0.01452 -0.00516
F37 -0.00016 0.00070 0.00068
F38 -0.00075 -0.00058 0.00096
F39 0.00761 -0.01335 -0.00521
F40 -0.00666 0.00575 0.01577
F41 -0.00063 -0.00101 0.00147
F42 0.00060 -0.00214 -0.00035
F43 0.00164 0.00113 0.00590
F44 0.00093 0.00249 0.00180
Mo1 0.00249 -0.00536 0.00442
Mo2 0.00009 -0.00782 0.00366
Mo3 0.00068 -0.00333 0.00003
Mo4 0.00028 0.00408 -0.00002
Mo5 -0.07454 0.12337 0.04007
Mo6 0.00135 0.00340 -0.00227
Hf1 -0.00197 -0.00435 -0.00161
Hf2 0.00283 0.00035 -0.00489

F17 moved by -0.00003 0.01500 0.00000
F1 -0.01134 0.03127 0.00720
F2 0.00015 0.00004 0.00025
F3 -0.00037 -0.00056 -0.00061
F4 -0.00122 0.00373 0.00089
F5 0.00125 0.00175 -0.00256
F6 -0.00093 0.00278 -0.00064
F7 -0.00343 0.00081 0.00362
F8 -0.00168 -0.00052 -0.00160
F9 -0.00090 0.00263 0.00170
F10 0.00114 0.00034 -0.00079
F11 -0.00186 0.00102 0.00369
F12 -0.00083 0.00135 -0.00210
F13 0.00139 -0.00001 -0.00056
F14 0.00049 0.00048 0.00055
F15 -0.00163 0.00508 0.00049
F16 -0.00357 0.00439 -0.00437
F17 0.13743 -0.33160 -0.09462
F18 0.00208 0.00502 -0.00651
F19 0.00116 0.00273 -0.00272
F20 -0.00040 0.00104 -0.00107
F21 -0.00172 0.00126 -0.00366
F22 -0.00149 -0.00047 -0.00159
F23 0.00078 0.00159 0.00023
F24 0.00140 0.00306 -0.00255
F25 -0.00110 0.00263 -0.00033
F26 -0.00101 -0.00164 -0.00058
F27 0.00021 -0.00087 -0.00043
F28 0.00026 -0.00019 -0.00120
F29 0.00089 0.00039 0.00099
F30 -0.00015 -0.00026 0.00131
F31 -0.00002 -0.00110 -0.00019
F32 0.00068 -0.00212 -0.00034
F33 0.00055 0.00175 -0.00138
F34 0.00046 0.00158 0.00058
F35 0.00007 0.02194 -0.01233
F36 -0.01798 -0.00528 -0.00741
F37 -0.00037 0.00120 0.00113
F38 -0.00123 -0.00127 0.00265
F39 0.00831 0.01262 0.01626
F40 -0.00604 -0.01163 0.01099
F41 -0.00078 -0.00130 0.00200
F42 0.00085 -0.00297 -0.00039
F43 0.00131 0.00332 0.00889
F44 0.00431 0.00406 0.00669
Mo1 0.00465 -0.01080 0.01652
Mo2 -0.00021 -0.01770 0.00718
Mo3 0.00067 -0.01061 -0.00338
Mo4 0.00071 0.00678 0.00361
Mo5 -0.11152 0.27877 0.08033
Mo6 0.00094 0.00469 -0.00640
Hf1 -0.00223 -0.01195 -0.00660
Hf2 0.00185 0.00273 -0.01083

F17 moved by 0.00003 -0.01500 0.00000
F1 0.01029 -0.02865 -0.00631
F2 -0.00140 0.00030 -0.00211
F3 0.00144 0.00079 0.00164
F4 0.00057 -0.00196 -0.00033
F5 -0.00147 -0.00230 0.00450
F6 0.00151 -0.00368 0.00011
F7 -0.00162 0.00560 -0.00015
F8 -0.00010 0.00041 0.00030
F9 0.00142 -0.00514 -0.00191
F10 0.00303 0.00194 -0.00542
F11 -0.00231 -0.00332 0.00250
F12 -0.00178 0.00024 -0.00560
F13 0.00373 -0.00647 -0.00303
F14 -0.00087 0.00005 -0.00128
F15 0.00156 -0.00379 -0.00054
F16 0.00359 -0.00316 0.00430
F17 -0.14984 0.35196 0.10230
F18 -0.00215 -0.00374 0.00565
F19 -0.00106 -0.00175 0.00125
F20 -0.00066 -0.00127 0.00005
F21 0.00124 0.00113 0.00386
F22 0.00296 0.00022 0.00323
F23 0.00101 -0.00149 0.00107
F24 -0.00146 -0.00312 0.00300
F25 0.00176 -0.00444 -0.00024
F26 -0.00145 -0.00423 -0.00377
F27 -0.00080 0.00179 0.00097
F28 -0.00021 0.00025 0.00076
F29 -0.00100 -0.00150 -0.00103
F30 0.00022 -0.00103 -0.00047
F31 -0.00008 0.00013 0.00165
F32 -0.00061 0.00082 0.00037
F33 -0.00032 -0.00122 -0.00058
F34 -0.00195 -0.00135 -0.00225
F35 0.00077 -0.02106 0.01079
F36 0.01863 0.00513 0.00835
F37 0.00052 -0.00070 -0.00045
F38 0.00095 0.00072 -0.00351
F39 -0.00738 -0.01317 -0.01487
F40 0.00626 0.01259 -0.01014
F41 -0.00009 -0.00030 0.00005
F42 0.00042 -0.00068 -0.00064
F43 0.00123 -0.00489 -0.00110
F44 -0.00182 0.00173 -0.00232
Mo1 -0.00670 0.01030 -0.02013
Mo2 -0.00064 0.01329 -0.00393
Mo3 0.00143 0.01136 0.00712
Mo4 0.00013 -0.00238 -0.00691
Mo5 0.12218 -0.30471 -0.08991
Mo6 0.00060 0.00128 0.00760
Hf1 0.00039 0.01068 0.00787
Hf2 -0.00007 -0.00123 0.00962

F17 moved by -0.00010 -0.00547 0.01397
F1 0.00033 -0.00328 0.00849
F2 -0.00026 0.00037 -0.00052
F3 0.00095 0.00009 0.00113
F4 -0.00021 0.00053 0.00040
F5 -0.00062 -0.00119 0.00212
F6 0.00073 -0.00158 -0.00040
F7 -0.00508 0.00379 0.00714
F8 -0.00042 -0.00005 0.00004
F9 0.00028 -0.00124 -0.00009
F10 0.00179 0.00104 -0.00230
F11 -0.00188 -0.00117 0.00221
F12 -0.00094 0.00134 -0.00370
F13 0.00250 -0.00309 -0.00158
F14 0.00011 0.00041 0.00003
F15 0.00030 -0.00027 -0.00032
F16 0.00087 -0.00157 0.00092
F17 -0.00912 0.03064 -0.03784
F18 -0.00035 -0.00066 0.00000
F19 -0.00011 0.00014 -0.00047
F20 -0.00080 -0.00053 -0.00057
F21 0.00244 -0.00220 0.00344
F22 0.00124 -0.00043 0.00127
F23 0.00074 -0.00035 0.00047
F24 -0.00015 -0.00042 0.00010
F25 0.00102 -0.00253 -0.00052
F26 -0.00147 -0.00224 -0.00202
F27 -0.00025 0.00026 0.00055
F28 -0.00042 -0.00049 0.00100
F29 0.00005 -0.00059 0.00016
F30 -0.00007 -0.00076 0.00071
F31 -0.00058 -0.00119 0.00206
F32 0.00006 -0.00075 0.00043
F33 0.00000 -0.00004 -0.00084
F34 -0.00081 0.00002 -0.00090
F35 0.00402 -0.01928 -0.00257
F36 0.01006 -0.00582 -0.00511
F37 -0.00008 0.00064 0.00063
F38 -0.00037 -0.00025 0.00015
F39 0.00038 0.01077 -0.00035
F40 -0.01175 0.01515 0.00794
F41 -0.00067 -0.00107 0.00165
F42 0.00047 -0.00142 -0.00007
F43 0.00129 0.00031 0.00382
F44 0.00218 0.00438 0.00327
Mo1 -0.00349 0.00656 -0.00362
Mo2 -0.00041 0.00145 0.00221
Mo3 0.00111 0.00129 0.00124
Mo4 0.00039 0.00375 -0.00637
Mo5 0.00533 -0.02605 0.02014
Mo6 0.00088 0.00210 -0.00221
Hf1 -0.00096 -0.00209 0.00171
Hf2 0.00174 -0.00248 -0.00305

F17 moved by 0.00010 0.00547 -0.01397
F1 -0.00184 0.00738 -0.00728
F2 -0.00099 -0.00003 -0.00134
F3 0.00012 0.00012 -0.00011
F4 -0.00046 0.00130 0.00018
F5 0.00040 0.00068 -0.00019
F6 -0.00015 0.00070 -0.00014
F7 -0.00015 0.00265 -0.00330
F8 -0.00137 -0.00006 -0.00134
F9 0.00023 -0.00120 -0.00009
F10 0.00236 0.00123 -0.00387
F11 -0.00229 -0.00110 0.00397
F12 -0.00165 0.00028 -0.00399
F13 0.00261 -0.00337 -0.00200
F14 -0.00049 0.00012 -0.00076
F15 -0.00039 0.00161 0.00028
F16 -0.00082 0.00275 -0.00093
F17 0.01019 -0.03363 0.03664
F18 0.00031 0.00198 -0.00087
F19 0.00023 0.00086 -0.00104
F20 -0.00027 0.00031 -0.00046
F21 -0.00308 0.00478 -0.00345
F22 0.00022 0.00019 0.00037
F23 0.00103 0.00047 0.00081
F24 0.00012 0.00040 0.00030
F25 -0.00037 0.00076 -0.00005
F26 -0.00100 -0.00359 -0.00233
F27 -0.00033 0.00063 -0.00001
F28 0.00047 0.00054 -0.00144
F29 -0.00013 -0.00051 -0.00018
F30 0.00013 -0.00054 0.00016
F31 0.00047 0.00019 -0.00057
F32 0.00002 -0.00058 -0.00039
F33 0.00023 0.00059 -0.00112
F34 -0.00066 0.00023 -0.00073
F35 -0.00310 0.02025 0.00050
F36 -0.00965 0.00528 0.00567
F37 0.00023 -0.00014 0.00006
F38 0.00007 -0.00033 -0.00097
F39 0.00087 -0.01114 0.00234
F40 0.01241 -0.01495 -0.00732
F41 -0.00021 -0.00054 0.00041
F42 0.00082 -0.00227 -0.00096
F43 0.00130 -0.00191 0.00389
F44 0.00033 0.00150 0.00113
Mo1 0.00146 -0.00735 0.00002
Mo2 -0.00042 -0.00602 0.00120
Mo3 0.00098 -0.00072 0.00235
Mo4 0.00045 0.00076 0.00305
Mo5 -0.00815 0.02301 -0.02073
Mo6 0.00068 0.00394 0.00334
Hf1 -0.00086 0.00069 -0.00043
Hf2 0.00009 0.00381 0.00170

F18 moved by 0.01500 0.00000 0.00001
F1 -0.00098 0.00332 0.00095
F2 -0.00072 -0.00005 -0.00102
F3 0.00013 0.00002 -0.00004
F4 -0.00060 0.00227 0.00023
F5 0.01480 0.00430 -0.00767
F6 0.00015 -0.00005 -0.00024
F7 -0.00260 0.00348 0.00115
F8 -0.00132 -0.00014 -0.00120
F9 -0.00006 -0.00019 0.00015
F10 0.00249 0.00165 -0.00443
F11 -0.00076 -0.00390 0.00104
F12 -0.00124 0.00081 -0.00461
F13 0.00300 -0.00409 -0.00232
F14 -0.00037 0.00011 -0.00058
F15 -0.00016 0.00095 0.00034
F16 0.02692 0.01573 -0.00676
F17 0.00264 0.00180 0.00016
F18 -0.10931 -0.07206 0.13005
F19 -0.00009 0.00030 -0.00061
F20 -0.00048 -0.00004 -0.00049
F21 0.00649 -0.00548 -0.01530
F22 -0.00598 -0.00556 0.01482
F23 0.00105 0.00019 0.00092
F24 -0.00002 0.00018 0.00033
F25 -0.00668 -0.00026 0.00298
F26 -0.00151 -0.00318 -0.00285
F27 -0.00012 0.00014 -0.00010
F28 0.00066 0.00030 -0.00171
F29 0.00001 -0.00015 -0.00020
F30 0.00034 -0.00009 -0.00029
F31 0.00047 0.00014 -0.00045
F32 0.00018 -0.00074 -0.00061
F33 0.00051 0.00129 -0.00155
F34 -0.00052 0.00054 -0.00066
F35 0.00085 0.00166 -0.00171
F36 0.00123 0.00114 0.00074
F37 0.00011 0.00006 0.00016
F38 -0.00025 -0.00035 -0.00015
F39 0.00170 0.00026 0.00188
F40 0.00129 0.00286 0.00123
F41 -0.00041 -0.00087 0.00089
F42 0.00074 -0.00251 -0.00077
F43 0.00166 -0.00081 0.00446
F44 0.00089 0.00291 -0.00063
Mo1 0.06997 0.06447 -0.11918
Mo2 -0.00023 -0.00322 0.00074
Mo3 0.00062 -0.00447 0.00287
Mo4 -0.00023 0.00198 0.00304
Mo5 -0.00427 -0.01078 -0.00232
Mo6 0.00099 0.00445 0.00123
Hf1 -0.00284 0.00189 0.00419
Hf2 0.00187 -0.00023 0.00390

F18 moved by -0.01500 0.00000 -0.00001
F1 -0.00029 0.00032 0.00008
F2 -0.00054 0.00038 -0.00085
F3 0.00094 0.00019 0.00107
F4 -0.00005 -0.00049 0.00033
F5 -0.01486 -0.00496 0.00986
F6 0.00043 -0.00085 -0.00029
F7 -0.00252 0.00299 0.00244
F8 -0.00045 0.00004 -0.00008
F9 0.00058 -0.00231 -0.00035
F10 0.00166 0.00062 -0.00174
F11 -0.00339 0.00166 0.00518
F12 -0.00135 0.00080 -0.00308
F13 0.00211 -0.00238 -0.00126
F14 -0.00002 0.00042 -0.00015
F15 0.00008 0.00036 -0.00039
F16 -0.02618 -0.01394 0.00643
F17 -0.00281 -0.00244 -0.00082
F18 0.10945 0.07133 -0.12733
F19 0.00020 0.00069 -0.00088
F20 -0.00058 -0.00018 -0.00054
F21 -0.00699 0.00784 0.01517
F22 0.00752 0.00530 -0.01326
F23 0.00073 -0.00008 0.00036
F24 -0.00002 -0.00023 0.00010
F25 0.00732 -0.00164 -0.00345
F26 -0.00095 -0.00266 -0.00150
F27 -0.00047 0.00077 0.00064
F28 -0.00062 -0.00025 0.00129
F29 -0.00011 -0.00097 0.00017
F30 -0.00028 -0.00121 0.00115
F31 -0.00059 -0.00114 0.00195
F32 -0.00011 -0.00058 0.00066
F33 -0.00029 -0.00075 -0.00041
F34 -0.00096 -0.00031 -0.00099
F35 0.00002 -0.00006 -0.00032
F36 -0.00083 -0.00167 -0.00001
F37 0.00004 0.00044 0.00053
F38 -0.00003 -0.00021 -0.00070
F39 -0.00045 -0.00061 -0.00002
F40 -0.00100 -0.00234 -0.00039
F41 -0.00046 -0.00073 0.00115
F42 0.00054 -0.00115 -0.00026
F43 0.00094 -0.00080 0.00328
F44 0.00160 0.00293 0.00501
Mo1 -0.07316 -0.06337 0.11232
Mo2 -0.00062 -0.00125 0.00260
Mo3 0.00147 0.00521 0.00080
Mo4 0.00108 0.00248 -0.00642
Mo5 0.00272 0.00488 0.00113
Mo6 0.00056 0.00155 -0.00004
Hf1 0.00104 -0.00325 -0.00293
Hf2 -0.00006 0.00159 -0.00525

F18 moved by -0.00003 0.01500 0.00000
F1 -0.00175 0.00504 0.00135
F2 -0.00027 0.00025 -0.00048
F3 -0.00003 -0.00004 -0.00023
F4 -0.00113 0.00314 0.00007
F5 0.00552 0.01437 -0.00925
F6 -0.00018 0.00098 -0.00007
F7 -0.00236 0.00290 0.00040
F8 -0.00184 -0.00034 -0.00190
F9 -0.00047 0.00097 0.00041
F10 0.00266 0.00168 -0.00493
F11 -0.00349 -0.00007 0.00625
F12 -0.00164 0.00041 -0.00460
F13 0.00279 -0.00384 -0.00203
F14 -0.00009 0.00030 -0.00027
F15 -0.00051 0.00200 0.00071
F16 0.01580 0.00160 -0.00158
F17 -0.00144 0.00411 -0.00005
F18 -0.07270 -0.11844 0.13873
F19 0.00003 0.00063 -0.00058
F20 -0.00024 0.00029 -0.00030
F21 -0.00629 -0.01042 0.01213
F22 -0.00308 -0.00749 -0.00333
F23 0.00143 0.00065 0.00129
F24 0.00019 0.00077 0.00007
F25 0.00302 0.02024 -0.01434
F26 -0.00120 -0.00352 -0.00273
F27 -0.00013 0.00005 -0.00014
F28 0.00034 0.00012 -0.00130
F29 0.00004 0.00020 -0.00037
F30 0.00059 0.00038 -0.00081
F31 0.00056 0.00029 -0.00088
F32 0.00029 -0.00108 -0.00082
F33 0.00091 0.00190 -0.00211
F34 -0.00066 0.00102 -0.00080
F35 0.00151 0.00265 -0.00276
F36 0.00261 0.00415 0.00015
F37 -0.00009 0.00063 0.00038
F38 -0.00031 -0.00020 0.00020
F39 0.00209 0.00094 0.00204
F40 0.00266 0.00481 0.00168
F41 -0.00050 -0.00094 0.00123
F42 0.00070 -0.00224 -0.00047
F43 0.00056 -0.00208 0.00316
F44 0.00119 0.00203 -0.00031
Mo1 0.05771 0.09360 -0.12554
Mo2 -0.00054 -0.00719 -0.00024
Mo3 0.00109 -0.00849 0.00424
Mo4 0.00058 0.00277 0.00432
Mo5 -0.00509 -0.01735 -0.00179
Mo6 0.00066 0.00291 -0.00098
Hf1 -0.00079 0.00370 0.00110
Hf2 0.00130 0.00126 0.00606

F18 moved by 0.00003 -0.01500 0.00000
F1 0.00048 -0.00142 -0.00032
F2 -0.00099 0.00009 -0.00140
F3 0.00110 0.00026 0.00127
F4 0.00047 -0.00137 0.00049
F5 -0.00585 -0.01469 0.01141
F6 0.00077 -0.00190 -0.00047
F7 -0.00276 0.00358 0.00321
F8 0.00008 0.00023 0.00063
F9 0.00099 -0.00346 -0.00061
F10 0.00150 0.00059 -0.00125
F11 -0.00071 -0.00212 -0.00003
F12 -0.00095 0.00122 -0.00310
F13 0.00233 -0.00264 -0.00156
F14 -0.00030 0.00023 -0.00047
F15 0.00044 -0.00071 -0.00075
F16 -0.01551 -0.00060 0.00161
F17 0.00131 -0.00464 -0.00062
F18 0.07047 0.11983 -0.13525
F19 0.00008 0.00034 -0.00090
F20 -0.00083 -0.00051 -0.00072
F21 0.00584 0.01297 -0.01200
F22 0.00456 0.00714 0.00515
F23 0.00035 -0.00055 0.00000
F24 -0.00024 -0.00083 0.00037
F25 -0.00230 -0.02114 0.01319
F26 -0.00127 -0.00231 -0.00163
F27 -0.00045 0.00085 0.00068
F28 -0.00030 -0.00007 0.00089
F29 -0.00014 -0.00131 0.00033
F30 -0.00053 -0.00168 0.00166
F31 -0.00068 -0.00129 0.00240
F32 -0.00021 -0.00023 0.00087
F33 -0.00068 -0.00137 0.00016
F34 -0.00083 -0.00078 -0.00086
F35 -0.00067 -0.00107 0.00075
F36 -0.00230 -0.00487 0.00063
F37 0.00024 -0.00014 0.00031
F38 0.00003 -0.00035 -0.00107
F39 -0.00087 -0.00129 -0.00019
F40 -0.00247 -0.00441 -0.00091
F41 -0.00037 -0.00067 0.00081
F42 0.00057 -0.00141 -0.00057
F43 0.00203 0.00047 0.00451
F44 0.00127 0.00384 0.00465
Mo1 -0.05771 -0.09511 0.11775
Mo2 -0.00031 0.00279 0.00355
Mo3 0.00102 0.00924 -0.00055
Mo4 0.00027 0.00169 -0.00774
Mo5 0.00366 0.01148 0.00060
Mo6 0.00089 0.00308 0.00220
Hf1 -0.00105 -0.00505 0.00028
Hf2 0.00052 0.00005 -0.00740

F18 moved by -0.00010 -0.00547 0.01397
F1 0.00069 -0.00202 -0.00101
F2 -0.00049 0.00065 -0.00085
F3 0.00187 0.00040 0.00230
F4 0.00101 -0.00333 0.00029
F5 -0.01082 -0.01365 0.02887
F6 0.00054 -0.00127 -0.00025
F7 -0.00237 0.00214 0.00371
F8 0.00123 0.00040 0.00237
F9 0.00119 -0.00412 -0.00081
F10 0.00063 -0.00059 0.00125
F11 -0.00429 0.00351 0.00490
F12 -0.00118 0.00070 -0.00113
F13 0.00142 -0.00061 -0.00022
F14 0.00033 0.00074 0.00028
F15 -0.00008 0.00065 -0.00086
F16 -0.01520 -0.00129 -0.01301
F17 0.00216 -0.00750 -0.00223
F18 0.14038 0.16624 -0.32176
F19 0.00037 0.00108 -0.00110
F20 -0.00061 -0.00018 -0.00052
F21 -0.01230 0.01588 0.00692
F22 0.00934 -0.00275 0.02541
F23 0.00029 -0.00032 -0.00026
F24 0.00001 -0.00044 -0.00023
F25 0.00160 -0.01991 -0.00014
F26 -0.00051 -0.00228 -0.00003
F27 -0.00074 0.00147 0.00138
F28 -0.00129 -0.00069 0.00355
F29 -0.00017 -0.00170 0.00052
F30 -0.00084 -0.00218 0.00248
F31 -0.00151 -0.00246 0.00434
F32 -0.00018 -0.00074 0.00175
F33 -0.00080 -0.00188 0.00006
F34 -0.00108 -0.00111 -0.00111
F35 -0.00054 -0.00109 0.00034
F36 -0.00351 -0.00562 -0.00081
F37 -0.00012 0.00094 0.00093
F38 0.00009 -0.00008 -0.00110
F39 -0.00170 -0.00152 -0.00142
F40 0.00001 -0.00017 -0.00260
F41 -0.00054 -0.00054 0.00141
F42 -0.00001 0.00040 0.00023
F43 0.00508 0.00140 0.00940
F44 0.00135 0.00299 0.00960
Mo1 -0.11498 -0.14506 0.26837
Mo2 -0.00032 -0.00084 0.00420
Mo3 0.00107 0.01353 -0.00070
Mo4 0.00034 0.00291 -0.01638
Mo5 0.00404 0.01569 0.00943
Mo6 0.00083 -0.00141 -0.00123
Hf1 0.00054 -0.00918 -0.00831
Hf2 -0.00023 0.00479 -0.01619

F18 moved by 0.00010 0.00547 -0.01397
F1 -0.00199 0.00572 0.00204
F2 -0.00076 -0.00031 -0.00101
F3 -0.00082 -0.00019 -0.00130
F4 -0.00168 0.00516 0.00029
F5 0.01084 0.01358 -0.02799
F6 0.00004 0.00037 -0.00029
F7 -0.00274 0.00432 -0.00014
F8 -0.00304 -0.00052 -0.00369
F9 -0.00069 0.00167 0.00063
F10 0.00353 0.00287 -0.00744
F11 0.00016 -0.00578 0.00118
F12 -0.00141 0.00094 -0.00658
F13 0.00369 -0.00586 -0.00337
F14 -0.00071 -0.00021 -0.00101
F15 0.00001 0.00065 0.00081
F16 0.01546 0.00227 0.01352
F17 -0.00233 0.00704 0.00153
F18 -0.15373 -0.17748 0.34246
F19 -0.00026 -0.00009 -0.00039
F20 -0.00046 -0.00004 -0.00052
F21 0.01198 -0.01383 -0.00663
F22 -0.00834 0.00253 -0.02466
F23 0.00149 0.00043 0.00155
F24 -0.00006 0.00040 0.00066
F25 -0.00104 0.01854 -0.00023
F26 -0.00197 -0.00355 -0.00433
F27 0.00017 -0.00059 -0.00086
F28 0.00134 0.00073 -0.00400
F29 0.00009 0.00061 -0.00054
F30 0.00091 0.00089 -0.00162
F31 0.00141 0.00148 -0.00288
F32 0.00027 -0.00059 -0.00173
F33 0.00103 0.00242 -0.00199
F34 -0.00039 0.00136 -0.00053
F35 0.00143 0.00273 -0.00242
F36 0.00385 0.00501 0.00152
F37 0.00027 -0.00043 -0.00024
F38 -0.00038 -0.00049 0.00026
F39 0.00296 0.00120 0.00329
F40 0.00035 0.00085 0.00340
F41 -0.00034 -0.00107 0.00064
F42 0.00129 -0.00408 -0.00126
F43 -0.00241 -0.00296 -0.00165
F44 0.00105 0.00285 -0.00509
Mo1 0.12615 0.15665 -0.29262
Mo2 -0.00054 -0.00361 -0.00085
Mo3 0.00102 -0.01297 0.00431
Mo4 0.00052 0.00161 0.01318
Mo5 -0.00562 -0.02194 -0.01043
Mo6 0.00073 0.00743 0.00238
Hf1 -0.00238 0.00776 0.00975
Hf2 0.00202 -0.00348 0.01489

F19 moved by 0.01500 0.00000 0.00001
F1 -0.00099 0.00317 0.00046
F2 -0.00133 0.00000 -0.00179
F3 0.00120 0.00025 0.00120
F4 -0.00012 0.00049 -0.00012
F5 -0.00010 -0.00033 0.00087
F6 -0.00717 0.00075 0.00294
F7 -0.00294 0.00423 0.00241
F8 -0.00093 -0.00022 -0.00071
F9 0.00047 -0.00142 -0.00082
F10 0.00224 0.00147 -0.00363
F11 -0.00052 0.00322 0.00711
F12 -0.00086 0.00172 -0.00422
F13 0.01145 -0.00176 -0.00115
F14 -0.00155 -0.00001 -0.00261
F15 0.00936 -0.00744 -0.01680
F16 0.00002 0.00036 -0.00002
F17 -0.00044 0.00086 -0.00009
F18 -0.00017 0.00062 -0.00011
F19 -0.11047 -0.06946 0.12566
F20 0.02205 0.01220 -0.00542
F21 -0.00026 0.00111 -0.00006
F22 0.00063 -0.00024 0.00068
F23 -0.00614 -0.00539 0.01335
F24 0.01470 0.00490 -0.01017
F25 0.00039 -0.00157 -0.00047
F26 -0.00175 -0.00051 -0.00268
F27 0.00082 -0.00214 -0.00073
F28 0.00008 -0.00016 -0.00022
F29 -0.00052 -0.00064 -0.00069
F30 0.00056 -0.00003 -0.00089
F31 -0.00025 -0.00074 0.00137
F32 0.00023 -0.00102 -0.00009
F33 0.00080 0.00055 -0.00262
F34 -0.00125 -0.00001 -0.00146
F35 0.00092 0.00210 -0.00176
F36 0.00044 0.00022 0.00054
F37 0.00001 0.00028 -0.00020
F38 0.00029 0.00034 -0.00185
F39 0.00070 0.00029 0.00071
F40 0.00051 0.00091 -0.00041
F41 0.00013 -0.00047 0.00113
F42 0.00081 -0.00241 -0.00104
F43 0.00204 0.00000 0.00445
F44 0.00093 0.00411 0.00240
Mo1 -0.00078 0.00094 -0.00147
Mo2 0.07142 0.06506 -0.11115
Mo3 0.00036 0.00027 0.00708
Mo4 -0.00110 0.00476 -0.00254
Mo5 -0.00129 -0.00824 0.00077
Mo6 0.00259 0.00341 0.00719
Hf1 -0.00667 -0.01154 -0.00152
Hf2 0.00142 -0.00283 -0.00082

F19 moved by -0.01500 0.00000 -0.00001
F1 -0.00028 0.00048 0.00057
F2 0.00007 0.00033 -0.00007
F3 -0.00014 -0.00004 -0.00017
F4 -0.00054 0.00131 0.00070
F5 -0.00013 -0.00020 0.00109
F6 0.00772 -0.00179 -0.00336
F7 -0.00218 0.00224 0.00118
F8 -0.00085 0.00011 -0.00058
F9 0.00003 -0.00105 0.00063
F10 0.00192 0.00081 -0.00255
F11 -0.00362 -0.00557 -0.00099
F12 -0.00174 -0.00011 -0.00347
F13 -0.00642 -0.00493 -0.00232
F14 0.00119 0.00055 0.00189
F15 -0.00940 0.00861 0.01637
F16 0.00007 0.00074 0.00004
F17 0.00029 -0.00136 -0.00060
F18 0.00011 0.00067 -0.00076
F19 0.11064 0.06842 -0.12338
F20 -0.02263 -0.01185 0.00408
F21 -0.00025 0.00137 0.00025
F22 0.00086 0.00000 0.00097
F23 0.00797 0.00549 -0.01213
F24 -0.01453 -0.00504 0.01078
F25 0.00027 -0.00023 -0.00010
F26 -0.00071 -0.00534 -0.00167
F27 -0.00140 0.00307 0.00130
F28 -0.00004 0.00021 -0.00021
F29 0.00043 -0.00046 0.00067
F30 -0.00050 -0.00127 0.00176
F31 0.00014 -0.00025 0.00012
F32 -0.00015 -0.00029 0.00014
F33 -0.00057 -0.00001 0.00067
F34 -0.00023 0.00025 -0.00017
F35 -0.00005 -0.00048 -0.00030
F36 -0.00006 -0.00076 0.00018
F37 0.00014 0.00022 0.00090
F38 -0.00057 -0.00090 0.00101
F39 0.00055 -0.00063 0.00115
F40 -0.00023 -0.00036 0.00126
F41 -0.00099 -0.00113 0.00094
F42 0.00047 -0.00126 0.00001
F43 0.00053 -0.00163 0.00324
F44 0.00155 0.00172 0.00196
Mo1 -0.00131 -0.00163 -0.00217
Mo2 -0.07309 -0.06755 0.11106
Mo3 0.00173 0.00039 -0.00347
Mo4 0.00196 -0.00032 -0.00081
Mo5 -0.00026 0.00228 -0.00194
Mo6 -0.00105 0.00260 -0.00603
Hf1 0.00489 0.01038 0.00283
Hf2 0.00040 0.00420 -0.00050

F19 moved by -0.00003 0.01500 0.00000
F1 -0.00150 0.00401 0.00026
F2 -0.00161 -0.00016 -0.00211
F3 0.00147 0.00050 0.00158
F4 -0.00014 0.00043 -0.00014
F5 -0.00024 -0.00039 0.00132
F6 0.00355 0.02382 -0.01555
F7 -0.00343 0.00570 0.00290
F8 -0.00048 0.00007 -0.00019
F9 0.00058 -0.00177 -0.00103
F10 0.00252 0.00215 -0.00430
F11 0.00197 0.00600 0.00963
F12 -0.00036 0.00271 -0.00479
F13 0.00201 0.00100 -0.00264
F14 -0.00183 -0.00044 -0.00304
F15 -0.00592 -0.01195 0.01216
F16 0.00055 0.00069 0.00061
F17 -0.00086 0.00198 0.00014
F18 -0.00022 0.00079 0.00024
F19 -0.07006 -0.12163 0.13419
F20 0.01339 0.00138 -0.00171
F21 -0.00045 0.00167 0.00016
F22 0.00095 -0.00006 0.00103
F23 -0.00339 -0.00651 -0.00474
F24 0.00589 0.01518 -0.01189
F25 0.00034 -0.00123 -0.00015
F26 -0.00215 0.00275 -0.00382
F27 -0.00078 0.00122 0.00170
F28 -0.00025 -0.00032 0.00049
F29 -0.00069 -0.00069 -0.00091
F30 0.00067 0.00013 -0.00136
F31 -0.00030 -0.00027 0.00160
F32 -0.00029 0.00018 0.00031
F33 0.00048 0.00035 -0.00217
F34 -0.00179 -0.00023 -0.00220
F35 0.00134 0.00281 -0.00247
F36 0.00030 0.00073 0.00037
F37 0.00027 -0.00036 -0.00063
F38 0.00044 0.00041 -0.00234
F39 0.00069 0.00064 0.00047
F40 0.00080 0.00143 -0.00104
F41 -0.00012 -0.00104 0.00021
F42 0.00105 -0.00294 -0.00120
F43 0.00268 0.00138 0.00426
F44 0.00049 0.00549 0.00241
Mo1 -0.00116 -0.00069 -0.00390
Mo2 0.05934 0.09505 -0.11557
Mo3 0.00118 0.00104 0.00839
Mo4 -0.00006 0.00124 -0.00594
Mo5 -0.00082 -0.01237 0.00259
Mo6 0.00239 0.00540 0.00953
Hf1 -0.00828 -0.01741 -0.00067
Hf2 0.00185 -0.00790 -0.00007

F19 moved by 0.00003 -0.01500 0.00000
F1 0.00022 -0.00037 0.00076
F2 0.00035 0.00050 0.00025
F3 -0.00041 -0.00030 -0.00056
F4 -0.00052 0.00137 0.00072
F5 0.00001 -0.00014 0.00063
F6 -0.00290 -0.02368 0.01439
F7 -0.00167 0.00074 0.00068
F8 -0.00131 -0.00019 -0.00111
F9 -0.00007 -0.00071 0.00084
F10 0.00164 0.00010 -0.00186
F11 -0.00628 -0.00851 -0.00372
F12 -0.00225 -0.00111 -0.00289
F13 0.00309 -0.00746 -0.00090
F14 0.00146 0.00098 0.00232
F15 0.00588 0.01335 -0.01224
F16 -0.00046 0.00041 -0.00059
F17 0.00071 -0.00250 -0.00083
F18 0.00017 0.00051 -0.00112
F19 0.06759 0.12213 -0.13078
F20 -0.01429 -0.00169 0.00068
F21 -0.00006 0.00082 0.00004
F22 0.00053 -0.00019 0.00062
F23 0.00517 0.00649 0.00619
F24 -0.00604 -0.01496 0.01253
F25 0.00032 -0.00055 -0.00042
F26 -0.00031 -0.00877 -0.00047
F27 0.00018 -0.00031 -0.00113
F28 0.00029 0.00037 -0.00093
F29 0.00060 -0.00041 0.00090
F30 -0.00062 -0.00144 0.00224
F31 0.00018 -0.00074 -0.00009
F32 0.00038 -0.00152 -0.00027
F33 -0.00026 0.00018 0.00024
F34 0.00032 0.00047 0.00057
F35 -0.00047 -0.00121 0.00043
F36 0.00007 -0.00127 0.00035
F37 -0.00012 0.00088 0.00133
F38 -0.00072 -0.00097 0.00149
F39 0.00056 -0.00099 0.00139
F40 -0.00052 -0.00088 0.00189
F41 -0.00075 -0.00056 0.00180
F42 0.00022 -0.00072 0.00017
F43 -0.00011 -0.00302 0.00343
F44 0.00199 0.00033 0.00194
Mo1 -0.00094 -0.00002 0.00029
Mo2 -0.05777 -0.10008 0.11439
Mo3 0.00092 -0.00036 -0.00484
Mo4 0.00091 0.00333 0.00263
Mo5 -0.00072 0.00642 -0.00374
Mo6 -0.00085 0.00055 -0.00836
Hf1 0.00670 0.01630 0.00199
Hf2 -0.00005 0.00937 -0.00127

F19 moved by -0.00010 -0.00547 0.01397
F1 0.00073 -0.00203 0.00061
F2 0.00152 0.00051 0.00193
F3 -0.00051 0.00009 -0.00076
F4 -0.00077 0.00194 0.00136
F5 -0.00022 -0.00009 0.00140
F6 0.00146 -0.02065 -0.00034
F7 -0.00163 0.00081 0.00022
F8 -0.00075 0.00041 -0.00048
F9 -0.00007 -0.00120 0.00165
F10 0.00171 0.00035 -0.00179
F11 -0.00250 -0.00150 -0.00361
F12 -0.00217 -0.00117 -0.00326
F13 0.00411 -0.01105 -0.00359
F14 0.00266 0.00077 0.00563
F15 -0.01412 0.01631 0.00718
F16 0.00013 0.00097 0.00009
F17 0.00084 -0.00290 -0.00095
F18 0.00016 0.00074 -0.00097
F19 0.13563 0.16287 -0.30374
F20 -0.01447 -0.00217 -0.01230
F21 -0.00041 0.00190 0.00065
F22 0.00114 0.00026 0.00133
F23 0.00909 -0.00304 0.02434
F24 -0.00975 -0.01263 0.02821
F25 -0.00016 0.00111 0.00028
F26 -0.00062 -0.00968 -0.00125
F27 -0.00239 0.00529 0.00151
F28 0.00008 0.00069 -0.00039
F29 0.00131 -0.00034 0.00191
F30 -0.00132 -0.00247 0.00409
F31 0.00061 0.00020 -0.00101
F32 -0.00039 0.00031 0.00025
F33 -0.00123 -0.00047 0.00284
F34 0.00138 0.00062 0.00215
F35 -0.00061 -0.00171 0.00038
F36 -0.00017 -0.00152 0.00011
F37 0.00037 -0.00038 0.00168
F38 -0.00150 -0.00230 0.00417
F39 0.00060 -0.00128 0.00163
F40 -0.00082 -0.00131 0.00268
F41 -0.00014 -0.00168 0.00808
F42 -0.00011 0.00000 0.00106
F43 -0.00028 -0.00281 0.00243
F44 0.00193 0.00010 0.00135
Mo1 -0.00107 -0.00417 -0.00348
Mo2 -0.11402 -0.14736 0.25226
Mo3 0.00101 0.00103 -0.01303
Mo4 0.00252 -0.00449 0.00076
Mo5 -0.00064 0.00993 -0.00410
Mo6 -0.00201 0.00427 -0.02101
Hf1 0.00617 0.01945 0.01170
Hf2 -0.00034 0.00944 0.00012

F19 moved by 0.00010 0.00547 -0.01397
F1 -0.00203 0.00574 0.00043
F2 -0.00278 -0.00017 -0.00379
F3 0.00157 0.00012 0.00177
F4 0.00012 -0.00018 -0.00081
F5 -0.00001 -0.00045 0.00056
F6 -0.00097 0.02018 0.00002
F7 -0.00349 0.00567 0.00337
F8 -0.00104 -0.00053 -0.00082
F9 0.00059 -0.00130 -0.00186
F10 0.00245 0.00192 -0.00441
F11 -0.00156 -0.00061 0.00980
F12 -0.00041 0.00281 -0.00446
F13 0.00098 0.00460 -0.00004
F14 -0.00305 -0.00024 -0.00626
F15 0.01426 -0.01542 -0.00715
F16 -0.00003 0.00013 -0.00005
F17 -0.00100 0.00244 0.00027
F18 -0.00023 0.00055 0.00012
F19 -0.14869 -0.17440 0.32209
F20 0.01358 0.00185 0.01170
F21 -0.00011 0.00060 -0.00045
F22 0.00035 -0.00050 0.00032
F23 -0.00777 0.00321 -0.02394
F24 0.00990 0.01299 -0.02882
F25 0.00082 -0.00291 -0.00084
F26 -0.00186 0.00377 -0.00312
F27 0.00182 -0.00443 -0.00100
F28 -0.00003 -0.00064 -0.00006
F29 -0.00142 -0.00078 -0.00196
F30 0.00139 0.00118 -0.00325
F31 -0.00073 -0.00121 0.00252
F32 0.00048 -0.00165 -0.00022
F33 0.00147 0.00099 -0.00481
F34 -0.00289 -0.00040 -0.00383
F35 0.00149 0.00333 -0.00242
F36 0.00055 0.00100 0.00063
F37 -0.00021 0.00088 -0.00100
F38 0.00122 0.00174 -0.00502
F39 0.00067 0.00096 0.00025
F40 0.00111 0.00188 -0.00183
F41 -0.00068 0.00012 -0.00599
F42 0.00139 -0.00365 -0.00210
F43 0.00289 0.00122 0.00527
F44 0.00053 0.00577 0.00299
Mo1 -0.00103 0.00347 -0.00022
Mo2 0.12624 0.15503 -0.26787
Mo3 0.00109 -0.00027 0.01680
Mo4 -0.00168 0.00904 -0.00404
Mo5 -0.00091 -0.01606 0.00287
Mo6 0.00351 0.00169 0.02221
Hf1 -0.00801 -0.02099 -0.01018
Hf2 0.00215 -0.00813 -0.00140

F22 moved by 0.01500 0.00000 0.00001
F1 -0.00053 0.00192 0.00025
F2 -0.00071 0.00038 -0.00116
F3 0.00154 0.00027 0.00186
F4 0.00057 -0.00281 -0.00012
F5 0.02508 0.01386 -0.00933
F6 -0.00009 0.00060 0.00027
F7 -0.00233 0.00237 0.00209
F8 0.00055 0.00019 0.00164
F9 0.00031 -0.00130 -0.00033
F10 0.00163 0.00037 -0.00222
F11 -0.00243 -0.00098 0.00546
F12 -0.00154 0.00028 -0.00306
F13 0.00223 -0.00246 -0.00105
F14 0.00018 0.00073 0.00005
F15 -0.00069 0.00260 0.00077
F16 0.03681 0.00453 0.01253
F17 0.00096 -0.00249 -0.00066
F18 -0.00694 -0.00324 0.00748
F19 -0.00006 0.00070 -0.00024
F20 0.00001 0.00037 0.00009
F21 0.02501 -0.01645 0.00299
F22 -0.31588 -0.07424 -0.17717
F23 0.00125 0.00051 0.00107
F24 0.00006 0.00032 0.00016
F25 -0.00632 0.00774 0.00259
F26 -0.00079 -0.00317 -0.00144
F27 -0.00055 0.00125 0.00098
F28 0.00055 -0.00051 0.00390
F29 0.00026 -0.00039 -0.00021
F30 0.00025 -0.00056 0.00009
F31 -0.00057 -0.00156 0.00264
F32 0.00076 -0.00205 0.00013
F33 0.00119 0.00164 -0.00285
F34 -0.00117 0.00016 -0.00146
F35 0.00051 0.00091 -0.00111
F36 -0.00013 -0.00067 0.00004
F37 -0.00044 0.00147 0.00074
F38 0.00006 0.00034 -0.00099
F39 0.00095 -0.00038 0.00089
F40 0.00114 0.00263 -0.00237
F41 -0.00052 -0.00043 0.00128
F42 -0.00074 0.00071 0.00018
F43 0.00127 -0.00128 0.00542
F44 0.00164 0.00236 0.00307
Mo1 0.24199 0.06760 0.15973
Mo2 -0.00029 -0.00668 -0.00112
Mo3 -0.00127 0.00164 0.00617
Mo4 -0.00220 0.00451 -0.01242
Mo5 -0.00321 -0.00185 0.00334
Mo6 0.00220 -0.00228 -0.00027
Hf1 -0.00064 -0.00087 -0.00456
Hf2 0.00105 0.00369 -0.00375

F22 moved by -0.01500 0.00000 -0.00001
F1 -0.00075 0.00174 0.00078
F2 -0.00056 -0.00004 -0.00071
F3 -0.00046 -0.00005 -0.00082
F4 -0.00120 0.00456 0.00068
F5 -0.02488 -0.01389 0.01098
F6 0.00067 -0.00149 -0.00081
F7 -0.00279 0.00409 0.00150
F8 -0.00227 -0.00029 -0.00282
F9 0.00020 -0.00118 0.00013
F10 0.00253 0.00190 -0.00395
F11 -0.00173 -0.00130 0.00074
F12 -0.00106 0.00134 -0.00463
F13 0.00288 -0.00400 -0.00253
F14 -0.00056 -0.00019 -0.00077
F15 0.00060 -0.00126 -0.00081
F16 -0.03587 -0.00334 -0.01222
F17 -0.00110 0.00195 -0.00003
F18 0.00654 0.00443 -0.00843
F19 0.00017 0.00029 -0.00125
F20 -0.00107 -0.00059 -0.00111
F21 -0.02508 0.01833 -0.00266
F22 0.29986 0.06822 0.16489
F23 0.00053 -0.00039 0.00023
F24 -0.00011 -0.00036 0.00027
F25 0.00665 -0.00949 -0.00327
F26 -0.00168 -0.00267 -0.00290
F27 -0.00002 -0.00035 -0.00043
F28 -0.00051 0.00055 -0.00440
F29 -0.00035 -0.00071 0.00018
F30 -0.00019 -0.00074 0.00076
F31 0.00045 0.00056 -0.00112
F32 -0.00067 0.00071 -0.00009
F33 -0.00095 -0.00108 0.00086
F34 -0.00031 0.00008 -0.00019
F35 0.00037 0.00070 -0.00094
F36 0.00051 0.00013 0.00068
F37 0.00058 -0.00094 -0.00004
F38 -0.00034 -0.00089 0.00012
F39 0.00031 0.00004 0.00098
F40 -0.00082 -0.00204 0.00318
F41 -0.00036 -0.00117 0.00078
F42 0.00199 -0.00430 -0.00119
F43 0.00132 -0.00034 0.00230
F44 0.00083 0.00348 0.00129
Mo1 -0.22759 -0.06243 -0.14936
Mo2 -0.00055 0.00216 0.00442
Mo3 0.00331 -0.00097 -0.00244
Mo4 0.00291 -0.00003 0.00900
Mo5 0.00161 -0.00412 -0.00448
Mo6 -0.00059 0.00816 0.00142
Hf1 -0.00118 -0.00048 0.00581
Hf2 0.00078 -0.00231 0.00241

F22 moved by -0.00003 0.01500 0.00000
F1 -0.00096 0.00305 0.00052
F2 -0.00041 0.00059 -0.00063
F3 0.00073 0.00003 0.00084
F4 -0.00113 0.00507 -0.00071
F5 0.01287 0.00021 -0.00038
F6 -0.00003 0.00049 0.00007
F7 -0.00236 0.00271 0.00152
F8 -0.00061 -0.00053 -0.00066
F9 -0.00028 0.00039 0.00006
F10 0.00213 0.00098 -0.00344
F11 -0.00233 -0.00148 0.00436
F12 -0.00146 0.00060 -0.00381
F13 0.00244 -0.00295 -0.00142
F14 0.00027 0.00074 0.00013
F15 -0.00043 0.00201 0.00073
F16 0.00413 0.01078 0.00369
F17 0.00022 -0.00057 -0.00080
F18 -0.00547 -0.00662 -0.00624
F19 -0.00007 0.00056 -0.00032
F20 -0.00014 0.00025 -0.00010
F21 -0.01443 -0.00353 -0.00736
F22 -0.06953 -0.06212 -0.04389
F23 0.00130 0.00047 0.00115
F24 0.00005 0.00037 0.00026
F25 0.01422 0.01221 0.01599
F26 -0.00106 -0.00303 -0.00202
F27 -0.00029 0.00037 0.00045
F28 0.00009 -0.00069 0.00168
F29 -0.00028 -0.00026 -0.00039
F30 0.00045 0.00025 -0.00054
F31 -0.00019 -0.00084 0.00115
F32 0.00046 -0.00168 -0.00023
F33 0.00054 0.00132 -0.00192
F34 -0.00071 0.00065 -0.00089
F35 0.00083 0.00164 -0.00195
F36 -0.00015 -0.00026 -0.00016
F37 -0.00047 0.00170 0.00080
F38 0.00003 0.00040 -0.00069
F39 0.00082 0.00014 0.00082
F40 0.00143 0.00455 -0.00311
F41 -0.00064 -0.00075 0.00155
F42 -0.00084 0.00165 0.00128
F43 0.00113 -0.00116 0.00402
F44 0.00130 0.00258 0.00214
Mo1 0.05783 0.04433 0.03821
Mo2 -0.00044 -0.00582 -0.00078
Mo3 0.00171 -0.00612 0.00421
Mo4 0.00009 0.00500 -0.00419
Mo5 -0.00220 -0.00708 0.00427
Mo6 0.00162 -0.00241 -0.00200
Hf1 -0.00060 -0.00008 -0.00119
Hf2 0.00081 0.00187 -0.00007

F22 moved by 0.00003 -0.01500 0.00000
F1 -0.00032 0.00061 0.00051
F2 -0.00085 -0.00026 -0.00123
F3 0.00033 0.00019 0.00018
F4 0.00046 -0.00314 0.00122
F5 -0.01294 -0.00084 0.00234
F6 0.00062 -0.00139 -0.00061
F7 -0.00276 0.00378 0.00206
F8 -0.00117 0.00041 -0.00062
F9 0.00080 -0.00287 -0.00026
F10 0.00203 0.00130 -0.00275
F11 -0.00184 -0.00081 0.00180
F12 -0.00113 0.00102 -0.00391
F13 0.00268 -0.00354 -0.00217
F14 -0.00066 -0.00021 -0.00087
F15 0.00036 -0.00071 -0.00078
F16 -0.00441 -0.00960 -0.00391
F17 -0.00039 0.00011 0.00012
F18 0.00536 0.00802 0.00529
F19 0.00018 0.00043 -0.00118
F20 -0.00093 -0.00048 -0.00093
F21 0.01420 0.00609 0.00763
F22 0.07157 0.06320 0.04591
F23 0.00048 -0.00036 0.00014
F24 -0.00010 -0.00043 0.00017
F25 -0.01317 -0.01350 -0.01592
F26 -0.00142 -0.00281 -0.00234
F27 -0.00029 0.00053 0.00009
F28 -0.00004 0.00075 -0.00212
F29 0.00018 -0.00085 0.00037
F30 -0.00039 -0.00155 0.00140
F31 0.00008 -0.00014 0.00034
F32 -0.00039 0.00037 0.00028
F33 -0.00032 -0.00080 -0.00002
F34 -0.00078 -0.00042 -0.00076
F35 0.00004 -0.00004 -0.00009
F36 0.00054 -0.00026 0.00090
F37 0.00063 -0.00122 -0.00012
F38 -0.00032 -0.00097 -0.00016
F39 0.00044 -0.00047 0.00105
F40 -0.00118 -0.00418 0.00408
F41 -0.00023 -0.00086 0.00049
F42 0.00217 -0.00543 -0.00239
F43 0.00146 -0.00045 0.00365
F44 0.00117 0.00327 0.00221
Mo1 -0.06088 -0.04690 -0.04256
Mo2 -0.00041 0.00137 0.00412
Mo3 0.00040 0.00684 -0.00057
Mo4 0.00077 -0.00057 0.00088
Mo5 0.00069 0.00108 -0.00555
Mo6 -0.00009 0.00849 0.00321
Hf1 -0.00123 -0.00125 0.00258
Hf2 0.00101 -0.00055 -0.00121

F22 moved by -0.00010 -0.00547 0.01397
F1 -0.00028 0.00082 0.00023
F2 -0.00091 0.00028 -0.00131
F3 0.00171 0.00040 0.00208
F4 0.00087 -0.00450 0.00014
F5 -0.01035 -0.00190 -0.01169
F6 0.00006 0.00017 0.00020
F7 -0.00242 0.00254 0.00245
F8 0.00097 -0.00001 0.00691
F9 0.00059 -0.00217 -0.00051
F10 0.00148 0.00021 -0.00168
F11 -0.00248 -0.00076 0.00494
F12 -0.00148 0.00030 -0.00288
F13 0.00222 -0.00245 -0.00109
F14 0.00003 0.00060 -0.00012
F15 -0.00050 0.00203 0.00048
F16 0.00673 -0.00064 0.01509
F17 0.00066 -0.00235 -0.00060
F18 0.01534 -0.00062 0.02580
F19 -0.00004 0.00066 -0.00033
F20 -0.00010 0.00023 0.00000
F21 0.00931 -0.00364 -0.00509
F22 -0.13207 -0.01970 -0.12724
F23 0.00111 0.00032 0.00088
F24 0.00000 0.00007 0.00020
F25 0.00089 0.00819 -0.00285
F26 -0.00080 -0.00312 -0.00135
F27 -0.00060 0.00157 0.00104
F28 0.00063 0.00000 0.00279
F29 -0.00001 -0.00079 -0.00021
F30 0.00003 -0.00095 0.00051
F31 -0.00061 -0.00164 0.00305
F32 0.00048 -0.00152 0.00040
F33 0.00085 0.00085 -0.00247
F34 -0.00134 -0.00014 -0.00156
F35 0.00013 0.00012 -0.00024
F36 -0.00001 -0.00082 0.00042
F37 -0.00023 0.00102 0.00060
F38 0.00008 0.00015 -0.00108
F39 0.00038 -0.00062 0.00064
F40 -0.00006 -0.00169 0.00072
F41 -0.00042 -0.00039 0.00102
F42 -0.00044 0.00069 0.00014
F43 0.00152 -0.00103 0.00573
F44 0.00170 0.00250 0.00342
Mo1 0.11022 0.02163 0.09924
Mo2 -0.00034 -0.00507 -0.00045
Mo3 -0.00051 0.00486 0.00564
Mo4 -0.00335 0.00248 -0.01267
Mo5 -0.00086 0.00257 -0.00043
Mo6 0.00178 -0.00092 0.00083
Hf1 -0.00069 -0.00151 -0.00442
Hf2 0.00112 0.00363 -0.00531

F22 moved by 0.00010 0.00547 -0.01397
F1 -0.00101 0.00286 0.00080
F2 -0.00034 0.00006 -0.00054
F3 -0.00067 -0.00019 -0.00109
F4 -0.00155 0.00643 0.00042
F5 0.01027 0.00139 0.01374
F6 0.00052 -0.00108 -0.00075
F7 -0.00270 0.00394 0.00113
F8 -0.00276 -0.00010 -0.00855
F9 -0.00008 -0.00030 0.00032
F10 0.00268 0.00208 -0.00451
F11 -0.00168 -0.00152 0.00120
F12 -0.00110 0.00133 -0.00483
F13 0.00290 -0.00403 -0.00250
F14 -0.00041 -0.00006 -0.00061
F15 0.00043 -0.00074 -0.00053
F16 -0.00693 0.00158 -0.01494
F17 -0.00081 0.00186 -0.00010
F18 -0.01484 0.00183 -0.02548
F19 0.00015 0.00033 -0.00117
F20 -0.00097 -0.00046 -0.00104
F21 -0.00985 0.00616 0.00517
F22 0.13003 0.01777 0.12884
F23 0.00067 -0.00022 0.00040
F24 -0.00004 -0.00012 0.00023
F25 -0.00032 -0.01004 0.00214
F26 -0.00168 -0.00271 -0.00301
F27 0.00003 -0.00069 -0.00050
F28 -0.00062 0.00003 -0.00326
F29 -0.00008 -0.00032 0.00019
F30 0.00003 -0.00035 0.00036
F31 0.00049 0.00067 -0.00159
F32 -0.00041 0.00021 -0.00035
F33 -0.00063 -0.00033 0.00055
F34 -0.00014 0.00038 -0.00008
F35 0.00075 0.00150 -0.00182
F36 0.00038 0.00028 0.00029
F37 0.00038 -0.00052 0.00009
F38 -0.00037 -0.00072 0.00024
F39 0.00088 0.00029 0.00122
F40 0.00035 0.00221 0.00012
F41 -0.00046 -0.00123 0.00103
F42 0.00173 -0.00437 -0.00116
F43 0.00109 -0.00057 0.00197
F44 0.00077 0.00335 0.00093
Mo1 -0.10913 -0.02044 -0.10363
Mo2 -0.00051 0.00064 0.00384
Mo3 0.00263 -0.00421 -0.00207
Mo4 0.00430 0.00202 0.00948
Mo5 -0.00069 -0.00863 -0.00067
Mo6 -0.00023 0.00695 0.00030
Hf1 -0.00114 0.00013 0.00579
Hf2 0.00070 -0.00232 0.00401

F24 moved by 0.01500 0.00000 0.00001
F1 0.00202 0.00355 0.00107
F2 -0.00109 0.00021 -0.00159
F3 0.00021 -0.00016 0.00019
F4 0.00029 -0.00028 -0.00036
F5 -0.00022 -0.00042 0.00113
F6 0.00615 -0.00649 -0.01381
F7 -0.00274 0.00358 0.00221
F8 -0.00120 -0.00027 -0.00102
F9 0.00140 -0.00260 -0.00230
F10 0.00223 0.00116 -0.00367
F11 -0.00169 0.00039 0.00289
F12 -0.00105 0.00134 -0.00433
F13 0.00257 -0.00202 -0.00214
F14 -0.00080 0.00022 -0.00131
F15 -0.00748 0.00054 0.00379
F16 0.00028 0.00074 0.00036
F17 -0.00040 0.00119 0.00007
F18 -0.00003 0.00086 -0.00031
F19 0.01459 0.00655 -0.00895
F20 -0.00764 -0.00513 0.01281
F21 -0.00042 0.00170 0.00015
F22 0.00083 -0.00005 0.00088
F23 0.02960 0.01480 -0.00657
F24 -0.11151 -0.07047 0.12974
F25 0.00021 -0.00062 0.00006
F26 -0.00162 -0.00203 -0.00265
F27 0.00028 -0.00067 -0.00054
F28 0.00022 0.00010 -0.00069
F29 -0.00058 -0.00085 -0.00070
F30 0.00067 -0.00033 -0.00085
F31 0.00000 -0.00076 0.00071
F32 0.00031 -0.00134 -0.00029
F33 0.00143 -0.00119 -0.00349
F34 -0.00021 0.00018 -0.00014
F35 0.00186 0.00391 -0.00005
F36 0.00127 0.00018 0.00131
F37 0.00001 0.00049 -0.00005
F38 0.00033 0.00045 -0.00181
F39 0.00164 0.00116 0.00126
F40 0.00058 0.00108 -0.00027
F41 -0.00007 -0.00021 -0.00023
F42 0.00064 -0.00175 -0.00084
F43 0.00172 0.00001 0.00384
F44 0.00100 0.00368 0.00224
Mo1 -0.00096 -0.00138 -0.00291
Mo2 0.07320 0.05830 -0.11629
Mo3 -0.00183 0.00355 0.00768
Mo4 -0.00009 0.00468 0.00052
Mo5 -0.00438 -0.01053 -0.00208
Mo6 0.00108 0.00137 0.00566
Hf1 -0.00159 -0.00558 0.00179
Hf2 0.00096 -0.00086 -0.00015

F24 moved by -0.01500 0.00000 -0.00001
F1 -0.00329 0.00026 -0.00007
F2 -0.00018 0.00013 -0.00029
F3 0.00085 0.00037 0.00084
F4 -0.00094 0.00206 0.00092
F5 -0.00001 -0.00011 0.00083
F6 -0.00556 0.00570 0.01354
F7 -0.00238 0.00290 0.00138
F8 -0.00059 0.00016 -0.00027
F9 -0.00089 0.00011 0.00208
F10 0.00193 0.00111 -0.00252
F11 -0.00247 -0.00267 0.00330
F12 -0.00155 0.00028 -0.00337
F13 0.00253 -0.00443 -0.00145
F14 0.00041 0.00031 0.00056
F15 0.00739 0.00092 -0.00394
F16 -0.00018 0.00037 -0.00032
F17 0.00025 -0.00167 -0.00076
F18 -0.00003 0.00043 -0.00055
F19 -0.01464 -0.00541 0.00721
F20 0.00653 0.00493 -0.01375
F21 -0.00010 0.00079 0.00004
F22 0.00066 -0.00019 0.00077
F23 -0.02856 -0.01540 0.00825
F24 0.11135 0.07245 -0.13295
F25 0.00046 -0.00118 -0.00063
F26 -0.00085 -0.00380 -0.00171
F27 -0.00086 0.00155 0.00107
F28 -0.00018 -0.00005 0.00026
F29 0.00048 -0.00025 0.00066
F30 -0.00061 -0.00097 0.00170
F31 -0.00012 -0.00023 0.00079
F32 -0.00023 0.00001 0.00033
F33 -0.00119 0.00171 0.00149
F34 -0.00128 0.00005 -0.00154
F35 -0.00098 -0.00225 -0.00199
F36 -0.00088 -0.00071 -0.00057
F37 0.00014 0.00002 0.00073
F38 -0.00061 -0.00101 0.00094
F39 -0.00039 -0.00150 0.00060
F40 -0.00029 -0.00052 0.00111
F41 -0.00080 -0.00140 0.00226
F42 0.00064 -0.00192 -0.00019
F43 0.00087 -0.00161 0.00386
F44 0.00147 0.00218 0.00211
Mo1 -0.00113 0.00068 -0.00075
Mo2 -0.07297 -0.06458 0.12292
Mo3 0.00388 -0.00285 -0.00395
Mo4 0.00093 -0.00018 -0.00385
Mo5 0.00283 0.00442 0.00090
Mo6 0.00048 0.00463 -0.00442
Hf1 -0.00023 0.00418 -0.00049
Hf2 0.00086 0.00218 -0.00116

F24 moved by -0.00003 0.01500 0.00000
F1 -0.00226 0.00589 0.00064
F2 -0.00138 0.00009 -0.00198
F3 0.00036 -0.00024 0.00033
F4 -0.00008 -0.00008 0.00001
F5 -0.00017 -0.00016 0.00117
F6 -0.00496 -0.01182 0.01083
F7 -0.00305 0.00450 0.00279
F8 -0.00100 -0.00020 -0.00077
F9 0.00150 -0.00355 -0.00193
F10 0.00224 0.00138 -0.00360
F11 -0.00133 0.00084 0.00255
F12 -0.00076 0.00184 -0.00449
F13 0.00191 -0.00168 -0.00279
F14 -0.00105 0.00005 -0.00164
F15 0.00158 0.02339 -0.01496
F16 0.00068 0.00124 0.00078
F17 -0.00115 0.00286 0.00043
F18 0.00018 0.00145 -0.00057
F19 0.00507 0.01549 -0.00867
F20 -0.00411 -0.00732 -0.00423
F21 -0.00076 0.00273 0.00033
F22 0.00108 0.00028 0.00108
F23 0.01669 0.00064 -0.00147
F24 -0.07041 -0.11652 0.13560
F25 -0.00009 0.00046 0.00043
F26 -0.00190 -0.00138 -0.00289
F27 0.00004 -0.00055 -0.00016
F28 0.00009 0.00004 -0.00039
F29 -0.00048 -0.00099 -0.00052
F30 0.00031 -0.00056 -0.00029
F31 -0.00024 -0.00085 0.00133
F32 0.00012 -0.00096 -0.00008
F33 -0.00132 0.00084 0.00175
F34 -0.00126 -0.00060 -0.00112
F35 0.00358 0.00620 0.00054
F36 0.00168 0.00087 0.00147
F37 0.00021 0.00003 -0.00030
F38 0.00055 0.00054 -0.00246
F39 0.00289 0.00414 0.00057
F40 0.00126 0.00197 -0.00132
F41 0.00008 -0.00012 -0.00078
F42 0.00077 -0.00196 -0.00103
F43 0.00198 0.00099 0.00359
F44 0.00083 0.00443 0.00236
Mo1 -0.00127 -0.00534 -0.00401
Mo2 0.05600 0.08755 -0.11890
Mo3 0.00083 0.00625 0.00430
Mo4 0.00042 0.00436 -0.00132
Mo5 -0.00506 -0.01672 -0.00121
Mo6 0.00091 0.00213 0.00809
Hf1 -0.00085 -0.00860 0.00354
Hf2 0.00107 -0.00331 -0.00063

F24 moved by 0.00003 -0.01500 0.00000
F1 0.00095 -0.00220 0.00037
F2 0.00011 0.00025 0.00010
F3 0.00070 0.00045 0.00069
F4 -0.00058 0.00188 0.00056
F5 -0.00005 -0.00037 0.00077
F6 0.00546 0.01086 -0.01128
F7 -0.00207 0.00198 0.00081
F8 -0.00078 0.00008 -0.00052
F9 -0.00099 0.00104 0.00175
F10 0.00191 0.00089 -0.00258
F11 -0.00283 -0.00311 0.00363
F12 -0.00183 -0.00022 -0.00320
F13 0.00320 -0.00476 -0.00078
F14 0.00065 0.00048 0.00089
F15 -0.00167 -0.02306 0.01554
F16 -0.00059 -0.00013 -0.00076
F17 0.00098 -0.00331 -0.00110
F18 -0.00023 -0.00014 -0.00030
F19 -0.00482 -0.01464 0.00693
F20 0.00306 0.00720 0.00303
F21 0.00024 -0.00023 -0.00013
F22 0.00040 -0.00052 0.00056
F23 -0.01509 -0.00040 0.00276
F24 0.07229 0.11612 -0.13919
F25 0.00074 -0.00222 -0.00100
F26 -0.00057 -0.00445 -0.00146
F27 -0.00061 0.00142 0.00069
F28 -0.00005 0.00001 -0.00005
F29 0.00039 -0.00012 0.00050
F30 -0.00025 -0.00075 0.00115
F31 0.00012 -0.00015 0.00018
F32 -0.00004 -0.00037 0.00012
F33 0.00159 -0.00038 -0.00376
F34 -0.00021 0.00084 -0.00052
F35 -0.00259 -0.00441 -0.00248
F36 -0.00127 -0.00139 -0.00073
F37 -0.00005 0.00047 0.00098
F38 -0.00083 -0.00110 0.00159
F39 -0.00156 -0.00429 0.00125
F40 -0.00095 -0.00139 0.00214
F41 -0.00095 -0.00148 0.00280
F42 0.00051 -0.00171 -0.00001
F43 0.00062 -0.00260 0.00412
F44 0.00164 0.00143 0.00200
Mo1 -0.00082 0.00457 0.00039
Mo2 -0.05880 -0.09099 0.12602
Mo3 0.00125 -0.00554 -0.00070
Mo4 0.00043 0.00016 -0.00200
Mo5 0.00341 0.01058 0.00002
Mo6 0.00065 0.00388 -0.00681
Hf1 -0.00100 0.00719 -0.00226
Hf2 0.00076 0.00464 -0.00073

F24 moved by -0.00010 -0.00547 0.01397
F1 0.00182 -0.00509 -0.00112
F2 0.00063 0.00002 0.00095
F3 0.00169 0.00120 0.00178
F4 -0.00168 0.00425 0.00199
F5 0.00012 0.00022 0.00060
F6 -0.01099 0.01388 0.00607
F7 -0.00215 0.00236 0.00073
F8 0.00003 0.00061 0.00046
F9 -0.00253 0.00172 0.00507
F10 0.00164 0.00107 -0.00141
F11 -0.00299 -0.00390 0.00294
F12 -0.00193 -0.00061 -0.00250
F13 0.00368 -0.00718 -0.00090
F14 0.00138 0.00031 0.00224
F15 0.00230 -0.02013 0.00023
F16 -0.00074 0.00004 -0.00107
F17 0.00118 -0.00399 -0.00173
F18 0.00000 0.00021 -0.00088
F19 -0.01177 -0.01673 0.02666
F20 0.00782 -0.00192 0.02414
F21 0.00005 0.00028 0.00001
F22 0.00057 -0.00023 0.00073
F23 -0.01486 -0.00133 -0.01254
F24 0.15622 0.17735 -0.35229
F25 0.00032 -0.00096 -0.00108
F26 -0.00026 -0.00533 -0.00092
F27 -0.00148 0.00349 0.00221
F28 -0.00045 -0.00014 0.00107
F29 0.00189 0.00046 0.00237
F30 -0.00148 -0.00172 0.00408
F31 0.00000 0.00030 0.00062
F32 -0.00066 0.00134 0.00091
F33 -0.00175 0.00257 0.00202
F34 0.00330 0.00214 0.00302
F35 0.00002 0.00022 -0.00392
F36 -0.00207 -0.00164 -0.00197
F37 0.00029 -0.00059 0.00145
F38 -0.00167 -0.00254 0.00374
F39 -0.00274 -0.00502 0.00002
F40 -0.00085 -0.00150 0.00179
F41 -0.00173 -0.00282 0.00544
F42 0.00058 -0.00206 0.00045
F43 0.00021 -0.00321 0.00404
F44 0.00188 0.00089 0.00198
Mo1 -0.00066 0.00124 0.00115
Mo2 -0.13053 -0.15398 0.30411
Mo3 0.00302 -0.00902 -0.01428
Mo4 0.00059 -0.00526 -0.00800
Mo5 0.00397 0.01517 0.00846
Mo6 0.00060 0.00850 -0.01481
Hf1 -0.00077 0.01222 -0.00179
Hf2 0.00091 0.00483 -0.00234

F24 moved by 0.00010 0.00547 -0.01397
F1 -0.00309 0.00872 0.00216
F2 -0.00187 0.00033 -0.00279
F3 -0.00062 -0.00098 -0.00075
F4 0.00102 -0.00247 -0.00142
F5 -0.00036 -0.00075 0.00136
F6 0.01138 -0.01435 -0.00668
F7 -0.00296 0.00409 0.00284
F8 -0.00181 -0.00072 -0.00174
F9 0.00312 -0.00423 -0.00540
F10 0.00252 0.00121 -0.00477
F11 -0.00118 0.00161 0.00321
F12 -0.00067 0.00221 -0.00520
F13 0.00145 0.00066 -0.00270
F14 -0.00174 0.00023 -0.00295
F15 -0.00226 0.02099 -0.00047
F16 0.00083 0.00107 0.00109
F17 -0.00132 0.00345 0.00104
F18 -0.00006 0.00108 0.00002
F19 0.01159 0.01713 -0.02713
F20 -0.00842 0.00171 -0.02430
F21 -0.00057 0.00220 0.00019
F22 0.00092 -0.00002 0.00092
F23 0.01649 0.00159 0.01333
F24 -0.14271 -0.16508 0.33040
F25 0.00034 -0.00082 0.00051
F26 -0.00221 -0.00054 -0.00343
F27 0.00089 -0.00255 -0.00166
F28 0.00049 0.00019 -0.00150
F29 -0.00198 -0.00157 -0.00238
F30 0.00154 0.00040 -0.00320
F31 -0.00011 -0.00128 0.00086
F32 0.00074 -0.00265 -0.00086
F33 0.00195 -0.00206 -0.00389
F34 -0.00481 -0.00193 -0.00469
F35 0.00078 0.00125 0.00193
F36 0.00244 0.00109 0.00269
F37 -0.00014 0.00108 -0.00075
F38 0.00137 0.00196 -0.00456
F39 0.00403 0.00476 0.00186
F40 0.00112 0.00202 -0.00090
F41 0.00085 0.00120 -0.00335
F42 0.00069 -0.00159 -0.00147
F43 0.00237 0.00157 0.00366
F44 0.00059 0.00493 0.00236
Mo1 -0.00143 -0.00193 -0.00482
Mo2 0.11616 0.13760 -0.27932
Mo3 -0.00093 0.00981 0.01779
Mo4 0.00027 0.00966 0.00465
Mo5 -0.00548 -0.02093 -0.00983
Mo6 0.00095 -0.00249 0.01584
Hf1 -0.00104 -0.01345 0.00315
Hf2 0.00090 -0.00343 0.00104

F26 moved by 0.01500 0.00000 0.00001
F1 -0.00048 0.00154 0.00047
F2 -0.00058 0.00045 -0.00083
F3 0.00049 -0.00033 0.00049
F4 -0.00039 0.00096 0.00068
F5 -0.00047 -0.00059 0.00191
F6 0.00079 -0.00179 -0.00062
F7 0.00689 -0.00698 -0.00702
F8 -0.00091 -0.00036 -0.00049
F9 0.00019 -0.00108 0.00022
F10 -0.00034 -0.00140 -0.00064
F11 -0.01001 -0.00453 0.01176
F12 0.03247 0.00557 -0.00669
F13 0.01454 -0.01165 -0.00645
F14 -0.00133 -0.00049 -0.00160
F15 0.00072 -0.00118 0.00006
F16 0.00069 0.00085 0.00075
F17 -0.00001 -0.00003 -0.00051
F18 -0.00031 0.00068 0.00036
F19 -0.00047 -0.00044 -0.00043
F20 -0.00064 -0.00069 -0.00058
F21 -0.00049 0.00181 0.00047
F22 0.00118 0.00006 0.00137
F23 0.00077 -0.00046 0.00077
F24 -0.00041 -0.00069 0.00099
F25 0.00008 -0.00044 0.00030
F26 -0.16250 0.01296 -0.08464
F27 0.00008 -0.00058 -0.00004
F28 -0.00021 -0.00038 0.00032
F29 0.00069 -0.00043 0.00078
F30 -0.00031 -0.00068 0.00055
F31 -0.00036 -0.00125 0.00120
F32 0.00049 -0.00177 0.00014
F33 -0.00029 -0.00018 0.00006
F34 -0.00034 0.00018 -0.00030
F35 0.00062 0.00068 -0.00150
F36 -0.00002 -0.00025 0.00015
F37 0.00039 0.00333 0.00256
F38 -0.00024 -0.00017 -0.00043
F39 0.00056 -0.00018 0.00088
F40 0.00022 0.00037 0.00028
F41 -0.00019 -0.00055 0.00031
F42 0.00056 -0.00154 -0.00040
F43 0.03231 0.01223 -0.00888
F44 -0.00511 0.01838 0.00763
Mo1 -0.00092 -0.00156 -0.00578
Mo2 -0.00064 0.00343 0.00098
Mo3 0.00080 0.00052 -0.00205
Mo4 0.00018 0.00628 -0.00259
Mo5 -0.00107 -0.00297 0.00051
Mo6 0.00256 -0.00066 0.00079
Hf1 0.09114 -0.02701 0.07800
Hf2 -0.00038 0.00294 0.01675

F26 moved by -0.01500 0.00000 -0.00001
F1 -0.00080 0.00213 0.00056
F2 -0.00068 -0.00012 -0.00105
F3 0.00057 0.00054 0.00054
F4 -0.00027 0.00084 -0.00012
F5 0.00025 0.00006 0.00003
F6 -0.00022 0.00091 0.00009
F7 -0.01195 0.01353 0.01067
F8 -0.00087 0.00026 -0.00080
F9 0.00033 -0.00140 -0.00042
F10 0.00442 0.00376 -0.00550
F11 0.00618 0.00233 -0.00574
F12 -0.03492 -0.00451 -0.00086
F13 -0.00951 0.00548 0.00291
F14 0.00092 0.00098 0.00083
F15 -0.00082 0.00254 -0.00010
F16 -0.00061 0.00025 -0.00074
F17 -0.00014 -0.00047 -0.00018
F18 0.00025 0.00061 -0.00123
F19 0.00057 0.00141 -0.00103
F20 -0.00043 0.00048 -0.00045
F21 -0.00002 0.00066 -0.00028
F22 0.00029 -0.00030 0.00027
F23 0.00101 0.00058 0.00051
F24 0.00037 0.00065 -0.00057
F25 0.00058 -0.00136 -0.00088
F26 0.16690 -0.01891 0.08725
F27 -0.00066 0.00148 0.00059
F28 0.00025 0.00043 -0.00075
F29 -0.00078 -0.00068 -0.00081
F30 0.00041 -0.00059 0.00025
F31 0.00025 0.00026 0.00029
F32 -0.00041 0.00045 -0.00010
F33 0.00054 0.00073 -0.00204
F34 -0.00115 0.00006 -0.00136
F35 0.00025 0.00093 -0.00054
F36 0.00040 -0.00028 0.00059
F37 -0.00023 -0.00281 -0.00183
F38 -0.00004 -0.00039 -0.00043
F39 0.00069 -0.00016 0.00098
F40 0.00006 0.00018 0.00057
F41 -0.00069 -0.00107 0.00175
F42 0.00072 -0.00214 -0.00063
F43 -0.02988 -0.01420 0.01631
F44 0.00785 -0.01239 -0.00312
Mo1 -0.00117 0.00090 0.00222
Mo2 -0.00017 -0.00801 0.00233
Mo3 0.00125 0.00011 0.00581
Mo4 0.00067 -0.00182 -0.00073
Mo5 -0.00048 -0.00303 -0.00170
Mo6 -0.00094 0.00672 0.00043
Hf1 -0.10085 0.02685 -0.08344
Hf2 0.00271 -0.00247 -0.01834

F26 moved by -0.00003 0.01500 0.00000
F1 -0.00129 0.00344 0.00119
F2 0.00067 0.00094 0.00045
F3 0.00070 0.00125 0.00045
F4 0.00016 -0.00030 -0.00050
F5 0.00011 -0.00010 0.00029
F6 -0.00060 0.00249 0.00008
F7 -0.01377 0.02159 0.01499
F8 -0.00084 0.00083 -0.00103
F9 0.00066 -0.00224 -0.00040
F10 0.00277 0.00955 -0.00967
F11 -0.00359 -0.00196 -0.00240
F12 -0.00697 -0.00590 -0.00272
F13 0.00059 -0.00362 -0.00581
F14 0.00242 0.00403 0.00457
F15 -0.00034 0.00189 -0.00072
F16 -0.00047 0.00017 -0.00051
F17 -0.00054 0.00105 0.00089
F18 -0.00029 0.00005 0.00002
F19 0.00248 0.00630 -0.00572
F20 -0.00007 0.00084 -0.00053
F21 -0.00018 0.00113 0.00011
F22 0.00050 -0.00023 0.00056
F23 0.00047 0.00053 -0.00021
F24 0.00086 0.00151 -0.00175
F25 0.00067 -0.00178 -0.00080
F26 0.01350 -0.12192 -0.02799
F27 -0.00141 0.00361 0.00088
F28 0.00077 0.00152 -0.00178
F29 -0.00107 -0.00118 -0.00114
F30 0.00003 -0.00154 0.00013
F31 0.00113 0.00207 -0.00127
F32 -0.00109 0.00216 -0.00031
F33 0.00040 0.00031 -0.00189
F34 -0.00131 -0.00022 -0.00142
F35 0.00018 0.00139 -0.00004
F36 0.00148 0.00066 0.00195
F37 0.00052 0.00139 0.00234
F38 -0.00060 -0.00079 0.00125
F39 0.00152 0.00036 0.00193
F40 -0.00029 0.00008 0.00170
F41 -0.00024 -0.00005 0.00148
F42 0.00006 0.00040 0.00045
F43 -0.01699 -0.01578 0.00833
F44 0.01638 0.01910 0.02704
Mo1 -0.00080 0.00156 -0.00015
Mo2 -0.00241 -0.01303 0.00925
Mo3 0.00143 0.00428 0.00586
Mo4 0.00054 -0.00966 0.00201
Mo5 -0.00103 -0.00768 -0.00734
Mo6 -0.00306 -0.00329 -0.00909
Hf1 0.00950 0.04281 0.00656
Hf2 -0.00129 0.05196 -0.00959

F26 moved by 0.00003 -0.01500 0.00000
F1 0.00001 0.00021 -0.00017
F2 -0.00193 -0.00061 -0.00231
F3 0.00037 -0.00105 0.00059
F4 -0.00083 0.00212 0.00107
F5 -0.00035 -0.00044 0.00168
F6 0.00119 -0.00341 -0.00063
F7 0.00893 -0.01568 -0.01181
F8 -0.00094 -0.00095 -0.00025
F9 -0.00014 -0.00025 0.00020
F10 0.00137 -0.00754 0.00370
F11 -0.00066 -0.00040 0.00869
F12 0.00460 0.00778 -0.00499
F13 0.00448 -0.00297 0.00209
F14 -0.00282 -0.00342 -0.00522
F15 0.00028 -0.00063 0.00067
F16 0.00058 0.00095 0.00056
F17 0.00039 -0.00154 -0.00158
F18 0.00023 0.00125 -0.00087
F19 -0.00235 -0.00523 0.00417
F20 -0.00100 -0.00107 -0.00051
F21 -0.00034 0.00137 0.00010
F22 0.00100 0.00000 0.00110
F23 0.00130 -0.00043 0.00149
F24 -0.00091 -0.00156 0.00218
F25 -0.00002 -0.00001 0.00024
F26 -0.01905 0.12229 0.02455
F27 0.00084 -0.00273 -0.00034
F28 -0.00073 -0.00149 0.00137
F29 0.00099 0.00008 0.00112
F30 0.00005 0.00026 0.00069
F31 -0.00126 -0.00309 0.00279
F32 0.00118 -0.00350 0.00036
F33 -0.00016 0.00022 -0.00007
F34 -0.00018 0.00046 -0.00023
F35 0.00070 0.00023 -0.00203
F36 -0.00111 -0.00120 -0.00124
F37 -0.00035 -0.00093 -0.00166
F38 0.00032 0.00022 -0.00210
F39 -0.00027 -0.00070 -0.00007
F40 0.00058 0.00048 -0.00087
F41 -0.00064 -0.00157 0.00057
F42 0.00123 -0.00408 -0.00149
F43 0.01966 0.01448 -0.00064
F44 -0.01438 -0.01362 -0.02347
Mo1 -0.00130 -0.00229 -0.00358
Mo2 0.00153 0.00866 -0.00586
Mo3 0.00065 -0.00364 -0.00219
Mo4 0.00031 0.01424 -0.00541
Mo5 -0.00052 0.00170 0.00625
Mo6 0.00458 0.00936 0.01027
Hf1 -0.01069 -0.04430 -0.00475
Hf2 0.00559 -0.05604 0.00784

F26 moved by -0.00010 -0.00547 0.01397
F1 -0.00063 0.00191 0.00079
F2 -0.00025 0.00077 -0.00052
F3 0.00021 -0.00045 0.00017
F4 -0.00022 0.00017 0.00093
F5 -0.00078 -0.00105 0.00272
F6 0.00095 -0.00249 -0.00063
F7 0.00372 -0.00625 -0.00419
F8 -0.00112 -0.00056 -0.00065
F9 -0.00019 -0.00053 0.00082
F10 0.00437 -0.00831 -0.00376
F11 0.00109 -0.00357 0.01221
F12 0.00189 0.00105 -0.01187
F13 0.00612 -0.01029 -0.00763
F14 -0.00024 0.00157 -0.00019
F15 0.00087 -0.00192 0.00023
F16 0.00122 0.00091 0.00159
F17 -0.00037 0.00077 -0.00005
F18 -0.00057 0.00035 0.00135
F19 -0.00129 -0.00315 0.00138
F20 -0.00094 -0.00092 -0.00072
F21 -0.00056 0.00200 0.00076
F22 0.00151 0.00007 0.00181
F23 0.00106 -0.00055 0.00125
F24 -0.00078 -0.00125 0.00192
F25 0.00017 -0.00071 0.00058
F26 -0.08380 0.01691 -0.10821
F27 0.00017 -0.00080 -0.00028
F28 -0.00019 -0.00035 0.00023
F29 0.00067 -0.00060 0.00123
F30 -0.00262 -0.00264 0.00703
F31 -0.00028 -0.00121 0.00074
F32 0.00073 -0.00242 -0.00011
F33 -0.00102 -0.00097 0.00186
F34 0.00030 0.00022 0.00064
F35 0.00053 0.00066 -0.00129
F36 0.00013 -0.00014 0.00033
F37 0.00029 0.00402 0.00233
F38 -0.00015 0.00004 -0.00029
F39 0.00083 -0.00002 0.00124
F40 0.00006 0.00032 0.00072
F41 0.00013 -0.00008 -0.00037
F42 0.00043 -0.00082 -0.00014
F43 0.00760 0.01828 0.00723
F44 0.00070 0.02040 -0.00103
Mo1 -0.00121 -0.00076 -0.00954
Mo2 0.00036 0.00733 -0.00211
Mo3 0.00257 0.00320 -0.00955
Mo4 0.00036 0.00739 -0.00102
Mo5 -0.00073 -0.00427 -0.00140
Mo6 0.00065 -0.00375 0.00030
Hf1 0.06468 -0.02793 0.07976
Hf2 -0.00642 0.00042 0.03340

F26 moved by 0.00010 0.00547 -0.01397
F1 -0.00065 0.00176 0.00025
F2 -0.00101 -0.00043 -0.00135
F3 0.00085 0.00066 0.00085
F4 -0.00043 0.00162 -0.00036
F5 0.00055 0.00051 -0.00077
F6 -0.00037 0.00160 0.00010
F7 -0.00887 0.01277 0.00788
F8 -0.00066 0.00044 -0.00064
F9 0.00069 -0.00194 -0.00101
F10 -0.00017 0.01032 -0.00244
F11 -0.00543 0.00134 -0.00630
F12 -0.00443 0.00058 0.00411
F13 -0.00103 0.00388 0.00412
F14 -0.00015 -0.00104 -0.00056
F15 -0.00095 0.00324 -0.00026
F16 -0.00113 0.00019 -0.00157
F17 0.00022 -0.00125 -0.00062
F18 0.00050 0.00094 -0.00221
F19 0.00141 0.00417 -0.00287
F20 -0.00012 0.00071 -0.00030
F21 0.00005 0.00047 -0.00057
F22 -0.00003 -0.00032 -0.00016
F23 0.00072 0.00067 0.00004
F24 0.00074 0.00120 -0.00149
F25 0.00049 -0.00110 -0.00115
F26 0.08551 -0.02275 0.10543
F27 -0.00075 0.00170 0.00082
F28 0.00023 0.00041 -0.00067
F29 -0.00077 -0.00051 -0.00126
F30 0.00262 0.00132 -0.00601
F31 0.00017 0.00022 0.00073
F32 -0.00065 0.00111 0.00014
F33 0.00124 0.00150 -0.00380
F34 -0.00177 0.00002 -0.00228
F35 0.00034 0.00096 -0.00075
F36 0.00026 -0.00039 0.00041
F37 -0.00012 -0.00348 -0.00161
F38 -0.00013 -0.00060 -0.00056
F39 0.00043 -0.00031 0.00064
F40 0.00022 0.00023 0.00014
F41 -0.00101 -0.00152 0.00241
F42 0.00085 -0.00284 -0.00089
F43 -0.00512 -0.02016 0.00035
F44 0.00183 -0.01448 0.00562
Mo1 -0.00089 0.00011 0.00590
Mo2 -0.00122 -0.01185 0.00542
Mo3 -0.00045 -0.00251 0.01315
Mo4 0.00050 -0.00293 -0.00227
Mo5 -0.00081 -0.00176 0.00017
Mo6 0.00092 0.00973 0.00090
Hf1 -0.07052 0.02677 -0.08011
Hf2 0.00829 0.00099 -0.03473

F35 moved by 0.01500 0.00000 0.00001
F1 0.00677 -0.00444 -0.01651
F2 -0.00102 0.00007 -0.00144
F3 -0.00059 -0.00014 -0.00126
F4 -0.00033 0.00075 0.00015
F5 0.00019 0.00025 0.00029
F6 0.00372 0.00130 0.00021
F7 -0.00081 -0.00113 -0.00078
F8 -0.00145 -0.00016 -0.00136
F9 0.00034 -0.00191 -0.00033
F10 0.00219 0.00103 -0.00339
F11 -0.00208 -0.00073 0.00333
F12 -0.00149 0.00059 -0.00389
F13 0.00243 -0.00283 -0.00198
F14 -0.00059 0.00017 -0.00095
F15 -0.00041 0.00220 0.00033
F16 0.00028 0.00096 0.00020
F17 -0.00710 -0.00068 0.00332
F18 0.00038 0.00173 -0.00106
F19 0.00054 0.00139 -0.00151
F20 0.00053 0.00140 -0.00025
F21 -0.00051 0.00247 0.00005
F22 0.00081 0.00027 0.00065
F23 0.00199 0.00042 0.00160
F24 0.00140 0.00304 0.00102
F25 0.00005 0.00011 -0.00008
F26 -0.00105 -0.00318 -0.00218
F27 -0.00035 0.00049 -0.00018
F28 0.00038 0.00053 -0.00139
F29 -0.00019 -0.00068 -0.00019
F30 0.00005 -0.00071 0.00030
F31 0.00051 -0.00018 0.00119
F32 0.00012 -0.00105 -0.00039
F33 -0.00001 0.00019 -0.00066
F34 -0.00082 -0.00009 -0.00088
F35 -0.10475 -0.07500 0.12734
F36 0.02401 0.01555 -0.00626
F37 0.00026 -0.00009 -0.00003
F38 0.00048 0.00002 -0.00189
F39 -0.00587 -0.00609 0.01495
F40 0.01491 0.00453 -0.00763
F41 0.00000 -0.00023 -0.00010
F42 0.00084 -0.00201 -0.00115
F43 0.00133 -0.00072 0.00428
F44 0.00148 0.00313 0.00287
Mo1 -0.00156 -0.00494 -0.00073
Mo2 -0.00431 -0.00982 0.00039
Mo3 0.00128 0.00170 0.00227
Mo4 0.00205 0.00244 0.00369
Mo5 0.06707 0.06630 -0.11441
Mo6 0.00011 0.00284 0.00515
Hf1 -0.00082 -0.00190 0.00023
Hf2 -0.00038 0.00282 -0.00095

F35 moved by -0.01500 0.00000 -0.00001
F1 -0.00803 0.00798 0.01718
F2 -0.00023 0.00027 -0.00042
F3 0.00167 0.00035 0.00230
F4 -0.00033 0.00104 0.00042
F5 -0.00042 -0.00079 0.00167
F6 -0.00315 -0.00237 -0.00071
F7 -0.00430 0.00766 0.00442
F8 -0.00032 0.00005 0.00007
F9 0.00018 -0.00057 0.00013
F10 0.00197 0.00124 -0.00279
F11 -0.00209 -0.00155 0.00285
F12 -0.00110 0.00103 -0.00381
F13 0.00269 -0.00365 -0.00161
F14 0.00022 0.00037 0.00023
F15 0.00033 -0.00090 -0.00037
F16 -0.00019 0.00014 -0.00017
F17 0.00696 0.00006 -0.00393
F18 -0.00044 -0.00044 0.00019
F19 -0.00043 -0.00042 0.00003
F20 -0.00158 -0.00160 -0.00078
F21 0.00000 0.00000 0.00014
F22 0.00067 -0.00052 0.00100
F23 -0.00022 -0.00031 -0.00032
F24 -0.00144 -0.00314 -0.00060
F25 0.00062 -0.00192 -0.00049
F26 -0.00142 -0.00266 -0.00217
F27 -0.00023 0.00042 0.00072
F28 -0.00034 -0.00049 0.00097
F29 0.00009 -0.00042 0.00017
F30 0.00001 -0.00059 0.00056
F31 -0.00061 -0.00081 0.00034
F32 -0.00004 -0.00028 0.00043
F33 0.00024 0.00034 -0.00130
F34 -0.00067 0.00032 -0.00077
F35 0.10611 0.07474 -0.12626
F36 -0.02304 -0.01542 0.00667
F37 -0.00012 0.00060 0.00072
F38 -0.00077 -0.00057 0.00105
F39 0.00719 0.00574 -0.01320
F40 -0.01447 -0.00412 0.00874
F41 -0.00088 -0.00139 0.00216
F42 0.00043 -0.00165 0.00013
F43 0.00126 -0.00090 0.00342
F44 0.00098 0.00272 0.00149
Mo1 -0.00053 0.00431 -0.00291
Mo2 0.00346 0.00547 0.00294
Mo3 0.00081 -0.00101 0.00139
Mo4 -0.00122 0.00204 -0.00706
Mo5 -0.06995 -0.07062 0.11046
Mo6 0.00145 0.00314 -0.00404
Hf1 -0.00100 0.00056 0.00109
Hf2 0.00221 -0.00151 -0.00038

F35 moved by -0.00003 0.01500 0.00000
F1 -0.00653 -0.01088 0.01260
F2 -0.00169 -0.00017 -0.00232
F3 -0.00090 -0.00047 -0.00170
F4 -0.00050 0.00127 0.00030
F5 0.00052 0.00082 -0.00042
F6 -0.00126 0.00405 -0.00013
F7 -0.00392 0.00500 0.00524
F8 -0.00182 -0.00031 -0.00183
F9 0.00034 -0.00176 -0.00007
F10 0.00187 0.00077 -0.00274
F11 -0.00191 0.00010 0.00322
F12 -0.00114 0.00104 -0.00368
F13 0.00208 -0.00178 -0.00198
F14 -0.00084 0.00009 -0.00128
F15 -0.00129 0.00422 0.00069
F16 0.00015 0.00152 0.00004
F17 0.00155 0.02172 -0.01342
F18 0.00083 0.00250 -0.00175
F19 0.00133 0.00249 -0.00264
F20 0.00245 0.00545 -0.00111
F21 -0.00110 0.00356 -0.00013
F22 0.00085 0.00071 0.00041
F23 0.00253 0.00112 0.00186
F24 0.00299 0.00519 0.00171
F25 -0.00039 0.00141 0.00016
F26 -0.00136 -0.00235 -0.00211
F27 -0.00010 -0.00012 -0.00068
F28 0.00062 0.00070 -0.00210
F29 0.00006 -0.00054 0.00010
F30 -0.00004 -0.00078 0.00066
F31 0.00028 -0.00073 -0.00033
F32 0.00045 -0.00170 -0.00057
F33 -0.00009 0.00032 -0.00025
F34 -0.00037 0.00018 -0.00035
F35 -0.07565 -0.13509 0.14926
F36 0.01641 0.00198 -0.00112
F37 0.00028 -0.00024 -0.00013
F38 0.00023 -0.00015 -0.00166
F39 -0.00367 -0.00739 -0.00386
F40 0.00656 0.01593 -0.01138
F41 0.00014 0.00004 -0.00073
F42 0.00098 -0.00237 -0.00147
F43 0.00167 0.00015 0.00466
F44 0.00150 0.00367 0.00325
Mo1 -0.00116 -0.00977 0.00102
Mo2 -0.00539 -0.01712 0.00051
Mo3 0.00095 0.00044 0.00013
Mo4 0.00163 0.00415 0.00722
Mo5 0.06125 0.10390 -0.13491
Mo6 0.00092 0.00364 0.00733
Hf1 -0.00090 -0.00554 -0.00006
Hf2 0.00057 0.00110 -0.00348

F35 moved by 0.00003 -0.01500 0.00000
F1 0.00529 0.01462 -0.01158
F2 0.00044 0.00051 0.00047
F3 0.00197 0.00069 0.00272
F4 -0.00016 0.00053 0.00026
F5 -0.00075 -0.00136 0.00237
F6 0.00186 -0.00497 -0.00039
F7 -0.00124 0.00153 -0.00157
F8 0.00004 0.00020 0.00054
F9 0.00017 -0.00071 -0.00013
F10 0.00229 0.00151 -0.00345
F11 -0.00226 -0.00239 0.00297
F12 -0.00146 0.00056 -0.00402
F13 0.00304 -0.00471 -0.00160
F14 0.00046 0.00045 0.00056
F15 0.00122 -0.00294 -0.00074
F16 -0.00007 -0.00042 -0.00002
F17 -0.00169 -0.02130 0.01218
F18 -0.00089 -0.00122 0.00089
F19 -0.00125 -0.00153 0.00118
F20 -0.00360 -0.00590 0.00016
F21 0.00059 -0.00110 0.00032
F22 0.00063 -0.00096 0.00123
F23 -0.00078 -0.00102 -0.00058
F24 -0.00316 -0.00542 -0.00137
F25 0.00105 -0.00322 -0.00073
F26 -0.00110 -0.00351 -0.00224
F27 -0.00049 0.00103 0.00123
F28 -0.00058 -0.00065 0.00167
F29 -0.00016 -0.00057 -0.00013
F30 0.00010 -0.00051 0.00020
F31 -0.00038 -0.00024 0.00179
F32 -0.00037 0.00039 0.00061
F33 0.00033 0.00022 -0.00172
F34 -0.00111 0.00006 -0.00131
F35 0.07392 0.13622 -0.14592
F36 -0.01578 -0.00260 0.00185
F37 -0.00013 0.00075 0.00082
F38 -0.00052 -0.00041 0.00083
F39 0.00491 0.00693 0.00588
F40 -0.00634 -0.01510 0.01237
F41 -0.00102 -0.00166 0.00279
F42 0.00029 -0.00129 0.00045
F43 0.00091 -0.00179 0.00304
F44 0.00098 0.00215 0.00111
Mo1 -0.00093 0.00913 -0.00463
Mo2 0.00466 0.01276 0.00281
Mo3 0.00115 0.00022 0.00357
Mo4 -0.00080 0.00026 -0.01054
Mo5 -0.06021 -0.11017 0.12847
Mo6 0.00063 0.00235 -0.00624
Hf1 -0.00093 0.00426 0.00135
Hf2 0.00123 0.00034 0.00220

F35 moved by -0.00010 -0.00547 0.01397
F1 -0.01395 0.01631 0.00862
F2 0.00148 0.00065 0.00204
F3 0.00299 0.00055 0.00530
F4 -0.00046 0.00155 0.00076
F5 -0.00104 -0.00178 0.00313
F6 0.00269 -0.00783 -0.00191
F7 -0.00619 0.01092 0.00469
F8 0.00111 0.00013 0.00212
F9 -0.00036 0.00103 0.00061
F10 0.00201 0.00180 -0.00245
F11 -0.00208 -0.00222 0.00235
F12 -0.00078 0.00154 -0.00377
F13 0.00285 -0.00426 -0.00122
F14 0.00117 0.00056 0.00156
F15 0.00141 -0.00351 -0.00132
F16 -0.00031 -0.00069 -0.00027
F17 0.00198 -0.01866 -0.00133
F18 -0.00099 -0.00167 0.00079
F19 -0.00109 -0.00158 0.00080
F20 -0.00472 -0.00640 -0.00134
F21 0.00109 -0.00283 0.00014
F22 0.00063 -0.00129 0.00143
F23 -0.00154 -0.00120 -0.00185
F24 -0.00021 -0.00051 -0.00275
F25 0.00119 -0.00374 -0.00086
F26 -0.00164 -0.00222 -0.00212
F27 -0.00005 -0.00017 0.00158
F28 -0.00136 -0.00189 0.00421
F29 0.00039 -0.00013 0.00055
F30 -0.00007 -0.00041 0.00081
F31 -0.00007 -0.00113 0.00790
F32 -0.00063 0.00090 0.00143
F33 0.00039 0.00050 -0.00177
F34 -0.00065 0.00059 -0.00081
F35 0.14031 0.18160 -0.32623
F36 -0.01407 -0.00248 -0.01220
F37 -0.00041 0.00133 0.00149
F38 -0.00145 -0.00106 0.00338
F39 0.00967 -0.00329 0.02468
F40 -0.01056 -0.01328 0.02878
F41 -0.00171 -0.00276 0.00461
F42 0.00025 -0.00170 0.00128
F43 0.00126 -0.00107 0.00251
F44 0.00047 0.00306 0.00055
Mo1 -0.00086 0.01283 -0.00485
Mo2 0.00503 0.01708 0.01144
Mo3 0.00106 -0.00404 0.00045
Mo4 -0.00139 0.00413 -0.02235
Mo5 -0.11364 -0.16337 0.27151
Mo6 0.00075 0.00371 -0.01438
Hf1 -0.00087 0.00217 0.00195
Hf2 0.00293 -0.00581 0.00029

F35 moved by 0.00010 0.00547 -0.01397
F1 0.01290 -0.01310 -0.00753
F2 -0.00277 -0.00032 -0.00395
F3 -0.00193 -0.00034 -0.00419
F4 -0.00020 0.00025 -0.00019
F5 0.00082 0.00125 -0.00118
F6 -0.00212 0.00697 0.00136
F7 0.00109 -0.00447 -0.00116
F8 -0.00288 -0.00024 -0.00340
F9 0.00088 -0.00352 -0.00080
F10 0.00215 0.00049 -0.00375
F11 -0.00209 -0.00005 0.00383
F12 -0.00182 0.00006 -0.00394
F13 0.00226 -0.00221 -0.00238
F14 -0.00156 -0.00004 -0.00231
F15 -0.00150 0.00487 0.00127
F16 0.00041 0.00181 0.00031
F17 -0.00225 0.01854 0.00086
F18 0.00094 0.00297 -0.00164
F19 0.00122 0.00260 -0.00234
F20 0.00360 0.00607 0.00030
F21 -0.00162 0.00536 0.00007
F22 0.00087 0.00106 0.00022
F23 0.00333 0.00133 0.00313
F24 0.00025 0.00060 0.00312
F25 -0.00054 0.00198 0.00031
F26 -0.00083 -0.00364 -0.00224
F27 -0.00053 0.00107 -0.00106
F28 0.00141 0.00195 -0.00465
F29 -0.00048 -0.00098 -0.00057
F30 0.00012 -0.00090 0.00006
F31 0.00001 0.00018 -0.00636
F32 0.00070 -0.00220 -0.00139
F33 -0.00017 0.00003 -0.00017
F34 -0.00083 -0.00035 -0.00083
F35 -0.15256 -0.19398 0.34591
F36 0.01460 0.00181 0.01339
F37 0.00057 -0.00086 -0.00081
F38 0.00117 0.00050 -0.00425
F39 -0.00891 0.00299 -0.02367
F40 0.01110 0.01429 -0.02903
F41 0.00084 0.00116 -0.00259
F42 0.00104 -0.00198 -0.00233
F43 0.00133 -0.00056 0.00519
F44 0.00200 0.00277 0.00380
Mo1 -0.00125 -0.01365 0.00116
Mo2 -0.00592 -0.02182 -0.00790
Mo3 0.00104 0.00473 0.00317
Mo4 0.00220 0.00030 0.01906
Mo5 0.12517 0.17116 -0.29342
Mo6 0.00081 0.00236 0.01570
Hf1 -0.00096 -0.00352 -0.00063
Hf2 -0.00114 0.00723 -0.00154

F38 moved by 0.01500 0.00000 0.00001
F1 0.00057 0.00045 -0.00185
F2 0.02450 0.01441 -0.00732
F3 0.00067 0.00058 0.00036
F4 -0.00061 0.00238 0.00066
F5 -0.00012 -0.00007 0.00112
F6 0.00022 -0.00022 -0.00064
F7 -0.00247 0.00308 0.00136
F8 -0.00065 0.00035 -0.00048
F9 0.00315 0.00085 0.00038
F10 0.00199 0.00126 -0.00270
F11 -0.00188 -0.00104 0.00253
F12 -0.00137 0.00036 -0.00393
F13 0.00331 -0.00435 -0.00316
F14 -0.00699 -0.00491 0.01256
F15 -0.00009 0.00081 -0.00035
F16 0.00012 0.00062 0.00008
F17 0.00053 -0.00133 -0.00100
F18 -0.00014 0.00048 -0.00025
F19 0.00048 0.00107 -0.00196
F20 -0.00111 -0.00014 -0.00137
F21 -0.00041 0.00160 0.00049
F22 0.00094 0.00005 0.00113
F23 0.00043 0.00011 -0.00002
F24 0.00045 0.00067 -0.00113
F25 0.00017 -0.00042 -0.00023
F26 -0.00134 -0.00338 -0.00237
F27 -0.00054 0.00174 0.00024
F28 0.00046 0.00113 -0.00084
F29 0.00100 -0.00014 0.00096
F30 0.00118 0.00189 0.00125
F31 0.00031 0.00016 -0.00002
F32 -0.00031 0.00042 0.00021
F33 0.00053 0.00105 -0.00167
F34 0.00024 0.00143 -0.00053
F35 0.00106 0.00118 -0.00228
F36 -0.00033 -0.00059 -0.00029
F37 0.00689 -0.00594 -0.01515
F38 -0.10603 -0.07255 0.13108
F39 0.00122 -0.00007 0.00167
F40 0.00131 -0.00099 -0.00171
F41 0.01435 0.00559 -0.00783
F42 -0.00728 -0.00271 0.00349
F43 0.00108 -0.00114 0.00361
F44 0.00132 0.00249 0.00192
Mo1 -0.00091 -0.00142 -0.00294
Mo2 -0.00012 -0.00389 0.00661
Mo3 -0.00239 -0.00730 0.00022
Mo4 -0.00020 -0.00274 -0.00050
Mo5 -0.00360 0.00016 0.00515
Mo6 0.07095 0.06631 -0.11685
Hf1 -0.00162 0.00111 0.00257
Hf2 0.00107 0.00155 -0.00029

F38 moved by -0.01500 0.00000 -0.00001
F1 -0.00185 0.00323 0.00290
F2 -0.02518 -0.01344 0.00511
F3 0.00039 -0.00037 0.00067
F4 -0.00004 -0.00060 -0.00010
F5 -0.00011 -0.00046 0.00084
F6 0.00036 -0.00068 0.00011
F7 -0.00264 0.00339 0.00223
F8 -0.00113 -0.00046 -0.00081
F9 -0.00266 -0.00349 -0.00055
F10 0.00217 0.00101 -0.00348
F11 -0.00229 -0.00125 0.00365
F12 -0.00122 0.00125 -0.00378
F13 0.00180 -0.00211 -0.00042
F14 0.00667 0.00543 -0.01338
F15 0.00000 0.00051 0.00032
F16 -0.00003 0.00048 -0.00005
F17 -0.00069 0.00084 0.00031
F18 0.00008 0.00082 -0.00061
F19 -0.00037 -0.00009 0.00049
F20 0.00005 -0.00007 0.00035
F21 -0.00010 0.00088 -0.00030
F22 0.00054 -0.00030 0.00051
F23 0.00136 0.00000 0.00132
F24 -0.00050 -0.00072 0.00158
F25 0.00049 -0.00138 -0.00033
F26 -0.00114 -0.00246 -0.00199
F27 -0.00003 -0.00085 0.00030
F28 -0.00042 -0.00108 0.00040
F29 -0.00111 -0.00097 -0.00100
F30 -0.00112 -0.00324 -0.00040
F31 -0.00043 -0.00116 0.00153
F32 0.00040 -0.00176 -0.00017
F33 -0.00030 -0.00053 -0.00027
F34 -0.00172 -0.00118 -0.00112
F35 -0.00019 0.00043 0.00024
F36 0.00071 0.00005 0.00103
F37 -0.00673 0.00633 0.01551
F38 0.10609 0.07008 -0.12847
F39 0.00005 -0.00026 0.00023
F40 -0.00103 0.00156 0.00261
F41 -0.01503 -0.00735 0.01011
F42 0.00856 -0.00111 -0.00441
F43 0.00152 -0.00048 0.00409
F44 0.00115 0.00336 0.00243
Mo1 -0.00119 0.00075 -0.00070
Mo2 -0.00073 -0.00058 -0.00333
Mo3 0.00448 0.00810 0.00342
Mo4 0.00105 0.00727 -0.00283
Mo5 0.00209 -0.00617 -0.00640
Mo6 -0.07059 -0.05852 0.11490
Hf1 -0.00020 -0.00248 -0.00126
Hf2 0.00075 -0.00020 -0.00102

F38 moved by -0.00003 0.01500 0.00000
F1 0.00071 -0.00056 -0.00148
F2 0.01414 0.00110 -0.00249
F3 0.00070 0.00092 0.00016
F4 -0.00133 0.00418 0.00098
F5 0.00008 0.00050 0.00091
F6 0.00042 -0.00067 -0.00093
F7 -0.00270 0.00368 0.00158
F8 -0.00092 0.00086 -0.00074
F9 -0.00104 0.00318 0.00007
F10 0.00192 0.00165 -0.00222
F11 -0.00199 -0.00106 0.00276
F12 -0.00123 0.00069 -0.00337
F13 0.00289 -0.00436 -0.00263
F14 -0.00403 -0.00718 -0.00390
F15 0.00004 0.00061 -0.00053
F16 0.00038 0.00095 0.00031
F17 0.00022 -0.00124 -0.00069
F18 -0.00010 0.00072 -0.00018
F19 0.00068 0.00118 -0.00263
F20 -0.00135 -0.00031 -0.00169
F21 -0.00072 0.00269 0.00094
F22 0.00136 0.00056 0.00157
F23 0.00013 0.00000 -0.00045
F24 0.00070 0.00080 -0.00186
F25 -0.00017 0.00070 -0.00007
F26 -0.00113 -0.00342 -0.00203
F27 -0.00103 0.00241 0.00004
F28 0.00082 0.00170 -0.00144
F29 0.00139 0.00054 0.00113
F30 0.00258 0.00388 0.00167
F31 0.00058 0.00066 -0.00050
F32 -0.00076 0.00158 0.00042
F33 0.00120 0.00192 -0.00272
F34 0.00155 0.00439 -0.00117
F35 0.00073 0.00094 -0.00182
F36 -0.00028 -0.00074 -0.00018
F37 -0.00545 -0.01183 0.01172
F38 -0.07247 -0.12528 0.14344
F39 0.00006 -0.00093 0.00057
F40 -0.00115 0.00057 0.00292
F41 0.00380 0.01479 -0.00753
F42 0.00266 0.02413 -0.01678
F43 0.00116 -0.00103 0.00386
F44 0.00133 0.00272 0.00215
Mo1 -0.00118 -0.00549 -0.00422
Mo2 -0.00036 -0.00324 0.00925
Mo3 -0.00323 -0.01390 0.00099
Mo4 0.00041 -0.00648 0.00108
Mo5 -0.00105 0.00309 0.00227
Mo6 0.06125 0.09834 -0.12632
Hf1 -0.00125 0.00115 0.00150
Hf2 0.00103 -0.00006 -0.00172

F38 moved by 0.00003 -0.01500 0.00000
F1 -0.00199 0.00425 0.00249
F2 -0.01522 -0.00086 0.00062
F3 0.00036 -0.00071 0.00086
F4 0.00069 -0.00243 -0.00042
F5 -0.00031 -0.00105 0.00106
F6 0.00016 -0.00022 0.00039
F7 -0.00242 0.00279 0.00201
F8 -0.00088 -0.00097 -0.00057
F9 0.00158 -0.00569 -0.00025
F10 0.00225 0.00062 -0.00398
F11 -0.00218 -0.00122 0.00343
F12 -0.00136 0.00094 -0.00434
F13 0.00222 -0.00209 -0.00094
F14 0.00364 0.00762 0.00335
F15 -0.00012 0.00071 0.00049
F16 -0.00028 0.00015 -0.00028
F17 -0.00037 0.00074 0.00000
F18 0.00004 0.00057 -0.00068
F19 -0.00057 -0.00020 0.00116
F20 0.00029 0.00010 0.00068
F21 0.00022 -0.00024 -0.00075
F22 0.00013 -0.00081 0.00009
F23 0.00166 0.00012 0.00175
F24 -0.00075 -0.00085 0.00231
F25 0.00084 -0.00251 -0.00049
F26 -0.00135 -0.00241 -0.00232
F27 0.00045 -0.00154 0.00049
F28 -0.00078 -0.00166 0.00101
F29 -0.00151 -0.00166 -0.00117
F30 -0.00262 -0.00535 -0.00088
F31 -0.00069 -0.00166 0.00200
F32 0.00084 -0.00292 -0.00038
F33 -0.00100 -0.00141 0.00080
F34 -0.00311 -0.00434 -0.00043
F35 0.00014 0.00068 -0.00024
F36 0.00066 0.00021 0.00090
F37 0.00566 0.01239 -0.01109
F38 0.06997 0.12456 -0.13966
F39 0.00118 0.00059 0.00128
F40 0.00141 0.00005 -0.00203
F41 -0.00480 -0.01622 0.00982
F42 -0.00137 -0.02670 0.01509
F43 0.00144 -0.00058 0.00384
F44 0.00114 0.00313 0.00221
Mo1 -0.00092 0.00488 0.00054
Mo2 -0.00050 -0.00124 -0.00601
Mo3 0.00543 0.01471 0.00265
Mo4 0.00046 0.01101 -0.00437
Mo5 -0.00049 -0.00912 -0.00338
Mo6 -0.05749 -0.09305 0.12312
Hf1 -0.00056 -0.00254 -0.00020
Hf2 0.00078 0.00140 0.00044

F38 moved by -0.00010 -0.00547 0.01397
F1 -0.00386 0.00501 0.00642
F2 -0.01531 -0.00154 -0.01335
F3 0.00021 -0.00118 0.00097
F4 0.00082 -0.00297 -0.00100
F5 -0.00006 -0.00064 0.00043
F6 0.00050 -0.00130 0.00081
F7 -0.00285 0.00378 0.00312
F8 -0.00117 -0.00128 -0.00084
F9 0.00240 -0.00843 -0.00176
F10 0.00224 0.00080 -0.00401
F11 -0.00261 -0.00137 0.00465
F12 -0.00099 0.00189 -0.00381
F13 0.00131 -0.00024 0.00147
F14 0.00788 -0.00152 0.02237
F15 0.00002 0.00023 0.00097
F16 -0.00014 0.00045 -0.00015
F17 -0.00148 0.00299 0.00146
F18 0.00026 0.00121 -0.00097
F19 -0.00150 -0.00154 0.00382
F20 0.00091 -0.00010 0.00181
F21 -0.00019 0.00094 -0.00087
F22 0.00000 -0.00062 -0.00020
F23 0.00215 -0.00015 0.00257
F24 -0.00157 -0.00221 0.00437
F25 0.00065 -0.00194 -0.00039
F26 -0.00127 -0.00118 -0.00148
F27 0.00102 -0.00345 0.00026
F28 -0.00092 -0.00220 0.00096
F29 -0.00228 -0.00184 -0.00242
F30 -0.00014 -0.00108 -0.00259
F31 -0.00106 -0.00228 0.00292
F32 0.00108 -0.00360 -0.00051
F33 -0.00083 -0.00143 0.00034
F34 -0.00420 -0.00487 -0.00173
F35 -0.00105 -0.00040 0.00262
F36 0.00215 0.00088 0.00272
F37 -0.01228 0.01431 0.00770
F38 0.14111 0.17150 -0.32364
F39 0.00479 0.00194 0.00492
F40 -0.00140 0.00250 0.00283
F41 -0.00965 -0.01730 0.02824
F42 0.00246 -0.02301 -0.00052
F43 0.00191 0.00017 0.00455
F44 0.00107 0.00419 0.00295
Mo1 -0.00082 0.00141 0.00154
Mo2 -0.00041 0.00352 -0.01363
Mo3 0.00576 0.01863 0.01115
Mo4 0.00071 0.01560 -0.00460
Mo5 0.00120 -0.01271 -0.01663
Mo6 -0.11563 -0.14143 0.27322
Hf1 0.00015 -0.00628 -0.00514
Hf2 0.00086 -0.00190 -0.00190

F38 moved by 0.00010 0.00547 -0.01397
F1 0.00249 -0.00132 -0.00523
F2 0.01423 0.00175 0.01195
F3 0.00086 0.00142 0.00006
F4 -0.00149 0.00480 0.00156
F5 -0.00017 0.00011 0.00153
F6 0.00008 0.00041 -0.00136
F7 -0.00227 0.00269 0.00047
F8 -0.00060 0.00118 -0.00043
F9 -0.00190 0.00600 0.00155
F10 0.00192 0.00148 -0.00215
F11 -0.00155 -0.00091 0.00151
F12 -0.00160 -0.00027 -0.00388
F13 0.00382 -0.00627 -0.00507
F14 -0.00872 0.00205 -0.02392
F15 -0.00010 0.00107 -0.00102
F16 0.00023 0.00066 0.00018
F17 0.00132 -0.00348 -0.00215
F18 -0.00031 0.00008 0.00010
F19 0.00163 0.00254 -0.00535
F20 -0.00199 -0.00012 -0.00286
F21 -0.00032 0.00152 0.00106
F22 0.00148 0.00038 0.00186
F23 -0.00039 0.00026 -0.00130
F24 0.00154 0.00218 -0.00397
F25 0.00001 0.00015 -0.00018
F26 -0.00119 -0.00467 -0.00286
F27 -0.00162 0.00439 0.00029
F28 0.00096 0.00226 -0.00137
F29 0.00220 0.00075 0.00239
F30 0.00027 -0.00009 0.00340
F31 0.00096 0.00131 -0.00144
F32 -0.00101 0.00232 0.00056
F33 0.00108 0.00199 -0.00233
F34 0.00268 0.00504 0.00007
F35 0.00192 0.00202 -0.00468
F36 -0.00177 -0.00141 -0.00200
F37 0.01264 -0.01424 -0.00695
F38 -0.15471 -0.18493 0.34440
F39 -0.00350 -0.00225 -0.00303
F40 0.00171 -0.00192 -0.00205
F41 0.00898 0.01627 -0.02725
F42 -0.00130 0.01980 -0.00029
F43 0.00068 -0.00180 0.00315
F44 0.00140 0.00164 0.00141
Mo1 -0.00129 -0.00210 -0.00518
Mo2 -0.00044 -0.00801 0.01710
Mo3 -0.00370 -0.01820 -0.00733
Mo4 0.00013 -0.01126 0.00123
Mo5 -0.00274 0.00661 0.01558
Mo6 0.13050 0.15990 -0.29279
Hf1 -0.00199 0.00499 0.00647
Hf2 0.00096 0.00324 0.00055

Mo1 moved by 0.01500 0.00000 0.00001
F1 -0.00118 0.00202 0.00068
F2 0.00074 0.00102 0.00050
F3 0.00013 0.00012 0.00012
F4 -0.00405 0.00675 -0.00035
F5 0.07267 0.05805 -0.11119
F6 0.00066 -0.00096 -0.00043
F7 -0.00247 0.00349 0.00204
F8 -0.00345 -0.00035 -0.00498
F9 -0.00039 -0.00086 0.00007
F10 0.00234 0.00110 -0.00298
F11 -0.00720 -0.00118 0.00521
F12 -0.00163 0.00084 -0.00393
F13 0.00231 -0.00317 -0.00185
F14 -0.00005 0.00025 -0.00025
F15 0.00193 -0.00247 -0.00072
F16 0.23201 0.05884 0.15032
F17 -0.00361 0.00546 -0.00080
F18 0.07211 0.05773 -0.10519
F19 0.00032 0.00039 -0.00081
F20 -0.00045 -0.00020 -0.00047
F21 0.07121 -0.11718 -0.03778
F22 0.22684 0.05693 0.13707
F23 0.00215 0.00071 0.00197
F24 0.00006 -0.00025 0.00054
F25 0.06961 -0.11512 -0.03397
F26 -0.00111 -0.00267 -0.00225
F27 -0.00081 0.00056 0.00042
F28 -0.00283 -0.00019 0.00181
F29 -0.00249 -0.00194 -0.00078
F30 -0.00040 -0.00062 0.00047
F31 -0.00074 -0.00036 0.00074
F32 -0.00140 0.00099 0.00117
F33 -0.00321 -0.00375 0.00235
F34 -0.00303 0.00077 -0.00226
F35 -0.00008 0.00070 -0.00087
F36 -0.00224 -0.00181 -0.00036
F37 0.00044 -0.00013 0.00027
F38 -0.00001 -0.00041 -0.00022
F39 -0.00176 0.00044 -0.00052
F40 -0.00330 -0.00403 0.00377
F41 -0.00020 -0.00090 0.00100
F42 0.00273 -0.00443 -0.00110
F43 0.00300 0.00076 0.00028
F44 0.00100 0.00331 0.00393
Mo1 -0.74998 0.00257 -0.00140
Mo2 -0.00436 -0.00010 0.00017
Mo3 0.01574 -0.00116 0.00062
Mo4 0.01004 0.00101 0.00077
Mo5 0.01398 -0.00371 -0.00215
Mo6 -0.00337 0.00428 -0.00116
Hf1 0.00508 -0.00058 0.00442
Hf2 -0.00133 -0.00056 -0.00192

Mo1 moved by -0.01500 0.00000 -0.00001
F1 -0.00010 0.00165 0.00036
F2 -0.00198 -0.00067 -0.00234
F3 0.00093 0.00009 0.00090
F4 0.00339 -0.00503 0.00092
F5 -0.07402 -0.05715 0.11044
F6 -0.00008 0.00008 -0.00011
F7 -0.00265 0.00298 0.00155
F8 0.00164 0.00023 0.00369
F9 0.00090 -0.00163 -0.00027
F10 0.00182 0.00117 -0.00320
F11 0.00303 -0.00110 0.00095
F12 -0.00097 0.00078 -0.00376
F13 0.00281 -0.00331 -0.00173
F14 -0.00034 0.00028 -0.00048
F15 -0.00201 0.00382 0.00069
F16 -0.21566 -0.05252 -0.13669
F17 0.00347 -0.00590 0.00010
F18 -0.07102 -0.05779 0.10677
F19 -0.00021 0.00061 -0.00069
F20 -0.00062 -0.00001 -0.00055
F21 -0.07300 0.11696 0.03714
F22 -0.24275 -0.06288 -0.14918
F23 -0.00038 -0.00060 -0.00070
F24 -0.00011 0.00021 -0.00012
F25 -0.06760 0.11553 0.03405
F26 -0.00136 -0.00318 -0.00210
F27 0.00022 0.00034 0.00012
F28 0.00287 0.00024 -0.00221
F29 0.00240 0.00083 0.00076
F30 0.00046 -0.00069 0.00040
F31 0.00062 -0.00063 0.00075
F32 0.00147 -0.00230 -0.00110
F33 0.00345 0.00424 -0.00427
F34 0.00154 -0.00054 0.00062
F35 0.00095 0.00092 -0.00119
F36 0.00262 0.00129 0.00108
F37 -0.00029 0.00063 0.00042
F38 -0.00028 -0.00015 -0.00063
F39 0.00303 -0.00076 0.00239
F40 0.00358 0.00464 -0.00296
F41 -0.00067 -0.00071 0.00105
F42 -0.00146 0.00074 0.00005
F43 -0.00039 -0.00238 0.00745
F44 0.00146 0.00253 0.00040
Mo1 0.74894 -0.00234 -0.00168
Mo2 0.00354 -0.00442 0.00317
Mo3 -0.01365 0.00195 0.00300
Mo4 -0.00916 0.00344 -0.00416
Mo5 -0.01554 -0.00241 0.00102
Mo6 0.00489 0.00176 0.00233
Hf1 -0.00693 -0.00076 -0.00308
Hf2 0.00317 0.00192 0.00059

Mo1 moved by -0.00003 0.01500 0.00000
F1 0.00494 -0.01410 -0.00164
F2 -0.00593 -0.00532 -0.00748
F3 0.00066 0.00089 0.00022
F4 0.00494 -0.01054 0.00383
F5 0.06208 0.09057 -0.12018
F6 0.00377 -0.01085 -0.00342
F7 -0.00448 0.00758 0.00688
F8 0.00111 0.00261 0.00031
F9 0.00582 -0.01764 -0.00218
F10 0.00035 0.00103 0.00374
F11 0.00140 0.00558 -0.00851
F12 0.00062 0.00297 -0.00212
F13 0.00273 -0.00356 -0.00391
F14 -0.00428 -0.00356 -0.00480
F15 0.00374 -0.01212 -0.00748
F16 0.05826 0.04392 0.03906
F17 0.00489 -0.01081 0.00300
F18 0.06285 0.09541 -0.12272
F19 0.00135 0.00017 -0.00498
F20 -0.00442 -0.00381 -0.00438
F21 -0.11999 0.28167 0.07957
F22 0.06603 0.04651 0.04204
F23 -0.00399 -0.00483 -0.00549
F24 -0.00104 -0.00497 -0.00006
F25 -0.13388 0.32071 0.08725
F26 -0.00247 -0.00100 -0.00189
F27 -0.00050 0.00171 -0.00026
F28 0.00324 0.00591 -0.00800
F29 0.00130 -0.00450 0.00444
F30 -0.00482 -0.00952 0.01116
F31 -0.00010 0.00022 0.00170
F32 -0.00302 0.00692 0.00331
F33 -0.00777 -0.01369 0.01287
F34 0.00059 -0.00637 0.00155
F35 -0.00420 -0.00866 0.00945
F36 0.00116 -0.00422 0.00453
F37 0.00374 -0.01074 -0.00285
F38 -0.00123 -0.00548 -0.00056
F39 0.00178 -0.00660 0.00320
F40 -0.00751 -0.01397 0.01448
F41 0.00092 -0.00070 -0.00363
F42 0.00448 -0.01547 -0.00872
F43 0.00444 0.00420 0.00607
F44 0.00144 0.00687 0.00679
Mo1 0.00360 -0.88631 -0.00040
Mo2 0.00078 0.03650 0.02741
Mo3 -0.00052 0.06387 -0.03249
Mo4 -0.00068 -0.01665 0.00104
Mo5 -0.00176 0.05998 -0.03430
Mo6 0.00200 0.04302 0.02844
Hf1 -0.00403 -0.01473 0.00983
Hf2 0.00158 -0.00811 -0.01969

Mo1 moved by 0.00003 -0.01500 0.00000
F1 -0.00622 0.01772 0.00265
F2 0.00469 0.00570 0.00567
F3 0.00038 -0.00069 0.00078
F4 -0.00556 0.01234 -0.00319
F5 -0.06052 -0.09198 0.11866
F6 -0.00319 0.00996 0.00287
F7 -0.00064 -0.00112 -0.00331
F8 -0.00294 -0.00273 -0.00165
F9 -0.00531 0.01520 0.00200
F10 0.00380 0.00126 -0.00989
F11 -0.00558 -0.00780 0.01469
F12 -0.00321 -0.00135 -0.00555
F13 0.00237 -0.00288 0.00034
F14 0.00390 0.00409 0.00408
F15 -0.00384 0.01341 0.00737
F16 -0.05988 -0.04461 -0.04020
F17 -0.00507 0.01029 -0.00375
F18 -0.06489 -0.09333 0.12574
F19 -0.00122 0.00084 0.00347
F20 0.00335 0.00360 0.00334
F21 0.13220 -0.30081 -0.08788
F22 -0.06290 -0.04477 -0.03934
F23 0.00574 0.00491 0.00672
F24 0.00101 0.00494 0.00045
F25 0.12158 -0.29910 -0.07945
F26 0.00000 -0.00484 -0.00245
F27 -0.00007 -0.00085 0.00078
F28 -0.00318 -0.00589 0.00755
F29 -0.00139 0.00339 -0.00444
F30 0.00487 0.00822 -0.01027
F31 0.00001 -0.00119 -0.00025
F32 0.00308 -0.00821 -0.00325
F33 0.00789 0.01409 -0.01469
F34 -0.00203 0.00659 -0.00315
F35 0.00508 0.01027 -0.01152
F36 -0.00078 0.00369 -0.00383
F37 -0.00358 0.01121 0.00354
F38 0.00093 0.00489 -0.00025
F39 -0.00057 0.00629 -0.00138
F40 0.00790 0.01465 -0.01375
F41 -0.00181 -0.00092 0.00570
F42 -0.00318 0.01183 0.00776
F43 -0.00183 -0.00583 0.00168
F44 0.00104 -0.00104 -0.00244
Mo1 -0.00521 0.88371 -0.00339
Mo2 -0.00162 -0.04098 -0.02391
Mo3 0.00262 -0.06310 0.03584
Mo4 0.00157 0.02115 -0.00417
Mo5 0.00019 -0.06604 0.03338
Mo6 -0.00045 -0.03698 -0.02741
Hf1 0.00219 0.01331 -0.00864
Hf2 0.00025 0.00948 0.01832

Mo1 moved by -0.00010 -0.00547 0.01397
F1 -0.00476 0.01317 0.00415
F2 0.00054 -0.00018 0.00081
F3 -0.00556 -0.00215 -0.00708
F4 -0.00725 0.02194 0.00368
F5 -0.12736 -0.13933 0.27320
F6 0.00090 -0.00190 -0.00211
F7 -0.00296 0.00675 -0.00417
F8 -0.01159 -0.00316 -0.01313
F9 -0.00372 0.01017 0.00353
F10 0.00705 0.00759 -0.01774
F11 0.00223 -0.00668 -0.00882
F12 -0.00044 0.00409 -0.01296
F13 0.00541 -0.00989 -0.00703
F14 -0.00127 -0.00089 -0.00181
F15 0.00288 -0.00740 -0.00104
F16 0.12761 0.02337 0.11082
F17 -0.00770 0.02071 0.00328
F18 -0.13892 -0.15428 0.29190
F19 -0.00009 -0.00134 -0.00159
F20 -0.00197 -0.00148 -0.00234
F21 0.00625 -0.02437 0.02117
F22 0.11778 0.01980 0.10262
F23 0.00173 -0.00049 0.00205
F24 -0.00065 -0.00026 0.00248
F25 0.01385 -0.04157 0.01553
F26 -0.00451 -0.00204 -0.00941
F27 0.00243 -0.00645 -0.00490
F28 0.00429 0.00024 -0.01246
F29 0.00302 0.00546 0.00040
F30 0.00278 0.00483 -0.00513
F31 0.00489 0.00542 -0.01209
F32 0.00156 -0.00223 -0.00677
F33 0.00115 0.00429 0.00323
F34 0.00280 0.00471 0.00309
F35 0.00314 0.00688 -0.00680
F36 0.00371 0.00625 0.00107
F37 0.00041 -0.00064 -0.00096
F38 -0.00079 -0.00061 0.00211
F39 0.00429 0.00448 0.00494
F40 0.00147 0.00474 0.00422
F41 -0.00052 -0.00244 0.00073
F42 0.00309 -0.00870 -0.00137
F43 -0.00158 -0.00016 -0.01139
F44 -0.00248 0.00521 -0.00945
Mo1 0.00374 0.32444 -0.81969
Mo2 -0.00229 0.01030 0.00337
Mo3 0.00041 -0.05457 -0.00833
Mo4 0.00323 0.01076 0.05640
Mo5 -0.00166 -0.05883 -0.01058
Mo6 -0.00141 0.01397 0.00011
Hf1 -0.00239 0.01078 0.04061
Hf2 -0.00078 -0.01829 0.04364

Mo1 moved by 0.00010 0.00547 -0.01397
F1 0.00348 -0.00952 -0.00311
F2 -0.00180 0.00052 -0.00267
F3 0.00663 0.00237 0.00811
F4 0.00667 -0.02033 -0.00317
F5 0.14130 0.15128 -0.29330
F6 -0.00033 0.00102 0.00159
F7 -0.00215 -0.00027 0.00775
F8 0.00991 0.00309 0.01192
F9 0.00423 -0.01263 -0.00374
F10 -0.00288 -0.00533 0.01158
F11 -0.00640 0.00432 0.01502
F12 -0.00215 -0.00249 0.00525
F13 -0.00028 0.00338 0.00343
F14 0.00088 0.00141 0.00107
F15 -0.00296 0.00873 0.00103
F16 -0.12395 -0.02023 -0.11121
F17 0.00746 -0.02102 -0.00391
F18 0.12492 0.14259 -0.27085
F19 0.00019 0.00232 0.00011
F20 0.00092 0.00127 0.00133
F21 -0.00837 0.03044 -0.02018
F22 -0.11909 -0.02180 -0.10020
F23 0.00005 0.00060 -0.00076
F24 0.00061 0.00021 -0.00205
F25 -0.01163 0.03608 -0.01647
F26 0.00203 -0.00381 0.00504
F27 -0.00301 0.00737 0.00544
F28 -0.00426 -0.00013 0.01205
F29 -0.00317 -0.00662 -0.00046
F30 -0.00270 -0.00612 0.00595
F31 -0.00499 -0.00639 0.01355
F32 -0.00152 0.00095 0.00686
F33 -0.00089 -0.00373 -0.00527
F34 -0.00429 -0.00447 -0.00474
F35 -0.00228 -0.00528 0.00479
F36 -0.00328 -0.00673 -0.00031
F37 -0.00025 0.00112 0.00163
F38 0.00051 0.00004 -0.00297
F39 -0.00302 -0.00482 -0.00306
F40 -0.00121 -0.00422 -0.00328
F41 -0.00035 0.00084 0.00130
F42 -0.00180 0.00501 0.00030
F43 0.00411 -0.00149 0.01901
F44 0.00496 0.00062 0.01376
Mo1 -0.00678 -0.32477 0.81537
Mo2 0.00146 -0.01483 -0.00013
Mo3 0.00166 0.05536 0.01223
Mo4 -0.00244 -0.00642 -0.05982
Mo5 0.00013 0.05272 0.00912
Mo6 0.00294 -0.00789 0.00116
Hf1 0.00059 -0.01200 -0.03922
Hf2 0.00260 0.01964 -0.04489

Mo2 moved by 0.01500 0.00000 0.00001
F1 -0.00431 0.00790 0.00013
F2 -0.00037 0.00026 -0.00070
F3 -0.00213 -0.00276 -0.00307
F4 -0.00087 0.00099 0.00042
F5 0.00010 -0.00038 0.00093
F6 0.07178 -0.11406 -0.03803
F7 -0.00232 0.00335 0.00180
F8 -0.00135 -0.00040 -0.00097
F9 -0.00128 0.00043 0.00112
F10 0.00217 0.00102 -0.00316
F11 -0.00743 -0.00827 0.00570
F12 -0.00148 0.00083 -0.00388
F13 -0.00261 0.00396 -0.00478
F14 0.00105 0.00067 0.00127
F15 0.06983 -0.11446 -0.03511
F16 0.00129 0.00136 0.00142
F17 -0.00059 -0.00003 -0.00026
F18 0.00017 0.00053 -0.00035
F19 0.07276 0.05833 -0.10454
F20 0.24099 0.06403 0.15261
F21 0.00013 0.00088 0.00002
F22 0.00087 -0.00014 0.00090
F23 0.22418 0.05138 0.14257
F24 0.07250 0.05810 -0.11014
F25 0.00213 -0.00323 -0.00066
F26 -0.00148 -0.00489 -0.00211
F27 -0.00300 0.00176 0.00133
F28 -0.00049 0.00002 -0.00005
F29 -0.00043 -0.00051 -0.00040
F30 -0.00062 -0.00050 0.00038
F31 -0.00158 -0.00099 0.00279
F32 -0.00053 -0.00111 0.00002
F33 -0.00271 0.00003 0.00095
F34 -0.00332 -0.00023 -0.00510
F35 -0.00345 -0.00426 0.00289
F36 -0.00230 0.00023 -0.00115
F37 0.00021 0.00054 0.00042
F38 0.00016 -0.00020 -0.00039
F39 -0.00172 -0.00166 0.00031
F40 -0.00049 0.00025 0.00072
F41 0.00120 0.00042 -0.00042
F42 0.00082 -0.00174 -0.00054
F43 0.00111 0.00076 0.00248
F44 0.00099 0.00305 0.00214
Mo1 -0.00501 0.00089 -0.00339
Mo2 -0.76306 -0.00400 -0.00487
Mo3 0.01067 -0.00078 0.00453
Mo4 0.01006 0.00566 -0.00016
Mo5 0.01467 -0.00360 -0.00281
Mo6 -0.00296 0.00111 -0.00093
Hf1 0.01830 -0.00139 -0.00016
Hf2 -0.00027 0.00079 0.00026

Mo2 moved by -0.01500 0.00000 -0.00001
F1 0.00302 -0.00429 0.00092
F2 -0.00089 0.00008 -0.00117
F3 0.00323 0.00296 0.00411
F4 0.00021 0.00080 0.00015
F5 -0.00033 -0.00016 0.00103
F6 -0.06999 0.11567 0.03833
F7 -0.00280 0.00313 0.00178
F8 -0.00043 0.00029 -0.00031
F9 0.00179 -0.00289 -0.00129
F10 0.00200 0.00126 -0.00303
F11 0.00323 0.00606 0.00043
F12 -0.00111 0.00080 -0.00383
F13 0.00776 -0.01036 0.00118
F14 -0.00145 -0.00014 -0.00202
F15 -0.07090 0.11294 0.03420
F16 -0.00118 -0.00025 -0.00138
F17 0.00044 -0.00047 -0.00043
F18 -0.00023 0.00076 -0.00050
F19 -0.07176 -0.05890 0.10585
F20 -0.22505 -0.05833 -0.13991
F21 -0.00064 0.00160 0.00018
F22 0.00061 -0.00010 0.00075
F23 -0.23928 -0.05617 -0.15537
F24 -0.07367 -0.05680 0.10799
F25 -0.00147 0.00141 0.00008
F26 -0.00101 -0.00095 -0.00225
F27 0.00242 -0.00088 -0.00082
F28 0.00053 0.00003 -0.00038
F29 0.00033 -0.00060 0.00037
F30 0.00068 -0.00080 0.00048
F31 0.00148 -0.00001 -0.00132
F32 0.00061 -0.00021 0.00002
F33 0.00294 0.00050 -0.00287
F34 0.00180 0.00046 0.00344
F35 0.00432 0.00581 -0.00489
F36 0.00267 -0.00078 0.00188
F37 -0.00006 -0.00005 0.00026
F38 -0.00045 -0.00036 -0.00046
F39 0.00299 0.00132 0.00156
F40 0.00077 0.00030 0.00014
F41 -0.00208 -0.00203 0.00249
F42 0.00046 -0.00193 -0.00050
F43 0.00150 -0.00237 0.00522
F44 0.00148 0.00281 0.00221
Mo1 0.00289 -0.00154 -0.00027
Mo2 0.76210 -0.00096 0.00837
Mo3 -0.00853 0.00145 -0.00091
Mo4 -0.00926 -0.00116 -0.00315
Mo5 -0.01622 -0.00232 0.00158
Mo6 0.00454 0.00492 0.00208
Hf1 -0.02012 -0.00009 0.00153
Hf2 0.00209 0.00054 -0.00156

Mo2 moved by -0.00003 0.01500 0.00000
F1 0.00426 -0.00767 0.00420
F2 0.00243 0.00151 0.00273
F3 -0.00814 -0.00358 -0.00883
F4 -0.00067 0.00231 -0.00018
F5 0.00158 -0.00042 -0.00424
F6 -0.13097 0.30674 0.09657
F7 0.00168 -0.01059 -0.00373
F8 -0.00535 -0.00176 -0.00601
F9 -0.00268 0.00636 0.00338
F10 0.00022 -0.00357 0.00055
F11 -0.00920 -0.01645 0.01282
F12 -0.00624 -0.00835 0.00144
F13 0.00728 -0.00782 0.00806
F14 0.00421 0.00283 0.00527
F15 -0.11703 0.27472 0.07347
F16 -0.00562 -0.00507 -0.00714
F17 0.00549 -0.01572 -0.00236
F18 -0.00102 -0.00435 -0.00089
F19 0.06517 0.09842 -0.12189
F20 0.06816 0.04503 0.04518
F21 0.00331 -0.00927 -0.00308
F22 -0.00367 -0.00373 -0.00368
F23 0.05628 0.03987 0.03742
F24 0.06225 0.08883 -0.12232
F25 0.00369 -0.01395 -0.00747
F26 0.00448 -0.01374 0.00390
F27 0.00084 -0.00004 -0.00472
F28 0.00246 0.00213 -0.00739
F29 0.00033 0.00031 0.00014
F30 -0.00021 -0.00011 0.00132
F31 0.00251 -0.00153 -0.00695
F32 0.00280 -0.00779 -0.00334
F33 0.00314 0.00602 -0.00869
F34 0.00150 0.00291 0.00051
F35 -0.00726 -0.01420 0.01402
F36 0.00117 -0.00683 0.00267
F37 -0.00176 0.00483 0.00373
F38 -0.00181 -0.00128 0.00538
F39 0.00189 -0.00406 0.00548
F40 -0.00487 -0.00847 0.01139
F41 -0.00026 0.00112 0.00387
F42 -0.00094 0.00165 0.00111
F43 -0.00385 -0.01524 0.00822
F44 0.00527 -0.00901 0.00305
Mo1 0.00109 0.03841 0.02679
Mo2 -0.00016 -0.86980 -0.00020
Mo3 -0.00017 -0.01854 0.00374
Mo4 0.00380 0.01425 0.03737
Mo5 -0.00139 0.05861 -0.03677
Mo6 -0.00150 -0.00961 -0.02313
Hf1 -0.00215 0.05490 -0.03514
Hf2 -0.00040 0.04079 -0.00565

Mo2 moved by 0.00003 -0.01500 0.00000
F1 -0.00551 0.01137 -0.00310
F2 -0.00368 -0.00117 -0.00458
F3 0.00916 0.00381 0.00982
F4 0.00003 -0.00056 0.00073
F5 -0.00182 -0.00013 0.00622
F6 0.11895 -0.28596 -0.08789
F7 -0.00679 0.01704 0.00729
F8 0.00357 0.00166 0.00473
F9 0.00318 -0.00882 -0.00356
F10 0.00396 0.00585 -0.00677
F11 0.00522 0.01428 -0.00676
F12 0.00366 0.00999 -0.00918
F13 -0.00220 0.00131 -0.01170
F14 -0.00460 -0.00231 -0.00602
F15 0.12976 -0.29482 -0.08124
F16 0.00574 0.00621 0.00724
F17 -0.00566 0.01527 0.00169
F18 0.00094 0.00562 0.00008
F19 -0.06735 -0.09675 0.12476
F20 -0.07069 -0.04739 -0.04715
F21 -0.00382 0.01174 0.00328
F22 0.00516 0.00348 0.00534
F23 -0.05243 -0.03800 -0.03473
F24 -0.06052 -0.08974 0.11929
F25 -0.00302 0.01217 0.00698
F26 -0.00696 0.00792 -0.00829
F27 -0.00145 0.00100 0.00526
F28 -0.00242 -0.00208 0.00697
F29 -0.00045 -0.00142 -0.00020
F30 0.00029 -0.00118 -0.00051
F31 -0.00258 0.00056 0.00837
F32 -0.00274 0.00651 0.00338
F33 -0.00289 -0.00552 0.00671
F34 -0.00304 -0.00268 -0.00221
F35 0.00802 0.01568 -0.01593
F36 -0.00073 0.00627 -0.00188
F37 0.00192 -0.00434 -0.00306
F38 0.00152 0.00072 -0.00620
F39 -0.00062 0.00373 -0.00359
F40 0.00515 0.00904 -0.01052
F41 -0.00063 -0.00276 -0.00178
F42 0.00221 -0.00531 -0.00213
F43 0.00644 0.01366 -0.00056
F44 -0.00282 0.01487 0.00128
Mo1 -0.00320 -0.03907 -0.03061
Mo2 -0.00104 0.86567 0.00062
Mo3 0.00230 0.01925 0.00014
Mo4 -0.00293 -0.00992 -0.04066
Mo5 -0.00015 -0.06459 0.03528
Mo6 0.00307 0.01566 0.02422
Hf1 0.00028 -0.05635 0.03669
Hf2 0.00221 -0.03950 0.00445

Mo2 moved by -0.00010 -0.00547 0.01397
F1 -0.00833 0.02198 0.00371
F2 -0.00593 0.00009 -0.00853
F3 -0.00262 -0.00406 -0.00255
F4 0.00234 -0.00659 -0.00464
F5 0.00006 -0.00145 -0.00005
F6 0.00607 -0.02201 0.02134
F7 -0.00437 0.00770 0.00621
F8 -0.00393 -0.00274 -0.00417
F9 0.00214 -0.00339 -0.00699
F10 0.00332 0.00182 -0.00800
F11 -0.00051 0.00347 0.01554
F12 0.00104 0.00622 -0.00718
F13 -0.00448 0.01766 -0.00018
F14 -0.00612 -0.00009 -0.01035
F15 0.01257 -0.03684 0.01775
F16 0.00127 0.00029 0.00167
F17 -0.00395 0.01058 0.00291
F18 -0.00054 0.00070 0.00157
F19 -0.13527 -0.14930 0.27247
F20 0.12060 0.02479 0.10131
F21 -0.00001 0.00050 -0.00120
F22 -0.00023 -0.00109 -0.00060
F23 0.12993 0.02028 0.11430
F24 -0.12752 -0.14102 0.27991
F25 0.00249 -0.00776 -0.00100
F26 -0.00394 0.00809 -0.00540
F27 0.00485 -0.01353 -0.00595
F28 0.00116 -0.00043 -0.00377
F29 -0.00605 -0.00247 -0.00807
F30 0.00454 0.00479 -0.01246
F31 -0.00178 -0.00410 0.00436
F32 0.00243 -0.00766 -0.00269
F33 0.00456 0.00053 -0.01327
F34 -0.01146 -0.00325 -0.01332
F35 0.00207 0.00524 0.00268
F36 0.00387 0.00440 0.00443
F37 -0.00078 0.00346 -0.00370
F38 0.00510 0.00718 -0.01507
F39 0.00368 0.00576 0.00111
F40 0.00307 0.00602 -0.00551
F41 0.00449 0.00676 -0.01750
F42 0.00193 -0.00374 -0.00497
F43 0.00557 0.00682 0.00566
F44 -0.00111 0.01074 0.00383
Mo1 -0.00321 0.00942 -0.00114
Mo2 0.00031 0.31452 -0.80819
Mo3 0.00366 0.00961 0.06016
Mo4 0.00048 0.03414 0.01361
Mo5 -0.00175 -0.05717 -0.00907
Mo6 0.00105 -0.01301 0.06119
Hf1 -0.00276 -0.05450 -0.01133
Hf2 0.00198 -0.01736 0.00112

Mo2 moved by 0.00010 0.00547 -0.01397
F1 0.00715 -0.01853 -0.00273
F2 0.00467 0.00024 0.00666
F3 0.00371 0.00428 0.00362
F4 -0.00301 0.00841 0.00521
F5 -0.00028 0.00092 0.00199
F6 -0.00389 0.01755 -0.02302
F7 -0.00076 -0.00121 -0.00262
F8 0.00216 0.00263 0.00290
F9 -0.00166 0.00095 0.00684
F10 0.00083 0.00046 0.00184
F11 -0.00370 -0.00582 -0.00930
F12 -0.00363 -0.00459 -0.00050
F13 0.00943 -0.02394 -0.00333
F14 0.00572 0.00062 0.00956
F15 -0.01418 0.04164 -0.01773
F16 -0.00119 0.00082 -0.00165
F17 0.00380 -0.01107 -0.00360
F18 0.00048 0.00060 -0.00244
F19 0.12163 0.13748 -0.25368
F20 -0.11881 -0.02315 -0.10309
F21 -0.00050 0.00196 0.00138
F22 0.00171 0.00084 0.00223
F23 -0.13196 -0.02224 -0.11266
F24 0.14172 0.15364 -0.30218
F25 -0.00184 0.00595 0.00041
F26 0.00149 -0.01390 0.00107
F27 -0.00542 0.01434 0.00648
F28 -0.00113 0.00046 0.00337
F29 0.00597 0.00137 0.00805
F30 -0.00447 -0.00607 0.01330
F31 0.00167 0.00310 -0.00286
F32 -0.00235 0.00636 0.00276
F33 -0.00434 0.00007 0.01136
F34 0.01008 0.00353 0.01176
F35 -0.00118 -0.00359 -0.00483
F36 -0.00351 -0.00494 -0.00372
F37 0.00094 -0.00297 0.00438
F38 -0.00539 -0.00777 0.01425
F39 -0.00248 -0.00616 0.00071
F40 -0.00277 -0.00545 0.00631
F41 -0.00537 -0.00836 0.01940
F42 -0.00064 0.00005 0.00393
F43 -0.00297 -0.00844 0.00205
F44 0.00357 -0.00488 0.00054
Mo1 0.00111 -0.01005 -0.00241
Mo2 -0.00068 -0.31858 0.81547
Mo3 -0.00162 -0.00907 -0.05664
Mo4 0.00033 -0.02964 -0.01708
Mo5 0.00019 0.05129 0.00821
Mo6 0.00049 0.01905 -0.05988
Hf1 0.00101 0.05312 0.01239
Hf2 -0.00015 0.01866 -0.00249

Mo5 moved by 0.01500 0.00000 0.00001
F1 0.07612 -0.12038 -0.04160
F2 -0.00315 -0.00010 -0.00513
F3 0.00178 0.00053 0.00194
F4 0.00003 0.00050 0.00023
F5 -0.00060 -0.00021 0.00109
F6 -0.00306 0.00493 -0.00065
F7 -0.00770 0.00468 0.00334
F8 -0.00071 0.00002 -0.00052
F9 0.00236 -0.00384 -0.00063
F10 0.00180 0.00098 -0.00301
F11 -0.00194 -0.00110 0.00324
F12 -0.00121 0.00048 -0.00372
F13 0.00276 -0.00351 -0.00194
F14 -0.00053 0.00032 -0.00071
F15 -0.00056 0.00088 0.00004
F16 -0.00244 0.00118 -0.00163
F17 0.07372 -0.11530 -0.03777
F18 -0.00353 -0.00376 0.00304
F19 -0.00045 0.00045 -0.00063
F20 -0.00314 -0.00168 -0.00118
F21 -0.00376 0.00682 -0.00045
F22 -0.00166 -0.00157 0.00015
F23 -0.00182 0.00079 -0.00109
F24 -0.00363 -0.00424 0.00359
F25 -0.00021 -0.00060 -0.00024
F26 -0.00153 -0.00318 -0.00224
F27 -0.00025 0.00095 0.00044
F28 0.00032 0.00016 -0.00035
F29 0.00012 -0.00057 0.00013
F30 0.00025 -0.00077 0.00044
F31 0.00177 0.00113 -0.00157
F32 0.00030 -0.00067 -0.00005
F33 0.00026 0.00014 -0.00079
F34 0.00066 0.00099 0.00061
F35 0.06963 0.06099 -0.10362
F36 0.23036 0.06234 0.14952
F37 -0.00049 0.00042 0.00051
F38 -0.00298 -0.00057 0.00157
F39 0.22508 0.05601 0.13814
F40 0.07025 0.06036 -0.10878
F41 -0.00111 -0.00065 0.00103
F42 -0.00093 -0.00014 0.00076
F43 0.00100 0.00005 0.00541
F44 0.00300 -0.00089 0.00056
Mo1 0.01371 -0.00126 -0.00309
Mo2 0.01501 -0.00290 0.00051
Mo3 -0.00310 0.00159 -0.00006
Mo4 -0.00332 -0.00006 -0.00227
Mo5 -0.75056 -0.00506 0.00293
Mo6 0.01038 0.00171 0.00296
Hf1 -0.00327 0.00006 -0.00062
Hf2 0.00700 0.00355 0.00213

Mo5 moved by -0.01500 0.00000 -0.00001
F1 -0.07836 0.12075 0.04154
F2 0.00186 0.00043 0.00326
F3 -0.00073 -0.00032 -0.00093
F4 -0.00069 0.00129 0.00034
F5 0.00037 -0.00033 0.00087
F6 0.00365 -0.00578 0.00010
F7 0.00258 0.00178 0.00024
F8 -0.00107 -0.00013 -0.00077
F9 -0.00185 0.00133 0.00041
F10 0.00236 0.00130 -0.00317
F11 -0.00222 -0.00118 0.00294
F12 -0.00139 0.00114 -0.00399
F13 0.00235 -0.00296 -0.00165
F14 0.00015 0.00022 -0.00003
F15 0.00048 0.00044 -0.00008
F16 0.00252 -0.00008 0.00166
F17 -0.07281 0.11767 0.03801
F18 0.00347 0.00501 -0.00387
F19 0.00057 0.00055 -0.00087
F20 0.00207 0.00148 0.00015
F21 0.00325 -0.00441 0.00065
F22 0.00315 0.00132 0.00150
F23 0.00361 -0.00067 0.00237
F24 0.00359 0.00425 -0.00320
F25 0.00087 -0.00120 -0.00033
F26 -0.00094 -0.00266 -0.00211
F27 -0.00033 -0.00006 0.00010
F28 -0.00028 -0.00011 -0.00007
F29 -0.00021 -0.00054 -0.00015
F30 -0.00018 -0.00053 0.00042
F31 -0.00188 -0.00213 0.00310
F32 -0.00022 -0.00065 0.00009
F33 -0.00003 0.00039 -0.00116
F34 -0.00212 -0.00073 -0.00224
F35 -0.06740 -0.06054 0.10353
F36 -0.21399 -0.05721 -0.13540
F37 0.00064 0.00009 0.00018
F38 0.00270 0.00000 -0.00238
F39 -0.24094 -0.06193 -0.15005
F40 -0.07130 -0.05848 0.10726
F41 0.00023 -0.00095 0.00102
F42 0.00219 -0.00351 -0.00176
F43 0.00159 -0.00167 0.00227
F44 -0.00051 0.00675 0.00382
Mo1 -0.01581 0.00068 -0.00059
Mo2 -0.01587 -0.00168 0.00288
Mo3 0.00516 -0.00088 0.00370
Mo4 0.00419 0.00456 -0.00110
Mo5 0.75006 -0.00077 -0.00317
Mo6 -0.00878 0.00428 -0.00185
Hf1 0.00146 -0.00143 0.00194
Hf2 -0.00522 -0.00219 -0.00343

Mo5 moved by -0.00003 0.01500 0.00000
F1 -0.12483 0.27700 0.08291
F2 0.00185 0.00315 0.00060
F3 0.00446 0.00263 0.00538
F4 0.00315 -0.01029 -0.00252
F5 -0.00514 -0.00886 0.01186
F6 0.00472 -0.01039 0.00295
F7 -0.00127 0.00654 -0.00535
F8 0.00194 0.00112 0.00295
F9 0.00393 -0.01492 -0.00813
F10 0.00440 0.00263 -0.00931
F11 -0.00279 -0.00847 0.00167
F12 -0.00303 -0.00184 -0.00777
F13 0.00598 -0.01256 -0.00366
F14 0.00028 0.00126 -0.00013
F15 0.00596 -0.01595 -0.00157
F16 0.00130 -0.00601 0.00256
F17 -0.13511 0.30207 0.09110
F18 -0.00792 -0.01385 0.01413
F19 -0.00521 -0.00891 0.00947
F20 0.00029 -0.00401 0.00355
F21 0.00482 -0.00950 0.00374
F22 0.00188 -0.00420 0.00526
F23 0.00254 -0.00627 0.00340
F24 -0.00745 -0.01361 0.01413
F25 0.00565 -0.01720 -0.00192
F26 -0.00121 -0.00760 -0.00537
F27 -0.00219 0.00535 0.00370
F28 -0.00162 -0.00086 0.00534
F29 -0.00409 -0.00412 -0.00449
F30 0.00148 -0.00074 -0.00433
F31 0.00033 0.00191 0.00311
F32 -0.00147 0.00265 0.00112
F33 -0.00087 -0.00470 -0.00136
F34 -0.00595 -0.00532 -0.00720
F35 0.06762 0.10799 -0.13533
F36 0.06706 0.04665 0.04495
F37 -0.00030 0.00193 0.00001
F38 0.00304 0.00581 -0.00839
F39 0.06369 0.04563 0.04107
F40 0.06354 0.09571 -0.12511
F41 -0.00058 -0.00015 0.00198
F42 -0.00259 0.00609 0.00324
F43 -0.00116 -0.00793 -0.00328
F44 -0.00247 -0.00339 -0.00759
Mo1 -0.00170 0.06270 -0.03718
Mo2 -0.00109 0.05932 -0.03231
Mo3 0.00229 0.04036 0.02918
Mo4 -0.00144 -0.01037 -0.02390
Mo5 -0.00097 -0.88609 0.00337
Mo6 -0.00050 -0.01736 0.00165
Hf1 -0.00068 0.03230 0.01400
Hf2 0.00139 0.00467 0.02782

Mo5 moved by 0.00003 -0.01500 0.00000
F1 0.13645 -0.29379 -0.09049
F2 -0.00316 -0.00282 -0.00252
F3 -0.00340 -0.00242 -0.00437
F4 -0.00381 0.01206 0.00310
F5 0.00490 0.00833 -0.00988
F6 -0.00417 0.00948 -0.00355
F7 -0.00389 0.00001 0.00896
F8 -0.00371 -0.00123 -0.00422
F9 -0.00340 0.01246 0.00801
F10 -0.00024 -0.00035 0.00313
F11 -0.00136 0.00620 0.00446
F12 0.00045 0.00348 0.00006
F13 -0.00086 0.00610 0.00005
F14 -0.00069 -0.00074 -0.00063
F15 -0.00604 0.01722 0.00151
F16 -0.00116 0.00710 -0.00248
F17 0.12212 -0.28138 -0.08316
F18 0.00775 0.01501 -0.01486
F19 0.00533 0.00990 -0.01100
F20 -0.00135 0.00380 -0.00460
F21 -0.00530 0.01200 -0.00348
F22 -0.00039 0.00395 -0.00359
F23 -0.00081 0.00641 -0.00217
F24 0.00751 0.01369 -0.01382
F25 -0.00500 0.01544 0.00138
F26 -0.00128 0.00178 0.00100
F27 0.00161 -0.00446 -0.00317
F28 0.00166 0.00091 -0.00575
F29 0.00399 0.00301 0.00447
F30 -0.00143 -0.00058 0.00521
F31 -0.00047 -0.00293 -0.00157
F32 0.00154 -0.00396 -0.00107
F33 0.00109 0.00521 -0.00054
F34 0.00448 0.00560 0.00561
F35 -0.06924 -0.10612 0.13835
F36 -0.06802 -0.04923 -0.04512
F37 0.00047 -0.00148 0.00066
F38 -0.00330 -0.00640 0.00752
F39 -0.06074 -0.04411 -0.03810
F40 -0.06120 -0.09571 0.12191
F41 -0.00028 -0.00144 0.00002
F42 0.00386 -0.00973 -0.00425
F43 0.00376 0.00631 0.01093
F44 0.00490 0.00926 0.01189
Mo1 -0.00038 -0.06333 0.03324
Mo2 0.00022 -0.06388 0.03591
Mo3 -0.00020 -0.03964 -0.02568
Mo4 0.00231 0.01489 0.02047
Mo5 -0.00053 0.87983 -0.00586
Mo6 0.00210 0.02340 -0.00026
Hf1 -0.00114 -0.03366 -0.01257
Hf2 0.00045 -0.00345 -0.02911

Mo5 moved by -0.00010 -0.00547 0.01397
F1 0.00376 -0.02013 0.02328
F2 -0.01139 -0.00309 -0.01347
F3 -0.00485 -0.00006 -0.00830
F4 -0.00010 -0.00002 -0.00086
F5 0.00272 0.00517 -0.00475
F6 -0.00707 0.02003 0.00317
F7 0.00310 -0.01198 -0.00833
F8 -0.00612 0.00013 -0.00832
F9 0.00272 -0.00856 -0.00106
F10 0.00361 0.00071 -0.00860
F11 -0.00256 0.00059 0.00661
F12 -0.00375 -0.00310 -0.00590
F13 0.00311 -0.00380 -0.00561
F14 -0.00624 -0.00194 -0.00842
F15 -0.00434 0.01232 0.00284
F16 0.00366 0.00505 0.00422
F17 0.00867 -0.02854 0.01895
F18 0.00126 0.00484 0.00370
F19 0.00323 0.00686 -0.00678
F20 0.00335 0.00642 0.00023
F21 -0.00754 0.02188 0.00330
F22 0.00395 0.00593 0.00113
F23 0.00452 0.00442 0.00470
F24 0.00133 0.00441 0.00404
F25 -0.00324 0.01031 0.00271
F26 -0.00022 -0.00753 -0.00426
F27 -0.00117 0.00386 -0.00369
F28 0.00531 0.00727 -0.01480
F29 -0.00110 -0.00167 -0.00146
F30 0.00009 -0.00209 -0.00022
F31 0.00595 0.00696 -0.01847
F32 0.00095 -0.00187 -0.00438
F33 -0.00063 -0.00017 0.00174
F34 0.00036 -0.00032 0.00082
F35 -0.13687 -0.16887 0.29429
F36 0.12200 0.02419 0.10750
F37 0.00288 -0.00688 -0.00485
F38 0.00410 0.00016 -0.01256
F39 0.11986 0.01987 0.10558
F40 -0.12438 -0.14489 0.27192
F41 0.00392 0.00530 -0.01188
F42 0.00274 -0.00414 -0.00760
F43 0.00031 -0.00338 0.00610
F44 0.00275 -0.00375 0.00193
Mo1 -0.00238 -0.05479 -0.01105
Mo2 -0.00232 -0.05831 -0.00782
Mo3 -0.00102 0.01177 0.00153
Mo4 -0.00030 -0.01518 0.05840
Mo5 0.00869 0.32447 -0.82158
Mo6 0.00336 0.01128 0.05963
Hf1 -0.00174 0.00430 0.00106
Hf2 -0.00293 0.02652 0.01559

Mo5 moved by 0.00010 0.00547 -0.01397
F1 -0.00677 0.02736 -0.02134
F2 0.01023 0.00347 0.01169
F3 0.00590 0.00028 0.00926
F4 -0.00055 0.00180 0.00141
F5 -0.00293 -0.00569 0.00666
F6 0.00757 -0.02074 -0.00366
F7 -0.00820 0.01833 0.01190
F8 0.00433 -0.00025 0.00703
F9 -0.00220 0.00606 0.00083
F10 0.00054 0.00155 0.00243
F11 -0.00161 -0.00287 -0.00042
F12 0.00115 0.00471 -0.00179
F13 0.00200 -0.00266 0.00204
F14 0.00586 0.00249 0.00769
F15 0.00427 -0.01101 -0.00288
F16 -0.00358 -0.00395 -0.00420
F17 -0.00714 0.02442 -0.02043
F18 -0.00129 -0.00351 -0.00465
F19 -0.00314 -0.00589 0.00533
F20 -0.00435 -0.00657 -0.00123
F21 0.00710 -0.01959 -0.00316
F22 -0.00252 -0.00623 0.00048
F23 -0.00273 -0.00432 -0.00339
F24 -0.00139 -0.00448 -0.00353
F25 0.00389 -0.01210 -0.00328
F26 -0.00225 0.00169 -0.00008
F27 0.00059 -0.00296 0.00422
F28 -0.00527 -0.00725 0.01439
F29 0.00099 0.00055 0.00142
F30 -0.00002 0.00080 0.00106
F31 -0.00606 -0.00793 0.01981
F32 -0.00086 0.00053 0.00441
F33 0.00086 0.00070 -0.00370
F34 -0.00185 0.00056 -0.00246
F35 0.12407 0.15601 -0.27431
F36 -0.11844 -0.02281 -0.10730
F37 -0.00273 0.00740 0.00554
F38 -0.00439 -0.00066 0.01173
F39 -0.12160 -0.02207 -0.10301
F40 0.13858 0.15869 -0.29312
F41 -0.00478 -0.00689 0.01390
F42 -0.00149 0.00051 0.00662
F43 0.00229 0.00176 0.00161
F44 -0.00026 0.00960 0.00247
Mo1 0.00027 0.05420 0.00766
Mo2 0.00148 0.05371 0.01087
Mo3 0.00310 -0.01102 0.00221
Mo4 0.00114 0.01966 -0.06156
Mo5 -0.01062 -0.32922 0.82015
Mo6 -0.00186 -0.00541 -0.05854
Hf1 -0.00007 -0.00570 0.00019
Hf2 0.00473 -0.02509 -0.01698

Hf1 moved by 0.01500 0.00000 0.00001
F1 -0.00046 0.00169 0.00051
F2 -0.00039 0.00018 -0.00049
F3 0.00071 0.00025 0.00057
F4 -0.00020 0.00081 0.00045
F5 -0.00081 -0.00036 0.00178
F6 -0.00042 -0.00032 -0.00009
F7 -0.00711 0.00451 0.00625
F8 -0.00065 0.00012 -0.00049
F9 0.00056 -0.00174 -0.00011
F10 -0.00241 0.00342 0.00097
F11 0.07392 0.05035 -0.13342
F12 -0.00288 -0.00312 -0.01279
F13 0.07861 -0.13048 -0.06416
F14 -0.00094 -0.00098 -0.00146
F15 -0.00576 0.00936 -0.00189
F16 -0.00066 0.00071 -0.00153
F17 0.00098 -0.00155 -0.00090
F18 -0.00197 0.00077 0.00118
F19 -0.00574 -0.00708 0.00393
F20 -0.00353 0.00054 -0.00243
F21 -0.00098 0.00228 0.00067
F22 0.00101 0.00019 0.00118
F23 -0.00207 -0.00164 -0.00028
F24 -0.00070 0.00005 0.00038
F25 -0.00095 0.00072 0.00099
F26 0.09914 0.00688 0.07865
F27 -0.00041 0.00111 0.00037
F28 0.00007 0.00018 -0.00016
F29 0.00075 -0.00045 0.00114
F30 0.00101 -0.00025 -0.00064
F31 0.00045 0.00047 -0.00021
F32 0.00034 -0.00144 0.00008
F33 0.00012 -0.00008 -0.00052
F34 -0.00061 0.00002 -0.00064
F35 0.00052 0.00082 -0.00097
F36 0.00095 0.00035 0.00125
F37 -0.00183 0.00118 0.00158
F38 -0.00085 -0.00063 0.00059
F39 0.00078 -0.00012 0.00107
F40 0.00030 0.00040 0.00043
F41 -0.00174 -0.00114 0.00308
F42 -0.00006 -0.00121 0.00001
F43 0.09323 0.04236 0.06515
F44 -0.00026 -0.00057 -0.00702
Mo1 0.00496 -0.00340 -0.00456
Mo2 0.01879 -0.00338 -0.00073
Mo3 -0.00121 0.00098 0.00032
Mo4 -0.00076 0.00088 -0.00104
Mo5 -0.00314 -0.00278 -0.00144
Mo6 0.00689 0.00353 -0.00329
Hf1 -0.44184 0.03561 0.08869
Hf2 0.10721 -0.00800 -0.02000

Hf1 moved by -0.01500 0.00000 -0.00001
F1 -0.00083 0.00199 0.00053
F2 -0.00086 0.00016 -0.00137
F3 0.00036 -0.00003 0.00046
F4 -0.00045 0.00098 0.00011
F5 0.00059 -0.00018 0.00016
F6 0.00100 -0.00058 -0.00045
F7 0.00196 0.00205 -0.00265
F8 -0.00114 -0.00023 -0.00080
F9 -0.00004 -0.00075 -0.00009
F10 0.00659 -0.00109 -0.00722
F11 -0.07795 -0.05112 0.13557
F12 0.00024 0.00459 0.00517
F13 -0.07364 0.12788 0.06249
F14 0.00058 0.00150 0.00074
F15 0.00570 -0.00820 0.00192
F16 0.00073 0.00038 0.00155
F17 -0.00114 0.00107 0.00022
F18 0.00191 0.00051 -0.00201
F19 0.00583 0.00792 -0.00537
F20 0.00243 -0.00075 0.00138
F21 0.00047 0.00019 -0.00048
F22 0.00047 -0.00044 0.00046
F23 0.00389 0.00177 0.00158
F24 0.00067 -0.00010 0.00004
F25 0.00162 -0.00253 -0.00156
F26 -0.09287 -0.01365 -0.07617
F27 -0.00018 -0.00018 0.00018
F28 -0.00002 -0.00012 -0.00029
F29 -0.00086 -0.00066 -0.00118
F30 -0.00093 -0.00105 0.00147
F31 -0.00056 -0.00144 0.00169
F32 -0.00026 0.00015 -0.00004
F33 0.00012 0.00063 -0.00145
F34 -0.00088 0.00022 -0.00101
F35 0.00035 0.00080 -0.00107
F36 -0.00056 -0.00088 -0.00051
F37 0.00198 -0.00071 -0.00090
F38 0.00056 0.00006 -0.00143
F39 0.00048 -0.00021 0.00080
F40 -0.00002 0.00015 0.00043
F41 0.00085 -0.00048 -0.00101
F42 0.00134 -0.00246 -0.00104
F43 -0.09940 -0.04936 -0.06179
F44 0.00278 0.00626 0.01142
Mo1 -0.00706 0.00278 0.00092
Mo2 -0.01963 -0.00099 0.00402
Mo3 0.00330 -0.00031 0.00341
Mo4 0.00161 0.00350 -0.00228
Mo5 0.00159 -0.00326 0.00021
Mo6 -0.00534 0.00253 0.00443
Hf1 0.44004 -0.03431 -0.08844
Hf2 -0.10539 0.00798 0.01923

Hf1 moved by -0.00003 0.01500 0.00000
F1 0.00248 -0.00672 -0.00171
F2 -0.00390 -0.00092 -0.00474
F3 -0.00157 -0.00394 -0.00107
F4 -0.00167 0.00412 0.00279
F5 -0.00009 0.00037 0.00068
F6 0.00523 -0.01406 -0.00179
F7 -0.00103 -0.01084 0.00025
F8 -0.00165 -0.00280 -0.00065
F9 -0.00117 0.00196 0.00168
F10 -0.00229 -0.00527 0.01388
F11 0.04884 0.06236 -0.09897
F12 0.00822 0.03840 -0.02839
F13 -0.13681 0.27275 0.11619
F14 -0.00696 -0.00178 -0.00793
F15 0.00670 -0.01034 0.00532
F16 0.00046 0.00269 -0.00063
F17 0.00359 -0.01153 -0.00621
F18 0.00255 0.00500 -0.00780
F19 -0.01104 -0.01649 0.01438
F20 0.00020 -0.00552 0.00142
F21 -0.00027 0.00139 -0.00060
F22 0.00053 0.00045 0.00015
F23 0.00349 -0.00245 0.00565
F24 -0.00491 -0.00792 0.01089
F25 -0.00187 0.00522 0.00198
F26 -0.02850 0.04063 -0.01494
F27 0.00368 -0.01114 -0.00302
F28 -0.00149 -0.00394 0.00263
F29 0.00378 0.00115 0.00514
F30 -0.00089 -0.00006 0.00511
F31 -0.00356 -0.00910 0.00675
F32 0.00376 -0.01114 0.00016
F33 -0.00168 -0.00075 0.00488
F34 0.00226 0.00134 0.00288
F35 -0.00080 -0.00411 0.00012
F36 -0.00399 -0.00504 -0.00473
F37 0.00038 0.00226 -0.00225
F38 0.00166 0.00157 -0.00574
F39 -0.00249 -0.00308 -0.00215
F40 0.00101 -0.00047 -0.00259
F41 0.00174 -0.00041 -0.00585
F42 0.00259 -0.00651 -0.00322
F43 0.07469 0.06709 0.03524
F44 0.00509 0.05412 0.02253
Mo1 -0.00096 -0.01427 0.00505
Mo2 -0.00109 0.05338 -0.03457
Mo3 -0.00016 -0.00846 -0.02202
Mo4 0.00054 0.04235 -0.00519
Mo5 -0.00004 0.02996 0.01762
Mo6 0.00363 0.00698 0.02993
Hf1 0.04100 -0.54606 0.00788
Hf2 -0.00725 0.02958 -0.05442

Hf1 moved by 0.00003 -0.01500 0.00000
F1 -0.00376 0.01038 0.00276
F2 0.00265 0.00127 0.00289
F3 0.00262 0.00415 0.00207
F4 0.00101 -0.00232 -0.00223
F5 -0.00013 -0.00090 0.00121
F6 -0.00466 0.01320 0.00128
F7 -0.00396 0.01724 0.00326
F8 -0.00016 0.00269 -0.00067
F9 0.00168 -0.00442 -0.00186
F10 0.00641 0.00750 -0.02009
F11 -0.05234 -0.06524 0.10350
F12 -0.01166 -0.03749 0.02232
F13 0.13115 -0.26379 -0.11046
F14 0.00653 0.00233 0.00714
F15 -0.00670 0.01171 -0.00522
F16 -0.00044 -0.00162 0.00059
F17 -0.00375 0.01109 0.00560
F18 -0.00261 -0.00376 0.00694
F19 0.01088 0.01723 -0.01566
F20 -0.00120 0.00529 -0.00238
F21 -0.00022 0.00102 0.00077
F22 0.00092 -0.00071 0.00146
F23 -0.00167 0.00260 -0.00431
F24 0.00485 0.00788 -0.01042
F25 0.00255 -0.00705 -0.00258
F26 0.02567 -0.04634 0.01036
F27 -0.00426 0.01201 0.00353
F28 0.00155 0.00401 -0.00311
F29 -0.00388 -0.00227 -0.00519
F30 0.00094 -0.00127 -0.00423
F31 0.00348 0.00818 -0.00532
F32 -0.00369 0.00986 -0.00015
F33 0.00191 0.00130 -0.00683
F34 -0.00373 -0.00109 -0.00451
F35 0.00166 0.00570 -0.00213
F36 0.00440 0.00454 0.00551
F37 -0.00024 -0.00169 0.00295
F38 -0.00195 -0.00212 0.00490
F39 0.00376 0.00275 0.00404
F40 -0.00074 0.00099 0.00348
F41 -0.00259 -0.00119 0.00783
F42 -0.00132 0.00287 0.00219
F43 -0.07503 -0.06905 -0.02859
F44 -0.00021 -0.05392 -0.01924
Mo1 -0.00111 0.01376 -0.00843
Mo2 0.00024 -0.05787 0.03742
Mo3 0.00227 0.00914 0.02564
Mo4 0.00029 -0.03794 0.00204
Mo5 -0.00151 -0.03600 -0.01900
Mo6 -0.00205 -0.00114 -0.02874
Hf1 -0.03093 0.53602 -0.01401
Hf2 0.00905 -0.02756 0.05365

Hf1 moved by -0.00010 -0.00547 0.01397
F1 -0.00107 0.00304 -0.00005
F2 -0.00342 -0.00219 -0.00404
F3 0.00196 0.00213 0.00202
F4 -0.00098 0.00375 -0.00258
F5 0.00312 0.00287 -0.00790
F6 -0.00364 0.01013 0.00305
F7 -0.00767 0.01723 0.01245
F8 -0.00125 0.00112 -0.00169
F9 0.00086 -0.00166 -0.00334
F10 0.00108 0.00906 -0.00622
F11 -0.14615 -0.11785 0.29216
F12 0.00752 -0.01092 0.05317
F13 -0.01214 0.00707 0.02774
F14 -0.00429 -0.00394 -0.00428
F15 -0.01062 0.02442 0.00225
F16 -0.00908 -0.00307 -0.01007
F17 0.00069 -0.00286 0.00024
F18 0.00235 -0.00053 -0.00662
F19 0.00208 0.00548 0.00408
F20 0.00390 0.00394 0.00411
F21 0.00209 -0.00534 -0.00401
F22 -0.00400 -0.00209 -0.00476
F23 0.00360 0.00537 0.00106
F24 0.00284 0.00556 -0.00511
F25 0.00207 -0.00431 -0.00555
F26 0.08532 -0.01339 0.08529
F27 -0.00168 0.00419 0.00213
F28 0.00104 0.00152 -0.00292
F29 -0.00444 -0.00044 -0.00744
F30 0.00463 0.00542 -0.01439
F31 0.00107 0.00320 -0.00046
F32 -0.00277 0.00759 -0.00014
F33 0.00449 0.00613 -0.01291
F34 -0.00471 0.00020 -0.00665
F35 0.00049 0.00194 -0.00041
F36 0.00165 0.00048 0.00222
F37 0.00391 -0.01003 -0.00480
F38 0.00098 -0.00017 -0.00395
F39 0.00029 -0.00036 0.00015
F40 0.00017 -0.00046 -0.00009
F41 -0.00150 -0.00360 0.00342
F42 0.00248 -0.00757 -0.00330
F43 0.01085 -0.01330 0.05172
F44 0.01656 -0.02459 0.02550
Mo1 0.00230 0.01328 0.03898
Mo2 -0.00108 -0.05582 -0.00987
Mo3 0.00030 -0.01414 0.04791
Mo4 0.00124 -0.01715 -0.00043
Mo5 -0.00222 -0.00264 -0.00194
Mo6 0.00227 0.02808 0.01650
Hf1 0.06353 0.20514 -0.47698
Hf2 -0.01507 -0.05996 -0.06326

Hf1 moved by 0.00010 0.00547 -0.01397
F1 -0.00020 0.00060 0.00106
F2 0.00218 0.00252 0.00220
F3 -0.00089 -0.00191 -0.00098
F4 0.00032 -0.00194 0.00315
F5 -0.00335 -0.00340 0.00986
F6 0.00422 -0.01105 -0.00362
F7 0.00257 -0.01083 -0.00883
F8 -0.00052 -0.00122 0.00042
F9 -0.00033 -0.00086 0.00313
F10 0.00293 -0.00678 0.00025
F11 0.15546 0.12366 -0.30679
F12 -0.01236 0.00922 -0.05663
F13 0.01855 -0.01496 -0.03300
F14 0.00393 0.00445 0.00358
F15 0.01079 -0.02348 -0.00235
F16 0.00931 0.00425 0.01025
F17 -0.00083 0.00233 -0.00096
F18 -0.00243 0.00189 0.00574
F19 -0.00193 -0.00445 -0.00577
F20 -0.00503 -0.00416 -0.00521
F21 -0.00261 0.00786 0.00422
F22 0.00550 0.00187 0.00643
F23 -0.00191 -0.00535 0.00016
F24 -0.00286 -0.00561 0.00548
F25 -0.00145 0.00257 0.00505
F26 -0.08319 0.00767 -0.08798
F27 0.00109 -0.00326 -0.00158
F28 -0.00101 -0.00147 0.00251
F29 0.00434 -0.00067 0.00738
F30 -0.00456 -0.00669 0.01511
F31 -0.00119 -0.00420 0.00198
F32 0.00283 -0.00886 0.00020
F33 -0.00427 -0.00562 0.01099
F34 0.00321 0.00003 0.00500
F35 0.00039 -0.00033 -0.00165
F36 -0.00129 -0.00103 -0.00151
F37 -0.00373 0.01044 0.00547
F38 -0.00129 -0.00042 0.00314
F39 0.00096 0.00001 0.00170
F40 0.00013 0.00103 0.00092
F41 0.00060 0.00197 -0.00130
F42 -0.00121 0.00391 0.00229
F43 -0.00812 0.01148 -0.04369
F44 -0.01412 0.03090 -0.02142
Mo1 -0.00449 -0.01421 -0.04277
Mo2 0.00024 0.05163 0.01377
Mo3 0.00177 0.01485 -0.04414
Mo4 -0.00038 0.02153 -0.00300
Mo5 0.00067 -0.00329 0.00087
Mo6 -0.00071 -0.02197 -0.01553
Hf1 -0.08268 -0.21018 0.49572
Hf2 0.01691 0.06147 0.06072
```

### The stretched cell

Its vectors, as rows in Å, are:

```
 5.0203   0.0015   0.0071
-0.0191  12.2647   0.0000
-0.0723  -4.5554  11.6230
```

It returned this stress in GPa, positive in tension:

```
 0.1835  -0.0007  -0.0003
-0.0007   0.1856  -0.0018
-0.0003  -0.0018   0.1836
```

So its pressure is -0.1770 GPa from the relaxed cell's -0.0072, at a volume +1.20% from it. The largest force left on an atom is 4.2 meV/Å. Its displaced cells returned these forces in eV/Å, with the shifts in Å:

```
at rest
F1 -0.00047 0.00172 0.00047
F2 -0.00051 0.00026 -0.00078
F3 0.00042 0.00001 0.00033
F4 -0.00020 0.00075 0.00023
F5 -0.00006 -0.00019 0.00102
F6 0.00015 -0.00033 -0.00023
F7 -0.00239 0.00307 0.00162
F8 -0.00077 0.00000 -0.00046
F9 0.00010 -0.00113 -0.00004
F10 0.00191 0.00103 -0.00300
F11 -0.00191 -0.00103 0.00300
F12 -0.00118 0.00092 -0.00378
F13 0.00239 -0.00307 -0.00162
F14 -0.00026 0.00020 -0.00050
F15 0.00012 0.00056 -0.00007
F16 0.00019 0.00063 0.00019
F17 -0.00022 -0.00013 -0.00030
F18 -0.00008 0.00055 -0.00046
F19 -0.00002 0.00042 -0.00081
F20 -0.00042 -0.00001 -0.00033
F21 -0.00010 0.00113 0.00004
F22 0.00064 -0.00020 0.00068
F23 0.00077 0.00000 0.00046
F24 0.00002 0.00005 0.00024
F25 0.00020 -0.00075 -0.00023
F26 -0.00115 -0.00290 -0.00203
F27 -0.00015 0.00033 0.00023
F28 -0.00002 -0.00005 -0.00024
F29 -0.00019 -0.00063 -0.00019
F30 0.00008 -0.00055 0.00046
F31 0.00002 -0.00042 0.00081
F32 -0.00012 -0.00056 0.00007
F33 0.00006 0.00019 -0.00102
F34 -0.00064 0.00020 -0.00068
F35 0.00039 0.00069 -0.00106
F36 0.00026 -0.00020 0.00050
F37 0.00022 0.00013 0.00030
F38 -0.00020 -0.00037 -0.00047
F39 0.00051 -0.00026 0.00078
F40 0.00020 0.00037 0.00047
F41 -0.00039 -0.00069 0.00106
F42 0.00047 -0.00172 -0.00047
F43 0.00118 -0.00092 0.00378
F44 0.00115 0.00290 0.00203
Mo1 -0.00107 -0.00039 -0.00190
Mo2 -0.00043 -0.00220 0.00165
Mo3 0.00107 0.00039 0.00190
Mo4 0.00043 0.00220 -0.00165
Mo5 -0.00079 -0.00305 -0.00066
Mo6 0.00079 0.00305 0.00066
Hf1 -0.00094 -0.00069 0.00056
Hf2 0.00094 0.00069 -0.00056

F1 moved by 0.01500 0.00000 0.00002
F1 -0.11340 0.14473 0.04957
F2 0.00019 0.00068 -0.00017
F3 0.00042 0.00022 0.00025
F4 0.00011 -0.00044 -0.00015
F5 -0.00039 -0.00090 0.00177
F6 0.00115 -0.00154 0.00180
F7 -0.00164 0.00199 0.00024
F8 -0.00077 0.00008 -0.00050
F9 0.00082 -0.00093 0.00074
F10 0.00217 0.00105 -0.00373
F11 -0.00203 -0.00171 0.00308
F12 -0.00150 0.00049 -0.00414
F13 0.00268 -0.00390 -0.00180
F14 -0.00027 0.00035 -0.00058
F15 0.00066 -0.00083 -0.00005
F16 0.00024 0.00010 0.00036
F17 0.01456 -0.01092 -0.00328
F18 -0.00043 -0.00053 0.00052
F19 -0.00036 -0.00042 0.00032
F20 0.00066 0.00035 0.00056
F21 0.00040 -0.00025 0.00028
F22 0.00074 -0.00052 0.00094
F23 0.00179 -0.00080 0.00163
F24 0.00228 -0.00146 0.00219
F25 0.00069 -0.00225 -0.00041
F26 -0.00099 -0.00354 -0.00227
F27 -0.00042 0.00098 0.00044
F28 -0.00002 0.00008 -0.00025
F29 -0.00075 -0.00099 -0.00081
F30 0.00018 -0.00049 -0.00020
F31 0.00017 -0.00001 0.00017
F32 -0.00016 -0.00050 -0.00005
F33 -0.00009 -0.00027 -0.00116
F34 -0.00198 -0.00119 -0.00235
F35 0.00768 -0.00516 -0.01746
F36 -0.00686 0.01213 0.00623
F37 0.00026 0.00035 0.00020
F38 0.00094 0.00092 -0.00308
F39 0.02505 -0.01323 0.00550
F40 -0.00777 0.00231 0.00326
F41 -0.00020 -0.00036 0.00080
F42 0.00018 -0.00080 -0.00017
F43 0.00086 -0.00175 0.00324
F44 0.00107 0.00232 0.00158
Mo1 -0.00160 0.00509 -0.00410
Mo2 -0.00402 0.00265 -0.00463
Mo3 0.00308 0.00417 0.00595
Mo4 0.00060 0.00067 -0.00091
Mo5 0.07721 -0.13084 -0.04445
Mo6 -0.00073 -0.00012 0.00163
Hf1 -0.00077 0.00238 0.00132
Hf2 0.00026 0.00261 0.00213

F1 moved by -0.01500 0.00000 -0.00002
F1 0.11237 -0.14566 -0.05015
F2 -0.00118 -0.00016 -0.00136
F3 0.00040 -0.00017 0.00044
F4 -0.00051 0.00194 0.00061
F5 0.00026 0.00053 0.00031
F6 -0.00084 0.00085 -0.00222
F7 -0.00316 0.00415 0.00299
F8 -0.00076 -0.00007 -0.00042
F9 -0.00064 -0.00133 -0.00085
F10 0.00166 0.00101 -0.00227
F11 -0.00178 -0.00036 0.00294
F12 -0.00086 0.00135 -0.00343
F13 0.00208 -0.00226 -0.00148
F14 -0.00032 0.00005 -0.00046
F15 -0.00043 0.00195 -0.00009
F16 0.00011 0.00117 0.00002
F17 -0.01522 0.01042 0.00260
F18 0.00025 0.00163 -0.00144
F19 0.00032 0.00125 -0.00193
F20 -0.00146 -0.00038 -0.00121
F21 -0.00059 0.00250 -0.00020
F22 0.00052 0.00011 0.00042
F23 -0.00026 0.00080 -0.00072
F24 -0.00219 0.00145 -0.00163
F25 -0.00028 0.00074 -0.00005
F26 -0.00131 -0.00228 -0.00179
F27 0.00011 -0.00031 0.00003
F28 -0.00003 -0.00017 -0.00023
F29 0.00038 -0.00026 0.00044
F30 -0.00002 -0.00062 0.00113
F31 -0.00015 -0.00083 0.00144
F32 -0.00007 -0.00063 0.00018
F33 0.00021 0.00065 -0.00090
F34 0.00068 0.00159 0.00099
F35 -0.00690 0.00668 0.01570
F36 0.00732 -0.01252 -0.00520
F37 0.00019 -0.00008 0.00040
F38 -0.00133 -0.00165 0.00211
F39 -0.02460 0.01340 -0.00410
F40 0.00821 -0.00176 -0.00228
F41 -0.00060 -0.00102 0.00133
F42 0.00077 -0.00264 -0.00075
F43 0.00150 -0.00010 0.00432
F44 0.00122 0.00348 0.00247
Mo1 -0.00053 -0.00583 0.00028
Mo2 0.00317 -0.00699 0.00788
Mo3 -0.00093 -0.00340 -0.00216
Mo4 0.00025 0.00373 -0.00241
Mo5 -0.07790 0.12882 0.04445
Mo6 0.00231 0.00618 -0.00029
Hf1 -0.00113 -0.00371 -0.00019
Hf2 0.00163 -0.00124 -0.00323

F1 moved by -0.00002 0.01500 0.00000
F1 0.15147 -0.34624 -0.10109
F2 -0.00177 -0.00076 -0.00197
F3 0.00013 -0.00050 0.00021
F4 -0.00119 0.00456 0.00153
F5 0.00099 0.00190 -0.00114
F6 -0.00089 -0.00048 -0.00343
F7 -0.00341 0.00496 0.00452
F8 -0.00085 -0.00015 -0.00051
F9 0.00035 0.00351 0.00422
F10 0.00123 0.00094 -0.00092
F11 -0.00158 0.00087 0.00280
F12 -0.00041 0.00200 -0.00275
F13 0.00158 -0.00087 -0.00128
F14 -0.00059 -0.00026 -0.00070
F15 -0.00133 0.00400 -0.00014
F16 0.00011 0.00219 -0.00020
F17 -0.00968 0.03020 0.00568
F18 0.00140 0.00373 -0.00331
F19 0.00130 0.00257 -0.00406
F20 -0.00259 -0.00051 -0.00261
F21 -0.00142 0.00449 -0.00039
F22 0.00071 0.00099 0.00007
F23 -0.00299 0.00374 -0.00394
F24 0.00170 0.00391 -0.00540
F25 -0.00119 0.00352 0.00029
F26 -0.00144 -0.00131 -0.00132
F27 0.00045 -0.00120 -0.00036
F28 0.00006 -0.00017 -0.00054
F29 0.00158 0.00074 0.00183
F30 -0.00060 -0.00094 0.00267
F31 -0.00055 -0.00151 0.00230
F32 -0.00005 -0.00062 0.00035
F33 0.00039 0.00157 -0.00075
F34 0.00184 0.00346 0.00319
F35 -0.00579 -0.01221 0.00969
F36 0.00794 0.01160 0.01560
F37 0.00051 -0.00098 0.00032
F38 -0.00157 -0.00272 0.00198
F39 -0.01641 -0.00577 -0.00665
F40 -0.00052 0.02598 -0.01283
F41 -0.00058 -0.00122 0.00102
F42 0.00140 -0.00406 -0.00150
F43 0.00194 0.00109 0.00517
F44 0.00143 0.00509 0.00394
Mo1 -0.00088 -0.01602 0.00399
Mo2 0.00541 -0.01181 0.01928
Mo3 -0.00138 -0.01308 -0.01065
Mo4 0.00052 0.00565 -0.00232
Mo5 -0.12779 0.29240 0.08889
Mo6 0.00245 0.01082 0.00115
Hf1 -0.00109 -0.00907 -0.00151
Hf2 0.00157 -0.00397 -0.00841

F1 moved by 0.00002 -0.01500 0.00000
F1 -0.14005 0.32943 0.09386
F2 0.00079 0.00127 0.00045
F3 0.00069 0.00054 0.00047
F4 0.00079 -0.00304 -0.00107
F5 -0.00110 -0.00225 0.00318
F6 0.00117 -0.00010 0.00298
F7 -0.00139 0.00117 -0.00128
F8 -0.00069 0.00015 -0.00041
F9 -0.00019 -0.00569 -0.00430
F10 0.00259 0.00112 -0.00507
F11 -0.00224 -0.00293 0.00323
F12 -0.00195 -0.00016 -0.00480
F13 0.00317 -0.00526 -0.00199
F14 0.00001 0.00067 -0.00031
F15 0.00156 -0.00284 0.00001
F16 0.00022 -0.00091 0.00057
F17 0.00907 -0.02946 -0.00620
F18 -0.00156 -0.00260 0.00236
F19 -0.00133 -0.00172 0.00245
F20 0.00179 0.00049 0.00196
F21 0.00122 -0.00224 0.00046
F22 0.00055 -0.00139 0.00127
F23 0.00461 -0.00388 0.00496
F24 -0.00164 -0.00381 0.00588
F25 0.00158 -0.00500 -0.00074
F26 -0.00085 -0.00449 -0.00273
F27 -0.00075 0.00185 0.00083
F28 -0.00011 0.00007 0.00005
F29 -0.00194 -0.00198 -0.00220
F30 0.00076 -0.00015 -0.00175
F31 0.00057 0.00067 -0.00069
F32 -0.00017 -0.00052 -0.00022
F33 -0.00027 -0.00118 -0.00132
F34 -0.00313 -0.00310 -0.00461
F35 0.00664 0.01319 -0.01181
F36 -0.00712 -0.01185 -0.01420
F37 -0.00008 0.00126 0.00030
F38 0.00114 0.00194 -0.00281
F39 0.01717 0.00491 0.00802
F40 0.00096 -0.02436 0.01320
F41 -0.00023 -0.00017 0.00114
F42 -0.00044 0.00058 0.00057
F43 0.00042 -0.00293 0.00242
F44 0.00087 0.00073 0.00013
Mo1 -0.00125 0.01519 -0.00770
Mo2 -0.00632 0.00722 -0.01603
Mo3 0.00356 0.01373 0.01446
Mo4 0.00033 -0.00120 -0.00097
Mo5 0.11384 -0.27928 -0.08180
Mo6 -0.00084 -0.00465 0.00000
Hf1 -0.00080 0.00766 0.00259
Hf2 0.00032 0.00533 0.00722

F1 moved by -0.00009 -0.00547 0.01397
F1 -0.00690 0.03458 -0.03782
F2 0.00002 0.00035 -0.00008
F3 0.00086 0.00015 0.00095
F4 -0.00022 0.00106 0.00034
F5 -0.00021 -0.00050 0.00131
F6 0.00238 -0.00340 0.00240
F7 -0.00270 0.00375 0.00212
F8 -0.00043 0.00004 0.00001
F9 0.00075 0.00120 0.00151
F10 0.00181 0.00104 -0.00265
F11 -0.00201 -0.00151 0.00301
F12 -0.00114 0.00097 -0.00356
F13 0.00244 -0.00336 -0.00126
F14 0.00026 0.00034 0.00026
F15 0.00085 -0.00106 -0.00029
F16 -0.00002 0.00022 -0.00004
F17 0.00051 -0.00496 0.00780
F18 -0.00022 0.00016 -0.00061
F19 -0.00054 -0.00058 0.00037
F20 0.00007 -0.00032 0.00010
F21 0.00036 -0.00008 -0.00010
F22 0.00036 -0.00063 0.00062
F23 0.00175 -0.00234 0.00153
F24 -0.00010 -0.00118 0.00073
F25 0.00049 -0.00167 -0.00053
F26 -0.00109 -0.00287 -0.00179
F27 -0.00021 0.00042 0.00065
F28 -0.00035 -0.00047 0.00063
F29 -0.00007 -0.00038 -0.00005
F30 0.00009 -0.00036 0.00041
F31 -0.00026 -0.00065 0.00157
F32 -0.00019 -0.00038 0.00034
F33 0.00030 0.00044 -0.00175
F34 -0.00091 0.00056 -0.00088
F35 -0.01320 0.01679 0.00750
F36 -0.00011 0.01045 -0.00076
F37 -0.00004 0.00065 0.00078
F38 -0.00167 -0.00124 0.00314
F39 0.00884 -0.00504 -0.00447
F40 0.00422 -0.02324 -0.00075
F41 -0.00092 -0.00135 0.00249
F42 0.00041 -0.00184 0.00000
F43 0.00112 -0.00101 0.00372
F44 0.00114 0.00299 0.00203
Mo1 -0.00100 0.00336 -0.00126
Mo2 -0.00295 0.00459 -0.00034
Mo3 0.00144 -0.00223 0.00266
Mo4 0.00038 0.00243 -0.00521
Mo5 0.00494 -0.02769 0.02180
Mo6 0.00132 0.00362 -0.00514
Hf1 -0.00090 0.00033 -0.00002
Hf2 0.00120 -0.00011 -0.00137

F1 moved by 0.00009 0.00547 -0.01397
F1 0.00481 -0.02881 0.03924
F2 -0.00101 0.00017 -0.00145
F3 -0.00003 -0.00010 -0.00026
F4 -0.00017 0.00043 0.00012
F5 0.00008 0.00011 0.00077
F6 -0.00199 0.00266 -0.00269
F7 -0.00210 0.00238 0.00110
F8 -0.00110 -0.00003 -0.00093
F9 -0.00059 -0.00352 -0.00163
F10 0.00202 0.00103 -0.00336
F11 -0.00181 -0.00057 0.00301
F12 -0.00123 0.00086 -0.00401
F13 0.00232 -0.00282 -0.00203
F14 -0.00084 0.00006 -0.00129
F15 -0.00060 0.00216 0.00016
F16 0.00037 0.00103 0.00043
F17 -0.00074 0.00424 -0.00858
F18 0.00004 0.00093 -0.00028
F19 0.00050 0.00141 -0.00196
F20 -0.00086 0.00028 -0.00075
F21 -0.00055 0.00232 0.00019
F22 0.00090 0.00022 0.00075
F23 -0.00016 0.00225 -0.00057
F24 0.00014 0.00126 -0.00023
F25 -0.00009 0.00014 0.00007
F26 -0.00121 -0.00296 -0.00228
F27 -0.00009 0.00025 -0.00017
F28 0.00030 0.00038 -0.00111
F29 -0.00030 -0.00088 -0.00033
F30 0.00007 -0.00075 0.00051
F31 0.00029 -0.00018 0.00003
F32 -0.00004 -0.00074 -0.00021
F33 -0.00018 -0.00007 -0.00031
F34 -0.00039 -0.00016 -0.00049
F35 0.01358 -0.01504 -0.00937
F36 0.00061 -0.01083 0.00161
F37 0.00048 -0.00038 -0.00018
F38 0.00135 0.00054 -0.00424
F39 -0.00783 0.00454 0.00619
F40 -0.00384 0.02474 0.00172
F41 0.00012 -0.00002 -0.00037
F42 0.00053 -0.00160 -0.00092
F43 0.00124 -0.00085 0.00383
F44 0.00115 0.00281 0.00200
Mo1 -0.00115 -0.00404 -0.00260
Mo2 0.00202 -0.00891 0.00359
Mo3 0.00069 0.00307 0.00118
Mo4 0.00047 0.00194 0.00190
Mo5 -0.00521 0.01873 -0.02376
Mo6 0.00024 0.00244 0.00648
Hf1 -0.00099 -0.00160 0.00117
Hf2 0.00069 0.00151 0.00032

F2 moved by 0.01500 0.00000 0.00002
F1 0.00021 0.00045 0.00052
F2 -0.29601 -0.06749 -0.16617
F3 0.00007 -0.00038 0.00001
F4 -0.00019 0.00075 0.00005
F5 0.00014 0.00041 0.00050
F6 0.00043 -0.00117 -0.00006
F7 -0.00276 0.00392 0.00231
F8 -0.00043 -0.00021 -0.00049
F9 0.00100 -0.00451 -0.00052
F10 0.00195 0.00135 -0.00308
F11 -0.00225 -0.00108 0.00407
F12 -0.00086 0.00171 -0.00339
F13 0.00204 -0.00168 0.00012
F14 0.03468 0.00573 0.01136
F15 0.00014 0.00043 0.00029
F16 0.00052 0.00106 0.00058
F17 -0.00047 0.00062 0.00038
F18 -0.00018 0.00090 -0.00018
F19 -0.00069 -0.00054 0.00107
F20 -0.00014 -0.00021 0.00022
F21 -0.00139 0.00363 0.00071
F22 0.00057 0.00002 0.00048
F23 0.00107 -0.00013 0.00093
F24 -0.00042 -0.00068 0.00127
F25 -0.00027 0.00045 0.00010
F26 -0.00110 -0.00165 -0.00115
F27 0.00080 -0.00172 -0.00009
F28 0.00096 0.00205 -0.00290
F29 -0.00056 -0.00057 -0.00083
F30 0.00113 0.00086 -0.00140
F31 0.00008 -0.00036 0.00078
F32 -0.00003 -0.00048 -0.00014
F33 0.00029 0.00024 -0.00137
F34 -0.00033 0.00038 -0.00087
F35 -0.00001 -0.00033 0.00076
F36 0.00119 -0.00008 0.00178
F37 -0.00668 0.00800 0.00314
F38 0.02410 0.01420 -0.01017
F39 0.00184 -0.00006 0.00296
F40 0.00067 -0.00024 0.00442
F41 -0.00689 -0.00492 0.00933
F42 0.02508 -0.01820 0.00200
F43 0.00157 -0.00029 0.00436
F44 0.00108 0.00378 0.00258
Mo1 0.00025 -0.00554 -0.00271
Mo2 -0.00017 0.00076 -0.00276
Mo3 -0.00126 0.00155 0.00614
Mo4 -0.00185 0.00339 0.00204
Mo5 -0.00322 -0.00065 -0.01104
Mo6 0.22591 0.06280 0.14975
Hf1 -0.00072 -0.00389 -0.00359
Hf2 0.00110 -0.00237 -0.00211

F2 moved by -0.01500 0.00000 -0.00002
F1 -0.00116 0.00302 0.00041
F2 0.31222 0.07365 0.17855
F3 0.00075 0.00042 0.00067
F4 -0.00020 0.00075 0.00041
F5 -0.00027 -0.00079 0.00158
F6 -0.00012 0.00052 -0.00039
F7 -0.00204 0.00221 0.00092
F8 -0.00111 0.00021 -0.00042
F9 -0.00084 0.00230 0.00046
F10 0.00187 0.00071 -0.00292
F11 -0.00157 -0.00098 0.00193
F12 -0.00150 0.00013 -0.00417
F13 0.00271 -0.00449 -0.00342
F14 -0.03612 -0.00545 -0.01264
F15 0.00009 0.00071 -0.00043
F16 -0.00018 0.00020 -0.00021
F17 0.00002 -0.00090 -0.00100
F18 0.00001 0.00021 -0.00076
F19 0.00067 0.00139 -0.00271
F20 -0.00067 0.00017 -0.00089
F21 0.00124 -0.00146 -0.00066
F22 0.00071 -0.00043 0.00089
F23 0.00047 0.00013 -0.00002
F24 0.00048 0.00078 -0.00080
F25 0.00068 -0.00198 -0.00056
F26 -0.00119 -0.00418 -0.00292
F27 -0.00111 0.00242 0.00057
F28 -0.00104 -0.00217 0.00246
F29 0.00020 -0.00068 0.00046
F30 -0.00099 -0.00199 0.00236
F31 -0.00006 -0.00048 0.00083
F32 -0.00020 -0.00065 0.00028
F33 -0.00018 0.00013 -0.00068
F34 -0.00096 0.00002 -0.00049
F35 0.00079 0.00173 -0.00290
F36 -0.00069 -0.00035 -0.00083
F37 0.00745 -0.00774 -0.00240
F38 -0.02494 -0.01546 0.00954
F39 -0.00088 -0.00045 -0.00148
F40 -0.00025 0.00098 -0.00341
F41 0.00642 0.00365 -0.00713
F42 -0.02458 0.01532 -0.00306
F43 0.00078 -0.00156 0.00320
F44 0.00122 0.00202 0.00147
Mo1 -0.00243 0.00489 -0.00105
Mo2 -0.00069 -0.00521 0.00611
Mo3 0.00344 -0.00076 -0.00242
Mo4 0.00276 0.00099 -0.00539
Mo5 0.00177 -0.00543 0.00981
Mo6 -0.24048 -0.06238 -0.16250
Hf1 -0.00118 0.00256 0.00476
Hf2 0.00079 0.00377 0.00100

F2 moved by -0.00002 0.01500 0.00000
F1 -0.00005 0.00070 0.00016
F2 -0.07073 -0.06128 -0.04585
F3 0.00007 0.00001 -0.00017
F4 -0.00070 0.00233 0.00035
F5 0.00010 0.00047 0.00079
F6 0.00035 -0.00086 -0.00041
F7 -0.00271 0.00388 0.00191
F8 -0.00058 0.00028 -0.00060
F9 -0.00062 0.00212 -0.00078
F10 0.00195 0.00158 -0.00287
F11 -0.00215 -0.00111 0.00371
F12 -0.00094 0.00155 -0.00322
F13 0.00221 -0.00287 -0.00078
F14 0.00336 0.01066 0.00272
F15 0.00019 0.00042 -0.00004
F16 0.00063 0.00108 0.00069
F17 -0.00020 -0.00027 -0.00014
F18 -0.00030 0.00063 0.00008
F19 -0.00018 0.00010 -0.00057
F20 -0.00056 -0.00021 -0.00048
F21 -0.00152 0.00449 0.00174
F22 0.00085 0.00022 0.00097
F23 0.00066 -0.00009 0.00033
F24 0.00006 -0.00003 0.00006
F25 -0.00032 0.00072 0.00017
F26 -0.00089 -0.00215 -0.00111
F27 0.00015 -0.00002 -0.00020
F28 0.00127 0.00383 -0.00366
F29 -0.00016 -0.00010 -0.00027
F30 0.00052 0.00055 -0.00055
F31 0.00046 0.00037 -0.00007
F32 -0.00046 0.00066 0.00005
F33 0.00048 0.00106 -0.00199
F34 -0.00084 0.00051 -0.00104
F35 0.00029 0.00036 -0.00068
F36 0.00041 -0.00032 0.00076
F37 0.01317 0.01271 0.01690
F38 0.01381 0.00062 -0.00171
F39 0.00070 -0.00069 0.00065
F40 0.00023 -0.00039 0.00228
F41 -0.00624 -0.00797 -0.00508
F42 -0.01299 -0.00710 -0.00784
F43 0.00139 -0.00059 0.00421
F44 0.00113 0.00343 0.00239
Mo1 -0.00023 -0.00582 -0.00442
Mo2 -0.00034 -0.00090 0.00205
Mo3 0.00162 -0.00591 0.00434
Mo4 -0.00102 -0.00161 0.00314
Mo5 -0.00107 -0.00010 -0.00296
Mo6 0.05962 0.04903 0.04132
Hf1 -0.00092 -0.00180 -0.00235
Hf2 0.00099 -0.00217 -0.00189

F2 moved by 0.00002 -0.01500 0.00000
F1 -0.00089 0.00273 0.00077
F2 0.06914 0.06051 0.04394
F3 0.00074 0.00002 0.00085
F4 0.00030 -0.00082 0.00011
F5 -0.00023 -0.00083 0.00127
F6 -0.00004 0.00019 -0.00004
F7 -0.00209 0.00227 0.00133
F8 -0.00094 -0.00028 -0.00032
F9 0.00083 -0.00447 0.00075
F10 0.00187 0.00048 -0.00313
F11 -0.00167 -0.00095 0.00232
F12 -0.00141 0.00030 -0.00434
F13 0.00254 -0.00326 -0.00248
F14 -0.00356 -0.01029 -0.00350
F15 0.00004 0.00072 -0.00009
F16 -0.00028 0.00020 -0.00030
F17 -0.00024 -0.00001 -0.00047
F18 0.00012 0.00048 -0.00100
F19 0.00014 0.00074 -0.00102
F20 -0.00024 0.00017 -0.00019
F21 0.00128 -0.00213 -0.00159
F22 0.00041 -0.00063 0.00038
F23 0.00089 0.00009 0.00059
F24 -0.00001 0.00012 0.00044
F25 0.00071 -0.00220 -0.00062
F26 -0.00142 -0.00365 -0.00294
F27 -0.00043 0.00064 0.00067
F28 -0.00129 -0.00377 0.00307
F29 -0.00020 -0.00115 -0.00010
F30 -0.00035 -0.00164 0.00146
F31 -0.00043 -0.00120 0.00167
F32 0.00024 -0.00178 0.00008
F33 -0.00037 -0.00068 -0.00007
F34 -0.00044 -0.00010 -0.00032
F35 0.00049 0.00102 -0.00143
F36 0.00010 -0.00011 0.00021
F37 -0.01309 -0.01292 -0.01694
F38 -0.01439 -0.00127 0.00078
F39 0.00032 0.00019 0.00091
F40 0.00018 0.00111 -0.00131
F41 0.00549 0.00648 0.00728
F42 0.01368 0.00356 0.00683
F43 0.00097 -0.00124 0.00336
F44 0.00116 0.00239 0.00167
Mo1 -0.00188 0.00496 0.00059
Mo2 -0.00052 -0.00350 0.00121
Mo3 0.00049 0.00664 -0.00054
Mo4 0.00184 0.00603 -0.00635
Mo5 -0.00051 -0.00593 0.00162
Mo6 -0.05705 -0.04111 -0.03926
Hf1 -0.00097 0.00039 0.00343
Hf2 0.00091 0.00351 0.00076

F2 moved by -0.00009 -0.00547 0.01397
F1 -0.00007 0.00097 0.00082
F2 -0.13125 -0.01826 -0.13001
F3 0.00020 -0.00052 0.00039
F4 0.00007 -0.00011 -0.00011
F5 0.00017 0.00025 0.00036
F6 0.00036 -0.00102 0.00016
F7 -0.00264 0.00357 0.00237
F8 -0.00099 -0.00043 -0.00073
F9 0.00130 -0.00596 -0.00034
F10 0.00191 0.00102 -0.00312
F11 -0.00220 -0.00105 0.00394
F12 -0.00097 0.00147 -0.00358
F13 0.00194 -0.00150 -0.00014
F14 0.00772 0.00007 0.01437
F15 0.00009 0.00053 0.00039
F16 0.00038 0.00096 0.00043
F17 -0.00054 0.00100 0.00047
F18 -0.00009 0.00095 -0.00042
F19 -0.00074 -0.00054 0.00148
F20 0.00011 -0.00010 0.00055
F21 -0.00116 0.00368 0.00066
F22 0.00035 -0.00008 0.00031
F23 0.00125 -0.00010 0.00119
F24 -0.00059 -0.00088 0.00178
F25 -0.00009 0.00005 -0.00001
F26 -0.00115 -0.00193 -0.00147
F27 0.00056 -0.00171 0.00000
F28 -0.00019 -0.00165 -0.00005
F29 -0.00077 -0.00087 -0.00097
F30 0.00079 0.00006 -0.00108
F31 -0.00035 -0.00113 0.00163
F32 0.00026 -0.00158 -0.00014
F33 0.00007 -0.00014 -0.00096
F34 -0.00062 -0.00002 -0.00088
F35 -0.00005 -0.00044 0.00123
F36 0.00140 0.00006 0.00207
F37 0.00116 0.00988 -0.00149
F38 -0.01150 -0.00229 -0.01333
F39 0.00250 -0.00021 0.00768
F40 0.00070 0.00027 0.00336
F41 0.01454 -0.00238 0.02512
F42 0.00968 -0.00651 -0.00572
F43 0.00152 -0.00037 0.00429
F44 0.00110 0.00363 0.00255
Mo1 -0.00008 -0.00441 -0.00163
Mo2 -0.00024 0.00064 -0.00465
Mo3 -0.00047 0.00478 0.00575
Mo4 0.00038 0.00773 -0.00159
Mo5 -0.00452 -0.00276 -0.01166
Mo6 0.11018 0.02232 0.10549
Hf1 -0.00055 -0.00378 -0.00279
Hf2 0.00106 -0.00112 -0.00195

F2 moved by 0.00009 0.00547 -0.01397
F1 -0.00086 0.00247 0.00011
F2 0.13403 0.02053 0.12868
F3 0.00063 0.00056 0.00031
F4 -0.00046 0.00160 0.00056
F5 -0.00029 -0.00062 0.00169
F6 -0.00005 0.00035 -0.00061
F7 -0.00217 0.00258 0.00088
F8 -0.00054 0.00042 -0.00018
F9 -0.00108 0.00360 0.00027
F10 0.00192 0.00105 -0.00287
F11 -0.00162 -0.00102 0.00209
F12 -0.00139 0.00038 -0.00397
F13 0.00281 -0.00465 -0.00312
F14 -0.00805 0.00051 -0.01554
F15 0.00015 0.00060 -0.00053
F16 -0.00004 0.00031 -0.00006
F17 0.00009 -0.00124 -0.00107
F18 -0.00008 0.00017 -0.00052
F19 0.00070 0.00138 -0.00309
F20 -0.00092 0.00006 -0.00122
F21 0.00096 -0.00141 -0.00059
F22 0.00090 -0.00033 0.00104
F23 0.00029 0.00010 -0.00027
F24 0.00064 0.00097 -0.00128
F25 0.00049 -0.00155 -0.00045
F26 -0.00114 -0.00387 -0.00257
F27 -0.00086 0.00236 0.00048
F28 0.00013 0.00158 -0.00042
F29 0.00040 -0.00038 0.00059
F30 -0.00061 -0.00114 0.00197
F31 0.00037 0.00027 0.00000
F32 -0.00048 0.00044 0.00028
F33 0.00005 0.00051 -0.00110
F34 -0.00067 0.00043 -0.00048
F35 0.00083 0.00181 -0.00331
F36 -0.00087 -0.00048 -0.00107
F37 -0.00065 -0.00958 0.00224
F38 0.01097 0.00153 0.01230
F39 -0.00146 -0.00029 -0.00580
F40 -0.00027 0.00049 -0.00237
F41 -0.01590 0.00112 -0.02413
F42 -0.00870 0.00302 0.00491
F43 0.00084 -0.00146 0.00329
F44 0.00120 0.00219 0.00152
Mo1 -0.00205 0.00362 -0.00212
Mo2 -0.00061 -0.00502 0.00794
Mo3 0.00257 -0.00398 -0.00188
Mo4 0.00048 -0.00326 -0.00180
Mo5 0.00284 -0.00335 0.01022
Mo6 -0.11201 -0.01819 -0.10357
Hf1 -0.00134 0.00239 0.00385
Hf2 0.00083 0.00246 0.00078

F3 moved by 0.01500 0.00000 0.00002
F1 -0.00046 0.00145 0.00084
F2 -0.00083 -0.00008 -0.00114
F3 -0.31239 -0.07373 -0.18225
F4 -0.00072 0.00250 0.00096
F5 -0.00059 -0.00060 0.00295
F6 0.00059 0.00254 0.00218
F7 -0.00151 -0.00223 0.00133
F8 0.03605 0.00253 0.01178
F9 -0.00022 -0.00024 0.00041
F10 0.00313 0.00301 -0.00495
F11 -0.00180 -0.00051 0.00301
F12 -0.00122 0.00135 -0.00435
F13 0.00211 -0.00237 -0.00180
F14 0.00005 0.00003 -0.00058
F15 -0.00034 0.00254 0.00064
F16 0.00080 0.00080 0.00104
F17 0.00001 -0.00104 -0.00021
F18 -0.00049 -0.00001 0.00075
F19 0.00064 0.00135 -0.00152
F20 0.00109 0.00134 0.00158
F21 -0.00007 0.00085 0.00053
F22 0.00162 -0.00001 0.00202
F23 0.00180 0.00076 0.00160
F24 -0.00028 -0.00011 0.00140
F25 -0.00007 0.00003 0.00036
F26 -0.00119 -0.00275 -0.00230
F27 0.02760 -0.01864 0.00385
F28 -0.00738 -0.00373 0.00705
F29 0.00022 -0.00015 0.00032
F30 0.00013 -0.00026 0.00050
F31 0.02239 0.01388 -0.00877
F32 -0.00733 0.00791 0.00253
F33 -0.00016 0.00026 -0.00033
F34 -0.00011 0.00060 -0.00006
F35 -0.00075 -0.00075 0.00106
F36 0.00020 -0.00057 0.00053
F37 0.00030 0.00025 0.00007
F38 -0.00006 -0.00021 -0.00074
F39 0.00077 -0.00041 0.00128
F40 -0.00037 -0.00045 0.00172
F41 0.00067 0.00213 -0.00208
F42 0.00154 -0.00394 -0.00081
F43 0.00135 -0.00073 0.00360
F44 0.00106 0.00336 0.00177
Mo1 -0.00146 -0.00024 -0.00829
Mo2 -0.00317 -0.01063 -0.00504
Mo3 0.00116 -0.00345 -0.00114
Mo4 0.24168 0.07495 0.16296
Mo5 0.00049 0.00085 -0.00490
Mo6 -0.00177 0.00388 0.00499
Hf1 -0.00077 -0.00272 0.00126
Hf2 -0.00200 0.00144 0.00437

F3 moved by -0.01500 0.00000 -0.00002
F1 -0.00048 0.00201 0.00010
F2 -0.00015 0.00060 -0.00040
F3 0.29606 0.06790 0.16887
F4 0.00032 -0.00098 -0.00049
F5 0.00046 0.00023 -0.00087
F6 -0.00030 -0.00324 -0.00270
F7 -0.00324 0.00828 0.00190
F8 -0.03673 -0.00250 -0.01246
F9 0.00041 -0.00200 -0.00048
F10 0.00071 -0.00091 -0.00107
F11 -0.00201 -0.00154 0.00301
F12 -0.00114 0.00050 -0.00322
F13 0.00264 -0.00377 -0.00149
F14 -0.00063 0.00037 -0.00045
F15 0.00057 -0.00139 -0.00077
F16 -0.00045 0.00047 -0.00066
F17 -0.00046 0.00075 -0.00039
F18 0.00031 0.00111 -0.00166
F19 -0.00066 -0.00049 -0.00011
F20 -0.00183 -0.00131 -0.00217
F21 -0.00012 0.00140 -0.00044
F22 -0.00035 -0.00040 -0.00065
F23 -0.00025 -0.00076 -0.00067
F24 0.00034 0.00021 -0.00090
F25 0.00047 -0.00153 -0.00081
F26 -0.00111 -0.00306 -0.00176
F27 -0.02733 0.01865 -0.00322
F28 0.00700 0.00353 -0.00762
F29 -0.00058 -0.00109 -0.00068
F30 0.00003 -0.00085 0.00043
F31 -0.02198 -0.01426 0.01011
F32 0.00678 -0.00903 -0.00252
F33 0.00028 0.00011 -0.00173
F34 -0.00117 -0.00019 -0.00129
F35 0.00151 0.00210 -0.00311
F36 0.00030 0.00013 0.00043
F37 0.00014 0.00001 0.00053
F38 -0.00033 -0.00053 -0.00020
F39 0.00025 -0.00009 0.00030
F40 0.00078 0.00118 -0.00073
F41 -0.00143 -0.00347 0.00418
F42 -0.00058 0.00045 -0.00011
F43 0.00101 -0.00111 0.00396
F44 0.00123 0.00246 0.00228
Mo1 -0.00067 -0.00053 0.00443
Mo2 0.00218 0.00617 0.00829
Mo3 0.00097 0.00419 0.00489
Mo4 -0.22478 -0.06442 -0.15215
Mo5 -0.00202 -0.00687 0.00348
Mo6 0.00331 0.00227 -0.00365
Hf1 -0.00111 0.00134 -0.00012
Hf2 0.00383 -0.00008 -0.00543

F3 moved by -0.00002 0.01500 0.00000
F1 -0.00028 0.00121 0.00040
F2 -0.00089 0.00026 -0.00135
F3 -0.06957 -0.06819 -0.04856
F4 -0.00056 0.00216 0.00097
F5 -0.00037 -0.00061 0.00204
F6 0.00049 0.00019 0.00079
F7 -0.00335 0.00891 -0.00118
F8 0.00523 0.01039 0.00417
F9 -0.00023 -0.00020 0.00031
F10 0.00227 0.00224 -0.00377
F11 -0.00172 -0.00045 0.00269
F12 -0.00064 0.00210 -0.00410
F13 0.00194 -0.00174 -0.00130
F14 -0.00009 0.00051 -0.00065
F15 -0.00017 0.00195 0.00049
F16 0.00035 0.00067 0.00044
F17 0.00002 -0.00079 -0.00058
F18 -0.00017 0.00042 -0.00022
F19 0.00012 0.00081 -0.00065
F20 0.00091 0.00351 0.00395
F21 0.00004 0.00069 0.00002
F22 0.00078 -0.00029 0.00095
F23 0.00155 0.00046 0.00137
F24 -0.00023 -0.00028 0.00125
F25 0.00010 -0.00048 0.00001
F26 -0.00158 -0.00179 -0.00217
F27 -0.01639 -0.00429 -0.00778
F28 -0.00510 -0.00735 -0.00521
F29 0.00030 -0.00014 0.00042
F30 0.00014 -0.00016 0.00055
F31 0.01251 0.00101 -0.00063
F32 0.01309 0.01311 0.01632
F33 -0.00013 0.00022 -0.00044
F34 -0.00018 0.00056 -0.00017
F35 0.00015 0.00013 -0.00081
F36 -0.00013 -0.00054 0.00006
F37 -0.00009 0.00126 0.00031
F38 0.00026 0.00041 -0.00150
F39 0.00032 -0.00044 0.00063
F40 0.00017 0.00018 0.00041
F41 0.00100 0.00420 -0.00294
F42 0.00083 -0.00220 -0.00097
F43 0.00169 0.00003 0.00335
F44 0.00057 0.00384 0.00154
Mo1 -0.00104 0.00040 -0.00389
Mo2 -0.00315 -0.00581 -0.00416
Mo3 0.00098 -0.00321 -0.00097
Mo4 0.06053 0.04774 0.04180
Mo5 -0.00037 -0.00060 0.00013
Mo6 -0.00070 -0.00077 0.00586
Hf1 -0.00081 -0.00462 0.00115
Hf2 0.00153 -0.00457 0.00163

F3 moved by 0.00002 -0.01500 0.00000
F1 -0.00067 0.00225 0.00053
F2 -0.00009 0.00027 -0.00018
F3 0.07076 0.06954 0.04966
F4 0.00018 -0.00067 -0.00051
F5 0.00024 0.00025 0.00001
F6 -0.00019 -0.00084 -0.00125
F7 -0.00146 -0.00256 0.00429
F8 -0.00713 -0.01027 -0.00533
F9 0.00042 -0.00205 -0.00038
F10 0.00155 -0.00020 -0.00222
F11 -0.00210 -0.00163 0.00333
F12 -0.00173 -0.00027 -0.00347
F13 0.00282 -0.00442 -0.00199
F14 -0.00050 -0.00011 -0.00038
F15 0.00040 -0.00084 -0.00064
F16 -0.00002 0.00059 -0.00007
F17 -0.00047 0.00053 -0.00003
F18 0.00000 0.00070 -0.00072
F19 -0.00015 0.00003 -0.00097
F20 -0.00172 -0.00368 -0.00479
F21 -0.00023 0.00157 0.00006
F22 0.00047 -0.00012 0.00039
F23 -0.00002 -0.00047 -0.00047
F24 0.00029 0.00039 -0.00078
F25 0.00030 -0.00104 -0.00047
F26 -0.00071 -0.00403 -0.00188
F27 0.01640 0.00503 0.00833
F28 0.00499 0.00735 0.00464
F29 -0.00067 -0.00111 -0.00079
F30 0.00002 -0.00095 0.00038
F31 -0.01231 -0.00192 0.00224
F32 -0.01295 -0.01372 -0.01554
F33 0.00025 0.00016 -0.00162
F34 -0.00111 -0.00015 -0.00119
F35 0.00064 0.00126 -0.00131
F36 0.00064 0.00012 0.00091
F37 0.00053 -0.00100 0.00030
F38 -0.00066 -0.00115 0.00058
F39 0.00070 -0.00006 0.00095
F40 0.00024 0.00057 0.00055
F41 -0.00184 -0.00579 0.00521
F42 0.00010 -0.00121 0.00006
F43 0.00067 -0.00188 0.00422
F44 0.00173 0.00196 0.00252
Mo1 -0.00108 -0.00116 0.00019
Mo2 0.00237 0.00143 0.00756
Mo3 0.00115 0.00401 0.00476
Mo4 -0.06050 -0.04530 -0.04575
Mo5 -0.00121 -0.00552 -0.00145
Mo6 0.00233 0.00687 -0.00465
Hf1 -0.00109 0.00330 -0.00002
Hf2 0.00037 0.00599 -0.00278

F3 moved by -0.00009 -0.00547 0.01397
F1 -0.00063 0.00179 0.00104
F2 -0.00066 -0.00021 -0.00071
F3 -0.13690 -0.02134 -0.12829
F4 -0.00054 0.00191 0.00066
F5 -0.00055 -0.00043 0.00266
F6 0.00043 0.00224 0.00158
F7 -0.00085 -0.00522 0.00237
F8 0.00627 -0.00191 0.01436
F9 -0.00005 -0.00069 0.00031
F10 0.00273 0.00187 -0.00492
F11 -0.00188 -0.00076 0.00319
F12 -0.00152 0.00073 -0.00432
F13 0.00239 -0.00306 -0.00212
F14 -0.00056 -0.00022 -0.00084
F15 -0.00024 0.00222 0.00053
F16 0.00085 0.00084 0.00112
F17 -0.00003 -0.00092 0.00001
F18 -0.00057 -0.00008 0.00094
F19 0.00054 0.00124 -0.00169
F20 0.00084 0.00272 0.00206
F21 -0.00021 0.00118 0.00073
F22 0.00178 0.00013 0.00223
F23 0.00157 0.00068 0.00135
F24 -0.00016 0.00002 0.00104
F25 -0.00009 0.00008 0.00037
F26 -0.00101 -0.00338 -0.00232
F27 0.01033 -0.00452 -0.00542
F28 0.01453 -0.00072 0.02510
F29 0.00002 -0.00037 0.00007
F30 0.00008 -0.00050 0.00050
F31 -0.00929 -0.00219 -0.01117
F32 0.00040 0.00864 -0.00234
F33 -0.00011 0.00023 -0.00049
F34 -0.00027 0.00045 -0.00021
F35 -0.00109 -0.00107 0.00254
F36 0.00047 -0.00043 0.00106
F37 0.00054 -0.00078 0.00005
F38 -0.00050 -0.00097 0.00022
F39 0.00109 -0.00032 0.00167
F40 -0.00056 -0.00064 0.00236
F41 -0.00066 -0.00296 0.00148
F42 0.00116 -0.00366 -0.00068
F43 0.00109 -0.00121 0.00381
F44 0.00130 0.00254 0.00200
Mo1 -0.00141 -0.00092 -0.00864
Mo2 -0.00265 -0.00928 -0.00253
Mo3 0.00114 -0.00180 -0.00019
Mo4 0.11420 0.02870 0.10141
Mo5 0.00036 0.00049 -0.00780
Mo6 0.00074 0.00812 0.00094
Hf1 -0.00095 -0.00062 0.00123
Hf2 -0.00097 0.00438 0.00373

F3 moved by 0.00009 0.00547 -0.01397
F1 -0.00031 0.00165 -0.00012
F2 -0.00034 0.00073 -0.00084
F3 0.13416 0.01948 0.12875
F4 0.00015 -0.00042 -0.00021
F5 0.00043 0.00007 -0.00062
F6 -0.00014 -0.00296 -0.00207
F7 -0.00399 0.01161 0.00083
F8 -0.00809 0.00176 -0.01516
F9 0.00025 -0.00156 -0.00039
F10 0.00109 0.00016 -0.00104
F11 -0.00193 -0.00131 0.00283
F12 -0.00083 0.00111 -0.00323
F13 0.00236 -0.00310 -0.00116
F14 -0.00003 0.00063 -0.00020
F15 0.00047 -0.00110 -0.00067
F16 -0.00051 0.00043 -0.00074
F17 -0.00042 0.00066 -0.00061
F18 0.00040 0.00120 -0.00187
F19 -0.00058 -0.00041 0.00009
F20 -0.00165 -0.00279 -0.00273
F21 0.00002 0.00109 -0.00065
F22 -0.00052 -0.00053 -0.00088
F23 -0.00003 -0.00070 -0.00044
F24 0.00022 0.00007 -0.00055
F25 0.00049 -0.00158 -0.00083
F26 -0.00130 -0.00242 -0.00173
F27 -0.01066 0.00521 0.00575
F28 -0.01406 0.00057 -0.02443
F29 -0.00039 -0.00088 -0.00045
F30 0.00008 -0.00061 0.00043
F31 0.00946 0.00138 0.01286
F32 -0.00071 -0.00981 0.00233
F33 0.00023 0.00015 -0.00158
F34 -0.00102 -0.00005 -0.00116
F35 0.00191 0.00249 -0.00478
F36 0.00004 0.00000 -0.00009
F37 -0.00010 0.00106 0.00056
F38 0.00012 0.00024 -0.00117
F39 -0.00008 -0.00019 -0.00011
F40 0.00099 0.00139 -0.00142
F41 -0.00014 0.00153 0.00064
F42 -0.00021 0.00021 -0.00026
F43 0.00127 -0.00063 0.00376
F44 0.00099 0.00327 0.00206
Mo1 -0.00072 0.00011 0.00491
Mo2 0.00181 0.00494 0.00585
Mo3 0.00099 0.00261 0.00402
Mo4 -0.11005 -0.02232 -0.10542
Mo5 -0.00197 -0.00660 0.00658
Mo6 0.00085 -0.00207 0.00044
Hf1 -0.00094 -0.00074 -0.00013
Hf2 0.00289 -0.00302 -0.00494

F4 moved by 0.01500 0.00000 0.00002
F1 -0.00016 0.00073 0.00005
F2 -0.00049 -0.00024 -0.00068
F3 -0.00011 -0.00035 -0.00018
F4 -0.10532 0.14058 0.04074
F5 0.00251 -0.00112 0.00252
F6 0.00037 -0.00074 -0.00054
F7 -0.00234 0.00304 0.00141
F8 -0.00189 -0.00105 -0.00190
F9 0.01452 -0.01002 -0.00286
F10 0.00353 0.00243 -0.00742
F11 -0.00202 -0.00079 0.00336
F12 -0.00083 0.00141 -0.00319
F13 0.00219 -0.00265 -0.00135
F14 -0.00021 -0.00010 -0.00031
F15 0.00011 0.00090 -0.00021
F16 0.00116 0.00087 0.00104
F17 0.00007 -0.00103 -0.00052
F18 -0.00037 -0.00023 0.00065
F19 0.00019 0.00061 -0.00120
F20 -0.00067 -0.00012 -0.00068
F21 0.00042 -0.00026 0.00000
F22 0.00150 -0.00095 0.00165
F23 0.00054 0.00001 0.00014
F24 0.00063 0.00031 -0.00107
F25 0.00178 -0.00271 0.00266
F26 -0.00122 -0.00241 -0.00173
F27 0.00016 -0.00072 -0.00017
F28 -0.00015 -0.00045 -0.00040
F29 0.02329 -0.01615 0.00552
F30 -0.00705 0.00205 0.00291
F31 0.00008 -0.00042 0.00028
F32 0.00038 -0.00047 0.00058
F33 0.00700 -0.00658 -0.01702
F34 -0.00729 0.01394 0.00537
F35 0.00040 0.00053 -0.00127
F36 -0.00005 -0.00054 0.00018
F37 0.00071 -0.00126 0.00048
F38 -0.00048 -0.00136 0.00037
F39 0.00003 -0.00077 0.00026
F40 0.00005 -0.00012 0.00062
F41 -0.00068 -0.00140 0.00171
F42 0.00096 -0.00312 -0.00069
F43 0.00156 -0.00044 0.00382
F44 0.00090 0.00325 0.00199
Mo1 -0.00469 0.00482 -0.00731
Mo2 -0.00097 -0.00257 0.00434
Mo3 0.07106 -0.12507 -0.03358
Mo4 0.00218 0.00555 0.00194
Mo5 -0.00044 0.00040 0.00097
Mo6 0.00026 0.00829 -0.00109
Hf1 -0.00082 -0.00200 -0.00063
Hf2 -0.00032 -0.00150 0.00047

F4 moved by -0.01500 0.00000 -0.00002
F1 -0.00078 0.00270 0.00087
F2 -0.00050 0.00075 -0.00085
F3 0.00092 0.00039 0.00086
F4 0.10446 -0.14262 -0.04128
F5 -0.00262 0.00063 -0.00039
F6 -0.00006 0.00008 0.00009
F7 -0.00247 0.00309 0.00182
F8 0.00035 0.00104 0.00097
F9 -0.01447 0.00748 0.00270
F10 0.00029 -0.00036 0.00135
F11 -0.00180 -0.00127 0.00267
F12 -0.00152 0.00044 -0.00437
F13 0.00256 -0.00350 -0.00193
F14 -0.00038 0.00049 -0.00072
F15 0.00012 0.00024 0.00008
F16 -0.00080 0.00040 -0.00065
F17 -0.00052 0.00074 -0.00009
F18 0.00019 0.00133 -0.00157
F19 -0.00022 0.00024 -0.00042
F20 -0.00014 0.00008 0.00001
F21 -0.00061 0.00249 0.00007
F22 -0.00025 0.00055 -0.00030
F23 0.00101 -0.00002 0.00078
F24 -0.00057 -0.00021 0.00154
F25 -0.00137 0.00118 -0.00307
F26 -0.00108 -0.00339 -0.00232
F27 -0.00045 0.00138 0.00064
F28 0.00010 0.00036 -0.00008
F29 -0.02426 0.01561 -0.00611
F30 0.00721 -0.00330 -0.00196
F31 -0.00006 -0.00043 0.00133
F32 -0.00062 -0.00068 -0.00048
F33 -0.00689 0.00711 0.01530
F34 0.00595 -0.01346 -0.00664
F35 0.00039 0.00085 -0.00085
F36 0.00055 0.00010 0.00079
F37 -0.00027 0.00153 0.00012
F38 0.00009 0.00062 -0.00129
F39 0.00098 0.00026 0.00130
F40 0.00036 0.00086 0.00034
F41 -0.00012 0.00002 0.00043
F42 -0.00001 -0.00035 -0.00024
F43 0.00081 -0.00140 0.00375
F44 0.00139 0.00256 0.00206
Mo1 0.00256 -0.00550 0.00346
Mo2 0.00011 -0.00187 -0.00101
Mo3 -0.06762 0.12898 0.03825
Mo4 -0.00130 -0.00112 -0.00523
Mo5 -0.00113 -0.00643 -0.00224
Mo6 0.00133 -0.00215 0.00237
Hf1 -0.00107 0.00063 0.00174
Hf2 0.00219 0.00286 -0.00157

F4 moved by -0.00002 0.01500 0.00000
F1 -0.00167 0.00554 0.00229
F2 -0.00050 0.00184 -0.00108
F3 0.00215 0.00145 0.00216
F4 0.14817 -0.37007 -0.09678
F5 0.00246 0.00410 -0.00472
F6 -0.00032 0.00069 0.00064
F7 -0.00226 0.00258 0.00212
F8 0.00162 0.00267 0.00312
F9 -0.01074 0.03049 0.00717
F10 -0.00009 -0.00212 0.00070
F11 -0.00157 -0.00154 0.00173
F12 -0.00211 -0.00050 -0.00506
F13 0.00286 -0.00416 -0.00255
F14 -0.00019 0.00140 -0.00107
F15 0.00039 -0.00062 0.00007
F16 -0.00201 0.00038 -0.00225
F17 -0.00116 0.00266 0.00039
F18 0.00126 0.00277 -0.00405
F19 -0.00041 -0.00003 0.00013
F20 0.00037 0.00026 0.00068
F21 -0.00158 0.00480 0.00009
F22 -0.00284 0.00339 -0.00329
F23 0.00162 -0.00010 0.00175
F24 -0.00112 -0.00092 0.00338
F25 -0.00176 -0.00020 -0.00426
F26 -0.00108 -0.00412 -0.00324
F27 -0.00124 0.00393 0.00169
F28 0.00025 0.00129 0.00020
F29 -0.01823 -0.00518 -0.00831
F30 0.00079 0.02057 -0.01238
F31 -0.00065 -0.00074 0.00281
F32 -0.00020 0.00342 0.00378
F33 -0.00695 -0.01172 0.01057
F34 0.00814 0.01307 0.01447
F35 0.00024 0.00105 -0.00021
F36 0.00120 0.00079 0.00146
F37 -0.00111 0.00359 -0.00008
F38 0.00128 0.00288 -0.00331
F39 0.00173 0.00121 0.00223
F40 0.00067 0.00194 0.00002
F41 0.00060 0.00158 -0.00106
F42 -0.00103 0.00254 0.00023
F43 0.00041 -0.00191 0.00332
F44 0.00161 0.00202 0.00190
Mo1 0.00462 -0.01178 0.01593
Mo2 -0.00033 -0.00077 -0.00566
Mo3 -0.12098 0.32006 0.08517
Mo4 -0.00179 -0.01073 -0.01395
Mo5 -0.00116 -0.01399 -0.00598
Mo6 0.00108 -0.01297 0.00624
Hf1 -0.00103 0.00252 0.00477
Hf2 0.00255 0.00672 -0.00191

F4 moved by 0.00002 -0.01500 0.00000
F1 0.00072 -0.00206 -0.00134
F2 -0.00050 -0.00131 -0.00047
F3 -0.00133 -0.00140 -0.00148
F4 -0.13616 0.34866 0.08915
F5 -0.00259 -0.00446 0.00678
F6 0.00063 -0.00135 -0.00109
F7 -0.00255 0.00358 0.00113
F8 -0.00315 -0.00270 -0.00409
F9 0.01070 -0.03162 -0.00708
F10 0.00384 0.00416 -0.00654
F11 -0.00225 -0.00053 0.00429
F12 -0.00026 0.00231 -0.00248
F13 0.00190 -0.00201 -0.00074
F14 -0.00040 -0.00099 0.00002
F15 -0.00016 0.00174 -0.00021
F16 0.00236 0.00089 0.00263
F17 0.00071 -0.00291 -0.00099
F18 -0.00143 -0.00165 0.00312
F19 0.00038 0.00088 -0.00174
F20 -0.00118 -0.00030 -0.00134
F21 0.00139 -0.00252 -0.00001
F22 0.00418 -0.00391 0.00475
F23 -0.00007 0.00008 -0.00083
F24 0.00117 0.00101 -0.00288
F25 0.00212 -0.00120 0.00380
F26 -0.00121 -0.00172 -0.00082
F27 0.00093 -0.00325 -0.00122
F28 -0.00030 -0.00136 -0.00070
F29 0.01759 0.00356 0.00772
F30 -0.00056 -0.02101 0.01277
F31 0.00067 -0.00009 -0.00120
F32 -0.00006 -0.00448 -0.00364
F33 0.00712 0.01166 -0.01261
F34 -0.00907 -0.01246 -0.01537
F35 0.00054 0.00033 -0.00189
F36 -0.00068 -0.00120 -0.00048
F37 0.00155 -0.00332 0.00067
F38 -0.00165 -0.00359 0.00234
F39 -0.00070 -0.00170 -0.00064
F40 -0.00026 -0.00119 0.00095
F41 -0.00139 -0.00295 0.00318
F42 0.00197 -0.00597 -0.00115
F43 0.00194 0.00005 0.00427
F44 0.00070 0.00378 0.00217
Mo1 -0.00679 0.01079 -0.01974
Mo2 -0.00053 -0.00361 0.00895
Mo3 0.11076 -0.29734 -0.07328
Mo4 0.00269 0.01501 0.01066
Mo5 -0.00042 0.00784 0.00458
Mo6 0.00051 0.01899 -0.00484
Hf1 -0.00086 -0.00382 -0.00365
Hf2 -0.00062 -0.00530 0.00063

F4 moved by -0.00009 -0.00547 0.01397
F1 -0.00039 0.00154 0.00038
F2 -0.00066 -0.00021 -0.00095
F3 0.00045 0.00020 0.00039
F4 -0.01360 0.04575 -0.03654
F5 -0.00063 -0.00146 0.00146
F6 0.00003 -0.00002 0.00001
F7 -0.00267 0.00362 0.00209
F8 -0.00111 0.00016 -0.00080
F9 0.00189 -0.00810 0.00746
F10 -0.00073 0.00059 0.00324
F11 -0.00234 -0.00134 0.00433
F12 -0.00120 0.00065 -0.00285
F13 0.00235 -0.00319 -0.00125
F14 -0.00053 -0.00025 -0.00056
F15 -0.00005 0.00100 0.00034
F16 0.00078 0.00031 0.00071
F17 -0.00007 -0.00059 -0.00023
F18 -0.00062 -0.00044 0.00077
F19 -0.00024 0.00020 -0.00023
F20 -0.00014 0.00011 -0.00001
F21 0.00069 -0.00062 -0.00026
F22 0.00152 -0.00234 0.00162
F23 0.00109 0.00018 0.00080
F24 -0.00014 0.00014 0.00066
F25 0.00364 -0.00473 0.00411
F26 -0.00080 -0.00318 -0.00122
F27 -0.00016 0.00046 0.00031
F28 0.00019 0.00013 -0.00092
F29 0.01030 -0.00658 -0.00474
F30 0.00293 -0.02077 -0.00004
F31 0.00008 -0.00018 0.00069
F32 0.00020 0.00126 0.00122
F33 -0.01249 0.01670 0.00664
F34 -0.00101 0.01044 -0.00284
F35 0.00032 0.00058 -0.00089
F36 0.00028 -0.00029 0.00058
F37 0.00072 -0.00117 0.00019
F38 -0.00038 -0.00090 -0.00044
F39 0.00037 -0.00042 0.00062
F40 0.00008 0.00000 0.00063
F41 -0.00058 -0.00111 0.00143
F42 0.00086 -0.00280 -0.00083
F43 0.00100 -0.00134 0.00474
F44 0.00152 0.00275 0.00274
Mo1 -0.00373 0.00695 -0.00384
Mo2 -0.00034 -0.00315 -0.00070
Mo3 0.01157 -0.03554 0.01978
Mo4 0.00089 0.00026 -0.00050
Mo5 -0.00069 -0.00164 -0.00085
Mo6 0.00073 0.00736 0.00098
Hf1 -0.00076 0.00047 -0.00290
Hf2 0.00153 0.00060 -0.00450

F4 moved by 0.00009 0.00547 -0.01397
F1 -0.00054 0.00188 0.00054
F2 -0.00033 0.00072 -0.00058
F3 0.00036 -0.00016 0.00029
F4 0.01206 -0.04174 0.03725
F5 0.00049 0.00107 0.00061
F6 0.00028 -0.00064 -0.00046
F7 -0.00213 0.00251 0.00114
F8 -0.00043 -0.00016 -0.00012
F9 -0.00148 0.00544 -0.00774
F10 0.00469 0.00150 -0.00953
F11 -0.00148 -0.00072 0.00170
F12 -0.00115 0.00120 -0.00470
F13 0.00239 -0.00296 -0.00202
F14 -0.00005 0.00066 -0.00047
F15 0.00028 0.00016 -0.00047
F16 -0.00042 0.00096 -0.00032
F17 -0.00037 0.00029 -0.00038
F18 0.00044 0.00154 -0.00167
F19 0.00022 0.00066 -0.00139
F20 -0.00067 -0.00014 -0.00066
F21 -0.00086 0.00284 0.00034
F22 -0.00023 0.00186 -0.00023
F23 0.00045 -0.00018 0.00011
F24 0.00021 -0.00003 -0.00020
F25 -0.00308 0.00310 -0.00432
F26 -0.00150 -0.00262 -0.00283
F27 -0.00013 0.00018 0.00015
F28 -0.00024 -0.00023 0.00043
F29 -0.01073 0.00536 0.00453
F30 -0.00279 0.02035 0.00096
F31 -0.00005 -0.00067 0.00092
F32 -0.00045 -0.00244 -0.00113
F33 0.01224 -0.01596 -0.00849
F34 -0.00028 -0.01002 0.00136
F35 0.00046 0.00080 -0.00124
F36 0.00022 -0.00015 0.00037
F37 -0.00028 0.00143 0.00042
F38 -0.00001 0.00015 -0.00047
F39 0.00063 -0.00010 0.00093
F40 0.00033 0.00073 0.00034
F41 -0.00023 -0.00028 0.00072
F42 0.00010 -0.00067 -0.00010
F43 0.00136 -0.00050 0.00283
F44 0.00077 0.00307 0.00132
Mo1 0.00154 -0.00761 0.00001
Mo2 -0.00052 -0.00131 0.00405
Mo3 -0.00827 0.03330 -0.01623
Mo4 -0.00003 0.00421 -0.00276
Mo5 -0.00088 -0.00433 -0.00041
Mo6 0.00084 -0.00118 0.00026
Hf1 -0.00113 -0.00186 0.00400
Hf2 0.00034 0.00075 0.00338

F5 moved by 0.01500 0.00000 0.00002
F1 -0.00080 0.00277 0.00072
F2 -0.00029 0.00043 -0.00045
F3 -0.00012 -0.00028 -0.00031
F4 0.00238 0.00335 0.00062
F5 -0.10894 -0.06790 0.13373
F6 0.00023 -0.00059 -0.00047
F7 -0.00243 0.00329 0.00102
F8 -0.00032 0.00004 0.00000
F9 -0.00022 0.00037 0.00040
F10 0.00233 0.00167 -0.00446
F11 -0.00113 -0.00116 0.00120
F12 -0.00099 0.00137 -0.00460
F13 0.00258 -0.00346 -0.00203
F14 -0.00022 0.00027 -0.00045
F15 0.00028 -0.00020 -0.00033
F16 -0.00679 -0.00437 0.01288
F17 -0.00053 0.00120 -0.00032
F18 0.01462 0.00629 -0.00985
F19 0.00000 0.00030 -0.00097
F20 -0.00062 -0.00021 -0.00059
F21 -0.00802 0.00144 0.00355
F22 0.02499 0.01264 -0.00514
F23 0.00066 -0.00021 0.00036
F24 -0.00007 -0.00001 0.00047
F25 0.00714 -0.00770 -0.01603
F26 -0.00150 -0.00268 -0.00264
F27 0.00044 -0.00072 -0.00042
F28 0.00121 -0.00133 -0.00266
F29 0.00079 0.00059 0.00017
F30 0.00048 0.00023 -0.00020
F31 0.00068 -0.00005 -0.00048
F32 0.00085 -0.00180 -0.00176
F33 0.00097 0.00223 -0.00033
F34 0.00041 0.00064 0.00027
F35 0.00070 0.00132 -0.00180
F36 0.00037 0.00025 0.00033
F37 0.00007 0.00056 0.00035
F38 -0.00020 -0.00018 -0.00033
F39 0.00074 0.00018 0.00096
F40 0.00062 0.00144 -0.00010
F41 -0.00053 -0.00089 0.00128
F42 0.00032 -0.00139 -0.00008
F43 0.00117 -0.00071 0.00293
F44 0.00074 0.00317 0.00094
Mo1 0.07370 0.06025 -0.11934
Mo2 -0.00022 -0.00055 0.00249
Mo3 -0.00222 -0.00736 -0.00001
Mo4 -0.00233 0.00514 0.00425
Mo5 -0.00127 -0.00798 0.00038
Mo6 0.00094 0.00209 -0.00050
Hf1 -0.00163 -0.00067 0.00399
Hf2 0.00094 -0.00107 0.00337

F5 moved by -0.01500 0.00000 -0.00002
F1 -0.00014 0.00069 0.00022
F2 -0.00070 0.00010 -0.00108
F3 0.00093 0.00033 0.00099
F4 -0.00274 -0.00170 -0.00019
F5 0.10859 0.06951 -0.13550
F6 0.00008 -0.00007 0.00002
F7 -0.00238 0.00285 0.00221
F8 -0.00121 -0.00005 -0.00094
F9 0.00041 -0.00260 -0.00047
F10 0.00150 0.00039 -0.00155
F11 -0.00269 -0.00091 0.00481
F12 -0.00137 0.00047 -0.00297
F13 0.00218 -0.00270 -0.00126
F14 -0.00037 0.00014 -0.00058
F15 -0.00005 0.00133 0.00020
F16 0.00708 0.00566 -0.01242
F17 0.00008 -0.00146 -0.00029
F18 -0.01499 -0.00505 0.00869
F19 -0.00003 0.00054 -0.00065
F20 -0.00019 0.00017 -0.00008
F21 0.00785 0.00097 -0.00359
F22 -0.02429 -0.01365 0.00684
F23 0.00089 0.00021 0.00056
F24 0.00013 0.00011 0.00002
F25 -0.00675 0.00633 0.01591
F26 -0.00080 -0.00313 -0.00142
F27 -0.00073 0.00137 0.00089
F28 -0.00126 0.00122 0.00212
F29 -0.00116 -0.00185 -0.00054
F30 -0.00032 -0.00132 0.00111
F31 -0.00065 -0.00079 0.00208
F32 -0.00108 0.00066 0.00188
F33 -0.00086 -0.00182 -0.00172
F34 -0.00168 -0.00023 -0.00162
F35 0.00009 0.00007 -0.00032
F36 0.00014 -0.00066 0.00064
F37 0.00037 -0.00029 0.00025
F38 -0.00019 -0.00055 -0.00060
F39 0.00027 -0.00067 0.00061
F40 -0.00020 -0.00070 0.00107
F41 -0.00028 -0.00049 0.00086
F42 0.00062 -0.00206 -0.00085
F43 0.00119 -0.00114 0.00463
F44 0.00155 0.00264 0.00310
Mo1 -0.07481 -0.06289 0.11903
Mo2 -0.00064 -0.00387 0.00082
Mo3 0.00435 0.00803 0.00380
Mo4 0.00314 -0.00072 -0.00749
Mo5 -0.00030 0.00185 -0.00170
Mo6 0.00065 0.00399 0.00180
Hf1 -0.00026 -0.00068 -0.00284
Hf2 0.00095 0.00243 -0.00446

F5 moved by -0.00002 0.01500 0.00000
F1 -0.00119 0.00381 0.00095
F2 0.00010 0.00091 -0.00004
F3 0.00000 -0.00041 -0.00009
F4 -0.00108 0.00504 0.00054
F5 -0.06774 -0.11761 0.13381
F6 0.00001 0.00004 -0.00022
F7 -0.00222 0.00282 0.00071
F8 -0.00127 -0.00065 -0.00078
F9 -0.00091 0.00199 0.00074
F10 0.00254 0.00160 -0.00528
F11 -0.00164 -0.00141 0.00201
F12 -0.00114 0.00126 -0.00491
F13 0.00254 -0.00340 -0.00195
F14 0.00004 0.00061 -0.00022
F15 0.00020 0.00015 -0.00002
F16 -0.00346 -0.00641 -0.00333
F17 -0.00099 0.00187 -0.00050
F18 0.00456 0.01498 -0.00944
F19 -0.00008 0.00031 -0.00067
F20 -0.00033 0.00001 -0.00028
F21 0.00288 0.02511 -0.01602
F22 0.01448 0.00032 -0.00074
F23 0.00109 0.00008 0.00088
F24 -0.00012 0.00015 0.00080
F25 -0.00671 -0.01248 0.01274
F26 -0.00147 -0.00275 -0.00280
F27 0.00011 -0.00053 -0.00009
F28 -0.00129 0.00030 0.00217
F29 0.00186 0.00290 -0.00032
F30 0.00109 0.00106 -0.00118
F31 0.00029 -0.00034 0.00006
F32 0.00106 -0.00275 -0.00158
F33 0.00212 0.00392 -0.00009
F34 0.00067 0.00125 0.00035
F35 0.00091 0.00177 -0.00224
F36 0.00038 0.00053 0.00017
F37 -0.00027 0.00160 0.00054
F38 0.00000 0.00039 -0.00057
F39 0.00057 0.00062 0.00079
F40 0.00098 0.00201 -0.00068
F41 -0.00048 -0.00064 0.00133
F42 0.00001 -0.00034 0.00035
F43 0.00106 -0.00084 0.00236
F44 0.00070 0.00295 0.00074
Mo1 0.05585 0.09179 -0.11948
Mo2 -0.00053 -0.00235 0.00034
Mo3 -0.00287 -0.01333 0.00085
Mo4 0.00018 0.00783 0.00083
Mo5 -0.00075 -0.01149 0.00176
Mo6 0.00068 -0.00182 -0.00171
Hf1 -0.00104 -0.00006 0.00415
Hf2 0.00059 -0.00034 0.00525

F5 moved by 0.00002 -0.01500 0.00000
F1 0.00024 -0.00034 -0.00001
F2 -0.00110 -0.00039 -0.00150
F3 0.00083 0.00045 0.00078
F4 0.00068 -0.00350 -0.00009
F5 0.06964 0.11721 -0.13586
F6 0.00029 -0.00070 -0.00023
F7 -0.00258 0.00332 0.00252
F8 -0.00024 0.00065 -0.00012
F9 0.00109 -0.00420 -0.00081
F10 0.00129 0.00047 -0.00075
F11 -0.00217 -0.00066 0.00398
F12 -0.00122 0.00058 -0.00267
F13 0.00222 -0.00277 -0.00134
F14 -0.00062 -0.00020 -0.00081
F15 0.00003 0.00097 -0.00012
F16 0.00381 0.00777 0.00355
F17 0.00054 -0.00211 -0.00010
F18 -0.00461 -0.01404 0.00827
F19 0.00004 0.00054 -0.00095
F20 -0.00048 -0.00005 -0.00039
F21 -0.00312 -0.02392 0.01677
F22 -0.01338 -0.00062 0.00210
F23 0.00046 -0.00008 0.00004
F24 0.00017 -0.00006 -0.00029
F25 0.00703 0.01090 -0.01312
F26 -0.00083 -0.00307 -0.00127
F27 -0.00041 0.00120 0.00056
F28 0.00127 -0.00046 -0.00270
F29 -0.00216 -0.00401 -0.00008
F30 -0.00090 -0.00215 0.00207
F31 -0.00027 -0.00051 0.00156
F32 -0.00128 0.00159 0.00172
F33 -0.00192 -0.00341 -0.00191
F34 -0.00193 -0.00084 -0.00169
F35 -0.00012 -0.00038 0.00012
F36 0.00014 -0.00095 0.00081
F37 0.00070 -0.00131 0.00006
F38 -0.00038 -0.00111 -0.00038
F39 0.00046 -0.00112 0.00080
F40 -0.00057 -0.00126 0.00165
F41 -0.00032 -0.00073 0.00079
F42 0.00093 -0.00309 -0.00128
F43 0.00129 -0.00100 0.00518
F44 0.00159 0.00287 0.00330
Mo1 -0.05995 -0.09158 0.11951
Mo2 -0.00033 -0.00204 0.00294
Mo3 0.00490 0.01396 0.00293
Mo4 0.00066 -0.00339 -0.00420
Mo5 -0.00085 0.00535 -0.00311
Mo6 0.00092 0.00784 0.00304
Hf1 -0.00085 -0.00128 -0.00296
Hf2 0.00130 0.00170 -0.00631

F5 moved by -0.00009 -0.00547 0.01397
F1 0.00048 -0.00106 -0.00023
F2 -0.00122 -0.00020 -0.00179
F3 0.00234 0.00113 0.00253
F4 0.00147 -0.00620 -0.00155
F5 0.15837 0.17504 -0.34098
F6 -0.00014 0.00049 0.00051
F7 -0.00234 0.00232 0.00331
F8 0.00297 0.00184 0.00306
F9 0.00130 -0.00482 -0.00147
F10 0.00057 -0.00098 0.00132
F11 -0.00319 -0.00054 0.00720
F12 -0.00168 -0.00039 -0.00143
F13 0.00184 -0.00195 -0.00052
F14 -0.00046 0.00011 -0.00066
F15 -0.00063 0.00296 0.00066
F16 0.00845 -0.00117 0.02301
F17 0.00115 -0.00411 -0.00037
F18 -0.01004 -0.01454 0.02785
F19 -0.00010 0.00077 -0.00032
F20 0.00022 0.00052 0.00041
F21 0.00116 -0.02068 0.00036
F22 -0.01404 -0.00164 -0.01238
F23 0.00098 0.00046 0.00061
F24 0.00022 0.00021 -0.00027
F25 -0.01250 0.01454 0.00680
F26 -0.00016 -0.00359 -0.00026
F27 -0.00147 0.00338 0.00203
F28 -0.00177 0.00210 0.00269
F29 -0.00334 -0.00481 -0.00129
F30 -0.00081 -0.00221 0.00168
F31 -0.00157 -0.00156 0.00440
F32 -0.00248 0.00219 0.00451
F33 -0.00006 -0.00037 -0.00390
F34 -0.00281 -0.00107 -0.00288
F35 -0.00044 -0.00099 0.00099
F36 0.00001 -0.00144 0.00093
F37 0.00051 -0.00076 0.00021
F38 -0.00013 -0.00071 -0.00100
F39 0.00016 -0.00147 0.00050
F40 -0.00071 -0.00183 0.00158
F41 -0.00009 -0.00005 0.00046
F42 0.00053 -0.00196 -0.00138
F43 0.00122 -0.00166 0.00729
F44 0.00228 0.00207 0.00495
Mo1 -0.13313 -0.15157 0.29111
Mo2 -0.00043 -0.00693 -0.00072
Mo3 0.00550 0.01814 0.01120
Mo4 0.00232 -0.00674 -0.01754
Mo5 -0.00070 0.01005 -0.00321
Mo6 0.00101 0.00442 0.00400
Hf1 -0.00016 -0.00111 -0.00961
Hf2 0.00152 0.00638 -0.01236

F5 moved by 0.00009 0.00547 -0.01397
F1 -0.00141 0.00448 0.00115
F2 0.00023 0.00072 0.00025
F3 -0.00152 -0.00109 -0.00184
F4 -0.00185 0.00766 0.00202
F5 -0.14490 -0.16326 0.32153
F6 0.00045 -0.00115 -0.00096
F7 -0.00246 0.00381 -0.00007
F8 -0.00451 -0.00185 -0.00398
F9 -0.00109 0.00254 0.00140
F10 0.00325 0.00303 -0.00729
F11 -0.00063 -0.00151 -0.00116
F12 -0.00068 0.00223 -0.00611
F13 0.00290 -0.00419 -0.00275
F14 -0.00013 0.00029 -0.00037
F15 0.00086 -0.00181 -0.00080
F16 -0.00767 0.00245 -0.02185
F17 -0.00158 0.00380 -0.00025
F18 0.00964 0.01514 -0.02773
F19 0.00007 0.00008 -0.00130
F20 -0.00103 -0.00056 -0.00108
F21 -0.00125 0.02245 -0.00049
F22 0.01512 0.00135 0.01326
F23 0.00056 -0.00046 0.00030
F24 -0.00016 -0.00011 0.00074
F25 0.01270 -0.01561 -0.00734
F26 -0.00213 -0.00222 -0.00378
F27 0.00118 -0.00273 -0.00156
F28 0.00169 -0.00222 -0.00310
F29 0.00301 0.00361 0.00094
F30 0.00096 0.00107 -0.00073
F31 0.00159 0.00070 -0.00277
F32 0.00232 -0.00336 -0.00447
F33 0.00012 0.00064 0.00188
F34 0.00152 0.00146 0.00152
F35 0.00122 0.00236 -0.00310
F36 0.00048 0.00099 0.00003
F37 -0.00007 0.00103 0.00040
F38 -0.00025 -0.00002 0.00006
F39 0.00085 0.00096 0.00106
F40 0.00112 0.00257 -0.00063
F41 -0.00072 -0.00133 0.00168
F42 0.00042 -0.00148 0.00046
F43 0.00114 -0.00018 0.00032
F44 0.00002 0.00374 -0.00087
Mo1 0.11744 0.13903 -0.27425
Mo2 -0.00043 0.00250 0.00406
Mo3 -0.00334 -0.01713 -0.00757
Mo4 -0.00147 0.01125 0.01410
Mo5 -0.00087 -0.01600 0.00194
Mo6 0.00059 0.00166 -0.00270
Hf1 -0.00173 -0.00030 0.01065
Hf2 0.00037 -0.00499 0.01114

F6 moved by 0.01500 0.00000 0.00002
F1 0.00053 0.00070 0.00240
F2 -0.00022 0.00046 -0.00047
F3 0.00086 0.00037 0.00080
F4 0.00002 0.00028 -0.00009
F5 0.00001 -0.00032 0.00067
F6 -0.10754 0.14155 0.04482
F7 -0.00202 0.00164 0.00110
F8 -0.00123 -0.00015 -0.00107
F9 0.00013 -0.00085 -0.00020
F10 0.00179 0.00052 -0.00293
F11 -0.00191 -0.00217 0.00368
F12 -0.00165 0.00008 -0.00351
F13 0.00282 -0.00443 -0.00091
F14 -0.00001 0.00044 -0.00015
F15 0.01456 -0.00909 -0.00176
F16 -0.00034 0.00011 -0.00039
F17 0.00025 -0.00133 -0.00031
F18 -0.00022 0.00009 -0.00039
F19 -0.00756 0.00363 0.00174
F20 0.02743 -0.01677 0.00479
F21 0.00020 0.00028 -0.00020
F22 0.00026 -0.00052 0.00031
F23 -0.00632 0.01299 0.00664
F24 0.00591 -0.00528 -0.01401
F25 0.00050 -0.00182 -0.00066
F26 -0.00065 -0.00378 -0.00168
F27 0.00089 -0.00009 -0.00185
F28 0.00053 0.00027 -0.00135
F29 -0.00044 -0.00072 -0.00054
F30 0.00025 -0.00040 0.00005
F31 0.00105 -0.00079 -0.00146
F32 0.00047 -0.00151 -0.00052
F33 0.00064 0.00045 -0.00234
F34 -0.00090 0.00020 -0.00101
F35 0.00324 -0.00070 0.00080
F36 0.00120 -0.00090 0.00154
F37 0.00002 0.00063 0.00054
F38 -0.00026 -0.00024 -0.00020
F39 0.00146 0.00004 0.00167
F40 -0.00005 -0.00035 0.00158
F41 -0.00047 -0.00050 0.00139
F42 0.00021 -0.00113 -0.00030
F43 0.00069 -0.00208 0.00409
F44 0.00152 0.00181 0.00208
Mo1 -0.00071 0.00302 0.00009
Mo2 0.07069 -0.12839 -0.04150
Mo3 0.00055 0.00017 0.00465
Mo4 -0.00219 0.00339 0.00417
Mo5 -0.00410 0.00135 -0.00664
Mo6 0.00084 0.00120 -0.00100
Hf1 -0.00162 0.00413 -0.00163
Hf2 0.00083 0.00456 -0.00052

F6 moved by -0.01500 0.00000 -0.00002
F1 -0.00147 0.00276 -0.00150
F2 -0.00077 0.00006 -0.00107
F3 -0.00004 -0.00032 -0.00009
F4 -0.00041 0.00123 0.00055
F5 -0.00014 -0.00004 0.00140
F6 0.10809 -0.13846 -0.04410
F7 -0.00279 0.00451 0.00214
F8 -0.00030 0.00016 0.00016
F9 0.00007 -0.00141 0.00012
F10 0.00204 0.00154 -0.00307
F11 -0.00190 0.00011 0.00233
F12 -0.00071 0.00177 -0.00406
F13 0.00193 -0.00174 -0.00238
F14 -0.00058 -0.00004 -0.00089
F15 -0.01417 0.01052 0.00169
F16 0.00069 0.00116 0.00078
F17 -0.00070 0.00108 -0.00030
F18 0.00005 0.00103 -0.00054
F19 0.00754 -0.00261 -0.00338
F20 -0.02752 0.01596 -0.00526
F21 -0.00039 0.00199 0.00028
F22 0.00100 0.00012 0.00105
F23 0.00792 -0.01304 -0.00581
F24 -0.00586 0.00526 0.01423
F25 -0.00011 0.00033 0.00021
F26 -0.00165 -0.00202 -0.00238
F27 -0.00120 0.00077 0.00236
F28 -0.00059 -0.00037 0.00088
F29 0.00008 -0.00053 0.00018
F30 -0.00009 -0.00071 0.00088
F31 -0.00103 -0.00004 0.00309
F32 -0.00071 0.00039 0.00066
F33 -0.00053 -0.00007 0.00029
F34 -0.00039 0.00020 -0.00035
F35 -0.00249 0.00221 -0.00301
F36 -0.00068 0.00047 -0.00057
F37 0.00043 -0.00037 0.00006
F38 -0.00013 -0.00049 -0.00074
F39 -0.00045 -0.00055 -0.00011
F40 0.00047 0.00111 -0.00064
F41 -0.00034 -0.00088 0.00074
F42 0.00074 -0.00233 -0.00063
F43 0.00168 0.00025 0.00347
F44 0.00078 0.00401 0.00197
Mo1 -0.00143 -0.00384 -0.00391
Mo2 -0.07272 0.12061 0.04374
Mo3 0.00157 0.00061 -0.00088
Mo4 0.00308 0.00099 -0.00754
Mo5 0.00252 -0.00751 0.00541
Mo6 0.00075 0.00491 0.00233
Hf1 -0.00028 -0.00552 0.00280
Hf2 0.00105 -0.00323 -0.00061

F6 moved by -0.00002 0.01500 0.00000
F1 -0.00165 0.00150 -0.00288
F2 -0.00134 -0.00026 -0.00172
F3 0.00327 0.00053 0.00334
F4 -0.00061 0.00177 0.00096
F5 -0.00032 0.00018 0.00205
F6 0.13471 -0.33700 -0.09923
F7 -0.00361 0.00728 0.00327
F8 0.00073 0.00036 0.00144
F9 0.00030 -0.00221 0.00009
F10 0.00219 0.00236 -0.00317
F11 -0.00074 0.00248 0.00107
F12 0.00017 0.00330 -0.00458
F13 0.00123 -0.00048 -0.00312
F14 -0.00134 -0.00049 -0.00186
F15 -0.01019 0.03030 0.00351
F16 0.00141 0.00204 0.00169
F17 -0.00160 0.00304 -0.00027
F18 0.00031 0.00197 -0.00077
F19 0.00108 0.02361 -0.01316
F20 -0.01894 -0.00450 -0.00742
F21 -0.00098 0.00368 0.00073
F22 0.00165 0.00072 0.00170
F23 0.00843 0.01168 0.01572
F24 -0.00610 -0.01118 0.01088
F25 -0.00085 0.00283 0.00132
F26 -0.00248 -0.00002 -0.00304
F27 -0.00056 -0.00050 0.00160
F28 -0.00112 -0.00101 0.00254
F29 0.00046 -0.00044 0.00069
F30 -0.00023 -0.00094 0.00139
F31 -0.00244 0.00015 0.00602
F32 -0.00122 0.00165 0.00145
F33 -0.00099 -0.00067 0.00190
F34 0.00014 0.00012 0.00048
F35 0.00219 0.00497 -0.00698
F36 -0.00298 0.00300 -0.00331
F37 0.00072 -0.00117 -0.00040
F38 0.00003 -0.00058 -0.00145
F39 -0.00157 -0.00059 -0.00154
F40 0.00147 0.00232 -0.00289
F41 -0.00035 -0.00124 0.00017
F42 0.00112 -0.00325 -0.00097
F43 0.00252 0.00236 0.00296
F44 0.00012 0.00601 0.00192
Mo1 -0.00155 -0.01059 -0.00742
Mo2 -0.11001 0.28330 0.09018
Mo3 0.00118 0.00165 -0.00485
Mo4 0.00178 0.00162 -0.01650
Mo5 0.00445 -0.01284 0.01698
Mo6 0.00127 0.00783 0.00615
Hf1 -0.00084 -0.01397 0.00639
Hf2 0.00158 -0.01066 -0.00107

F6 moved by 0.00002 -0.01500 0.00000
F1 0.00073 0.00188 0.00381
F2 0.00035 0.00078 0.00018
F3 -0.00249 -0.00052 -0.00269
F4 0.00021 -0.00027 -0.00050
F5 0.00020 -0.00055 0.00000
F6 -0.14644 0.35764 0.10757
F7 -0.00119 -0.00116 -0.00004
F8 -0.00228 -0.00037 -0.00238
F9 -0.00010 -0.00003 -0.00016
F10 0.00163 -0.00031 -0.00282
F11 -0.00309 -0.00456 0.00496
F12 -0.00254 -0.00147 -0.00298
F13 0.00353 -0.00567 -0.00013
F14 0.00076 0.00090 0.00083
F15 0.01064 -0.03021 -0.00368
F16 -0.00108 -0.00078 -0.00133
F17 0.00116 -0.00333 -0.00034
F18 -0.00048 -0.00086 -0.00016
F19 -0.00121 -0.02356 0.01211
F20 0.01841 0.00484 0.00696
F21 0.00079 -0.00144 -0.00066
F22 -0.00040 -0.00113 -0.00036
F23 -0.00721 -0.01185 -0.01526
F24 0.00612 0.01166 -0.01044
F25 0.00126 -0.00436 -0.00179
F26 0.00019 -0.00580 -0.00100
F27 0.00031 0.00108 -0.00121
F28 0.00107 0.00092 -0.00305
F29 -0.00082 -0.00081 -0.00106
F30 0.00039 -0.00016 -0.00047
F31 0.00242 -0.00098 -0.00434
F32 0.00101 -0.00282 -0.00132
F33 0.00111 0.00106 -0.00398
F34 -0.00142 0.00029 -0.00184
F35 -0.00141 -0.00360 0.00488
F36 0.00343 -0.00333 0.00420
F37 -0.00029 0.00145 0.00101
F38 -0.00042 -0.00015 0.00051
F39 0.00258 0.00008 0.00311
F40 -0.00106 -0.00159 0.00385
F41 -0.00044 -0.00011 0.00194
F42 -0.00017 -0.00020 0.00004
F43 -0.00017 -0.00423 0.00463
F44 0.00218 -0.00021 0.00214
Mo1 -0.00058 0.00987 0.00371
Mo2 0.12117 -0.30801 -0.09587
Mo3 0.00094 -0.00091 0.00867
Mo4 -0.00092 0.00300 0.01330
Mo5 -0.00599 0.00694 -0.01828
Mo6 0.00031 -0.00180 -0.00481
Hf1 -0.00106 0.01268 -0.00535
Hf2 0.00031 0.01210 -0.00010

F6 moved by -0.00009 -0.00547 0.01397
F1 0.00179 -0.00115 0.00298
F2 -0.00004 0.00028 -0.00011
F3 0.00164 0.00079 0.00147
F4 -0.00035 0.00119 0.00052
F5 -0.00020 -0.00031 0.00140
F6 -0.00827 0.02811 -0.03546
F7 -0.00223 0.00264 0.00096
F8 -0.00030 0.00034 0.00002
F9 -0.00005 -0.00073 0.00039
F10 0.00195 0.00116 -0.00296
F11 -0.00204 -0.00144 0.00229
F12 -0.00134 0.00061 -0.00369
F13 0.00278 -0.00417 -0.00163
F14 0.00012 0.00020 0.00015
F15 0.00001 -0.00279 0.00864
F16 0.00015 0.00058 0.00019
F17 0.00044 -0.00161 -0.00058
F18 -0.00020 0.00024 -0.00027
F19 0.00266 -0.02251 -0.00191
F20 0.00955 -0.00570 -0.00633
F21 0.00001 0.00083 0.00018
F22 0.00075 -0.00022 0.00089
F23 0.00061 0.01139 -0.00033
F24 -0.01049 0.01442 0.00666
F25 0.00020 -0.00069 -0.00018
F26 -0.00100 -0.00362 -0.00189
F27 -0.00200 0.00194 0.00340
F28 -0.00036 -0.00008 0.00047
F29 0.00013 -0.00049 0.00022
F30 -0.00015 -0.00079 0.00108
F31 0.00005 0.00052 0.00051
F32 -0.00054 0.00037 0.00046
F33 -0.00018 0.00020 -0.00041
F34 -0.00027 0.00040 -0.00026
F35 0.00014 -0.00067 -0.00048
F36 0.00095 -0.00202 0.00124
F37 0.00026 -0.00004 0.00058
F38 -0.00062 -0.00089 0.00072
F39 0.00094 -0.00054 0.00122
F40 -0.00027 -0.00053 0.00158
F41 -0.00083 -0.00136 0.00235
F42 0.00043 -0.00173 -0.00009
F43 0.00092 -0.00152 0.00362
F44 0.00123 0.00234 0.00174
Mo1 -0.00103 0.00038 -0.00282
Mo2 0.00512 -0.02302 0.02360
Mo3 0.00116 -0.00053 -0.00094
Mo4 0.00098 -0.00219 -0.00411
Mo5 -0.00299 0.00347 -0.00253
Mo6 0.00078 0.00445 -0.00398
Hf1 -0.00084 0.00272 0.00117
Hf2 0.00080 0.00182 0.00025

F6 moved by 0.00009 0.00547 -0.01397
F1 -0.00282 0.00467 -0.00221
F2 -0.00096 0.00024 -0.00143
F3 -0.00079 -0.00073 -0.00075
F4 -0.00005 0.00032 -0.00005
F5 0.00007 -0.00006 0.00067
F6 0.00977 -0.03123 0.03442
F7 -0.00258 0.00352 0.00228
F8 -0.00122 -0.00033 -0.00093
F9 0.00026 -0.00153 -0.00046
F10 0.00188 0.00091 -0.00305
F11 -0.00178 -0.00060 0.00369
F12 -0.00101 0.00125 -0.00389
F13 0.00196 -0.00198 -0.00168
F14 -0.00071 0.00020 -0.00118
F15 -0.00001 0.00440 -0.00867
F16 0.00021 0.00070 0.00021
F17 -0.00090 0.00137 -0.00003
F18 0.00003 0.00089 -0.00066
F19 -0.00267 0.02267 0.00028
F20 -0.01034 0.00567 0.00549
F21 -0.00021 0.00145 -0.00009
F22 0.00052 -0.00017 0.00047
F23 0.00093 -0.01144 0.00137
F24 0.01088 -0.01466 -0.00638
F25 0.00019 -0.00079 -0.00027
F26 -0.00131 -0.00218 -0.00217
F27 0.00162 -0.00126 -0.00277
F28 0.00030 -0.00001 -0.00093
F29 -0.00048 -0.00076 -0.00059
F30 0.00031 -0.00032 -0.00015
F31 -0.00003 -0.00136 0.00110
F32 0.00030 -0.00149 -0.00032
F33 0.00029 0.00017 -0.00163
F34 -0.00101 0.00001 -0.00109
F35 0.00065 0.00207 -0.00165
F36 -0.00049 0.00166 -0.00031
F37 0.00019 0.00030 0.00002
F38 0.00023 0.00016 -0.00166
F39 0.00005 0.00003 0.00034
F40 0.00069 0.00129 -0.00064
F41 0.00003 -0.00002 -0.00022
F42 0.00052 -0.00173 -0.00084
F43 0.00145 -0.00030 0.00393
F44 0.00106 0.00349 0.00231
Mo1 -0.00112 -0.00126 -0.00103
Mo2 -0.00719 0.02154 -0.01954
Mo3 0.00097 0.00133 0.00467
Mo4 -0.00011 0.00656 0.00073
Mo5 0.00148 -0.00964 0.00129
Mo6 0.00081 0.00168 0.00532
Hf1 -0.00103 -0.00416 0.00004
Hf2 0.00109 -0.00052 -0.00137

F7 moved by 0.01500 0.00000 0.00002
F1 0.00029 0.00072 -0.00024
F2 -0.00085 -0.00005 -0.00114
F3 0.00125 -0.00091 0.00164
F4 -0.00013 0.00090 0.00000
F5 -0.00009 -0.00001 0.00117
F6 0.00053 -0.00154 -0.00051
F7 -0.09730 0.14160 0.06873
F8 0.00040 0.00041 0.00048
F9 0.00032 -0.00168 -0.00040
F10 0.00722 0.00317 -0.01135
F11 -0.00237 -0.00170 0.00452
F12 -0.00926 0.00411 -0.00267
F13 0.00299 -0.00449 -0.00195
F14 -0.00074 -0.00030 -0.00104
F15 0.00046 -0.00039 -0.00010
F16 0.00038 0.00085 0.00046
F17 0.00099 -0.00105 -0.00312
F18 -0.00013 0.00075 -0.00018
F19 -0.00038 -0.00043 -0.00018
F20 -0.00067 -0.00046 -0.00050
F21 -0.00035 0.00173 0.00016
F22 0.00086 -0.00001 0.00091
F23 0.00063 -0.00032 0.00038
F24 -0.00015 -0.00043 0.00048
F25 0.00001 -0.00028 -0.00006
F26 0.00829 -0.01396 0.00031
F27 0.00029 -0.00083 0.00023
F28 -0.00003 -0.00069 0.00070
F29 -0.00059 -0.00068 -0.00070
F30 0.00052 -0.00032 -0.00064
F31 0.00781 -0.00099 0.00230
F32 0.00133 -0.00267 0.00333
F33 0.00026 0.00035 -0.00153
F34 -0.00096 0.00008 -0.00108
F35 0.00201 -0.00040 -0.00509
F36 0.00264 0.00076 0.00278
F37 0.00059 -0.00101 -0.00021
F38 -0.00011 -0.00051 -0.00082
F39 0.00018 -0.00041 0.00025
F40 0.00093 0.00070 -0.00070
F41 -0.00053 -0.00116 0.00119
F42 0.00077 -0.00252 -0.00071
F43 -0.00126 0.00053 0.00616
F44 0.01292 0.00071 0.00516
Mo1 -0.00097 -0.00226 -0.00307
Mo2 -0.00020 0.00193 0.00139
Mo3 0.00080 0.00055 0.00494
Mo4 -0.00466 0.00692 -0.00726
Mo5 -0.00573 -0.00168 0.00577
Mo6 0.00099 0.00640 0.00254
Hf1 -0.00559 0.00069 -0.00427
Hf2 0.07636 -0.12968 -0.06642

F7 moved by -0.01500 0.00000 -0.00002
F1 -0.00123 0.00273 0.00117
F2 -0.00014 0.00057 -0.00040
F3 -0.00047 0.00098 -0.00099
F4 -0.00026 0.00061 0.00046
F5 -0.00004 -0.00036 0.00089
F6 -0.00023 0.00087 0.00006
F7 0.09199 -0.13929 -0.06743
F8 -0.00192 -0.00040 -0.00138
F9 -0.00013 -0.00058 0.00033
F10 -0.00336 -0.00101 0.00533
F11 -0.00145 -0.00037 0.00150
F12 0.00696 -0.00224 -0.00488
F13 0.00176 -0.00167 -0.00133
F14 0.00016 0.00070 0.00000
F15 -0.00023 0.00153 -0.00003
F16 -0.00003 0.00042 -0.00008
F17 -0.00145 0.00078 0.00249
F18 -0.00004 0.00036 -0.00074
F19 0.00035 0.00127 -0.00144
F20 -0.00014 0.00042 -0.00017
F21 0.00016 0.00053 -0.00008
F22 0.00041 -0.00040 0.00045
F23 0.00092 0.00031 0.00054
F24 0.00020 0.00053 0.00000
F25 0.00039 -0.00123 -0.00039
F26 -0.01056 0.00803 -0.00435
F27 -0.00059 0.00147 0.00024
F28 -0.00003 0.00058 -0.00117
F29 0.00023 -0.00057 0.00033
F30 -0.00036 -0.00078 0.00156
F31 -0.00774 -0.00009 -0.00050
F32 -0.00159 0.00156 -0.00318
F33 -0.00014 0.00003 -0.00053
F34 -0.00033 0.00032 -0.00028
F35 -0.00124 0.00176 0.00294
F36 -0.00213 -0.00119 -0.00183
F37 -0.00015 0.00128 0.00080
F38 -0.00027 -0.00023 -0.00011
F39 0.00084 -0.00009 0.00131
F40 -0.00052 0.00005 0.00166
F41 -0.00027 -0.00022 0.00095
F42 0.00018 -0.00093 -0.00022
F43 0.00358 -0.00245 0.00141
F44 -0.01058 0.00531 -0.00110
Mo1 -0.00116 0.00147 -0.00073
Mo2 -0.00066 -0.00633 0.00192
Mo3 0.00132 0.00023 -0.00114
Mo4 0.00561 -0.00244 0.00383
Mo5 0.00413 -0.00440 -0.00705
Mo6 0.00060 -0.00028 -0.00123
Hf1 0.00369 -0.00210 0.00538
Hf2 -0.07409 0.13500 0.06722

F7 moved by -0.00002 0.01500 0.00000
F1 -0.00156 0.00363 0.00194
F2 0.00036 0.00107 0.00009
F3 -0.00478 0.00563 -0.00639
F4 -0.00022 0.00025 0.00063
F5 0.00016 -0.00043 0.00014
F6 -0.00129 0.00389 0.00095
F7 0.14378 -0.29464 -0.12728
F8 -0.00341 -0.00072 -0.00323
F9 -0.00040 0.00017 0.00080
F10 -0.00535 -0.01591 0.01351
F11 -0.00037 0.00125 -0.00134
F12 0.00746 0.00835 -0.00055
F13 0.00096 0.00160 -0.00061
F14 0.00080 0.00147 0.00071
F15 -0.00112 0.00405 0.00016
F16 -0.00076 0.00009 -0.00104
F17 0.00034 -0.00237 -0.00038
F18 0.00016 0.00020 -0.00173
F19 0.00096 0.00286 -0.00243
F20 0.00029 0.00132 0.00022
F21 0.00054 -0.00046 -0.00049
F22 -0.00021 -0.00073 -0.00027
F23 0.00131 0.00101 0.00086
F24 0.00037 0.00131 -0.00020
F25 0.00063 -0.00183 -0.00077
F26 -0.01183 0.01593 -0.00508
F27 -0.00149 0.00293 0.00007
F28 0.00117 0.00151 -0.00378
F29 0.00082 -0.00051 0.00118
F30 -0.00078 -0.00116 0.00302
F31 0.00171 0.00366 -0.00572
F32 -0.00050 -0.00320 -0.00363
F33 -0.00032 -0.00013 0.00005
F34 0.00011 0.00049 0.00028
F35 -0.00357 0.00196 0.00704
F36 0.00291 -0.00017 0.00362
F37 -0.00089 0.00333 0.00170
F38 -0.00035 0.00006 0.00029
F39 0.00192 -0.00005 0.00257
F40 -0.00089 -0.00075 0.00324
F41 0.00000 0.00074 0.00057
F42 -0.00035 0.00047 0.00011
F43 0.00486 0.00884 -0.00174
F44 -0.00769 0.00233 -0.00579
Mo1 -0.00082 0.00394 0.00348
Mo2 -0.00032 -0.01587 0.00109
Mo3 0.00116 0.00012 -0.00525
Mo4 0.00734 -0.00271 0.01859
Mo5 0.00064 -0.00022 -0.01552
Mo6 0.00054 -0.00618 -0.00362
Hf1 0.00036 -0.01435 0.01023
Hf2 -0.13243 0.27795 0.11973

F7 moved by 0.00002 -0.01500 0.00000
F1 0.00061 -0.00016 -0.00100
F2 -0.00134 -0.00055 -0.00162
F3 0.00571 -0.00583 0.00728
F4 -0.00017 0.00125 -0.00017
F5 -0.00029 0.00006 0.00193
F6 0.00160 -0.00455 -0.00140
F7 -0.13815 0.28624 0.12115
F8 0.00189 0.00073 0.00232
F9 0.00060 -0.00242 -0.00086
F10 0.00913 0.01758 -0.01929
F11 -0.00344 -0.00332 0.00733
F12 -0.00971 -0.00645 -0.00697
F13 0.00379 -0.00776 -0.00268
F14 -0.00138 -0.00106 -0.00174
F15 0.00135 -0.00291 -0.00030
F16 0.00110 0.00117 0.00142
F17 -0.00084 0.00217 -0.00014
F18 -0.00034 0.00089 0.00082
F19 -0.00098 -0.00201 0.00081
F20 -0.00110 -0.00136 -0.00089
F21 -0.00073 0.00271 0.00057
F22 0.00147 0.00032 0.00163
F23 0.00023 -0.00102 0.00005
F24 -0.00031 -0.00120 0.00068
F25 -0.00023 0.00031 0.00031
F26 0.00941 -0.02145 0.00093
F27 0.00120 -0.00226 0.00040
F28 -0.00122 -0.00159 0.00331
F29 -0.00117 -0.00074 -0.00155
F30 0.00093 0.00005 -0.00208
F31 -0.00165 -0.00446 0.00731
F32 0.00022 0.00218 0.00372
F33 0.00043 0.00050 -0.00210
F34 -0.00139 -0.00008 -0.00163
F35 0.00445 -0.00063 -0.00933
F36 -0.00235 -0.00021 -0.00261
F37 0.00133 -0.00305 -0.00109
F38 -0.00004 -0.00080 -0.00121
F39 -0.00089 -0.00044 -0.00098
F40 0.00131 0.00149 -0.00227
F41 -0.00080 -0.00212 0.00157
F42 0.00129 -0.00392 -0.00103
F43 -0.00247 -0.01050 0.00919
F44 0.00987 0.00336 0.00970
Mo1 -0.00131 -0.00466 -0.00732
Mo2 -0.00055 0.01144 0.00225
Mo3 0.00098 0.00066 0.00900
Mo4 -0.00654 0.00691 -0.02193
Mo5 -0.00224 -0.00608 0.01412
Mo6 0.00105 0.01225 0.00489
Hf1 -0.00220 0.01308 -0.00899
Hf2 0.12384 -0.26176 -0.11154

F7 moved by -0.00009 -0.00547 0.01397
F1 -0.00136 0.00373 0.00149
F2 -0.00016 0.00023 -0.00023
F3 0.00208 -0.00470 0.00264
F4 -0.00038 0.00140 0.00074
F5 -0.00070 -0.00093 0.00272
F6 0.00019 -0.00033 -0.00071
F7 0.00965 -0.00618 -0.03658
F8 0.00026 -0.00034 0.00035
F9 -0.00014 -0.00039 0.00043
F10 0.00016 0.01111 -0.00418
F11 -0.00179 -0.00135 0.00263
F12 -0.00055 0.00359 -0.00550
F13 0.00260 -0.00383 -0.00246
F14 -0.00015 0.00013 -0.00027
F15 0.00025 0.00017 -0.00022
F16 0.00056 0.00046 0.00088
F17 -0.00332 0.00250 0.00509
F18 -0.00076 -0.00060 0.00140
F19 0.00018 0.00054 -0.00135
F20 -0.00080 -0.00019 -0.00089
F21 0.00000 0.00069 0.00053
F22 0.00121 -0.00025 0.00157
F23 0.00061 0.00000 0.00025
F24 0.00028 0.00048 -0.00026
F25 0.00031 -0.00120 0.00003
F26 -0.00560 0.00252 -0.00208
F27 0.00103 -0.00201 -0.00022
F28 -0.00076 -0.00150 0.00154
F29 0.00033 -0.00031 0.00046
F30 -0.00010 -0.00055 0.00100
F31 -0.00013 -0.00255 0.00109
F32 0.00497 -0.00668 0.00589
F33 -0.00017 0.00002 -0.00043
F34 -0.00025 0.00044 -0.00020
F35 -0.00028 0.00294 -0.00035
F36 0.00330 0.00145 0.00334
F37 0.00023 0.00010 0.00043
F38 -0.00052 -0.00071 0.00045
F39 0.00164 0.00047 0.00195
F40 -0.00061 0.00003 0.00232
F41 -0.00071 -0.00136 0.00173
F42 0.00063 -0.00220 -0.00016
F43 -0.00016 -0.00954 0.00162
F44 0.00013 -0.00060 -0.00239
Mo1 -0.00093 0.00267 -0.00787
Mo2 -0.00047 -0.00222 0.00417
Mo3 0.00099 -0.00142 -0.00141
Mo4 -0.00474 0.01277 -0.00398
Mo5 0.00017 -0.01070 -0.00764
Mo6 0.00077 0.00466 -0.00213
Hf1 0.00272 0.00306 0.00714
Hf2 -0.00977 0.00656 0.02767

F7 moved by 0.00009 0.00547 -0.01397
F1 0.00043 -0.00030 -0.00057
F2 -0.00084 0.00028 -0.00132
F3 -0.00121 0.00457 -0.00187
F4 -0.00001 0.00011 -0.00028
F5 0.00057 0.00057 -0.00065
F6 0.00012 -0.00035 0.00026
F7 -0.01584 0.01462 0.04130
F8 -0.00177 0.00035 -0.00126
F9 0.00033 -0.00187 -0.00051
F10 0.00360 -0.00886 -0.00187
F11 -0.00203 -0.00072 0.00343
F12 -0.00191 -0.00180 -0.00208
F13 0.00216 -0.00236 -0.00082
F14 -0.00045 0.00026 -0.00078
F15 -0.00001 0.00096 0.00009
F16 -0.00021 0.00082 -0.00049
F17 0.00299 -0.00279 -0.00592
F18 0.00059 0.00172 -0.00233
F19 -0.00022 0.00029 -0.00026
F20 -0.00001 0.00014 0.00022
F21 -0.00020 0.00158 -0.00045
F22 0.00006 -0.00015 -0.00021
F23 0.00093 -0.00001 0.00067
F24 -0.00022 -0.00039 0.00076
F25 0.00008 -0.00029 -0.00048
F26 0.00348 -0.00861 -0.00190
F27 -0.00131 0.00265 0.00069
F28 0.00071 0.00139 -0.00201
F29 -0.00070 -0.00094 -0.00084
F30 0.00027 -0.00055 -0.00009
F31 0.00018 0.00171 0.00049
F32 -0.00505 0.00545 -0.00551
F33 0.00029 0.00036 -0.00164
F34 -0.00105 -0.00004 -0.00117
F35 0.00107 -0.00157 -0.00175
F36 -0.00284 -0.00190 -0.00240
F37 0.00022 0.00014 0.00016
F38 0.00014 -0.00002 -0.00139
F39 -0.00064 -0.00098 -0.00039
F40 0.00104 0.00072 -0.00138
F41 -0.00010 -0.00003 0.00040
F42 0.00033 -0.00127 -0.00077
F43 0.00253 0.00788 0.00601
F44 0.00221 0.00641 0.00655
Mo1 -0.00120 -0.00349 0.00408
Mo2 -0.00039 -0.00213 -0.00087
Mo3 0.00114 0.00218 0.00525
Mo4 0.00551 -0.00832 0.00069
Mo5 -0.00178 0.00472 0.00638
Mo6 0.00083 0.00151 0.00349
Hf1 -0.00471 -0.00434 -0.00618
Hf2 0.01287 -0.00725 -0.03040

F8 moved by 0.01500 0.00000 0.00002
F1 -0.00048 0.00165 0.00080
F2 -0.00016 0.00044 -0.00094
F3 0.03638 0.00620 0.01066
F4 -0.00131 0.00310 0.00078
F5 0.00038 -0.00070 0.00489
F6 -0.00031 0.00117 0.00086
F7 -0.00125 0.00044 0.00167
F8 -0.29540 -0.06442 -0.17023
F9 -0.00036 -0.00005 0.00033
F10 0.00281 0.00456 -0.00685
F11 -0.00201 -0.00081 0.00357
F12 -0.00115 0.00060 -0.00380
F13 0.00223 -0.00254 -0.00160
F14 -0.00067 0.00022 -0.00115
F15 -0.00034 0.00191 0.00053
F16 0.00113 0.00074 0.00151
F17 0.00003 -0.00091 -0.00010
F18 -0.00052 -0.00038 0.00140
F19 -0.00005 0.00082 -0.00050
F20 0.00062 0.00076 0.00084
F21 0.00055 -0.00009 0.00015
F22 0.00202 0.00005 0.00284
F23 0.00146 0.00043 0.00128
F24 -0.00027 -0.00006 0.00116
F25 -0.00004 0.00009 0.00044
F26 -0.00117 -0.00285 -0.00225
F27 -0.00710 0.00815 0.00316
F28 0.02802 0.01556 -0.01037
F29 -0.00023 -0.00042 -0.00038
F30 0.00023 -0.00003 0.00004
F31 -0.00696 -0.00464 0.00822
F32 0.02116 -0.01708 0.00301
F33 -0.00006 0.00051 -0.00069
F34 -0.00029 0.00061 -0.00029
F35 -0.00017 -0.00022 0.00068
F36 0.00056 -0.00037 0.00112
F37 0.00027 0.00003 0.00010
F38 0.00004 -0.00038 -0.00077
F39 0.00080 -0.00036 0.00126
F40 -0.00025 -0.00038 0.00152
F41 0.00067 0.00087 -0.00083
F42 0.00149 -0.00551 -0.00092
F43 0.00138 -0.00082 0.00390
F44 0.00102 0.00251 0.00204
Mo1 -0.00354 0.00155 -0.01238
Mo2 -0.00087 -0.00656 -0.00324
Mo3 0.00229 -0.00436 0.00091
Mo4 0.22443 0.05493 0.15446
Mo5 -0.00061 -0.00028 -0.00507
Mo6 -0.00182 0.00466 0.00503
Hf1 -0.00071 -0.00140 -0.00010
Hf2 -0.00193 0.00308 0.00332

F8 moved by -0.01500 0.00000 -0.00002
F1 -0.00046 0.00180 0.00013
F2 -0.00084 0.00008 -0.00060
F3 -0.03641 -0.00630 -0.01016
F4 0.00094 -0.00167 -0.00035
F5 -0.00050 0.00034 -0.00276
F6 0.00062 -0.00185 -0.00132
F7 -0.00357 0.00574 0.00156
F8 0.31092 0.06963 0.18358
F9 0.00057 -0.00222 -0.00041
F10 0.00096 -0.00256 0.00091
F11 -0.00180 -0.00125 0.00245
F12 -0.00121 0.00125 -0.00377
F13 0.00252 -0.00363 -0.00168
F14 0.00008 0.00018 0.00013
F15 0.00057 -0.00078 -0.00068
F16 -0.00079 0.00052 -0.00114
F17 -0.00048 0.00064 -0.00051
F18 0.00035 0.00150 -0.00235
F19 0.00002 0.00002 -0.00112
F20 -0.00144 -0.00081 -0.00152
F21 -0.00075 0.00237 -0.00007
F22 -0.00082 -0.00046 -0.00158
F23 0.00007 -0.00044 -0.00037
F24 0.00033 0.00016 -0.00069
F25 0.00043 -0.00160 -0.00091
F26 -0.00114 -0.00296 -0.00180
F27 0.00713 -0.00751 -0.00256
F28 -0.02866 -0.01624 0.01022
F29 -0.00012 -0.00084 0.00002
F30 -0.00008 -0.00109 0.00090
F31 0.00729 0.00390 -0.00653
F32 -0.02175 0.01648 -0.00300
F33 0.00018 -0.00013 -0.00138
F34 -0.00100 -0.00021 -0.00108
F35 0.00096 0.00161 -0.00282
F36 -0.00006 -0.00006 -0.00016
F37 0.00017 0.00023 0.00050
F38 -0.00043 -0.00036 -0.00016
F39 0.00021 -0.00014 0.00031
F40 0.00066 0.00113 -0.00057
F41 -0.00149 -0.00227 0.00299
F42 -0.00057 0.00210 0.00000
F43 0.00098 -0.00103 0.00367
F44 0.00128 0.00330 0.00202
Mo1 0.00154 -0.00232 0.00866
Mo2 0.00002 0.00219 0.00660
Mo3 -0.00021 0.00525 0.00291
Mo4 -0.23950 -0.05555 -0.17227
Mo5 -0.00098 -0.00582 0.00380
Mo6 0.00346 0.00146 -0.00379
Hf1 -0.00119 0.00004 0.00122
Hf2 0.00388 -0.00177 -0.00449

F8 moved by -0.00002 0.01500 0.00000
F1 -0.00039 0.00157 0.00045
F2 -0.00070 0.00054 -0.00112
F3 0.00307 0.01034 0.00254
F4 -0.00126 0.00347 0.00147
F5 -0.00002 -0.00084 0.00276
F6 -0.00001 0.00005 0.00029
F7 -0.00199 0.00232 0.00096
F8 -0.06765 -0.06076 -0.04153
F9 -0.00039 0.00015 0.00037
F10 0.00351 0.00858 -0.00774
F11 -0.00181 -0.00070 0.00289
F12 -0.00075 0.00169 -0.00403
F13 0.00206 -0.00206 -0.00124
F14 -0.00022 0.00072 -0.00055
F15 -0.00015 0.00131 0.00028
F16 0.00033 0.00054 0.00046
F17 -0.00004 -0.00060 -0.00048
F18 -0.00018 0.00027 -0.00009
F19 -0.00018 0.00056 -0.00026
F20 0.00036 0.00045 0.00060
F21 0.00029 0.00016 -0.00024
F22 0.00085 -0.00064 0.00060
F23 0.00121 0.00021 0.00099
F24 -0.00019 -0.00009 0.00090
F25 0.00022 -0.00084 -0.00007
F26 -0.00146 -0.00203 -0.00222
F27 0.01268 0.01189 0.01687
F28 0.01499 0.00049 -0.00146
F29 0.00008 -0.00020 0.00016
F30 0.00021 0.00004 0.00030
F31 -0.00538 -0.00708 -0.00508
F32 -0.01307 -0.00451 -0.00738
F33 -0.00015 0.00027 -0.00050
F34 -0.00019 0.00061 -0.00022
F35 0.00029 0.00044 -0.00094
F36 0.00008 -0.00038 0.00031
F37 -0.00030 0.00164 0.00046
F38 0.00021 0.00052 -0.00140
F39 0.00038 -0.00034 0.00064
F40 0.00025 0.00031 0.00025
F41 -0.00002 0.00037 0.00013
F42 -0.00032 0.00202 -0.00141
F43 0.00163 -0.00022 0.00338
F44 0.00063 0.00338 0.00156
Mo1 -0.00136 0.00225 -0.00415
Mo2 -0.00076 -0.00394 -0.00187
Mo3 0.00172 -0.00445 -0.00060
Mo4 0.05461 0.04278 0.03725
Mo5 -0.00071 -0.00187 -0.00004
Mo6 0.00147 -0.00314 0.00286
Hf1 -0.00077 -0.00339 0.00077
Hf2 -0.00071 -0.00183 0.00412

F8 moved by 0.00002 -0.01500 0.00000
F1 -0.00055 0.00188 0.00049
F2 -0.00028 -0.00002 -0.00042
F3 -0.00183 -0.01030 -0.00161
F4 0.00083 -0.00189 -0.00096
F5 -0.00010 0.00046 -0.00068
F6 0.00031 -0.00068 -0.00072
F7 -0.00279 0.00377 0.00226
F8 0.06515 0.05929 0.04004
F9 0.00058 -0.00238 -0.00044
F10 0.00036 -0.00619 0.00157
F11 -0.00200 -0.00136 0.00313
F12 -0.00161 0.00015 -0.00354
F13 0.00269 -0.00409 -0.00204
F14 -0.00036 -0.00032 -0.00048
F15 0.00038 -0.00016 -0.00041
F16 0.00002 0.00073 -0.00007
F17 -0.00040 0.00032 -0.00013
F18 0.00000 0.00083 -0.00083
F19 0.00015 0.00030 -0.00136
F20 -0.00116 -0.00048 -0.00126
F21 -0.00048 0.00209 0.00031
F22 0.00041 0.00024 0.00074
F23 0.00034 -0.00021 -0.00007
F24 0.00024 0.00019 -0.00040
F25 0.00018 -0.00066 -0.00039
F26 -0.00084 -0.00377 -0.00184
F27 -0.01333 -0.01167 -0.01705
F28 -0.01523 -0.00048 0.00098
F29 -0.00044 -0.00104 -0.00053
F30 -0.00005 -0.00114 0.00062
F31 0.00545 0.00613 0.00675
F32 0.01256 0.00333 0.00742
F33 0.00026 0.00011 -0.00155
F34 -0.00108 -0.00020 -0.00113
F35 0.00049 0.00094 -0.00116
F36 0.00043 -0.00004 0.00066
F37 0.00073 -0.00136 0.00014
F38 -0.00059 -0.00125 0.00047
F39 0.00064 -0.00016 0.00093
F40 0.00015 0.00042 0.00072
F41 -0.00077 -0.00173 0.00199
F42 0.00128 -0.00562 0.00054
F43 0.00074 -0.00162 0.00419
F44 0.00166 0.00243 0.00249
Mo1 -0.00077 -0.00299 0.00032
Mo2 -0.00011 -0.00054 0.00514
Mo3 0.00043 0.00515 0.00434
Mo4 -0.05243 -0.03664 -0.03952
Mo5 -0.00086 -0.00419 -0.00132
Mo6 0.00010 0.00922 -0.00153
Hf1 -0.00112 0.00201 0.00037
Hf2 0.00256 0.00324 -0.00517

F8 moved by -0.00009 -0.00547 0.01397
F1 -0.00053 0.00173 0.00092
F2 -0.00045 0.00003 -0.00097
F3 0.01065 0.00074 0.01598
F4 -0.00115 0.00312 0.00075
F5 0.00037 -0.00024 0.00379
F6 -0.00036 0.00131 0.00076
F7 -0.00169 0.00077 0.00167
F8 -0.13667 -0.01499 -0.13911
F9 -0.00020 -0.00040 0.00022
F10 0.00163 -0.00228 -0.00337
F11 -0.00213 -0.00101 0.00390
F12 -0.00160 0.00012 -0.00384
F13 0.00242 -0.00307 -0.00185
F14 -0.00090 -0.00008 -0.00132
F15 -0.00030 0.00179 0.00050
F16 0.00135 0.00087 0.00181
F17 -0.00001 -0.00083 0.00010
F18 -0.00057 -0.00049 0.00190
F19 -0.00002 0.00079 -0.00068
F20 0.00037 0.00067 0.00057
F21 0.00029 0.00039 0.00043
F22 0.00268 -0.00001 0.00795
F23 0.00138 0.00041 0.00119
F24 -0.00023 -0.00001 0.00104
F25 -0.00011 0.00049 0.00053
F26 -0.00089 -0.00358 -0.00210
F27 0.00098 0.01041 -0.00105
F28 -0.01271 -0.00226 -0.01359
F29 -0.00047 -0.00052 -0.00058
F30 0.00029 -0.00017 -0.00014
F31 0.01364 -0.00283 0.02443
F32 0.00908 -0.00613 -0.00429
F33 0.00004 0.00055 -0.00092
F34 -0.00042 0.00051 -0.00043
F35 -0.00023 -0.00030 0.00118
F36 0.00083 -0.00028 0.00149
F37 0.00054 -0.00079 -0.00008
F38 -0.00019 -0.00076 -0.00037
F39 0.00100 -0.00034 0.00152
F40 -0.00042 -0.00061 0.00207
F41 0.00034 0.00002 -0.00058
F42 0.00187 -0.00730 -0.00066
F43 0.00103 -0.00139 0.00434
F44 0.00145 0.00196 0.00248
Mo1 -0.00492 -0.00050 -0.01305
Mo2 -0.00060 -0.00648 -0.00245
Mo3 0.00204 -0.00344 0.00200
Mo4 0.11538 0.02038 0.11090
Mo5 -0.00069 -0.00020 -0.00713
Mo6 -0.00102 0.00782 0.00479
Hf1 -0.00087 0.00035 -0.00054
Hf2 0.00068 0.00610 -0.00008

F8 moved by 0.00009 0.00547 -0.01397
F1 -0.00041 0.00171 0.00001
F2 -0.00054 0.00049 -0.00057
F3 -0.00961 -0.00053 -0.01551
F4 0.00075 -0.00160 -0.00029
F5 -0.00046 -0.00011 -0.00170
F6 0.00067 -0.00196 -0.00120
F7 -0.00312 0.00537 0.00159
F8 0.13964 0.01685 0.13880
F9 0.00039 -0.00185 -0.00029
F10 0.00218 0.00439 -0.00260
F11 -0.00169 -0.00106 0.00214
F12 -0.00077 0.00171 -0.00372
F13 0.00233 -0.00308 -0.00143
F14 0.00031 0.00048 0.00027
F15 0.00052 -0.00063 -0.00062
F16 -0.00098 0.00040 -0.00141
F17 -0.00043 0.00055 -0.00070
F18 0.00040 0.00159 -0.00279
F19 -0.00002 0.00006 -0.00093
F20 -0.00117 -0.00070 -0.00122
F21 -0.00048 0.00185 -0.00035
F22 -0.00140 -0.00039 -0.00628
F23 0.00017 -0.00042 -0.00026
F24 0.00029 0.00011 -0.00054
F25 0.00050 -0.00197 -0.00098
F26 -0.00141 -0.00224 -0.00195
F27 -0.00120 -0.00975 0.00167
F28 0.01253 0.00216 0.01301
F29 0.00010 -0.00074 0.00020
F30 -0.00013 -0.00093 0.00105
F31 -0.01412 0.00211 -0.02396
F32 -0.00930 0.00498 0.00455
F33 0.00008 -0.00017 -0.00115
F34 -0.00086 -0.00011 -0.00093
F35 0.00101 0.00168 -0.00329
F36 -0.00032 -0.00015 -0.00053
F37 -0.00010 0.00105 0.00068
F38 -0.00019 0.00003 -0.00058
F39 0.00002 -0.00017 0.00005
F40 0.00083 0.00135 -0.00110
F41 -0.00112 -0.00137 0.00268
F42 -0.00090 0.00372 -0.00026
F43 0.00133 -0.00046 0.00325
F44 0.00085 0.00384 0.00159
Mo1 0.00268 -0.00031 0.00915
Mo2 -0.00026 0.00203 0.00569
Mo3 0.00009 0.00419 0.00182
Mo4 -0.11862 -0.01806 -0.11393
Mo5 -0.00088 -0.00584 0.00580
Mo6 0.00258 -0.00168 -0.00340
Hf1 -0.00102 -0.00170 0.00163
Hf2 0.00122 -0.00468 -0.00114

F9 moved by 0.01500 0.00000 0.00002
F1 0.00026 0.00201 0.00132
F2 0.00043 -0.00047 0.00023
F3 0.00010 -0.00030 0.00005
F4 0.01440 -0.00979 -0.00201
F5 -0.00037 -0.00118 0.00191
F6 0.00018 -0.00013 -0.00031
F7 -0.00218 0.00257 0.00117
F8 -0.00122 -0.00048 -0.00097
F9 -0.10677 0.14114 0.04421
F10 0.00265 0.00098 -0.00469
F11 -0.00192 -0.00090 0.00316
F12 -0.00126 0.00116 -0.00416
F13 0.00212 -0.00245 -0.00129
F14 0.00067 0.00051 0.00035
F15 -0.00016 0.00142 0.00018
F16 0.00030 0.00034 0.00045
F17 0.00010 -0.00127 -0.00072
F18 -0.00040 -0.00015 0.00024
F19 0.00019 0.00073 -0.00102
F20 -0.00038 0.00012 -0.00040
F21 0.00040 -0.00034 -0.00017
F22 0.00068 -0.00073 0.00082
F23 0.00142 0.00038 0.00103
F24 0.00110 0.00123 -0.00205
F25 0.00072 -0.00224 0.00003
F26 -0.00122 -0.00253 -0.00234
F27 0.00014 -0.00055 0.00001
F28 -0.00018 -0.00053 -0.00011
F29 -0.00698 0.01227 0.00576
F30 0.00676 -0.00672 -0.01510
F31 0.00001 -0.00061 0.00057
F32 0.00022 -0.00159 -0.00033
F33 -0.00788 0.00325 0.00136
F34 0.02428 -0.01474 0.00432
F35 0.00048 0.00077 -0.00168
F36 -0.00030 -0.00060 -0.00011
F37 0.00138 -0.00126 0.00249
F38 0.00226 -0.00154 0.00124
F39 -0.00079 -0.00165 -0.00090
F40 0.00005 -0.00009 0.00037
F41 -0.00066 -0.00150 0.00216
F42 0.00097 -0.00303 -0.00049
F43 0.00136 -0.00071 0.00356
F44 0.00092 0.00298 0.00174
Mo1 -0.00169 0.00503 -0.00391
Mo2 -0.00192 -0.00507 0.00249
Mo3 0.07272 -0.12652 -0.03916
Mo4 0.00079 0.00567 -0.00004
Mo5 0.00122 0.00057 0.00334
Mo6 -0.00265 0.00796 -0.00510
Hf1 -0.00065 -0.00206 0.00066
Hf2 0.00023 0.00065 0.00188

F9 moved by -0.01500 0.00000 -0.00002
F1 -0.00119 0.00146 -0.00035
F2 -0.00141 0.00098 -0.00176
F3 0.00072 0.00035 0.00063
F4 -0.01460 0.01155 0.00254
F5 0.00025 0.00082 0.00014
F6 0.00012 -0.00053 -0.00014
F7 -0.00263 0.00357 0.00206
F8 -0.00030 0.00049 0.00005
F9 0.10725 -0.13955 -0.04307
F10 0.00118 0.00108 -0.00130
F11 -0.00190 -0.00116 0.00285
F12 -0.00110 0.00068 -0.00341
F13 0.00263 -0.00372 -0.00200
F14 -0.00127 -0.00011 -0.00139
F15 0.00039 -0.00029 -0.00032
F16 0.00004 0.00093 -0.00007
F17 -0.00055 0.00100 0.00012
F18 0.00023 0.00127 -0.00118
F19 -0.00022 0.00011 -0.00059
F20 -0.00043 -0.00015 -0.00026
F21 -0.00060 0.00260 0.00025
F22 0.00057 0.00033 0.00053
F23 0.00012 -0.00039 -0.00011
F24 -0.00105 -0.00114 0.00257
F25 -0.00032 0.00073 -0.00049
F26 -0.00108 -0.00329 -0.00172
F27 -0.00045 0.00122 0.00047
F28 0.00013 0.00044 -0.00038
F29 0.00668 -0.01356 -0.00621
F30 -0.00659 0.00547 0.01571
F31 0.00001 -0.00023 0.00105
F32 -0.00045 0.00047 0.00047
F33 0.00799 -0.00269 -0.00344
F34 -0.02497 0.01445 -0.00550
F35 0.00031 0.00061 -0.00044
F36 0.00081 0.00018 0.00108
F37 -0.00094 0.00156 -0.00192
F38 -0.00267 0.00092 -0.00224
F39 0.00183 0.00115 0.00248
F40 0.00036 0.00083 0.00060
F41 -0.00014 0.00014 -0.00004
F42 -0.00003 -0.00040 -0.00044
F43 0.00100 -0.00114 0.00401
F44 0.00138 0.00283 0.00232
Mo1 -0.00044 -0.00584 0.00016
Mo2 0.00107 0.00068 0.00079
Mo3 -0.07173 0.12379 0.04189
Mo4 0.00006 -0.00130 -0.00330
Mo5 -0.00282 -0.00666 -0.00466
Mo6 0.00424 -0.00196 0.00648
Hf1 -0.00124 0.00071 0.00048
Hf2 0.00166 0.00073 -0.00303

F9 moved by -0.00002 0.01500 0.00000
F1 -0.00026 0.00628 0.00480
F2 -0.00393 0.00360 -0.00468
F3 0.00128 0.00094 0.00117
F4 -0.00891 0.03128 0.00503
F5 0.00142 0.00291 -0.00169
F6 0.00044 -0.00142 -0.00023
F7 -0.00295 0.00436 0.00292
F8 0.00032 0.00127 0.00082
F9 0.13492 -0.33600 -0.09095
F10 0.00080 0.00077 0.00092
F11 -0.00180 -0.00116 0.00228
F12 -0.00125 0.00010 -0.00258
F13 0.00298 -0.00465 -0.00273
F14 -0.00240 -0.00023 -0.00290
F15 0.00100 -0.00168 -0.00101
F16 0.00021 0.00182 -0.00042
F17 -0.00131 0.00366 0.00117
F18 0.00095 0.00272 -0.00265
F19 -0.00018 -0.00008 -0.00097
F20 -0.00069 -0.00046 -0.00047
F21 -0.00157 0.00548 0.00068
F22 0.00058 0.00138 0.00033
F23 -0.00046 -0.00096 -0.00072
F24 -0.00127 -0.00217 0.00244
F25 -0.00117 0.00291 -0.00066
F26 -0.00098 -0.00387 -0.00167
F27 -0.00101 0.00288 0.00090
F28 0.00042 0.00141 -0.00068
F29 0.00764 0.01117 0.01487
F30 -0.00661 -0.01208 0.01178
F31 -0.00012 -0.00001 0.00165
F32 -0.00129 0.00306 0.00167
F33 0.00028 0.02428 -0.01429
F34 -0.01797 -0.00447 -0.00789
F35 -0.00027 0.00019 0.00115
F36 0.00207 0.00127 0.00252
F37 -0.00114 0.00017 -0.00325
F38 0.00192 0.00385 -0.00628
F39 0.00305 0.00309 0.00487
F40 0.00055 0.00180 0.00077
F41 0.00082 0.00158 -0.00236
F42 -0.00090 0.00162 -0.00044
F43 0.00080 -0.00135 0.00427
F44 0.00171 0.00278 0.00278
Mo1 -0.00070 -0.01645 0.00377
Mo2 0.00117 0.00520 0.00235
Mo3 -0.10982 0.28185 0.08142
Mo4 0.00009 -0.00808 -0.00646
Mo5 -0.00327 -0.01644 -0.01370
Mo6 0.00625 -0.00747 0.01841
Hf1 -0.00143 0.00244 0.00132
Hf2 0.00197 0.00091 -0.00740

F9 moved by 0.00002 -0.01500 0.00000
F1 -0.00065 -0.00291 -0.00387
F2 0.00287 -0.00298 0.00305
F3 -0.00047 -0.00091 -0.00050
F4 0.00868 -0.03084 -0.00464
F5 -0.00156 -0.00329 0.00377
F6 -0.00012 0.00075 -0.00024
F7 -0.00185 0.00178 0.00031
F8 -0.00186 -0.00127 -0.00175
F9 -0.14689 0.35513 0.09896
F10 0.00303 0.00130 -0.00694
F11 -0.00201 -0.00090 0.00374
F12 -0.00110 0.00175 -0.00498
F13 0.00177 -0.00149 -0.00055
F14 0.00180 0.00062 0.00186
F15 -0.00078 0.00285 0.00087
F16 0.00014 -0.00056 0.00080
F17 0.00087 -0.00395 -0.00178
F18 -0.00113 -0.00162 0.00174
F19 0.00017 0.00095 -0.00067
F20 -0.00013 0.00042 -0.00021
F21 0.00138 -0.00325 -0.00061
F22 0.00069 -0.00179 0.00104
F23 0.00200 0.00097 0.00162
F24 0.00137 0.00230 -0.00205
F25 0.00157 -0.00442 0.00021
F26 -0.00132 -0.00193 -0.00239
F27 0.00071 -0.00224 -0.00043
F28 -0.00047 -0.00150 0.00018
F29 -0.00833 -0.01260 -0.01569
F30 0.00672 0.01136 -0.01087
F31 0.00015 -0.00083 -0.00005
F32 0.00107 -0.00422 -0.00155
F33 -0.00023 -0.02473 0.01284
F34 0.01695 0.00524 0.00674
F35 0.00105 0.00118 -0.00326
F36 -0.00156 -0.00170 -0.00155
F37 0.00161 0.00002 0.00384
F38 -0.00231 -0.00459 0.00535
F39 -0.00204 -0.00355 -0.00324
F40 -0.00014 -0.00108 0.00020
F41 -0.00162 -0.00297 0.00448
F42 0.00185 -0.00510 -0.00049
F43 0.00156 -0.00048 0.00330
F44 0.00058 0.00304 0.00127
Mo1 -0.00143 0.01574 -0.00764
Mo2 -0.00206 -0.00969 0.00112
Mo3 0.12414 -0.30137 -0.08597
Mo4 0.00077 0.01256 0.00323
Mo5 0.00165 0.01049 0.01236
Mo6 -0.00462 0.01375 -0.01706
Hf1 -0.00046 -0.00384 -0.00021
Hf2 -0.00008 0.00044 0.00628

F9 moved by -0.00009 -0.00547 0.01397
F1 0.00021 0.00405 0.00203
F2 0.00027 -0.00162 0.00002
F3 0.00051 0.00001 0.00052
F4 0.00021 -0.00365 0.00874
F5 -0.00020 -0.00057 0.00086
F6 -0.00010 0.00018 0.00025
F7 -0.00254 0.00338 0.00192
F8 -0.00081 -0.00007 -0.00051
F9 -0.00926 0.03458 -0.03596
F10 0.00167 0.00126 -0.00240
F11 -0.00222 -0.00145 0.00390
F12 -0.00110 0.00102 -0.00322
F13 0.00227 -0.00301 -0.00095
F14 0.00019 -0.00011 -0.00005
F15 0.00009 0.00042 0.00040
F16 -0.00010 0.00020 0.00011
F17 -0.00025 0.00014 -0.00019
F18 -0.00023 0.00024 -0.00020
F19 -0.00060 -0.00024 0.00062
F20 0.00015 0.00012 0.00040
F21 0.00023 0.00016 -0.00032
F22 0.00044 -0.00062 0.00045
F23 0.00131 0.00009 0.00117
F24 -0.00139 -0.00077 0.00362
F25 0.00066 -0.00203 -0.00036
F26 -0.00092 -0.00283 -0.00137
F27 -0.00007 0.00006 0.00039
F28 -0.00013 -0.00035 -0.00010
F29 -0.00050 0.01029 -0.00152
F30 -0.01161 0.01486 0.00743
F31 -0.00008 -0.00051 0.00106
F32 -0.00011 -0.00053 0.00010
F33 0.00336 -0.02441 -0.00162
F34 0.00836 -0.00496 -0.00601
F35 0.00042 0.00091 -0.00114
F36 0.00036 0.00003 0.00061
F37 0.00275 -0.00315 0.00325
F38 -0.00055 -0.00169 0.00006
F39 0.00023 0.00010 0.00056
F40 0.00044 0.00062 -0.00024
F41 -0.00088 -0.00170 0.00224
F42 0.00119 -0.00332 -0.00077
F43 0.00117 -0.00103 0.00426
F44 0.00129 0.00295 0.00241
Mo1 -0.00104 0.00350 -0.00113
Mo2 0.00008 -0.00173 -0.00410
Mo3 0.00796 -0.02613 0.02291
Mo4 0.00048 0.00297 -0.00232
Mo5 -0.00036 -0.00556 0.00019
Mo6 -0.00164 0.01012 -0.00131
Hf1 -0.00078 -0.00018 -0.00226
Hf2 0.00111 0.00001 -0.00238

F9 moved by 0.00009 0.00547 -0.01397
F1 -0.00112 -0.00054 -0.00105
F2 -0.00129 0.00221 -0.00160
F3 0.00032 0.00004 0.00017
F4 -0.00081 0.00562 -0.00812
F5 0.00008 0.00023 0.00118
F6 0.00040 -0.00084 -0.00069
F7 -0.00226 0.00277 0.00132
F8 -0.00071 0.00009 -0.00039
F9 0.01057 -0.03917 0.03554
F10 0.00215 0.00079 -0.00356
F11 -0.00160 -0.00062 0.00211
F12 -0.00126 0.00082 -0.00434
F13 0.00248 -0.00316 -0.00234
F14 -0.00079 0.00051 -0.00099
F15 0.00015 0.00070 -0.00053
F16 0.00043 0.00107 0.00026
F17 -0.00020 -0.00039 -0.00041
F18 0.00007 0.00089 -0.00075
F19 0.00056 0.00108 -0.00223
F20 -0.00095 -0.00016 -0.00107
F21 -0.00044 0.00212 0.00040
F22 0.00082 0.00023 0.00090
F23 0.00022 -0.00010 -0.00026
F24 0.00138 0.00084 -0.00300
F25 -0.00027 0.00054 -0.00011
F26 -0.00138 -0.00299 -0.00269
F27 -0.00024 0.00063 0.00009
F28 0.00009 0.00027 -0.00039
F29 0.00015 -0.01157 0.00127
F30 0.01213 -0.01631 -0.00671
F31 0.00010 -0.00033 0.00056
F32 -0.00013 -0.00057 0.00005
F33 -0.00323 0.02402 -0.00043
F34 -0.00963 0.00536 0.00450
F35 0.00037 0.00048 -0.00097
F36 0.00016 -0.00045 0.00037
F37 -0.00242 0.00351 -0.00283
F38 0.00018 0.00098 -0.00100
F39 0.00080 -0.00059 0.00102
F40 -0.00002 0.00013 0.00121
F41 0.00008 0.00034 -0.00013
F42 -0.00026 -0.00010 -0.00016
F43 0.00119 -0.00082 0.00331
F44 0.00101 0.00285 0.00165
Mo1 -0.00107 -0.00437 -0.00258
Mo2 -0.00092 -0.00266 0.00739
Mo3 -0.00705 0.02978 -0.01863
Mo4 0.00037 0.00134 -0.00104
Mo5 -0.00121 -0.00059 -0.00156
Mo6 0.00329 -0.00413 0.00268
Hf1 -0.00111 -0.00114 0.00339
Hf2 0.00079 0.00139 0.00120

F10 moved by 0.01500 0.00000 0.00002
F1 -0.00021 0.00105 0.00009
F2 -0.00046 0.00030 -0.00076
F3 0.00161 0.00038 0.00136
F4 0.00143 -0.00120 -0.00341
F5 0.00035 0.00044 -0.00015
F6 0.00003 -0.00005 -0.00008
F7 0.00287 -0.00410 -0.00305
F8 0.00017 0.00159 -0.00013
F9 0.00083 -0.00223 -0.00072
F10 -0.09259 -0.05527 0.14473
F11 -0.00131 -0.00030 0.00184
F12 0.01050 0.00482 -0.00318
F13 0.00192 -0.00155 -0.00092
F14 -0.00014 0.00033 -0.00026
F15 -0.00016 0.00137 -0.00014
F16 -0.00034 0.00065 -0.00062
F17 0.00021 -0.00106 -0.00096
F18 0.00032 0.00112 -0.00176
F19 0.00014 0.00085 -0.00103
F20 -0.00030 0.00017 -0.00023
F21 -0.00010 0.00123 -0.00025
F22 0.00019 -0.00016 0.00006
F23 0.00067 0.00009 0.00026
F24 0.00017 0.00021 -0.00015
F25 0.00009 -0.00041 -0.00055
F26 -0.00354 -0.00238 0.00076
F27 -0.00015 0.00149 0.00055
F28 0.00037 0.00068 -0.00090
F29 0.00215 0.00022 0.00211
F30 0.00135 -0.00179 -0.00232
F31 0.00155 0.00344 0.00173
F32 0.00799 0.00046 0.00083
F33 0.00084 0.00045 -0.00229
F34 -0.00100 -0.00004 -0.00121
F35 0.00050 0.00049 -0.00121
F36 -0.00018 -0.00055 0.00004
F37 0.00012 0.00036 0.00060
F38 -0.00028 -0.00053 -0.00036
F39 0.00017 -0.00049 0.00039
F40 0.00041 0.00046 -0.00003
F41 -0.00040 -0.00052 0.00114
F42 0.00035 -0.00140 -0.00044
F43 0.01058 0.00857 -0.00202
F44 -0.00697 0.00134 0.00499
Mo1 -0.00082 -0.00206 0.00264
Mo2 -0.00035 -0.00403 0.00224
Mo3 -0.00384 0.00373 0.00777
Mo4 -0.00486 -0.00485 -0.00274
Mo5 -0.00108 -0.00078 0.00181
Mo6 0.00094 0.00235 -0.00011
Hf1 -0.00555 -0.00491 -0.00209
Hf2 0.07578 0.05205 -0.14185

F10 moved by -0.01500 0.00000 -0.00002
F1 -0.00073 0.00240 0.00084
F2 -0.00054 0.00022 -0.00078
F3 -0.00081 -0.00034 -0.00069
F4 -0.00181 0.00272 0.00390
F5 -0.00048 -0.00080 0.00222
F6 0.00028 -0.00061 -0.00037
F7 -0.00770 0.01032 0.00623
F8 -0.00167 -0.00155 -0.00079
F9 -0.00064 -0.00001 0.00065
F10 0.09695 0.05589 -0.14670
F11 -0.00250 -0.00176 0.00417
F12 -0.01291 -0.00284 -0.00453
F13 0.00283 -0.00461 -0.00237
F14 -0.00045 0.00007 -0.00077
F15 0.00039 -0.00023 0.00001
F16 0.00068 0.00062 0.00100
F17 -0.00066 0.00079 0.00035
F18 -0.00049 -0.00001 0.00084
F19 -0.00017 0.00000 -0.00059
F20 -0.00051 -0.00021 -0.00044
F21 -0.00009 0.00103 0.00033
F22 0.00107 -0.00025 0.00129
F23 0.00088 -0.00010 0.00066
F24 -0.00012 -0.00011 0.00064
F25 0.00031 -0.00109 0.00010
F26 0.00128 -0.00349 -0.00476
F27 -0.00014 -0.00086 -0.00009
F28 -0.00042 -0.00078 0.00042
F29 -0.00250 -0.00145 -0.00244
F30 -0.00118 0.00070 0.00327
F31 -0.00148 -0.00428 -0.00015
F32 -0.00827 -0.00190 -0.00066
F33 -0.00072 -0.00007 0.00024
F34 -0.00029 0.00045 -0.00015
F35 0.00028 0.00090 -0.00091
F36 0.00069 0.00012 0.00093
F37 0.00033 -0.00009 0.00000
F38 -0.00010 -0.00021 -0.00057
F39 0.00085 -0.00001 0.00119
F40 0.00000 0.00028 0.00100
F41 -0.00041 -0.00086 0.00099
F42 0.00060 -0.00206 -0.00049
F43 -0.00824 -0.01051 0.00967
F44 0.00920 0.00448 -0.00097
Mo1 -0.00131 0.00128 -0.00644
Mo2 -0.00051 -0.00037 0.00107
Mo3 0.00599 -0.00298 -0.00401
Mo4 0.00563 0.00939 -0.00051
Mo5 -0.00050 -0.00531 -0.00313
Mo6 0.00065 0.00376 0.00143
Hf1 0.00366 0.00352 0.00325
Hf2 -0.07427 -0.04913 0.13663

F10 moved by -0.00002 0.01500 0.00000
F1 -0.00045 0.00164 0.00044
F2 -0.00018 0.00081 -0.00057
F3 0.00235 0.00124 0.00174
F4 0.00121 -0.00237 -0.00149
F5 0.00057 0.00038 -0.00088
F6 -0.00035 0.00099 0.00042
F7 -0.00030 -0.01367 0.00581
F8 0.00274 0.00722 -0.00109
F9 0.00004 -0.00139 0.00011
F10 -0.05382 -0.07023 0.10473
F11 -0.00118 0.00003 0.00066
F12 0.00212 0.00280 -0.00519
F13 0.00172 -0.00081 -0.00110
F14 0.00024 0.00103 0.00005
F15 -0.00036 0.00189 0.00000
F16 -0.00056 0.00045 -0.00085
F17 0.00006 -0.00092 -0.00070
F18 0.00042 0.00109 -0.00208
F19 0.00031 0.00142 -0.00126
F20 0.00011 0.00057 0.00019
F21 0.00003 0.00100 -0.00045
F22 -0.00011 -0.00035 -0.00037
F23 0.00099 0.00033 0.00062
F24 0.00006 0.00030 0.00024
F25 0.00044 -0.00126 -0.00076
F26 -0.00380 0.00569 -0.00882
F27 -0.00129 0.00383 0.00115
F28 0.00144 0.00188 -0.00234
F29 0.00076 -0.00110 0.00103
F30 -0.00253 0.00022 0.00550
F31 0.00400 0.00613 0.00278
F32 -0.00107 0.00420 0.00000
F33 -0.00007 -0.00019 -0.00066
F34 -0.00052 -0.00014 -0.00044
F35 0.00029 0.00033 -0.00051
F36 0.00014 -0.00046 0.00044
F37 -0.00049 0.00225 0.00110
F38 -0.00008 0.00012 -0.00061
F39 0.00046 -0.00033 0.00074
F40 0.00030 0.00045 0.00029
F41 -0.00001 0.00051 0.00043
F42 -0.00020 0.00016 -0.00023
F43 0.00266 0.00314 0.00176
F44 -0.00227 0.00203 -0.00088
Mo1 -0.00111 -0.00054 0.00485
Mo2 -0.00054 -0.00684 0.00065
Mo3 0.00108 0.00694 -0.00115
Mo4 -0.00640 -0.01293 -0.00270
Mo5 -0.00095 -0.00159 -0.00056
Mo6 0.00083 -0.00406 -0.00042
Hf1 0.00135 -0.00684 0.00653
Hf2 0.05187 0.06499 -0.10616

F10 moved by 0.00002 -0.01500 0.00000
F1 -0.00049 0.00181 0.00049
F2 -0.00082 -0.00030 -0.00097
F3 -0.00156 -0.00121 -0.00108
F4 -0.00159 0.00389 0.00191
F5 -0.00071 -0.00075 0.00297
F6 0.00067 -0.00167 -0.00088
F7 -0.00447 0.01979 -0.00256
F8 -0.00438 -0.00756 0.00025
F9 0.00015 -0.00086 -0.00018
F10 0.05729 0.07399 -0.10966
F11 -0.00265 -0.00211 0.00537
F12 -0.00451 -0.00101 -0.00244
F13 0.00305 -0.00538 -0.00220
F14 -0.00083 -0.00063 -0.00108
F15 0.00060 -0.00078 -0.00013
F16 0.00092 0.00082 0.00124
F17 -0.00051 0.00067 0.00010
F18 -0.00060 0.00002 0.00117
F19 -0.00034 -0.00058 -0.00036
F20 -0.00092 -0.00061 -0.00087
F21 -0.00023 0.00126 0.00054
F22 0.00138 -0.00005 0.00174
F23 0.00055 -0.00034 0.00030
F24 -0.00001 -0.00020 0.00024
F25 -0.00004 -0.00024 0.00031
F26 0.00147 -0.01127 0.00454
F27 0.00100 -0.00320 -0.00069
F28 -0.00152 -0.00199 0.00188
F29 -0.00113 -0.00016 -0.00141
F30 0.00263 -0.00124 -0.00449
F31 -0.00408 -0.00713 -0.00128
F32 0.00082 -0.00534 0.00015
F33 0.00018 0.00057 -0.00140
F34 -0.00077 0.00054 -0.00092
F35 0.00050 0.00106 -0.00162
F36 0.00037 0.00004 0.00053
F37 0.00093 -0.00200 -0.00051
F38 -0.00031 -0.00086 -0.00032
F39 0.00056 -0.00017 0.00083
F40 0.00011 0.00030 0.00068
F41 -0.00080 -0.00190 0.00171
F42 0.00116 -0.00364 -0.00070
F43 -0.00049 -0.00520 0.00598
F44 0.00464 0.00374 0.00499
Mo1 -0.00103 -0.00024 -0.00873
Mo2 -0.00032 0.00248 0.00269
Mo3 0.00107 -0.00616 0.00497
Mo4 0.00739 0.01742 -0.00057
Mo5 -0.00063 -0.00453 -0.00076
Mo6 0.00076 0.01023 0.00172
Hf1 -0.00313 0.00564 -0.00535
Hf2 -0.04939 -0.06492 0.10387

F10 moved by -0.00009 -0.00547 0.01397
F1 -0.00116 0.00369 0.00158
F2 -0.00069 0.00018 -0.00093
F3 -0.00211 -0.00115 -0.00241
F4 -0.00489 0.00531 0.00869
F5 -0.00165 -0.00250 0.00521
F6 0.00040 -0.00097 -0.00048
F7 -0.01093 0.02425 0.00492
F8 -0.00571 -0.00711 -0.00234
F9 -0.00147 0.00265 0.00192
F10 0.15236 0.12385 -0.31987
F11 -0.00327 -0.00362 0.00678
F12 -0.01099 -0.00459 -0.01269
F13 0.00403 -0.00794 -0.00381
F14 -0.00106 -0.00030 -0.00158
F15 0.00080 -0.00148 0.00031
F16 0.00165 0.00056 0.00257
F17 -0.00117 0.00229 0.00144
F18 -0.00152 -0.00133 0.00375
F19 -0.00062 -0.00105 0.00020
F20 -0.00059 -0.00053 -0.00046
F21 0.00000 0.00049 0.00085
F22 0.00170 -0.00046 0.00235
F23 0.00121 -0.00023 0.00124
F24 -0.00051 -0.00052 0.00170
F25 0.00043 -0.00176 0.00082
F26 0.00212 -0.01213 -0.00270
F27 0.00089 -0.00275 -0.00151
F28 -0.00076 -0.00127 0.00022
F29 0.00413 0.00200 0.00384
F30 -0.00083 0.00189 0.00153
F31 0.00199 0.00275 -0.00420
F32 0.00163 -0.00780 -0.00262
F33 -0.00159 -0.00059 0.00266
F34 0.00144 0.00149 0.00155
F35 0.00016 0.00116 -0.00050
F36 0.00162 0.00084 0.00205
F37 0.00035 -0.00009 -0.00064
F38 0.00012 0.00025 -0.00101
F39 0.00152 0.00043 0.00199
F40 -0.00034 0.00004 0.00197
F41 -0.00032 -0.00102 0.00061
F42 0.00079 -0.00262 -0.00063
F43 -0.01214 -0.01926 0.01684
F44 0.01058 -0.00187 0.01022
Mo1 -0.00093 0.00586 -0.01640
Mo2 -0.00045 0.00290 -0.00146
Mo3 0.00311 -0.01253 -0.01295
Mo4 0.00538 0.01682 0.01429
Mo5 -0.00064 -0.00929 -0.00831
Mo6 0.00091 0.00441 0.00399
Hf1 0.00204 0.01725 0.00150
Hf2 -0.13504 -0.11453 0.28993

F10 moved by 0.00009 0.00547 -0.01397
F1 0.00022 -0.00025 -0.00065
F2 -0.00030 0.00034 -0.00062
F3 0.00294 0.00120 0.00310
F4 0.00434 -0.00373 -0.00795
F5 0.00153 0.00214 -0.00316
F6 -0.00010 0.00033 0.00004
F7 0.00621 -0.01855 -0.00164
F8 0.00413 0.00699 0.00140
F9 0.00166 -0.00488 -0.00199
F10 -0.16182 -0.12970 0.33421
F11 -0.00055 0.00157 -0.00076
F12 0.00880 0.00644 0.00540
F13 0.00072 0.00181 0.00055
F14 0.00047 0.00070 0.00054
F15 -0.00058 0.00264 -0.00044
F16 -0.00131 0.00071 -0.00221
F17 0.00074 -0.00258 -0.00205
F18 0.00135 0.00244 -0.00470
F19 0.00059 0.00190 -0.00181
F20 -0.00021 0.00050 -0.00020
F21 -0.00019 0.00175 -0.00078
F22 -0.00045 0.00005 -0.00101
F23 0.00033 0.00023 -0.00032
F24 0.00056 0.00062 -0.00121
F25 -0.00003 0.00026 -0.00128
F26 -0.00443 0.00639 -0.00125
F27 -0.00120 0.00345 0.00198
F28 0.00072 0.00121 -0.00074
F29 -0.00448 -0.00322 -0.00423
F30 0.00104 -0.00298 -0.00071
F31 -0.00188 -0.00346 0.00579
F32 -0.00190 0.00677 0.00273
F33 0.00170 0.00097 -0.00471
F34 -0.00273 -0.00108 -0.00292
F35 0.00063 0.00022 -0.00161
F36 -0.00111 -0.00127 -0.00108
F37 0.00009 0.00035 0.00124
F38 -0.00050 -0.00098 0.00007
F39 -0.00050 -0.00093 -0.00042
F40 0.00076 0.00070 -0.00102
F41 -0.00048 -0.00035 0.00152
F42 0.00016 -0.00083 -0.00030
F43 0.01477 0.01785 -0.00958
F44 -0.00844 0.00773 -0.00629
Mo1 -0.00119 -0.00663 0.01270
Mo2 -0.00041 -0.00738 0.00474
Mo3 -0.00095 0.01316 0.01689
Mo4 -0.00456 -0.01270 -0.01745
Mo5 -0.00094 0.00326 0.00702
Mo6 0.00067 0.00169 -0.00266
Hf1 -0.00409 -0.01870 -0.00060
Hf2 0.15015 0.12383 -0.31155

F12 moved by 0.01500 0.00000 0.00002
F1 -0.00079 0.00249 0.00081
F2 -0.00018 0.00049 -0.00045
F3 0.00037 0.00056 0.00019
F4 0.00014 -0.00016 -0.00015
F5 0.00012 -0.00014 0.00052
F6 -0.00032 0.00101 0.00012
F7 -0.01035 0.01157 0.00563
F8 -0.00074 0.00043 -0.00073
F9 0.00002 -0.00120 0.00002
F10 0.01359 0.00427 -0.01215
F11 0.00755 0.00055 -0.01070
F12 -0.15992 -0.06647 -0.05282
F13 -0.00008 0.00056 -0.00163
F14 0.00037 0.00063 0.00006
F15 -0.00029 0.00168 -0.00009
F16 -0.00014 0.00036 -0.00006
F17 -0.00049 0.00033 0.00025
F18 -0.00003 0.00022 -0.00048
F19 0.00042 0.00135 -0.00137
F20 -0.00024 0.00049 -0.00023
F21 0.00008 0.00075 -0.00012
F22 0.00039 -0.00036 0.00041
F23 0.00097 0.00044 0.00047
F24 0.00028 0.00059 -0.00022
F25 0.00057 -0.00152 -0.00072
F26 0.03131 -0.00846 -0.00078
F27 -0.00064 0.00167 0.00047
F28 0.00039 0.00062 -0.00111
F29 -0.00131 -0.00099 -0.00142
F30 0.00034 -0.00130 0.00384
F31 0.00073 0.00091 -0.00030
F32 -0.00066 0.00038 -0.00025
F33 0.00005 0.00007 -0.00103
F34 -0.00067 0.00004 -0.00054
F35 0.00020 0.00085 -0.00045
F36 0.00086 0.00007 0.00118
F37 -0.00012 0.00023 0.00036
F38 -0.00027 -0.00031 -0.00012
F39 0.00090 -0.00004 0.00124
F40 -0.00001 0.00023 0.00107
F41 -0.00038 -0.00033 0.00119
F42 0.00016 -0.00098 -0.00024
F43 -0.00554 -0.00846 0.01846
F44 0.03220 -0.01508 0.00229
Mo1 -0.00139 0.00150 -0.00023
Mo2 -0.00062 -0.00710 0.00223
Mo3 0.00266 0.00339 0.00023
Mo4 0.00025 -0.00282 0.00081
Mo5 -0.00069 -0.00476 -0.00390
Mo6 0.00050 0.00069 -0.00135
Hf1 -0.00202 0.00952 0.01497
Hf2 0.09240 0.07158 0.03683

F12 moved by -0.01500 0.00000 -0.00002
F1 -0.00015 0.00095 0.00011
F2 -0.00082 0.00002 -0.00109
F3 0.00045 -0.00053 0.00050
F4 -0.00055 0.00169 0.00062
F5 -0.00025 -0.00023 0.00155
F6 0.00063 -0.00169 -0.00058
F7 0.00588 -0.00560 -0.00246
F8 -0.00080 -0.00043 -0.00018
F9 0.00017 -0.00105 -0.00009
F10 -0.00985 -0.00239 0.00638
F11 -0.01130 -0.00263 0.01681
F12 0.16445 0.07312 0.05024
F13 0.00476 -0.00675 -0.00157
F14 -0.00096 -0.00023 -0.00109
F15 0.00053 -0.00056 -0.00004
F16 0.00048 0.00091 0.00044
F17 0.00005 -0.00061 -0.00087
F18 -0.00014 0.00090 -0.00046
F19 -0.00045 -0.00051 -0.00024
F20 -0.00057 -0.00053 -0.00044
F21 -0.00027 0.00151 0.00019
F22 0.00087 -0.00004 0.00095
F23 0.00057 -0.00045 0.00044
F24 -0.00023 -0.00049 0.00071
F25 -0.00018 0.00002 0.00026
F26 -0.03348 0.00313 -0.00353
F27 0.00035 -0.00102 0.00000
F28 -0.00045 -0.00073 0.00064
F29 0.00092 -0.00026 0.00100
F30 -0.00018 0.00020 -0.00288
F31 -0.00073 -0.00179 0.00194
F32 0.00043 -0.00148 0.00040
F33 0.00007 0.00031 -0.00104
F34 -0.00062 0.00036 -0.00083
F35 0.00059 0.00054 -0.00168
F36 -0.00037 -0.00051 -0.00023
F37 0.00059 -0.00002 0.00022
F38 -0.00011 -0.00043 -0.00083
F39 0.00011 -0.00047 0.00033
F40 0.00043 0.00051 -0.00012
F41 -0.00043 -0.00106 0.00095
F42 0.00080 -0.00250 -0.00070
F43 0.00817 0.00661 -0.01066
F44 -0.03007 0.02096 0.00133
Mo1 -0.00074 -0.00230 -0.00357
Mo2 -0.00025 0.00274 0.00108
Mo3 -0.00046 -0.00264 0.00362
Mo4 0.00064 0.00729 -0.00420
Mo5 -0.00087 -0.00128 0.00267
Mo6 0.00105 0.00550 0.00269
Hf1 0.00065 -0.01041 -0.01467
Hf2 -0.09842 -0.07565 -0.04205

F12 moved by -0.00002 0.01500 0.00000
F1 -0.00090 0.00281 0.00094
F2 0.00029 0.00088 0.00006
F3 0.00084 0.00121 0.00061
F4 0.00029 -0.00065 -0.00061
F5 0.00039 0.00016 -0.00024
F6 -0.00070 0.00206 0.00036
F7 0.00069 0.01040 0.00736
F8 -0.00108 0.00077 -0.00101
F9 0.00034 -0.00196 -0.00025
F10 0.00571 0.00294 -0.00813
F11 0.00770 0.00322 -0.01532
F12 -0.06993 -0.09478 -0.00221
F13 0.00389 0.00677 -0.00730
F14 0.00057 0.00100 0.00052
F15 -0.00071 0.00272 -0.00028
F16 -0.00063 0.00021 -0.00074
F17 -0.00046 0.00042 0.00047
F18 -0.00007 0.00016 -0.00075
F19 0.00087 0.00229 -0.00217
F20 -0.00022 0.00093 -0.00028
F21 0.00012 0.00070 -0.00024
F22 0.00011 -0.00041 0.00005
F23 0.00088 0.00069 0.00023
F24 0.00055 0.00107 -0.00085
F25 0.00068 -0.00173 -0.00106
F26 0.00397 -0.00994 -0.00422
F27 -0.00132 0.00363 0.00087
F28 0.00077 0.00170 -0.00205
F29 -0.00150 -0.00155 -0.00215
F30 0.00003 -0.00178 0.00210
F31 0.00080 0.00173 -0.00048
F32 -0.00220 0.00586 -0.00064
F33 0.00028 0.00027 -0.00180
F34 -0.00111 -0.00015 -0.00108
F35 0.00017 0.00093 -0.00019
F36 0.00128 0.00036 0.00173
F37 -0.00157 0.00395 0.00288
F38 -0.00063 -0.00049 0.00062
F39 0.00114 0.00007 0.00150
F40 -0.00011 0.00015 0.00143
F41 -0.00033 0.00024 0.00120
F42 -0.00035 0.00028 0.00023
F43 -0.00631 -0.01463 -0.00269
F44 0.01439 -0.01194 0.01650
Mo1 -0.00104 0.00172 0.00239
Mo2 -0.00042 -0.01119 0.00386
Mo3 0.00254 0.00525 0.00463
Mo4 0.00191 -0.01183 0.00086
Mo5 -0.00110 -0.00566 -0.00578
Mo6 0.00163 -0.00384 -0.00478
Hf1 -0.00410 0.03757 0.00400
Hf2 0.04388 0.06743 0.01192

F12 moved by 0.00002 -0.01500 0.00000
F1 -0.00004 0.00065 -0.00001
F2 -0.00128 -0.00036 -0.00160
F3 -0.00002 -0.00116 0.00008
F4 -0.00068 0.00216 0.00107
F5 -0.00051 -0.00053 0.00230
F6 0.00100 -0.00271 -0.00081
F7 -0.00567 -0.00439 -0.00427
F8 -0.00044 -0.00077 0.00009
F9 -0.00014 -0.00031 0.00017
F10 -0.00193 -0.00088 0.00214
F11 -0.01140 -0.00514 0.02109
F12 0.06900 0.09597 -0.00282
F13 0.00090 -0.01256 0.00382
F14 -0.00116 -0.00060 -0.00154
F15 0.00094 -0.00158 0.00014
F16 0.00097 0.00106 0.00112
F17 0.00001 -0.00068 -0.00108
F18 -0.00010 0.00095 -0.00017
F19 -0.00090 -0.00143 0.00055
F20 -0.00059 -0.00097 -0.00040
F21 -0.00031 0.00156 0.00032
F22 0.00115 0.00000 0.00130
F23 0.00066 -0.00070 0.00068
F24 -0.00049 -0.00096 0.00133
F25 -0.00028 0.00023 0.00060
F26 -0.00613 0.00403 0.00020
F27 0.00102 -0.00296 -0.00039
F28 -0.00082 -0.00179 0.00157
F29 0.00111 0.00030 0.00174
F30 0.00013 0.00067 -0.00120
F31 -0.00077 -0.00256 0.00209
F32 0.00198 -0.00707 0.00081
F33 -0.00016 0.00011 -0.00028
F34 -0.00019 0.00055 -0.00029
F35 0.00062 0.00046 -0.00193
F36 -0.00078 -0.00079 -0.00076
F37 0.00199 -0.00365 -0.00223
F38 0.00024 -0.00025 -0.00155
F39 -0.00012 -0.00057 0.00007
F40 0.00053 0.00059 -0.00046
F41 -0.00048 -0.00162 0.00095
F42 0.00130 -0.00373 -0.00116
F43 0.00872 0.01258 0.01059
F44 -0.01235 0.01779 -0.01252
Mo1 -0.00110 -0.00249 -0.00619
Mo2 -0.00044 0.00674 -0.00050
Mo3 -0.00038 -0.00448 -0.00075
Mo4 -0.00107 0.01625 -0.00418
Mo5 -0.00048 -0.00044 0.00447
Mo6 -0.00004 0.00996 0.00605
Hf1 0.00307 -0.03796 -0.00428
Hf2 -0.04414 -0.06647 -0.01395

F12 moved by -0.00009 -0.00547 0.01397
F1 -0.00065 0.00229 0.00089
F2 -0.00042 0.00055 -0.00067
F3 -0.00027 -0.00071 -0.00042
F4 0.00018 0.00006 0.00099
F5 -0.00099 -0.00135 0.00342
F6 0.00072 -0.00194 -0.00063
F7 -0.00250 0.00338 -0.00102
F8 -0.00066 -0.00051 -0.00041
F9 -0.00034 0.00030 0.00104
F10 0.00108 -0.00096 -0.01069
F11 -0.01082 -0.00452 0.02188
F12 -0.02372 0.03463 -0.14014
F13 0.00404 -0.01165 -0.00376
F14 -0.00096 0.00021 -0.00131
F15 0.00109 -0.00222 0.00005
F16 0.00151 0.00091 0.00215
F17 -0.00072 0.00127 0.00018
F18 -0.00080 0.00001 0.00204
F19 -0.00067 -0.00111 -0.00007
F20 -0.00064 -0.00077 -0.00048
F21 -0.00038 0.00173 0.00079
F22 0.00154 -0.00008 0.00189
F23 0.00085 -0.00063 0.00094
F24 -0.00060 -0.00092 0.00172
F25 0.00006 -0.00084 0.00086
F26 -0.00586 0.00069 -0.00868
F27 0.00056 -0.00165 -0.00045
F28 -0.00032 -0.00092 0.00051
F29 0.00263 -0.00027 0.00616
F30 0.00047 -0.00076 0.00473
F31 0.00027 -0.00084 0.00004
F32 0.00177 -0.00660 -0.00012
F33 -0.00081 -0.00116 0.00222
F34 0.00094 0.00050 0.00137
F35 0.00043 0.00077 -0.00124
F36 0.00036 0.00007 0.00060
F37 -0.00091 0.00314 0.00099
F38 -0.00010 0.00012 -0.00066
F39 0.00082 0.00003 0.00119
F40 0.00010 0.00046 0.00083
F41 -0.00004 -0.00029 0.00000
F42 0.00027 -0.00118 -0.00028
F43 0.01713 -0.00207 0.03979
F44 -0.01492 0.01215 0.00137
Mo1 -0.00115 0.00040 -0.01177
Mo2 -0.00046 0.00590 -0.00049
Mo3 -0.00273 0.00054 -0.01320
Mo4 -0.00136 0.01136 0.00075
Mo5 -0.00054 -0.00568 -0.00219
Mo6 0.00191 -0.00090 0.00231
Hf1 -0.00719 -0.03599 0.04255
Hf2 0.04279 0.00503 0.05447

F12 moved by 0.00009 0.00547 -0.01397
F1 -0.00030 0.00118 0.00005
F2 -0.00057 -0.00004 -0.00087
F3 0.00109 0.00076 0.00110
F4 -0.00056 0.00143 -0.00054
F5 0.00087 0.00098 -0.00136
F6 -0.00042 0.00131 0.00019
F7 -0.00234 0.00291 0.00434
F8 -0.00087 0.00052 -0.00052
F9 0.00054 -0.00254 -0.00111
F10 0.00273 0.00303 0.00452
F11 0.00719 0.00250 -0.01639
F12 0.01894 -0.03636 0.13715
F13 0.00067 0.00563 0.00054
F14 0.00037 0.00019 0.00028
F15 -0.00087 0.00339 -0.00018
F16 -0.00118 0.00035 -0.00178
F17 0.00027 -0.00154 -0.00078
F18 0.00062 0.00109 -0.00297
F19 0.00065 0.00196 -0.00155
F20 -0.00016 0.00074 -0.00017
F21 0.00019 0.00051 -0.00072
F22 -0.00028 -0.00033 -0.00055
F23 0.00071 0.00064 -0.00002
F24 0.00066 0.00102 -0.00124
F25 0.00035 -0.00068 -0.00133
F26 0.00374 -0.00667 0.00479
F27 -0.00087 0.00232 0.00092
F28 0.00028 0.00084 -0.00101
F29 -0.00299 -0.00099 -0.00637
F30 -0.00027 -0.00032 -0.00377
F31 -0.00023 0.00003 0.00153
F32 -0.00199 0.00542 0.00025
F33 0.00093 0.00153 -0.00427
F34 -0.00222 -0.00010 -0.00271
F35 0.00035 0.00062 -0.00087
F36 0.00016 -0.00048 0.00039
F37 0.00135 -0.00287 -0.00040
F38 -0.00028 -0.00085 -0.00028
F39 0.00021 -0.00052 0.00039
F40 0.00031 0.00027 0.00015
F41 -0.00076 -0.00108 0.00214
F42 0.00068 -0.00227 -0.00065
F43 -0.01548 0.00023 -0.03369
F44 0.01757 -0.00665 0.00285
Mo1 -0.00097 -0.00112 0.00805
Mo2 -0.00040 -0.01042 0.00378
Mo3 0.00480 0.00021 0.01695
Mo4 0.00220 -0.00701 -0.00398
Mo5 -0.00105 -0.00044 0.00081
Mo6 -0.00032 0.00701 -0.00098
Hf1 0.00775 0.03837 -0.04512
Hf2 -0.04083 -0.00367 -0.05497

F14 moved by 0.01500 0.00000 0.00002
F1 -0.00044 0.00142 0.00094
F2 0.03530 0.00381 0.00941
F3 0.00075 0.00023 0.00014
F4 -0.00011 0.00085 0.00001
F5 0.00001 0.00015 0.00099
F6 0.00045 -0.00139 -0.00019
F7 -0.00286 0.00417 0.00221
F8 -0.00114 0.00007 -0.00109
F9 0.00108 -0.00325 -0.00033
F10 0.00207 0.00157 -0.00362
F11 -0.00235 -0.00115 0.00443
F12 -0.00051 0.00179 -0.00416
F13 0.00473 -0.00046 0.00266
F14 -0.30396 -0.07529 -0.18077
F15 0.00018 0.00019 0.00041
F16 0.00067 0.00104 0.00079
F17 -0.00049 0.00053 0.00028
F18 -0.00026 0.00066 0.00013
F19 -0.00138 -0.00121 0.00163
F20 -0.00046 -0.00041 -0.00025
F21 -0.00066 0.00295 0.00085
F22 0.00099 0.00026 0.00110
F23 0.00109 -0.00018 0.00101
F24 -0.00058 -0.00079 0.00157
F25 -0.00011 0.00019 0.00017
F26 -0.00222 -0.00029 -0.00102
F27 0.00081 -0.00290 -0.00025
F28 0.00104 0.00139 -0.00206
F29 0.00014 -0.00081 -0.00026
F30 0.00112 0.00179 -0.00245
F31 0.00026 -0.00030 0.00046
F32 -0.00011 -0.00048 -0.00010
F33 0.00017 0.00031 -0.00123
F34 -0.00095 -0.00013 -0.00102
F35 -0.00001 0.00005 0.00014
F36 0.00086 -0.00004 0.00131
F37 0.02720 -0.01844 0.00405
F38 -0.00727 -0.00428 0.00692
F39 0.00145 -0.00009 0.00208
F40 -0.00031 -0.00010 0.00236
F41 0.02312 0.01565 -0.00800
F42 -0.00676 0.00582 0.00200
F43 0.00179 0.00012 0.00430
F44 0.00094 0.00419 0.00247
Mo1 -0.00091 -0.00443 -0.00462
Mo2 0.00085 0.00213 -0.00296
Mo3 -0.00135 0.00134 0.00596
Mo4 -0.00202 0.00313 0.00260
Mo5 -0.00113 -0.00257 -0.00688
Mo6 0.23132 0.07395 0.16477
Hf1 -0.00177 -0.00727 -0.00628
Hf2 0.00171 -0.00349 -0.00064

F14 moved by -0.01500 0.00000 -0.00002
F1 -0.00050 0.00202 -0.00001
F2 -0.03550 -0.00324 -0.01078
F3 0.00007 -0.00018 0.00054
F4 -0.00028 0.00065 0.00045
F5 -0.00014 -0.00051 0.00108
F6 -0.00014 0.00071 -0.00026
F7 -0.00195 0.00199 0.00104
F8 -0.00039 -0.00007 0.00016
F9 -0.00086 0.00096 0.00025
F10 0.00176 0.00050 -0.00239
F11 -0.00147 -0.00091 0.00159
F12 -0.00185 0.00005 -0.00342
F13 -0.00001 -0.00572 -0.00602
F14 0.28728 0.06993 0.16611
F15 0.00005 0.00095 -0.00053
F16 -0.00032 0.00024 -0.00041
F17 0.00005 -0.00080 -0.00088
F18 0.00009 0.00046 -0.00105
F19 0.00131 0.00202 -0.00317
F20 -0.00036 0.00036 -0.00042
F21 0.00046 -0.00068 -0.00077
F22 0.00027 -0.00066 0.00026
F23 0.00046 0.00017 -0.00008
F24 0.00062 0.00088 -0.00106
F25 0.00050 -0.00168 -0.00063
F26 -0.00007 -0.00546 -0.00300
F27 -0.00108 0.00352 0.00071
F28 -0.00108 -0.00145 0.00155
F29 -0.00049 -0.00044 -0.00011
F30 -0.00093 -0.00287 0.00334
F31 -0.00023 -0.00054 0.00114
F32 -0.00012 -0.00065 0.00023
F33 -0.00005 0.00007 -0.00083
F34 -0.00033 0.00054 -0.00034
F35 0.00079 0.00132 -0.00224
F36 -0.00034 -0.00039 -0.00033
F37 -0.02623 0.01808 -0.00328
F38 0.00658 0.00344 -0.00792
F39 -0.00042 -0.00041 -0.00049
F40 0.00072 0.00083 -0.00138
F41 -0.02344 -0.01648 0.00984
F42 0.00741 -0.00925 -0.00305
F43 0.00057 -0.00195 0.00327
F44 0.00136 0.00164 0.00160
Mo1 -0.00122 0.00361 0.00080
Mo2 -0.00166 -0.00647 0.00617
Mo3 0.00343 -0.00053 -0.00214
Mo4 0.00283 0.00127 -0.00584
Mo5 -0.00045 -0.00351 0.00550
Mo6 -0.21470 -0.06197 -0.14961
Hf1 -0.00020 0.00588 0.00736
Hf2 0.00020 0.00479 -0.00049

F14 moved by -0.00002 0.01500 0.00000
F1 -0.00032 0.00126 0.00043
F2 0.00483 0.01078 0.00301
F3 0.00024 0.00033 0.00001
F4 -0.00049 0.00194 0.00021
F5 0.00000 0.00022 0.00110
F6 0.00039 -0.00102 -0.00050
F7 -0.00290 0.00432 0.00204
F8 -0.00075 0.00052 -0.00055
F9 0.00040 -0.00153 -0.00053
F10 0.00204 0.00185 -0.00320
F11 -0.00224 -0.00128 0.00403
F12 -0.00076 0.00171 -0.00345
F13 0.00334 -0.00305 0.00016
F14 -0.07214 -0.06304 -0.04979
F15 0.00032 0.00004 -0.00006
F16 0.00060 0.00099 0.00068
F17 -0.00032 0.00007 -0.00007
F18 -0.00024 0.00059 0.00005
F19 -0.00029 -0.00026 -0.00053
F20 -0.00075 -0.00034 -0.00069
F21 -0.00048 0.00260 0.00087
F22 0.00108 0.00026 0.00121
F23 0.00062 -0.00017 0.00032
F24 -0.00001 -0.00016 0.00020
F25 -0.00012 0.00024 0.00008
F26 -0.00174 0.00042 0.00055
F27 -0.00084 0.00355 -0.00053
F28 0.00042 0.00106 -0.00125
F29 -0.00001 -0.00031 -0.00036
F30 0.00142 0.00345 -0.00317
F31 0.00048 0.00054 -0.00013
F32 -0.00069 0.00107 0.00017
F33 0.00051 0.00093 -0.00203
F34 -0.00102 0.00021 -0.00125
F35 0.00030 0.00052 -0.00082
F36 0.00042 -0.00018 0.00072
F37 -0.01502 -0.00509 -0.00778
F38 -0.00540 -0.00779 -0.00542
F39 0.00063 -0.00035 0.00103
F40 -0.00011 -0.00009 0.00148
F41 0.01518 0.00144 -0.00021
F42 0.01295 0.01023 0.01596
F43 0.00147 -0.00035 0.00430
F44 0.00116 0.00381 0.00251
Mo1 -0.00108 -0.00410 -0.00457
Mo2 -0.00003 0.00028 0.00228
Mo3 -0.00042 -0.00349 0.00711
Mo4 0.00091 -0.00415 0.00076
Mo5 -0.00074 -0.00206 -0.00255
Mo6 0.05974 0.05025 0.04439
Hf1 -0.00213 -0.00270 -0.00457
Hf2 0.00153 -0.00394 -0.00162

F14 moved by 0.00002 -0.01500 0.00000
F1 -0.00062 0.00219 0.00050
F2 -0.00622 -0.01017 -0.00478
F3 0.00058 -0.00029 0.00068
F4 0.00010 -0.00044 0.00026
F5 -0.00013 -0.00059 0.00097
F6 -0.00009 0.00036 0.00005
F7 -0.00189 0.00180 0.00119
F8 -0.00079 -0.00052 -0.00037
F9 -0.00022 -0.00069 0.00047
F10 0.00178 0.00020 -0.00279
F11 -0.00157 -0.00078 0.00198
F12 -0.00161 0.00012 -0.00411
F13 0.00141 -0.00308 -0.00344
F14 0.07181 0.06483 0.04903
F15 -0.00009 0.00111 -0.00008
F16 -0.00026 0.00028 -0.00030
F17 -0.00012 -0.00035 -0.00054
F18 0.00007 0.00052 -0.00098
F19 0.00026 0.00111 -0.00109
F20 -0.00005 0.00031 0.00003
F21 0.00030 -0.00036 -0.00079
F22 0.00018 -0.00067 0.00014
F23 0.00093 0.00017 0.00060
F24 0.00007 0.00026 0.00028
F25 0.00052 -0.00175 -0.00054
F26 -0.00053 -0.00635 -0.00471
F27 0.00053 -0.00279 0.00096
F28 -0.00048 -0.00117 0.00077
F29 -0.00035 -0.00093 -0.00001
F30 -0.00129 -0.00472 0.00421
F31 -0.00046 -0.00139 0.00175
F32 0.00046 -0.00221 -0.00004
F33 -0.00040 -0.00056 -0.00001
F34 -0.00025 0.00020 -0.00009
F35 0.00049 0.00087 -0.00131
F36 0.00008 -0.00025 0.00023
F37 0.01575 0.00545 0.00846
F38 0.00496 0.00714 0.00440
F39 0.00037 -0.00015 0.00053
F40 0.00052 0.00084 -0.00054
F41 -0.01574 -0.00288 0.00233
F42 -0.01167 -0.01324 -0.01626
F43 0.00089 -0.00150 0.00326
F44 0.00113 0.00198 0.00153
Mo1 -0.00106 0.00336 0.00079
Mo2 -0.00083 -0.00473 0.00104
Mo3 0.00258 0.00426 -0.00342
Mo4 -0.00004 0.00860 -0.00408
Mo5 -0.00083 -0.00401 0.00132
Mo6 -0.05883 -0.04608 -0.04369
Hf1 0.00028 0.00135 0.00577
Hf2 0.00034 0.00538 0.00051

F14 moved by -0.00009 -0.00547 0.01397
F1 -0.00058 0.00172 0.00118
F2 0.00829 -0.00075 0.01399
F3 0.00041 -0.00022 0.00010
F4 0.00010 -0.00019 0.00000
F5 -0.00003 -0.00006 0.00097
F6 0.00041 -0.00131 0.00005
F7 -0.00270 0.00374 0.00216
F8 -0.00136 -0.00022 -0.00123
F9 0.00079 -0.00317 -0.00025
F10 0.00210 0.00125 -0.00377
F11 -0.00220 -0.00098 0.00417
F12 -0.00081 0.00158 -0.00431
F13 0.00411 -0.00023 0.00166
F14 -0.13514 -0.02322 -0.13046
F15 -0.00002 0.00057 0.00060
F16 0.00055 0.00092 0.00068
F17 -0.00052 0.00062 0.00032
F18 -0.00023 0.00063 0.00001
F19 -0.00187 -0.00168 0.00367
F20 -0.00023 -0.00029 0.00022
F21 -0.00051 0.00246 0.00058
F22 0.00083 0.00008 0.00090
F23 0.00142 -0.00010 0.00145
F24 -0.00080 -0.00102 0.00231
F25 0.00003 -0.00022 0.00011
F26 -0.00193 0.00006 -0.00117
F27 0.00107 -0.00425 -0.00008
F28 0.00065 0.00052 -0.00172
F29 -0.00042 -0.00105 -0.00050
F30 -0.00006 -0.00219 0.00056
F31 0.00000 -0.00076 0.00090
F32 0.00021 -0.00141 -0.00026
F33 -0.00025 -0.00038 -0.00033
F34 -0.00080 -0.00028 -0.00061
F35 -0.00011 -0.00007 0.00040
F36 0.00094 0.00000 0.00143
F37 0.01088 -0.00512 -0.00510
F38 0.01410 -0.00099 0.02376
F39 0.00167 0.00004 0.00236
F40 -0.00029 0.00005 0.00220
F41 -0.01221 -0.00297 -0.01181
F42 0.00130 0.00781 -0.00214
F43 0.00172 0.00002 0.00415
F44 0.00093 0.00402 0.00238
Mo1 -0.00095 -0.00303 -0.00388
Mo2 0.00091 0.00195 -0.00623
Mo3 0.00095 0.00556 0.00219
Mo4 -0.00110 0.00658 0.00218
Mo5 -0.00111 -0.00320 -0.00768
Mo6 0.11176 0.02812 0.10803
Hf1 -0.00152 -0.00671 -0.00395
Hf2 0.00152 -0.00225 -0.00019

F14 moved by 0.00009 0.00547 -0.01397
F1 -0.00036 0.00174 -0.00025
F2 -0.00952 0.00112 -0.01537
F3 0.00041 0.00026 0.00059
F4 -0.00050 0.00170 0.00046
F5 -0.00010 -0.00031 0.00109
F6 -0.00011 0.00067 -0.00050
F7 -0.00210 0.00240 0.00108
F8 -0.00016 0.00022 0.00032
F9 -0.00059 0.00092 0.00017
F10 0.00172 0.00081 -0.00222
F11 -0.00162 -0.00109 0.00185
F12 -0.00155 0.00026 -0.00324
F13 0.00059 -0.00597 -0.00498
F14 0.13077 0.02173 0.12898
F15 0.00026 0.00056 -0.00074
F16 -0.00022 0.00035 -0.00031
F17 0.00008 -0.00089 -0.00093
F18 0.00006 0.00048 -0.00095
F19 0.00189 0.00257 -0.00543
F20 -0.00058 0.00025 -0.00089
F21 0.00032 -0.00022 -0.00052
F22 0.00042 -0.00049 0.00044
F23 0.00012 0.00010 -0.00055
F24 0.00087 0.00113 -0.00186
F25 0.00037 -0.00129 -0.00058
F26 -0.00036 -0.00590 -0.00287
F27 -0.00139 0.00502 0.00055
F28 -0.00072 -0.00063 0.00127
F29 0.00006 -0.00020 0.00013
F30 0.00023 0.00106 0.00036
F31 0.00002 -0.00008 0.00072
F32 -0.00044 0.00029 0.00039
F33 0.00037 0.00076 -0.00174
F34 -0.00049 0.00069 -0.00076
F35 0.00089 0.00146 -0.00253
F36 -0.00044 -0.00043 -0.00046
F37 -0.01046 0.00542 0.00557
F38 -0.01398 0.00020 -0.02360
F39 -0.00065 -0.00054 -0.00079
F40 0.00071 0.00070 -0.00127
F41 0.01154 0.00162 0.01403
F42 -0.00042 -0.01128 0.00107
F43 0.00063 -0.00187 0.00342
F44 0.00136 0.00178 0.00168
Mo1 -0.00118 0.00229 0.00014
Mo2 -0.00180 -0.00642 0.00965
Mo3 0.00118 -0.00484 0.00167
Mo4 0.00198 -0.00220 -0.00556
Mo5 -0.00048 -0.00292 0.00642
Mo6 -0.10666 -0.01999 -0.10718
Hf1 -0.00037 0.00543 0.00509
Hf2 0.00036 0.00363 -0.00097

F15 moved by 0.01500 0.00000 0.00002
F1 0.00007 0.00029 0.00068
F2 -0.00047 0.00034 -0.00077
F3 -0.00004 -0.00026 -0.00016
F4 -0.00020 0.00103 0.00016
F5 0.00011 -0.00010 0.00027
F6 0.01443 -0.01082 -0.00421
F7 -0.00206 0.00183 0.00128
F8 -0.00122 -0.00027 -0.00101
F9 -0.00018 -0.00024 0.00028
F10 0.00164 0.00055 -0.00245
F11 0.00627 -0.00207 0.00462
F12 -0.00160 0.00009 -0.00305
F13 0.00383 -0.00344 0.00366
F14 -0.00023 0.00041 -0.00058
F15 -0.10683 0.13292 0.04052
F16 -0.00116 -0.00067 -0.00154
F17 0.00033 -0.00169 -0.00055
F18 -0.00021 0.00009 -0.00069
F19 0.00903 -0.00550 -0.01804
F20 -0.00749 0.01303 0.00536
F21 0.00024 -0.00005 -0.00041
F22 0.00000 -0.00059 0.00003
F23 0.02197 -0.01249 0.00535
F24 -0.00750 0.00170 0.00325
F25 0.00070 -0.00082 0.00009
F26 -0.00040 -0.00321 -0.00120
F27 0.00044 -0.00078 -0.00064
F28 0.00024 0.00003 -0.00094
F29 -0.00011 -0.00048 -0.00018
F30 0.00022 -0.00031 0.00032
F31 0.00020 -0.00074 0.00023
F32 0.00029 -0.00151 -0.00030
F33 0.00102 0.00136 -0.00315
F34 0.00005 0.00062 -0.00005
F35 0.00003 -0.00052 -0.00002
F36 0.00026 -0.00079 0.00061
F37 -0.00007 0.00077 0.00056
F38 -0.00023 -0.00028 -0.00038
F39 0.00060 -0.00060 0.00105
F40 -0.00014 -0.00041 0.00126
F41 -0.00032 -0.00029 0.00052
F42 0.00042 -0.00167 -0.00052
F43 0.00063 -0.00302 0.00498
F44 0.00159 0.00181 0.00232
Mo1 0.00085 0.00333 0.00259
Mo2 0.07073 -0.12325 -0.03161
Mo3 -0.00034 -0.00260 0.00237
Mo4 -0.00013 0.00492 0.00189
Mo5 -0.00130 0.00279 -0.00287
Mo6 0.00105 0.00158 0.00106
Hf1 -0.00628 0.00571 -0.00789
Hf2 0.00124 0.00430 -0.00207

F15 moved by -0.01500 0.00000 -0.00002
F1 -0.00101 0.00317 0.00025
F2 -0.00052 0.00018 -0.00076
F3 0.00085 0.00030 0.00083
F4 -0.00019 0.00048 0.00030
F5 -0.00023 -0.00027 0.00179
F6 -0.01432 0.00994 0.00369
F7 -0.00274 0.00430 0.00195
F8 -0.00031 0.00027 0.00008
F9 0.00037 -0.00201 -0.00035
F10 0.00219 0.00151 -0.00354
F11 -0.01000 -0.00021 0.00147
F12 -0.00077 0.00174 -0.00450
F13 0.00091 -0.00272 -0.00685
F14 -0.00035 0.00000 -0.00045
F15 0.10686 -0.13559 -0.04190
F16 0.00149 0.00193 0.00192
F17 -0.00077 0.00141 -0.00006
F18 0.00004 0.00102 -0.00024
F19 -0.00910 0.00651 0.01680
F20 0.00663 -0.01303 -0.00596
F21 -0.00043 0.00230 0.00049
F22 0.00125 0.00018 0.00132
F23 -0.02092 0.01311 -0.00461
F24 0.00758 -0.00178 -0.00275
F25 -0.00031 -0.00069 -0.00057
F26 -0.00188 -0.00261 -0.00284
F27 -0.00074 0.00144 0.00111
F28 -0.00029 -0.00012 0.00045
F29 -0.00025 -0.00077 -0.00019
F30 -0.00006 -0.00080 0.00060
F31 -0.00017 -0.00011 0.00137
F32 -0.00052 0.00037 0.00043
F33 -0.00090 -0.00097 0.00106
F34 -0.00133 -0.00021 -0.00131
F35 0.00075 0.00189 -0.00209
F36 0.00025 0.00036 0.00037
F37 0.00050 -0.00049 0.00004
F38 -0.00015 -0.00045 -0.00055
F39 0.00042 0.00010 0.00053
F40 0.00055 0.00115 -0.00030
F41 -0.00048 -0.00109 0.00161
F42 0.00052 -0.00178 -0.00040
F43 0.00172 0.00116 0.00259
F44 0.00071 0.00399 0.00174
Mo1 -0.00296 -0.00410 -0.00636
Mo2 -0.07064 0.12236 0.03595
Mo3 0.00246 0.00335 0.00143
Mo4 0.00098 -0.00049 -0.00516
Mo5 -0.00027 -0.00884 0.00152
Mo6 0.00054 0.00449 0.00024
Hf1 0.00435 -0.00694 0.00889
Hf2 0.00065 -0.00289 0.00093

F15 moved by -0.00002 0.01500 0.00000
F1 -0.00187 0.00514 0.00006
F2 -0.00064 0.00010 -0.00087
F3 0.00238 0.00142 0.00270
F4 0.00013 -0.00042 0.00023
F5 -0.00083 -0.00059 0.00343
F6 -0.00979 0.03045 0.00780
F7 -0.00337 0.00656 0.00256
F8 0.00058 0.00074 0.00114
F9 0.00096 -0.00340 -0.00107
F10 0.00271 0.00237 -0.00468
F11 -0.00072 0.00375 -0.00295
F12 -0.00005 0.00308 -0.00594
F13 0.00026 -0.00571 -0.00923
F14 -0.00067 -0.00034 -0.00072
F15 0.14104 -0.34587 -0.09130
F16 0.00292 0.00387 0.00451
F17 -0.00178 0.00423 0.00040
F18 0.00021 0.00190 0.00006
F19 -0.00788 -0.01241 0.01118
F20 0.00823 0.01350 0.01512
F21 -0.00113 0.00478 0.00149
F22 0.00252 0.00114 0.00268
F23 -0.01616 -0.00410 -0.00727
F24 -0.00006 0.02357 -0.01300
F25 0.00029 0.00323 0.00330
F26 -0.00295 -0.00164 -0.00425
F27 -0.00111 0.00257 0.00211
F28 -0.00069 -0.00034 0.00174
F29 -0.00053 -0.00107 -0.00046
F30 -0.00001 -0.00098 0.00025
F31 -0.00035 0.00039 0.00216
F32 -0.00106 0.00191 0.00104
F33 -0.00120 -0.00200 0.00115
F34 -0.00197 -0.00081 -0.00196
F35 0.00192 0.00419 -0.00409
F36 0.00033 0.00143 0.00021
F37 0.00083 -0.00132 -0.00035
F38 -0.00006 -0.00042 -0.00091
F39 0.00059 0.00097 0.00018
F40 0.00128 0.00259 -0.00178
F41 -0.00079 -0.00172 0.00231
F42 0.00055 -0.00178 -0.00029
F43 0.00212 0.00549 -0.00009
F44 0.00005 0.00567 0.00124
Mo1 -0.00403 -0.01307 -0.01532
Mo2 -0.12041 0.29394 0.07537
Mo3 0.00268 0.00785 0.00298
Mo4 0.00002 -0.00484 -0.01181
Mo5 -0.00057 -0.01932 0.00530
Mo6 0.00079 0.00632 0.00061
Hf1 0.00705 -0.01138 0.02106
Hf2 0.00019 -0.00960 0.00401

F15 moved by 0.00002 -0.01500 0.00000
F1 0.00092 -0.00170 0.00086
F2 -0.00036 0.00041 -0.00068
F3 -0.00154 -0.00137 -0.00200
F4 -0.00053 0.00194 0.00024
F5 0.00071 0.00023 -0.00137
F6 0.00992 -0.03006 -0.00807
F7 -0.00144 -0.00040 0.00069
F8 -0.00210 -0.00073 -0.00205
F9 -0.00075 0.00112 0.00099
F10 0.00111 -0.00030 -0.00130
F11 -0.00306 -0.00580 0.00895
F12 -0.00230 -0.00122 -0.00161
F13 0.00446 -0.00033 0.00595
F14 0.00008 0.00073 -0.00032
F15 -0.12857 0.32564 0.08391
F16 -0.00258 -0.00264 -0.00419
F17 0.00133 -0.00448 -0.00101
F18 -0.00038 -0.00077 -0.00100
F19 0.00791 0.01285 -0.01280
F20 -0.00869 -0.01331 -0.01532
F21 0.00093 -0.00251 -0.00141
F22 -0.00126 -0.00154 -0.00133
F23 0.01743 0.00376 0.00798
F24 0.00016 -0.02271 0.01291
F25 0.00009 -0.00466 -0.00376
F26 0.00065 -0.00416 0.00020
F27 0.00081 -0.00191 -0.00163
F28 0.00063 0.00024 -0.00221
F29 0.00018 -0.00018 0.00011
F30 0.00016 -0.00014 0.00070
F31 0.00037 -0.00123 -0.00053
F32 0.00083 -0.00303 -0.00090
F33 0.00127 0.00234 -0.00311
F34 0.00069 0.00121 0.00062
F35 -0.00112 -0.00279 0.00195
F36 0.00017 -0.00185 0.00075
F37 -0.00038 0.00158 0.00094
F38 -0.00033 -0.00031 -0.00003
F39 0.00042 -0.00147 0.00138
F40 -0.00086 -0.00183 0.00272
F41 -0.00002 0.00033 -0.00018
F42 0.00041 -0.00168 -0.00064
F43 0.00025 -0.00745 0.00774
F44 0.00224 0.00016 0.00282
Mo1 0.00195 0.01215 0.01155
Mo2 0.10740 -0.27817 -0.06457
Mo3 -0.00052 -0.00701 0.00066
Mo4 0.00083 0.00924 0.00842
Mo5 -0.00100 0.01318 -0.00653
Mo6 0.00081 -0.00017 0.00074
Hf1 -0.00907 0.00990 -0.02006
Hf2 0.00172 0.01094 -0.00520

F15 moved by -0.00009 -0.00547 0.01397
F1 0.00006 0.00041 0.00036
F2 -0.00011 0.00034 -0.00026
F3 0.00034 0.00004 0.00028
F4 -0.00045 0.00131 0.00069
F5 -0.00003 0.00001 0.00091
F6 0.00214 -0.00816 0.00673
F7 -0.00208 0.00201 0.00120
F8 -0.00070 0.00005 -0.00036
F9 0.00002 -0.00118 0.00046
F10 0.00155 0.00060 -0.00198
F11 -0.00169 -0.00284 0.00246
F12 -0.00161 -0.00006 -0.00295
F13 0.00624 -0.00553 0.00565
F14 0.00028 0.00041 0.00024
F15 -0.01031 0.04179 -0.03569
F16 -0.00022 0.00090 -0.00019
F17 0.00018 -0.00124 -0.00066
F18 0.00014 0.00074 -0.00121
F19 -0.01289 0.01670 0.00666
F20 -0.00111 0.00984 -0.00249
F21 -0.00009 0.00129 0.00012
F22 0.00066 -0.00001 0.00072
F23 0.00955 -0.00536 -0.00382
F24 0.00371 -0.02222 -0.00037
F25 0.00063 0.00124 0.00099
F26 -0.00043 -0.00400 -0.00124
F27 -0.00035 0.00080 0.00044
F28 -0.00007 -0.00003 -0.00013
F29 0.00039 -0.00050 0.00061
F30 -0.00046 -0.00117 0.00193
F31 0.00004 -0.00045 0.00065
F32 -0.00011 -0.00057 0.00018
F33 -0.00117 -0.00055 0.00202
F34 -0.00005 0.00033 0.00009
F35 0.00016 0.00007 -0.00097
F36 0.00007 -0.00071 0.00030
F37 0.00009 0.00033 0.00081
F38 -0.00055 -0.00081 0.00049
F39 0.00029 -0.00071 0.00079
F40 -0.00001 -0.00006 0.00091
F41 -0.00064 -0.00086 0.00180
F42 0.00034 -0.00144 -0.00014
F43 0.00054 -0.00399 0.00477
F44 0.00166 0.00161 0.00207
Mo1 -0.00061 -0.00259 -0.00071
Mo2 0.00886 -0.03485 0.02260
Mo3 0.00151 0.00068 -0.00402
Mo4 0.00059 0.00168 -0.00184
Mo5 -0.00082 0.00145 -0.00055
Mo6 0.00074 0.00289 -0.00325
Hf1 -0.00554 0.00785 -0.00278
Hf2 0.00127 0.00456 -0.00233

F15 moved by 0.00009 0.00547 -0.01397
F1 -0.00099 0.00303 0.00058
F2 -0.00088 0.00018 -0.00128
F3 0.00046 0.00000 0.00038
F4 0.00006 0.00020 -0.00023
F5 -0.00009 -0.00038 0.00115
F6 -0.00162 0.00709 -0.00744
F7 -0.00271 0.00410 0.00202
F8 -0.00085 -0.00006 -0.00058
F9 0.00018 -0.00106 -0.00053
F10 0.00227 0.00145 -0.00400
F11 -0.00212 0.00077 0.00353
F12 -0.00076 0.00189 -0.00460
F13 -0.00133 -0.00066 -0.00859
F14 -0.00086 0.00000 -0.00126
F15 0.00960 -0.03855 0.03557
F16 0.00055 0.00036 0.00056
F17 -0.00062 0.00094 0.00005
F18 -0.00031 0.00036 0.00027
F19 0.01249 -0.01550 -0.00807
F20 0.00029 -0.00988 0.00170
F21 -0.00009 0.00094 -0.00005
F22 0.00059 -0.00041 0.00063
F23 -0.00805 0.00538 0.00489
F24 -0.00369 0.02305 0.00086
F25 -0.00026 -0.00279 -0.00149
F26 -0.00185 -0.00183 -0.00280
F27 0.00006 -0.00015 0.00002
F28 0.00003 -0.00005 -0.00037
F29 -0.00075 -0.00075 -0.00098
F30 0.00063 0.00006 -0.00101
F31 -0.00001 -0.00040 0.00095
F32 -0.00011 -0.00058 -0.00006
F33 0.00134 0.00096 -0.00420
F34 -0.00123 0.00008 -0.00144
F35 0.00061 0.00129 -0.00112
F36 0.00044 0.00028 0.00068
F37 0.00034 -0.00005 -0.00020
F38 0.00016 0.00008 -0.00142
F39 0.00074 0.00020 0.00079
F40 0.00041 0.00079 0.00007
F41 -0.00016 -0.00051 0.00032
F42 0.00060 -0.00201 -0.00078
F43 0.00181 0.00206 0.00283
F44 0.00065 0.00418 0.00199
Mo1 -0.00151 0.00188 -0.00301
Mo2 -0.00859 0.02764 -0.01941
Mo3 0.00060 0.00006 0.00782
Mo4 0.00027 0.00279 -0.00137
Mo5 -0.00078 -0.00744 -0.00084
Mo6 0.00085 0.00316 0.00455
Hf1 0.00352 -0.00908 0.00381
Hf2 0.00063 -0.00309 0.00117

F16 moved by 0.01500 0.00000 0.00002
F1 -0.00041 0.00167 0.00024
F2 -0.00015 0.00071 -0.00036
F3 0.00103 0.00020 0.00114
F4 0.00078 -0.00141 0.00002
F5 -0.00684 -0.00379 0.00827
F6 -0.00036 0.00090 0.00023
F7 -0.00220 0.00214 0.00167
F8 0.00019 0.00016 0.00085
F9 0.00023 -0.00109 -0.00030
F10 0.00140 0.00029 -0.00171
F11 0.00043 -0.00006 0.00806
F12 -0.00149 0.00013 -0.00266
F13 0.00196 -0.00208 -0.00070
F14 0.00020 0.00063 0.00007
F15 -0.00120 0.00328 0.00058
F16 -0.28944 -0.06405 -0.16746
F17 0.00073 -0.00356 -0.00081
F18 0.02583 0.01600 -0.01038
F19 -0.00004 0.00090 -0.00053
F20 -0.00001 0.00046 0.00008
F21 -0.00677 0.00911 0.00284
F22 0.03614 0.00416 0.01019
F23 0.00072 0.00026 0.00026
F24 0.00025 0.00066 -0.00033
F25 0.02373 -0.01834 0.00411
F26 -0.00050 -0.00342 -0.00100
F27 -0.00041 0.00097 0.00081
F28 -0.00055 -0.00047 0.00160
F29 -0.00045 -0.00097 -0.00047
F30 0.00014 -0.00047 0.00036
F31 -0.00045 -0.00105 0.00199
F32 -0.00004 -0.00092 0.00054
F33 0.00103 0.00219 -0.00363
F34 -0.00035 -0.00002 -0.00073
F35 0.00062 0.00079 -0.00139
F36 0.00057 -0.00005 0.00029
F37 -0.00011 0.00106 0.00075
F38 -0.00012 -0.00004 -0.00053
F39 0.00012 -0.00023 0.00017
F40 0.00124 0.00175 -0.00130
F41 -0.00054 -0.00058 0.00157
F42 -0.00009 0.00003 0.00034
F43 0.00005 -0.00222 0.00626
F44 0.00187 0.00191 0.00241
Mo1 0.21581 0.05641 0.15097
Mo2 0.00077 -0.00771 0.00076
Mo3 -0.00130 0.00167 0.00562
Mo4 0.00006 0.00260 -0.00781
Mo5 -0.00320 -0.00180 0.00357
Mo6 0.00096 -0.00091 -0.00198
Hf1 -0.00164 -0.00020 -0.00883
Hf2 0.00174 0.00443 -0.00371

F16 moved by -0.01500 0.00000 -0.00002
F1 -0.00053 0.00177 0.00070
F2 -0.00085 -0.00019 -0.00118
F3 -0.00022 -0.00016 -0.00047
F4 -0.00119 0.00296 0.00044
F5 0.00702 0.00352 -0.00615
F6 0.00067 -0.00159 -0.00068
F7 -0.00261 0.00401 0.00157
F8 -0.00173 -0.00016 -0.00179
F9 -0.00004 -0.00116 0.00024
F10 0.00243 0.00178 -0.00431
F11 -0.00420 -0.00196 -0.00196
F12 -0.00087 0.00172 -0.00492
F13 0.00279 -0.00408 -0.00259
F14 -0.00079 -0.00023 -0.00111
F15 0.00146 -0.00222 -0.00074
F16 0.30618 0.07060 0.18169
F17 -0.00120 0.00333 0.00021
F18 -0.02651 -0.01546 0.00977
F19 0.00002 -0.00006 -0.00109
F20 -0.00081 -0.00051 -0.00075
F21 0.00689 -0.00689 -0.00265
F22 -0.03568 -0.00465 -0.00901
F23 0.00084 -0.00027 0.00066
F24 -0.00020 -0.00058 0.00082
F25 -0.02381 0.01745 -0.00473
F26 -0.00180 -0.00239 -0.00307
F27 0.00012 -0.00032 -0.00034
F28 0.00050 0.00039 -0.00211
F29 0.00008 -0.00028 0.00010
F30 0.00002 -0.00063 0.00056
F31 0.00048 0.00021 -0.00039
F32 -0.00018 -0.00021 -0.00041
F33 -0.00094 -0.00184 0.00161
F34 -0.00094 0.00043 -0.00063
F35 0.00015 0.00058 -0.00072
F36 -0.00006 -0.00038 0.00068
F37 0.00055 -0.00080 -0.00016
F38 -0.00027 -0.00069 -0.00040
F39 0.00089 -0.00027 0.00141
F40 -0.00084 -0.00104 0.00229
F41 -0.00026 -0.00080 0.00055
F42 0.00105 -0.00350 -0.00127
F43 0.00230 0.00040 0.00124
F44 0.00042 0.00391 0.00164
Mo1 -0.23321 -0.06255 -0.16884
Mo2 -0.00168 0.00342 0.00257
Mo3 0.00347 -0.00095 -0.00187
Mo4 0.00080 0.00181 0.00457
Mo5 0.00167 -0.00426 -0.00496
Mo6 0.00062 0.00704 0.00333
Hf1 -0.00018 -0.00116 0.01000
Hf2 0.00012 -0.00311 0.00264

F16 moved by -0.00002 0.01500 0.00000
F1 -0.00101 0.00328 0.00064
F2 -0.00006 0.00070 -0.00025
F3 0.00058 0.00006 0.00058
F4 0.00005 0.00048 -0.00022
F5 -0.00503 -0.00732 -0.00370
F6 -0.00038 0.00109 0.00026
F7 -0.00219 0.00253 0.00121
F8 -0.00065 -0.00009 -0.00023
F9 -0.00020 0.00007 -0.00004
F10 0.00192 0.00084 -0.00315
F11 -0.00108 -0.00151 0.00562
F12 -0.00146 0.00049 -0.00365
F13 0.00233 -0.00296 -0.00125
F14 0.00011 0.00056 -0.00007
F15 -0.00121 0.00387 0.00153
F16 -0.06683 -0.06035 -0.04565
F17 -0.00096 0.00322 -0.00101
F18 0.01473 0.00162 -0.00179
F19 -0.00021 0.00056 -0.00030
F20 0.00007 0.00047 0.00014
F21 0.01263 0.01279 0.01621
F22 0.00478 0.00998 0.00357
F23 0.00098 0.00042 0.00074
F24 0.00021 0.00072 -0.00003
F25 -0.01586 -0.00515 -0.00852
F26 -0.00085 -0.00329 -0.00180
F27 -0.00025 0.00052 0.00046
F28 -0.00032 -0.00047 0.00065
F29 -0.00053 -0.00060 -0.00071
F30 0.00049 0.00018 -0.00047
F31 -0.00008 -0.00056 0.00099
F32 0.00003 -0.00101 0.00003
F33 0.00129 0.00371 -0.00423
F34 -0.00049 0.00050 -0.00082
F35 0.00079 0.00164 -0.00200
F36 0.00007 0.00010 0.00015
F37 -0.00010 0.00107 0.00063
F38 -0.00012 0.00003 -0.00042
F39 0.00056 0.00028 0.00074
F40 0.00063 0.00146 -0.00047
F41 -0.00053 -0.00067 0.00152
F42 0.00010 -0.00036 0.00034
F43 0.00082 -0.00185 0.00380
F44 0.00127 0.00229 0.00174
Mo1 0.05452 0.04495 0.03926
Mo2 0.00037 -0.00776 -0.00082
Mo3 -0.00029 -0.00348 0.00672
Mo4 0.00046 0.00305 -0.00336
Mo5 -0.00020 -0.00943 0.00159
Mo6 0.00078 -0.00045 -0.00189
Hf1 -0.00081 0.00145 -0.00242
Hf2 0.00105 0.00238 0.00021

F16 moved by 0.00002 -0.01500 0.00000
F1 0.00007 0.00018 0.00030
F2 -0.00093 -0.00018 -0.00129
F3 0.00025 -0.00002 0.00012
F4 -0.00043 0.00099 0.00067
F5 0.00496 0.00687 0.00584
F6 0.00067 -0.00172 -0.00070
F7 -0.00261 0.00360 0.00202
F8 -0.00087 0.00010 -0.00067
F9 0.00039 -0.00231 -0.00003
F10 0.00190 0.00121 -0.00284
F11 -0.00273 -0.00057 0.00041
F12 -0.00091 0.00134 -0.00391
F13 0.00243 -0.00320 -0.00203
F14 -0.00069 -0.00015 -0.00096
F15 0.00140 -0.00264 -0.00160
F16 0.06657 0.06034 0.04556
F17 0.00052 -0.00360 0.00045
F18 -0.01510 -0.00042 0.00086
F19 0.00017 0.00029 -0.00130
F20 -0.00087 -0.00050 -0.00079
F21 -0.01317 -0.01099 -0.01676
F22 -0.00311 -0.01042 -0.00198
F23 0.00056 -0.00042 0.00017
F24 -0.00015 -0.00061 0.00051
F25 0.01594 0.00358 0.00796
F26 -0.00145 -0.00253 -0.00225
F27 -0.00006 0.00015 0.00002
F28 0.00027 0.00038 -0.00112
F29 0.00016 -0.00065 0.00033
F30 -0.00032 -0.00128 0.00138
F31 0.00010 -0.00029 0.00064
F32 -0.00026 -0.00013 0.00011
F33 -0.00115 -0.00320 0.00208
F34 -0.00079 -0.00010 -0.00054
F35 -0.00001 -0.00025 -0.00012
F36 0.00044 -0.00052 0.00082
F37 0.00054 -0.00079 -0.00002
F38 -0.00026 -0.00076 -0.00051
F39 0.00046 -0.00078 0.00084
F40 -0.00021 -0.00070 0.00142
F41 -0.00027 -0.00070 0.00061
F42 0.00084 -0.00308 -0.00126
F43 0.00154 0.00000 0.00377
F44 0.00103 0.00351 0.00232
Mo1 -0.05564 -0.04396 -0.04220
Mo2 -0.00121 0.00325 0.00409
Mo3 0.00238 0.00425 -0.00284
Mo4 0.00038 0.00135 -0.00003
Mo5 -0.00139 0.00332 -0.00288
Mo6 0.00081 0.00651 0.00319
Hf1 -0.00109 -0.00279 0.00350
Hf2 0.00084 -0.00098 -0.00135

F16 moved by -0.00009 -0.00547 0.01397
F1 -0.00011 0.00080 0.00002
F2 -0.00028 0.00056 -0.00053
F3 0.00114 0.00025 0.00128
F4 0.00050 -0.00142 0.00003
F5 0.01332 -0.00073 0.02345
F6 -0.00020 0.00055 0.00013
F7 -0.00223 0.00212 0.00200
F8 0.00041 0.00028 0.00117
F9 0.00045 -0.00213 -0.00033
F10 0.00115 0.00012 -0.00094
F11 -0.00009 0.00030 0.00652
F12 -0.00131 0.00021 -0.00220
F13 0.00191 -0.00184 -0.00063
F14 0.00012 0.00053 0.00000
F15 -0.00102 0.00342 0.00056
F16 -0.13365 -0.01868 -0.13164
F17 0.00110 -0.00523 -0.00071
F18 -0.01201 -0.00141 -0.01393
F19 0.00002 0.00091 -0.00071
F20 -0.00011 0.00037 -0.00003
F21 0.00084 0.01098 -0.00170
F22 0.01064 -0.00041 0.01588
F23 0.00051 0.00017 0.00009
F24 0.00027 0.00050 -0.00043
F25 0.01127 -0.00651 -0.00470
F26 -0.00056 -0.00325 -0.00076
F27 -0.00045 0.00107 0.00088
F28 -0.00055 -0.00036 0.00157
F29 -0.00031 -0.00112 -0.00009
F30 -0.00023 -0.00115 0.00120
F31 -0.00057 -0.00120 0.00232
F32 -0.00016 -0.00068 0.00078
F33 -0.00006 -0.00119 -0.00101
F34 -0.00088 -0.00025 -0.00096
F35 0.00041 0.00037 -0.00099
F36 0.00025 -0.00049 0.00023
F37 0.00001 0.00072 0.00071
F38 -0.00016 -0.00024 -0.00053
F39 -0.00011 -0.00053 -0.00001
F40 0.00095 0.00101 -0.00111
F41 -0.00052 -0.00059 0.00149
F42 0.00003 -0.00035 0.00011
F43 0.00016 -0.00241 0.00942
F44 0.00183 0.00211 0.00297
Mo1 0.10878 0.01900 0.10890
Mo2 0.00056 -0.00671 0.00162
Mo3 0.00086 0.00585 0.00212
Mo4 0.00008 0.00208 -0.00886
Mo5 -0.00250 0.00161 0.00354
Mo6 0.00093 0.00023 -0.00144
Hf1 -0.00244 -0.00199 -0.00847
Hf2 0.00198 0.00478 -0.00628

F16 moved by 0.00009 0.00547 -0.01397
F1 -0.00082 0.00264 0.00090
F2 -0.00070 -0.00004 -0.00100
F3 -0.00031 -0.00020 -0.00060
F4 -0.00089 0.00291 0.00044
F5 -0.01393 0.00042 -0.02246
F6 0.00050 -0.00121 -0.00058
F7 -0.00258 0.00401 0.00123
F8 -0.00195 -0.00028 -0.00209
F9 -0.00025 -0.00013 0.00026
F10 0.00267 0.00193 -0.00504
F11 -0.00367 -0.00231 -0.00048
F12 -0.00105 0.00162 -0.00534
F13 0.00283 -0.00429 -0.00264
F14 -0.00070 -0.00012 -0.00102
F15 0.00124 -0.00226 -0.00070
F16 0.13820 0.02188 0.13260
F17 -0.00152 0.00484 0.00010
F18 0.01171 0.00251 0.01290
F19 -0.00005 -0.00006 -0.00092
F20 -0.00069 -0.00040 -0.00064
F21 -0.00096 -0.00870 0.00193
F22 -0.00915 0.00017 -0.01471
F23 0.00103 -0.00017 0.00082
F24 -0.00021 -0.00040 0.00091
F25 -0.01088 0.00498 0.00438
F26 -0.00173 -0.00256 -0.00328
F27 0.00015 -0.00042 -0.00040
F28 0.00049 0.00026 -0.00203
F29 -0.00004 -0.00013 -0.00027
F30 0.00039 0.00004 -0.00026
F31 0.00059 0.00034 -0.00069
F32 -0.00006 -0.00047 -0.00064
F33 0.00017 0.00158 -0.00103
F34 -0.00041 0.00065 -0.00039
F35 0.00037 0.00101 -0.00113
F36 0.00026 0.00007 0.00073
F37 0.00042 -0.00044 -0.00010
F38 -0.00023 -0.00050 -0.00040
F39 0.00112 0.00002 0.00157
F40 -0.00052 -0.00025 0.00204
F41 -0.00029 -0.00079 0.00065
F42 0.00092 -0.00308 -0.00103
F43 0.00215 0.00052 -0.00163
F44 0.00047 0.00369 0.00109
Mo1 -0.11477 -0.02187 -0.11236
Mo2 -0.00141 0.00226 0.00172
Mo3 0.00128 -0.00502 0.00159
Mo4 0.00078 0.00238 0.00551
Mo5 0.00089 -0.00766 -0.00477
Mo6 0.00066 0.00583 0.00270
Hf1 0.00050 0.00057 0.00949
Hf2 -0.00007 -0.00335 0.00508

F17 moved by 0.01500 0.00000 0.00002
F1 0.01451 -0.00747 -0.00237
F2 -0.00074 0.00028 -0.00110
F3 0.00064 0.00027 0.00065
F4 0.00010 -0.00017 0.00003
F5 -0.00037 -0.00095 0.00218
F6 0.00063 -0.00171 -0.00005
F7 -0.00118 0.00366 -0.00149
F8 -0.00051 0.00018 -0.00016
F9 0.00042 -0.00220 -0.00048
F10 0.00234 0.00132 -0.00390
F11 -0.00201 -0.00174 0.00287
F12 -0.00144 0.00069 -0.00441
F13 0.00274 -0.00418 -0.00206
F14 -0.00056 0.00010 -0.00088
F15 0.00066 -0.00097 -0.00024
F16 0.00114 -0.00011 0.00131
F17 -0.11071 0.14443 0.04511
F18 0.00222 -0.00068 0.00132
F19 -0.00036 -0.00034 -0.00015
F20 -0.00032 -0.00033 -0.00011
F21 0.00107 -0.00024 0.00227
F22 0.00164 0.00008 0.00157
F23 0.00082 -0.00051 0.00060
F24 -0.00030 -0.00098 0.00114
F25 0.00069 -0.00207 -0.00021
F26 -0.00109 -0.00337 -0.00251
F27 -0.00035 0.00083 0.00047
F28 -0.00009 0.00008 0.00003
F29 -0.00051 -0.00094 -0.00053
F30 0.00011 -0.00071 0.00019
F31 -0.00005 -0.00023 0.00118
F32 -0.00040 0.00004 0.00017
F33 -0.00009 -0.00029 -0.00091
F34 -0.00114 -0.00033 -0.00121
F35 -0.00677 0.00244 0.00179
F36 0.02730 -0.01594 0.00619
F37 0.00045 -0.00030 -0.00003
F38 0.00040 -0.00007 -0.00180
F39 -0.00654 0.01287 0.00682
F40 0.00696 -0.00529 -0.01520
F41 -0.00021 -0.00049 0.00063
F42 0.00051 -0.00143 -0.00063
F43 0.00084 -0.00269 0.00188
F44 0.00137 0.00325 0.00227
Mo1 -0.00454 0.00445 -0.00795
Mo2 -0.00094 0.00323 -0.00026
Mo3 0.00141 0.00394 0.00365
Mo4 0.00056 0.00041 -0.00325
Mo5 0.07226 -0.13240 -0.04218
Mo6 0.00024 0.00269 0.00344
Hf1 0.00007 0.00289 0.00277
Hf2 -0.00091 0.00104 0.00357

F17 moved by -0.01500 0.00000 -0.00002
F1 -0.01527 0.01118 0.00339
F2 -0.00025 0.00024 -0.00044
F3 0.00018 -0.00022 0.00003
F4 -0.00049 0.00169 0.00043
F5 0.00025 0.00059 -0.00014
F6 -0.00033 0.00105 -0.00041
F7 -0.00362 0.00248 0.00479
F8 -0.00102 -0.00018 -0.00076
F9 -0.00022 -0.00003 0.00042
F10 0.00148 0.00074 -0.00209
F11 -0.00180 -0.00032 0.00315
F12 -0.00091 0.00115 -0.00315
F13 0.00201 -0.00197 -0.00122
F14 -0.00002 0.00030 -0.00015
F15 -0.00044 0.00212 0.00011
F16 -0.00078 0.00137 -0.00093
F17 0.11038 -0.14059 -0.04445
F18 -0.00241 0.00191 -0.00232
F19 0.00034 0.00119 -0.00148
F20 -0.00048 0.00030 -0.00056
F21 -0.00126 0.00251 -0.00223
F22 -0.00039 -0.00049 -0.00022
F23 0.00072 0.00052 0.00031
F24 0.00036 0.00109 -0.00067
F25 -0.00029 0.00059 -0.00025
F26 -0.00121 -0.00244 -0.00154
F27 0.00006 -0.00018 0.00000
F28 0.00004 -0.00017 -0.00052
F29 0.00015 -0.00031 0.00016
F30 0.00004 -0.00040 0.00074
F31 0.00008 -0.00061 0.00043
F32 0.00017 -0.00117 -0.00003
F33 0.00021 0.00068 -0.00115
F34 -0.00014 0.00074 -0.00014
F35 0.00754 -0.00091 -0.00392
F36 -0.02612 0.01478 -0.00501
F37 -0.00001 0.00057 0.00063
F38 -0.00079 -0.00067 0.00087
F39 0.00761 -0.01341 -0.00533
F40 -0.00654 0.00591 0.01584
F41 -0.00059 -0.00089 0.00150
F42 0.00044 -0.00203 -0.00030
F43 0.00154 0.00086 0.00570
F44 0.00093 0.00257 0.00181
Mo1 0.00241 -0.00532 0.00423
Mo2 0.00008 -0.00769 0.00361
Mo3 0.00071 -0.00322 0.00011
Mo4 0.00029 0.00402 -0.00004
Mo5 -0.07486 0.12262 0.03971
Mo6 0.00135 0.00343 -0.00214
Hf1 -0.00198 -0.00427 -0.00165
Hf2 0.00282 0.00030 -0.00475

F17 moved by -0.00002 0.01500 0.00000
F1 -0.01108 0.03103 0.00708
F2 0.00027 0.00014 0.00039
F3 -0.00048 -0.00064 -0.00077
F4 -0.00108 0.00353 0.00084
F5 0.00127 0.00180 -0.00243
F6 -0.00105 0.00286 -0.00058
F7 -0.00329 0.00077 0.00351
F8 -0.00154 -0.00046 -0.00139
F9 -0.00104 0.00267 0.00172
F10 0.00099 0.00024 -0.00071
F11 -0.00169 0.00109 0.00361
F12 -0.00072 0.00146 -0.00206
F13 0.00123 0.00010 -0.00042
F14 0.00037 0.00042 0.00038
F15 -0.00143 0.00492 0.00046
F16 -0.00331 0.00409 -0.00396
F17 0.13674 -0.32987 -0.09397
F18 0.00196 0.00471 -0.00635
F19 0.00106 0.00261 -0.00276
F20 -0.00028 0.00111 -0.00087
F21 -0.00149 0.00116 -0.00352
F22 -0.00153 -0.00053 -0.00169
F23 0.00068 0.00149 0.00006
F24 0.00144 0.00308 -0.00248
F25 -0.00120 0.00270 -0.00028
F26 -0.00092 -0.00164 -0.00047
F27 0.00035 -0.00097 -0.00045
F28 0.00021 -0.00026 -0.00120
F29 0.00075 0.00030 0.00081
F30 -0.00011 -0.00018 0.00134
F31 0.00006 -0.00101 -0.00011
F32 0.00052 -0.00201 -0.00030
F33 0.00049 0.00164 -0.00142
F34 0.00053 0.00162 0.00070
F35 0.00004 0.02192 -0.01244
F36 -0.01790 -0.00530 -0.00727
F37 -0.00022 0.00107 0.00108
F38 -0.00125 -0.00134 0.00253
F39 0.00820 0.01245 0.01607
F40 -0.00599 -0.01155 0.01105
F41 -0.00074 -0.00117 0.00202
F42 0.00069 -0.00284 -0.00034
F43 0.00127 0.00290 0.00855
F44 0.00398 0.00400 0.00625
Mo1 0.00447 -0.01071 0.01606
Mo2 -0.00022 -0.01742 0.00707
Mo3 0.00071 -0.01034 -0.00326
Mo4 0.00071 0.00669 0.00353
Mo5 -0.11112 0.27815 0.07985
Mo6 0.00096 0.00469 -0.00619
Hf1 -0.00223 -0.01171 -0.00662
Hf2 0.00192 0.00256 -0.01062

F17 moved by 0.00002 -0.01500 0.00000
F1 0.01036 -0.02863 -0.00628
F2 -0.00125 0.00039 -0.00193
F3 0.00130 0.00069 0.00146
F4 0.00069 -0.00205 -0.00039
F5 -0.00140 -0.00218 0.00449
F6 0.00136 -0.00351 0.00014
F7 -0.00145 0.00531 -0.00039
F8 0.00001 0.00047 0.00047
F9 0.00124 -0.00494 -0.00181
F10 0.00284 0.00183 -0.00531
F11 -0.00213 -0.00317 0.00242
F12 -0.00166 0.00036 -0.00551
F13 0.00353 -0.00628 -0.00287
F14 -0.00096 -0.00001 -0.00142
F15 0.00167 -0.00380 -0.00059
F16 0.00358 -0.00271 0.00424
F17 -0.14942 0.35045 0.10168
F18 -0.00214 -0.00361 0.00543
F19 -0.00110 -0.00178 0.00116
F20 -0.00052 -0.00115 0.00022
F21 0.00132 0.00101 0.00360
F22 0.00278 0.00011 0.00304
F23 0.00088 -0.00151 0.00087
F24 -0.00139 -0.00300 0.00299
F25 0.00160 -0.00422 -0.00018
F26 -0.00137 -0.00420 -0.00358
F27 -0.00065 0.00165 0.00093
F28 -0.00025 0.00017 0.00071
F29 -0.00112 -0.00156 -0.00119
F30 0.00027 -0.00093 -0.00043
F31 -0.00002 0.00019 0.00169
F32 -0.00075 0.00089 0.00043
F33 -0.00037 -0.00127 -0.00065
F34 -0.00183 -0.00123 -0.00207
F35 0.00072 -0.02126 0.01082
F36 0.01867 0.00526 0.00845
F37 0.00066 -0.00080 -0.00048
F38 0.00087 0.00062 -0.00348
F39 -0.00751 -0.01317 -0.01497
F40 0.00633 0.01269 -0.01009
F41 -0.00006 -0.00021 0.00011
F42 0.00025 -0.00060 -0.00058
F43 0.00104 -0.00471 -0.00090
F44 -0.00167 0.00176 -0.00219
Mo1 -0.00656 0.01011 -0.01981
Mo2 -0.00064 0.01307 -0.00385
Mo3 0.00142 0.01117 0.00713
Mo4 0.00014 -0.00234 -0.00680
Mo5 0.12172 -0.30413 -0.08954
Mo6 0.00063 0.00137 0.00753
Hf1 0.00032 0.01043 0.00770
Hf2 -0.00006 -0.00104 0.00959

F17 moved by -0.00009 -0.00547 0.01397
F1 0.00048 -0.00336 0.00847
F2 -0.00013 0.00046 -0.00035
F3 0.00081 0.00000 0.00095
F4 -0.00008 0.00040 0.00034
F5 -0.00055 -0.00108 0.00214
F6 0.00058 -0.00145 -0.00036
F7 -0.00474 0.00376 0.00648
F8 -0.00030 0.00001 0.00021
F9 0.00012 -0.00112 -0.00002
F10 0.00163 0.00094 -0.00223
F11 -0.00171 -0.00105 0.00215
F12 -0.00083 0.00145 -0.00364
F13 0.00232 -0.00292 -0.00144
F14 0.00001 0.00034 -0.00012
F15 0.00045 -0.00034 -0.00036
F16 0.00093 -0.00125 0.00098
F17 -0.00925 0.03086 -0.03670
F18 -0.00039 -0.00064 -0.00007
F19 -0.00017 0.00008 -0.00053
F20 -0.00067 -0.00043 -0.00040
F21 0.00241 -0.00214 0.00299
F22 0.00110 -0.00051 0.00111
F23 0.00062 -0.00039 0.00028
F24 -0.00010 -0.00034 0.00014
F25 0.00087 -0.00234 -0.00046
F26 -0.00139 -0.00224 -0.00188
F27 -0.00011 0.00014 0.00051
F28 -0.00046 -0.00056 0.00095
F29 -0.00009 -0.00066 -0.00001
F30 -0.00002 -0.00066 0.00073
F31 -0.00050 -0.00110 0.00211
F32 -0.00010 -0.00064 0.00047
F33 -0.00005 -0.00011 -0.00090
F34 -0.00071 0.00011 -0.00075
F35 0.00401 -0.01961 -0.00267
F36 0.01020 -0.00575 -0.00504
F37 0.00007 0.00052 0.00058
F38 -0.00041 -0.00034 0.00010
F39 0.00026 0.01073 -0.00052
F40 -0.01174 0.01532 0.00799
F41 -0.00063 -0.00095 0.00168
F42 0.00030 -0.00132 -0.00003
F43 0.00121 0.00009 0.00370
F44 0.00191 0.00424 0.00293
Mo1 -0.00344 0.00642 -0.00367
Mo2 -0.00042 0.00141 0.00219
Mo3 0.00113 0.00129 0.00132
Mo4 0.00040 0.00369 -0.00628
Mo5 0.00544 -0.02655 0.02036
Mo6 0.00089 0.00216 -0.00211
Hf1 -0.00099 -0.00210 0.00159
Hf2 0.00177 -0.00245 -0.00289

F17 moved by 0.00009 0.00547 -0.01397
F1 -0.00165 0.00724 -0.00736
F2 -0.00086 0.00006 -0.00118
F3 0.00000 0.00004 -0.00028
F4 -0.00032 0.00114 0.00013
F5 0.00044 0.00074 -0.00010
F6 -0.00028 0.00080 -0.00010
F7 -0.00016 0.00235 -0.00302
F8 -0.00124 -0.00001 -0.00114
F9 0.00007 -0.00110 -0.00003
F10 0.00219 0.00112 -0.00376
F11 -0.00211 -0.00100 0.00387
F12 -0.00153 0.00040 -0.00392
F13 0.00243 -0.00321 -0.00184
F14 -0.00059 0.00006 -0.00090
F15 -0.00023 0.00151 0.00023
F16 -0.00062 0.00259 -0.00064
F17 0.01000 -0.03359 0.03560
F18 0.00023 0.00177 -0.00086
F19 0.00015 0.00078 -0.00110
F20 -0.00015 0.00039 -0.00028
F21 -0.00271 0.00449 -0.00310
F22 0.00014 0.00011 0.00024
F23 0.00092 0.00040 0.00063
F24 0.00016 0.00046 0.00032
F25 -0.00049 0.00087 0.00001
F26 -0.00091 -0.00356 -0.00217
F27 -0.00019 0.00051 -0.00004
F28 0.00041 0.00047 -0.00145
F29 -0.00026 -0.00059 -0.00035
F30 0.00018 -0.00045 0.00020
F31 0.00052 0.00026 -0.00050
F32 -0.00012 -0.00050 -0.00033
F33 0.00017 0.00050 -0.00116
F34 -0.00056 0.00031 -0.00059
F35 -0.00319 0.02035 0.00053
F36 -0.00966 0.00532 0.00584
F37 0.00037 -0.00025 0.00002
F38 0.00002 -0.00041 -0.00101
F39 0.00076 -0.01126 0.00222
F40 0.01252 -0.01493 -0.00725
F41 -0.00018 -0.00043 0.00046
F42 0.00065 -0.00215 -0.00090
F43 0.00116 -0.00192 0.00387
F44 0.00042 0.00160 0.00117
Mo1 0.00138 -0.00730 -0.00006
Mo2 -0.00042 -0.00592 0.00119
Mo3 0.00099 -0.00062 0.00241
Mo4 0.00045 0.00075 0.00299
Mo5 -0.00828 0.02341 -0.02111
Mo6 0.00070 0.00397 0.00338
Hf1 -0.00090 0.00068 -0.00050
Hf2 0.00013 0.00380 0.00172

F18 moved by 0.01500 0.00000 0.00002
F1 -0.00081 0.00319 0.00090
F2 -0.00059 0.00005 -0.00086
F3 0.00001 -0.00006 -0.00021
F4 -0.00047 0.00209 0.00018
F5 0.01483 0.00435 -0.00748
F6 0.00002 0.00006 -0.00020
F7 -0.00245 0.00331 0.00100
F8 -0.00119 -0.00009 -0.00101
F9 -0.00021 -0.00009 0.00020
F10 0.00232 0.00154 -0.00432
F11 -0.00064 -0.00358 0.00103
F12 -0.00112 0.00094 -0.00453
F13 0.00281 -0.00393 -0.00217
F14 -0.00046 0.00005 -0.00073
F15 -0.00001 0.00086 0.00029
F16 0.02667 0.01593 -0.00673
F17 0.00208 0.00185 0.00019
F18 -0.10843 -0.07181 0.12971
F19 -0.00015 0.00024 -0.00068
F20 -0.00036 0.00005 -0.00031
F21 0.00658 -0.00558 -0.01542
F22 -0.00622 -0.00563 0.01455
F23 0.00093 0.00013 0.00073
F24 0.00003 0.00025 0.00035
F25 -0.00694 -0.00016 0.00309
F26 -0.00143 -0.00316 -0.00269
F27 0.00002 0.00003 -0.00013
F28 0.00060 0.00023 -0.00170
F29 -0.00012 -0.00023 -0.00036
F30 0.00039 -0.00001 -0.00024
F31 0.00052 0.00020 -0.00037
F32 0.00003 -0.00065 -0.00054
F33 0.00046 0.00118 -0.00159
F34 -0.00043 0.00061 -0.00052
F35 0.00080 0.00152 -0.00173
F36 0.00128 0.00114 0.00086
F37 0.00025 -0.00005 0.00012
F38 -0.00030 -0.00044 -0.00020
F39 0.00156 0.00018 0.00171
F40 0.00129 0.00278 0.00119
F41 -0.00038 -0.00076 0.00094
F42 0.00058 -0.00240 -0.00072
F43 0.00145 -0.00097 0.00419
F44 0.00079 0.00287 -0.00059
Mo1 0.07036 0.06412 -0.11878
Mo2 -0.00023 -0.00316 0.00075
Mo3 0.00064 -0.00432 0.00293
Mo4 -0.00020 0.00195 0.00296
Mo5 -0.00423 -0.01068 -0.00234
Mo6 0.00100 0.00448 0.00129
Hf1 -0.00284 0.00181 0.00409
Hf2 0.00188 -0.00020 0.00389

F18 moved by -0.01500 0.00000 -0.00002
F1 -0.00012 0.00024 0.00003
F2 -0.00040 0.00047 -0.00069
F3 0.00081 0.00011 0.00089
F4 0.00009 -0.00060 0.00027
F5 -0.01478 -0.00485 0.00979
F6 0.00029 -0.00072 -0.00025
F7 -0.00236 0.00283 0.00224
F8 -0.00033 0.00009 0.00010
F9 0.00041 -0.00217 -0.00028
F10 0.00151 0.00052 -0.00166
F11 -0.00317 0.00156 0.00503
F12 -0.00124 0.00090 -0.00302
F13 0.00194 -0.00222 -0.00111
F14 -0.00012 0.00036 -0.00030
F15 0.00024 0.00027 -0.00043
F16 -0.02566 -0.01399 0.00675
F17 -0.00255 -0.00225 -0.00078
F18 0.10846 0.07091 -0.12705
F19 0.00012 0.00061 -0.00094
F20 -0.00045 -0.00008 -0.00036
F21 -0.00677 0.00771 0.01517
F22 0.00754 0.00521 -0.01329
F23 0.00062 -0.00013 0.00018
F24 0.00003 -0.00015 0.00013
F25 0.00732 -0.00146 -0.00345
F26 -0.00087 -0.00265 -0.00135
F27 -0.00032 0.00064 0.00060
F28 -0.00065 -0.00032 0.00122
F29 -0.00024 -0.00103 -0.00001
F30 -0.00023 -0.00110 0.00117
F31 -0.00050 -0.00105 0.00199
F32 -0.00026 -0.00048 0.00069
F33 -0.00034 -0.00081 -0.00047
F34 -0.00086 -0.00021 -0.00084
F35 -0.00002 -0.00015 -0.00037
F36 -0.00077 -0.00156 0.00010
F37 0.00019 0.00032 0.00048
F38 -0.00009 -0.00030 -0.00074
F39 -0.00056 -0.00069 -0.00015
F40 -0.00088 -0.00208 -0.00024
F41 -0.00043 -0.00062 0.00120
F42 0.00037 -0.00105 -0.00021
F43 0.00092 -0.00087 0.00341
F44 0.00152 0.00293 0.00467
Mo1 -0.07358 -0.06310 0.11179
Mo2 -0.00063 -0.00126 0.00257
Mo3 0.00149 0.00514 0.00087
Mo4 0.00106 0.00245 -0.00632
Mo5 0.00265 0.00471 0.00102
Mo6 0.00059 0.00161 0.00003
Hf1 0.00097 -0.00318 -0.00303
Hf2 0.00000 0.00158 -0.00505

F18 moved by -0.00002 0.01500 0.00000
F1 -0.00155 0.00487 0.00128
F2 -0.00015 0.00034 -0.00033
F3 -0.00014 -0.00012 -0.00039
F4 -0.00098 0.00295 0.00002
F5 0.00554 0.01443 -0.00906
F6 -0.00031 0.00107 -0.00002
F7 -0.00221 0.00273 0.00025
F8 -0.00169 -0.00028 -0.00168
F9 -0.00061 0.00104 0.00045
F10 0.00248 0.00156 -0.00481
F11 -0.00317 -0.00026 0.00593
F12 -0.00152 0.00053 -0.00452
F13 0.00261 -0.00369 -0.00188
F14 -0.00019 0.00024 -0.00042
F15 -0.00035 0.00189 0.00065
F16 0.01596 0.00160 -0.00140
F17 -0.00151 0.00400 0.00003
F18 -0.07253 -0.11754 0.13846
F19 -0.00005 0.00055 -0.00064
F20 -0.00011 0.00037 -0.00012
F21 -0.00618 -0.01055 0.01214
F22 -0.00320 -0.00759 -0.00343
F23 0.00130 0.00058 0.00110
F24 0.00023 0.00082 0.00010
F25 0.00293 0.02049 -0.01445
F26 -0.00112 -0.00350 -0.00257
F27 0.00001 -0.00006 -0.00016
F28 0.00029 0.00005 -0.00131
F29 -0.00011 0.00011 -0.00054
F30 0.00063 0.00046 -0.00076
F31 0.00061 0.00034 -0.00079
F32 0.00013 -0.00098 -0.00075
F33 0.00084 0.00179 -0.00216
F34 -0.00056 0.00108 -0.00066
F35 0.00144 0.00249 -0.00275
F36 0.00255 0.00379 0.00037
F37 0.00006 0.00051 0.00033
F38 -0.00035 -0.00029 0.00014
F39 0.00192 0.00084 0.00186
F40 0.00255 0.00458 0.00155
F41 -0.00046 -0.00082 0.00126
F42 0.00053 -0.00212 -0.00041
F43 0.00043 -0.00214 0.00305
F44 0.00109 0.00203 -0.00035
Mo1 0.05756 0.09371 -0.12529
Mo2 -0.00054 -0.00704 -0.00025
Mo3 0.00110 -0.00827 0.00430
Mo4 0.00057 0.00273 0.00420
Mo5 -0.00499 -0.01714 -0.00178
Mo6 0.00068 0.00295 -0.00087
Hf1 -0.00084 0.00361 0.00105
Hf2 0.00133 0.00129 0.00602

F18 moved by 0.00002 -0.01500 0.00000
F1 0.00062 -0.00146 -0.00036
F2 -0.00085 0.00018 -0.00122
F3 0.00097 0.00017 0.00109
F4 0.00059 -0.00146 0.00043
F5 -0.00577 -0.01459 0.01132
F6 0.00063 -0.00175 -0.00043
F7 -0.00260 0.00342 0.00301
F8 0.00018 0.00028 0.00078
F9 0.00081 -0.00330 -0.00053
F10 0.00135 0.00050 -0.00119
F11 -0.00067 -0.00173 0.00013
F12 -0.00084 0.00132 -0.00305
F13 0.00215 -0.00248 -0.00141
F14 -0.00039 0.00017 -0.00062
F15 0.00059 -0.00078 -0.00079
F16 -0.01542 -0.00044 0.00177
F17 0.00109 -0.00431 -0.00062
F18 0.07018 0.11872 -0.13503
F19 0.00001 0.00028 -0.00097
F20 -0.00070 -0.00041 -0.00054
F21 0.00605 0.01288 -0.01212
F22 0.00445 0.00708 0.00496
F23 0.00024 -0.00060 -0.00018
F24 -0.00019 -0.00073 0.00040
F25 -0.00247 -0.02110 0.01341
F26 -0.00119 -0.00230 -0.00149
F27 -0.00031 0.00073 0.00064
F28 -0.00035 -0.00014 0.00084
F29 -0.00026 -0.00136 0.00016
F30 -0.00047 -0.00157 0.00169
F31 -0.00059 -0.00119 0.00243
F32 -0.00036 -0.00014 0.00090
F33 -0.00072 -0.00142 0.00010
F34 -0.00073 -0.00068 -0.00071
F35 -0.00068 -0.00113 0.00067
F36 -0.00211 -0.00438 0.00063
F37 0.00038 -0.00024 0.00026
F38 -0.00003 -0.00043 -0.00109
F39 -0.00093 -0.00136 -0.00030
F40 -0.00223 -0.00399 -0.00066
F41 -0.00034 -0.00056 0.00086
F42 0.00041 -0.00133 -0.00052
F43 0.00193 0.00031 0.00450
F44 0.00120 0.00380 0.00440
Mo1 -0.05760 -0.09530 0.11737
Mo2 -0.00032 0.00270 0.00354
Mo3 0.00104 0.00910 -0.00047
Mo4 0.00029 0.00168 -0.00761
Mo5 0.00352 0.01119 0.00047
Mo6 0.00091 0.00313 0.00221
Hf1 -0.00107 -0.00498 0.00014
Hf2 0.00056 0.00003 -0.00717

F18 moved by -0.00009 -0.00547 0.01397
F1 0.00084 -0.00206 -0.00103
F2 -0.00035 0.00074 -0.00068
F3 0.00173 0.00030 0.00211
F4 0.00112 -0.00338 0.00023
F5 -0.01076 -0.01354 0.02877
F6 0.00040 -0.00113 -0.00022
F7 -0.00221 0.00201 0.00352
F8 0.00131 0.00045 0.00247
F9 0.00102 -0.00395 -0.00073
F10 0.00050 -0.00068 0.00129
F11 -0.00405 0.00337 0.00485
F12 -0.00106 0.00081 -0.00112
F13 0.00127 -0.00048 -0.00009
F14 0.00022 0.00067 0.00012
F15 0.00008 0.00056 -0.00088
F16 -0.01500 -0.00115 -0.01291
F17 0.00193 -0.00713 -0.00218
F18 0.14008 0.16551 -0.31969
F19 0.00029 0.00099 -0.00117
F20 -0.00048 -0.00008 -0.00035
F21 -0.01217 0.01575 0.00686
F22 0.00916 -0.00281 0.02506
F23 0.00018 -0.00037 -0.00043
F24 0.00006 -0.00035 -0.00019
F25 0.00149 -0.01983 -0.00015
F26 -0.00043 -0.00227 0.00009
F27 -0.00060 0.00133 0.00133
F28 -0.00132 -0.00076 0.00345
F29 -0.00030 -0.00175 0.00034
F30 -0.00078 -0.00206 0.00249
F31 -0.00140 -0.00234 0.00434
F32 -0.00033 -0.00063 0.00175
F33 -0.00084 -0.00191 0.00000
F34 -0.00098 -0.00100 -0.00096
F35 -0.00056 -0.00117 0.00027
F36 -0.00332 -0.00518 -0.00074
F37 0.00002 0.00083 0.00088
F38 0.00003 -0.00016 -0.00111
F39 -0.00176 -0.00159 -0.00152
F40 0.00005 -0.00013 -0.00246
F41 -0.00050 -0.00044 0.00146
F42 -0.00017 0.00048 0.00027
F43 0.00461 0.00109 0.00894
F44 0.00135 0.00303 0.00898
Mo1 -0.11462 -0.14459 0.26766
Mo2 -0.00032 -0.00087 0.00416
Mo3 0.00109 0.01333 -0.00062
Mo4 0.00036 0.00290 -0.01611
Mo5 0.00389 0.01529 0.00909
Mo6 0.00086 -0.00131 -0.00116
Hf1 0.00053 -0.00896 -0.00839
Hf2 -0.00016 0.00465 -0.01584

F18 moved by 0.00009 0.00547 -0.01397
F1 -0.00179 0.00555 0.00196
F2 -0.00063 -0.00022 -0.00085
F3 -0.00092 -0.00027 -0.00145
F4 -0.00153 0.00492 0.00024
F5 0.01089 0.01364 -0.02778
F6 -0.00009 0.00047 -0.00024
F7 -0.00259 0.00413 -0.00030
F8 -0.00286 -0.00045 -0.00342
F9 -0.00083 0.00173 0.00067
F10 0.00334 0.00275 -0.00730
F11 0.00027 -0.00542 0.00108
F12 -0.00128 0.00106 -0.00646
F13 0.00349 -0.00568 -0.00320
F14 -0.00081 -0.00027 -0.00115
F15 0.00015 0.00056 0.00074
F16 0.01550 0.00228 0.01377
F17 -0.00238 0.00689 0.00156
F18 -0.15351 -0.17690 0.34026
F19 -0.00032 -0.00014 -0.00045
F20 -0.00033 0.00005 -0.00033
F21 0.01217 -0.01393 -0.00669
F22 -0.00838 0.00242 -0.02459
F23 0.00137 0.00036 0.00135
F24 -0.00001 0.00046 0.00068
F25 -0.00119 0.01875 -0.00012
F26 -0.00188 -0.00353 -0.00415
F27 0.00031 -0.00069 -0.00087
F28 0.00127 0.00066 -0.00396
F29 -0.00005 0.00051 -0.00070
F30 0.00095 0.00097 -0.00157
F31 0.00144 0.00150 -0.00276
F32 0.00012 -0.00052 -0.00163
F33 0.00095 0.00230 -0.00205
F34 -0.00030 0.00142 -0.00039
F35 0.00136 0.00258 -0.00242
F36 0.00379 0.00469 0.00169
F37 0.00042 -0.00055 -0.00027
F38 -0.00042 -0.00058 0.00019
F39 0.00278 0.00110 0.00309
F40 0.00043 0.00099 0.00337
F41 -0.00030 -0.00095 0.00068
F42 0.00112 -0.00394 -0.00120
F43 -0.00218 -0.00288 -0.00133
F44 0.00089 0.00278 -0.00478
Mo1 0.12573 0.15604 -0.29197
Mo2 -0.00055 -0.00353 -0.00083
Mo3 0.00103 -0.01268 0.00437
Mo4 0.00051 0.00157 0.01293
Mo5 -0.00550 -0.02161 -0.01023
Mo6 0.00074 0.00742 0.00245
Hf1 -0.00244 0.00753 0.00963
Hf2 0.00202 -0.00331 0.01472

F19 moved by 0.01500 0.00000 0.00002
F1 -0.00081 0.00303 0.00042
F2 -0.00117 0.00010 -0.00161
F3 0.00105 0.00016 0.00100
F4 0.00000 0.00036 -0.00017
F5 -0.00005 -0.00024 0.00092
F6 -0.00741 0.00072 0.00308
F7 -0.00277 0.00403 0.00221
F8 -0.00080 -0.00016 -0.00052
F9 0.00030 -0.00130 -0.00072
F10 0.00207 0.00135 -0.00352
F11 -0.00039 0.00298 0.00665
F12 -0.00075 0.00180 -0.00414
F13 0.01011 -0.00149 -0.00105
F14 -0.00163 -0.00008 -0.00264
F15 0.00920 -0.00738 -0.01691
F16 0.00014 0.00044 0.00015
F17 -0.00057 0.00094 -0.00006
F18 -0.00022 0.00053 -0.00015
F19 -0.10910 -0.06969 0.12575
F20 0.02203 0.01271 -0.00556
F21 -0.00009 0.00099 -0.00011
F22 0.00051 -0.00032 0.00053
F23 -0.00633 -0.00545 0.01319
F24 0.01472 0.00488 -0.00983
F25 0.00027 -0.00141 -0.00042
F26 -0.00164 -0.00061 -0.00249
F27 0.00089 -0.00207 -0.00065
F28 0.00003 -0.00022 -0.00025
F29 -0.00064 -0.00071 -0.00084
F30 0.00059 0.00004 -0.00082
F31 -0.00017 -0.00066 0.00140
F32 0.00007 -0.00092 -0.00004
F33 0.00072 0.00047 -0.00261
F34 -0.00113 0.00008 -0.00130
F35 0.00087 0.00193 -0.00176
F36 0.00050 0.00026 0.00066
F37 0.00016 0.00017 -0.00023
F38 0.00022 0.00024 -0.00186
F39 0.00058 0.00019 0.00058
F40 0.00056 0.00098 -0.00032
F41 0.00010 -0.00038 0.00105
F42 0.00064 -0.00228 -0.00097
F43 0.00190 -0.00014 0.00436
F44 0.00084 0.00405 0.00224
Mo1 -0.00081 0.00088 -0.00151
Mo2 0.07161 0.06462 -0.11112
Mo3 0.00040 0.00030 0.00699
Mo4 -0.00106 0.00468 -0.00248
Mo5 -0.00129 -0.00811 0.00065
Mo6 0.00255 0.00341 0.00707
Hf1 -0.00629 -0.01095 -0.00148
Hf2 0.00144 -0.00271 -0.00072

F19 moved by -0.01500 0.00000 -0.00002
F1 -0.00013 0.00041 0.00051
F2 0.00019 0.00042 0.00007
F3 -0.00024 -0.00012 -0.00032
F4 -0.00040 0.00115 0.00063
F5 -0.00008 -0.00012 0.00114
F6 0.00769 -0.00152 -0.00341
F7 -0.00203 0.00210 0.00102
F8 -0.00073 0.00017 -0.00040
F9 -0.00011 -0.00095 0.00066
F10 0.00176 0.00071 -0.00247
F11 -0.00341 -0.00511 -0.00068
F12 -0.00161 0.00003 -0.00342
F13 -0.00544 -0.00486 -0.00214
F14 0.00105 0.00048 0.00162
F15 -0.00893 0.00837 0.01639
F16 0.00020 0.00082 0.00022
F17 0.00013 -0.00122 -0.00055
F18 0.00005 0.00059 -0.00078
F19 0.10918 0.06854 -0.12364
F20 -0.02234 -0.01218 0.00459
F21 -0.00010 0.00126 0.00019
F22 0.00075 -0.00008 0.00083
F23 0.00793 0.00542 -0.01234
F24 -0.01446 -0.00489 0.01051
F25 0.00013 -0.00009 -0.00004
F26 -0.00064 -0.00521 -0.00156
F27 -0.00119 0.00277 0.00114
F28 -0.00009 0.00013 -0.00023
F29 0.00028 -0.00053 0.00048
F30 -0.00043 -0.00115 0.00175
F31 0.00020 -0.00018 0.00020
F32 -0.00030 -0.00021 0.00018
F33 -0.00061 -0.00009 0.00055
F34 -0.00015 0.00033 -0.00004
F35 -0.00008 -0.00054 -0.00036
F36 0.00000 -0.00069 0.00030
F37 0.00028 0.00010 0.00083
F38 -0.00061 -0.00097 0.00093
F39 0.00043 -0.00070 0.00099
F40 -0.00015 -0.00025 0.00129
F41 -0.00089 -0.00099 0.00111
F42 0.00031 -0.00117 0.00005
F43 0.00045 -0.00171 0.00321
F44 0.00146 0.00175 0.00181
Mo1 -0.00132 -0.00165 -0.00226
Mo2 -0.07333 -0.06710 0.11105
Mo3 0.00173 0.00045 -0.00324
Mo4 0.00192 -0.00029 -0.00084
Mo5 -0.00029 0.00208 -0.00195
Mo6 -0.00098 0.00267 -0.00578
Hf1 0.00444 0.00976 0.00261
Hf2 0.00045 0.00410 -0.00041

F19 moved by -0.00002 0.01500 0.00000
F1 -0.00131 0.00386 0.00023
F2 -0.00146 -0.00006 -0.00193
F3 0.00132 0.00041 0.00138
F4 -0.00001 0.00030 -0.00019
F5 -0.00018 -0.00030 0.00135
F6 0.00333 0.02377 -0.01554
F7 -0.00325 0.00548 0.00269
F8 -0.00037 0.00013 -0.00002
F9 0.00040 -0.00163 -0.00093
F10 0.00233 0.00203 -0.00418
F11 0.00187 0.00549 0.00884
F12 -0.00025 0.00277 -0.00469
F13 0.00191 0.00098 -0.00232
F14 -0.00189 -0.00048 -0.00307
F15 -0.00590 -0.01201 0.01224
F16 0.00064 0.00077 0.00076
F17 -0.00099 0.00205 0.00017
F18 -0.00027 0.00069 0.00018
F19 -0.07040 -0.12098 0.13500
F20 0.01371 0.00140 -0.00157
F21 -0.00028 0.00154 0.00010
F22 0.00082 -0.00014 0.00087
F23 -0.00348 -0.00667 -0.00475
F24 0.00589 0.01523 -0.01160
F25 0.00021 -0.00107 -0.00009
F26 -0.00202 0.00239 -0.00352
F27 -0.00053 0.00090 0.00148
F28 -0.00029 -0.00039 0.00045
F29 -0.00080 -0.00076 -0.00106
F30 0.00070 0.00021 -0.00128
F31 -0.00023 -0.00021 0.00165
F32 -0.00043 0.00023 0.00035
F33 0.00042 0.00028 -0.00219
F34 -0.00166 -0.00014 -0.00200
F35 0.00127 0.00264 -0.00247
F36 0.00036 0.00075 0.00049
F37 0.00041 -0.00046 -0.00066
F38 0.00038 0.00031 -0.00234
F39 0.00057 0.00053 0.00034
F40 0.00085 0.00150 -0.00095
F41 -0.00011 -0.00090 0.00018
F42 0.00088 -0.00281 -0.00114
F43 0.00252 0.00121 0.00417
F44 0.00040 0.00540 0.00226
Mo1 -0.00117 -0.00072 -0.00388
Mo2 0.05927 0.09541 -0.11649
Mo3 0.00119 0.00105 0.00828
Mo4 -0.00005 0.00126 -0.00581
Mo5 -0.00083 -0.01218 0.00244
Mo6 0.00233 0.00537 0.00943
Hf1 -0.00773 -0.01670 -0.00066
Hf2 0.00185 -0.00766 0.00002

F19 moved by 0.00002 -0.01500 0.00000
F1 0.00037 -0.00043 0.00070
F2 0.00047 0.00058 0.00039
F3 -0.00051 -0.00037 -0.00071
F4 -0.00039 0.00121 0.00066
F5 0.00006 -0.00007 0.00070
F6 -0.00296 -0.02341 0.01447
F7 -0.00155 0.00063 0.00053
F8 -0.00117 -0.00013 -0.00091
F9 -0.00021 -0.00061 0.00087
F10 0.00148 0.00002 -0.00180
F11 -0.00582 -0.00777 -0.00306
F12 -0.00211 -0.00095 -0.00286
F13 0.00283 -0.00713 -0.00092
F14 0.00132 0.00089 0.00205
F15 0.00617 0.01324 -0.01241
F16 -0.00031 0.00050 -0.00039
F17 0.00055 -0.00233 -0.00078
F18 0.00011 0.00042 -0.00113
F19 0.06780 0.12134 -0.13171
F20 -0.01435 -0.00153 0.00090
F21 0.00009 0.00072 -0.00002
F22 0.00043 -0.00026 0.00048
F23 0.00502 0.00654 0.00583
F24 -0.00594 -0.01487 0.01229
F25 0.00019 -0.00042 -0.00036
F26 -0.00027 -0.00836 -0.00047
F27 0.00022 -0.00023 -0.00098
F28 0.00024 0.00029 -0.00094
F29 0.00045 -0.00049 0.00071
F30 -0.00055 -0.00132 0.00223
F31 0.00025 -0.00064 -0.00002
F32 0.00021 -0.00139 -0.00022
F33 -0.00031 0.00010 0.00016
F34 0.00039 0.00055 0.00067
F35 -0.00049 -0.00126 0.00036
F36 0.00013 -0.00118 0.00046
F37 0.00002 0.00075 0.00127
F38 -0.00076 -0.00104 0.00141
F39 0.00044 -0.00104 0.00123
F40 -0.00044 -0.00076 0.00192
F41 -0.00068 -0.00046 0.00192
F42 0.00007 -0.00064 0.00021
F43 -0.00017 -0.00308 0.00339
F44 0.00190 0.00039 0.00179
Mo1 -0.00096 -0.00008 0.00014
Mo2 -0.05773 -0.10039 0.11528
Mo3 0.00095 -0.00029 -0.00460
Mo4 0.00090 0.00325 0.00252
Mo5 -0.00073 0.00617 -0.00372
Mo6 -0.00076 0.00067 -0.00813
Hf1 0.00606 0.01556 0.00178
Hf2 0.00002 0.00915 -0.00117

F19 moved by -0.00009 -0.00547 0.01397
F1 0.00088 -0.00208 0.00054
F2 0.00162 0.00060 0.00204
F3 -0.00059 0.00002 -0.00088
F4 -0.00063 0.00178 0.00130
F5 -0.00017 -0.00001 0.00145
F6 0.00140 -0.02048 -0.00035
F7 -0.00150 0.00067 0.00009
F8 -0.00062 0.00047 -0.00030
F9 -0.00021 -0.00108 0.00166
F10 0.00155 0.00025 -0.00173
F11 -0.00239 -0.00151 -0.00344
F12 -0.00204 -0.00102 -0.00322
F13 0.00379 -0.01062 -0.00348
F14 0.00253 0.00071 0.00514
F15 -0.01387 0.01615 0.00721
F16 0.00026 0.00105 0.00027
F17 0.00068 -0.00275 -0.00090
F18 0.00010 0.00066 -0.00100
F19 0.13592 0.16328 -0.30432
F20 -0.01434 -0.00203 -0.01223
F21 -0.00025 0.00178 0.00058
F22 0.00103 0.00018 0.00118
F23 0.00898 -0.00303 0.02395
F24 -0.00976 -0.01262 0.02812
F25 -0.00029 0.00124 0.00034
F26 -0.00056 -0.00930 -0.00121
F27 -0.00213 0.00494 0.00136
F28 0.00004 0.00061 -0.00041
F29 0.00115 -0.00042 0.00171
F30 -0.00125 -0.00234 0.00406
F31 0.00066 0.00028 -0.00093
F32 -0.00053 0.00039 0.00030
F33 -0.00127 -0.00055 0.00271
F34 0.00143 0.00069 0.00222
F35 -0.00063 -0.00175 0.00031
F36 -0.00010 -0.00144 0.00023
F37 0.00050 -0.00048 0.00163
F38 -0.00153 -0.00235 0.00406
F39 0.00047 -0.00134 0.00145
F40 -0.00074 -0.00119 0.00269
F41 -0.00025 -0.00161 0.00787
F42 -0.00027 0.00007 0.00110
F43 -0.00035 -0.00289 0.00241
F44 0.00185 0.00014 0.00122
Mo1 -0.00108 -0.00418 -0.00355
Mo2 -0.11382 -0.14750 0.25412
Mo3 0.00104 0.00108 -0.01269
Mo4 0.00245 -0.00441 0.00070
Mo5 -0.00066 0.00966 -0.00406
Mo6 -0.00187 0.00431 -0.02061
Hf1 0.00558 0.01872 0.01113
Hf2 -0.00026 0.00930 0.00018

F19 moved by 0.00009 0.00547 -0.01397
F1 -0.00183 0.00557 0.00040
F2 -0.00260 -0.00007 -0.00357
F3 0.00140 0.00001 0.00156
F4 0.00024 -0.00030 -0.00085
F5 0.00004 -0.00036 0.00062
F6 -0.00119 0.02025 0.00012
F7 -0.00331 0.00547 0.00315
F8 -0.00091 -0.00047 -0.00063
F9 0.00042 -0.00118 -0.00175
F10 0.00228 0.00182 -0.00429
F11 -0.00133 -0.00040 0.00945
F12 -0.00030 0.00288 -0.00437
F13 0.00094 0.00449 0.00016
F14 -0.00312 -0.00032 -0.00609
F15 0.01432 -0.01544 -0.00726
F16 0.00009 0.00022 0.00012
F17 -0.00113 0.00251 0.00030
F18 -0.00028 0.00045 0.00008
F19 -0.14911 -0.17499 0.32271
F20 0.01371 0.00189 0.01200
F21 0.00006 0.00049 -0.00050
F22 0.00023 -0.00058 0.00017
F23 -0.00790 0.00308 -0.02390
F24 0.01002 0.01313 -0.02867
F25 0.00069 -0.00274 -0.00079
F26 -0.00175 0.00344 -0.00286
F27 0.00185 -0.00432 -0.00091
F28 -0.00008 -0.00070 -0.00009
F29 -0.00153 -0.00084 -0.00210
F30 0.00142 0.00124 -0.00315
F31 -0.00064 -0.00113 0.00254
F32 0.00030 -0.00154 -0.00017
F33 0.00140 0.00092 -0.00478
F34 -0.00274 -0.00030 -0.00361
F35 0.00141 0.00314 -0.00242
F36 0.00062 0.00102 0.00075
F37 -0.00006 0.00075 -0.00104
F38 0.00115 0.00162 -0.00499
F39 0.00056 0.00085 0.00013
F40 0.00115 0.00195 -0.00173
F41 -0.00050 0.00028 -0.00570
F42 0.00121 -0.00351 -0.00203
F43 0.00272 0.00108 0.00515
F44 0.00043 0.00570 0.00283
Mo1 -0.00105 0.00339 -0.00028
Mo2 0.12602 0.15526 -0.26991
Mo3 0.00109 -0.00024 0.01660
Mo4 -0.00161 0.00890 -0.00394
Mo5 -0.00093 -0.01587 0.00270
Mo6 0.00342 0.00174 0.02196
Hf1 -0.00749 -0.02026 -0.00981
Hf2 0.00215 -0.00797 -0.00128

F22 moved by 0.01500 0.00000 0.00002
F1 -0.00036 0.00180 0.00021
F2 -0.00057 0.00048 -0.00098
F3 0.00140 0.00018 0.00165
F4 0.00070 -0.00278 -0.00021
F5 0.02480 0.01404 -0.00918
F6 -0.00022 0.00070 0.00030
F7 -0.00218 0.00222 0.00191
F8 0.00069 0.00023 0.00189
F9 0.00015 -0.00118 -0.00026
F10 0.00147 0.00027 -0.00213
F11 -0.00227 -0.00091 0.00531
F12 -0.00142 0.00040 -0.00300
F13 0.00206 -0.00232 -0.00091
F14 0.00007 0.00066 -0.00011
F15 -0.00052 0.00247 0.00071
F16 0.03650 0.00468 0.01277
F17 0.00080 -0.00231 -0.00063
F18 -0.00713 -0.00334 0.00740
F19 -0.00014 0.00062 -0.00030
F20 0.00013 0.00045 0.00026
F21 0.02476 -0.01661 0.00308
F22 -0.31449 -0.07385 -0.17770
F23 0.00113 0.00045 0.00087
F24 0.00011 0.00039 0.00019
F25 -0.00658 0.00788 0.00266
F26 -0.00071 -0.00315 -0.00131
F27 -0.00040 0.00112 0.00094
F28 0.00037 -0.00063 0.00353
F29 0.00012 -0.00047 -0.00038
F30 0.00030 -0.00047 0.00013
F31 -0.00048 -0.00145 0.00266
F32 0.00059 -0.00191 0.00019
F33 0.00112 0.00150 -0.00285
F34 -0.00107 0.00023 -0.00131
F35 0.00046 0.00079 -0.00114
F36 -0.00006 -0.00060 0.00016
F37 -0.00028 0.00133 0.00069
F38 0.00001 0.00025 -0.00101
F39 0.00082 -0.00046 0.00074
F40 0.00120 0.00259 -0.00223
F41 -0.00048 -0.00033 0.00132
F42 -0.00088 0.00080 0.00024
F43 0.00115 -0.00139 0.00531
F44 0.00155 0.00236 0.00290
Mo1 0.24200 0.06707 0.15989
Mo2 -0.00029 -0.00656 -0.00109
Mo3 -0.00120 0.00167 0.00614
Mo4 -0.00219 0.00437 -0.01215
Mo5 -0.00317 -0.00190 0.00319
Mo6 0.00218 -0.00214 -0.00021
Hf1 -0.00068 -0.00085 -0.00453
Hf2 0.00108 0.00362 -0.00362

F22 moved by -0.01500 0.00000 -0.00002
F1 -0.00058 0.00164 0.00072
F2 -0.00043 0.00004 -0.00056
F3 -0.00057 -0.00014 -0.00096
F4 -0.00106 0.00424 0.00066
F5 -0.02448 -0.01390 0.01094
F6 0.00052 -0.00135 -0.00075
F7 -0.00263 0.00391 0.00133
F8 -0.00215 -0.00022 -0.00271
F9 0.00004 -0.00107 0.00019
F10 0.00235 0.00178 -0.00386
F11 -0.00155 -0.00115 0.00073
F12 -0.00094 0.00144 -0.00455
F13 0.00269 -0.00382 -0.00236
F14 -0.00065 -0.00025 -0.00091
F15 0.00074 -0.00131 -0.00084
F16 -0.03531 -0.00333 -0.01213
F17 -0.00123 0.00200 0.00002
F18 0.00662 0.00435 -0.00841
F19 0.00010 0.00023 -0.00131
F20 -0.00093 -0.00048 -0.00092
F21 -0.02449 0.01827 -0.00287
F22 0.29828 0.06771 0.16511
F23 0.00042 -0.00045 0.00005
F24 -0.00005 -0.00029 0.00030
F25 0.00665 -0.00935 -0.00323
F26 -0.00159 -0.00266 -0.00274
F27 0.00011 -0.00045 -0.00046
F28 -0.00043 0.00053 -0.00408
F29 -0.00047 -0.00077 0.00000
F30 -0.00013 -0.00063 0.00079
F31 0.00050 0.00060 -0.00103
F32 -0.00080 0.00075 -0.00005
F33 -0.00098 -0.00110 0.00077
F34 -0.00022 0.00017 -0.00006
F35 0.00032 0.00059 -0.00097
F36 0.00057 0.00017 0.00080
F37 0.00071 -0.00104 -0.00008
F38 -0.00039 -0.00097 0.00007
F39 0.00020 -0.00005 0.00083
F40 -0.00075 -0.00182 0.00315
F41 -0.00032 -0.00105 0.00082
F42 0.00179 -0.00418 -0.00114
F43 0.00121 -0.00046 0.00227
F44 0.00075 0.00345 0.00116
Mo1 -0.22772 -0.06203 -0.14965
Mo2 -0.00056 0.00210 0.00436
Mo3 0.00328 -0.00091 -0.00228
Mo4 0.00292 0.00004 0.00877
Mo5 0.00154 -0.00414 -0.00447
Mo6 -0.00054 0.00812 0.00151
Hf1 -0.00121 -0.00052 0.00559
Hf2 0.00081 -0.00222 0.00245

F22 moved by -0.00002 0.01500 0.00000
F1 -0.00078 0.00291 0.00047
F2 -0.00027 0.00068 -0.00046
F3 0.00060 -0.00006 0.00066
F4 -0.00096 0.00447 -0.00062
F5 0.01312 0.00024 -0.00029
F6 -0.00016 0.00059 0.00011
F7 -0.00221 0.00255 0.00135
F8 -0.00051 -0.00044 -0.00043
F9 -0.00043 0.00046 0.00012
F10 0.00196 0.00088 -0.00334
F11 -0.00215 -0.00137 0.00424
F12 -0.00134 0.00072 -0.00373
F13 0.00226 -0.00280 -0.00128
F14 0.00016 0.00067 -0.00003
F15 -0.00027 0.00190 0.00067
F16 0.00432 0.01087 0.00376
F17 0.00006 -0.00043 -0.00075
F18 -0.00551 -0.00673 -0.00624
F19 -0.00014 0.00048 -0.00038
F20 -0.00001 0.00034 0.00007
F21 -0.01457 -0.00368 -0.00747
F22 -0.06923 -0.06120 -0.04411
F23 0.00118 0.00041 0.00095
F24 0.00010 0.00044 0.00029
F25 0.01409 0.01227 0.01617
F26 -0.00098 -0.00302 -0.00187
F27 -0.00015 0.00025 0.00041
F28 -0.00004 -0.00075 0.00149
F29 -0.00040 -0.00033 -0.00055
F30 0.00049 0.00032 -0.00049
F31 -0.00011 -0.00076 0.00120
F32 0.00030 -0.00157 -0.00019
F33 0.00049 0.00122 -0.00197
F34 -0.00061 0.00072 -0.00075
F35 0.00078 0.00149 -0.00196
F36 -0.00008 -0.00020 -0.00003
F37 -0.00031 0.00155 0.00074
F38 -0.00003 0.00030 -0.00072
F39 0.00069 0.00005 0.00067
F40 0.00144 0.00420 -0.00283
F41 -0.00060 -0.00063 0.00158
F42 -0.00090 0.00149 0.00116
F43 0.00102 -0.00127 0.00396
F44 0.00121 0.00257 0.00199
Mo1 0.05744 0.04442 0.03809
Mo2 -0.00045 -0.00572 -0.00075
Mo3 0.00169 -0.00590 0.00424
Mo4 0.00008 0.00492 -0.00410
Mo5 -0.00216 -0.00702 0.00408
Mo6 0.00162 -0.00225 -0.00189
Hf1 -0.00064 -0.00009 -0.00124
Hf2 0.00085 0.00185 -0.00001

F22 moved by 0.00002 -0.01500 0.00000
F1 -0.00016 0.00053 0.00046
F2 -0.00072 -0.00017 -0.00108
F3 0.00022 0.00010 0.00002
F4 0.00055 -0.00284 0.00103
F5 -0.01308 -0.00070 0.00235
F6 0.00047 -0.00126 -0.00056
F7 -0.00260 0.00360 0.00188
F8 -0.00102 0.00044 -0.00049
F9 0.00063 -0.00271 -0.00020
F10 0.00187 0.00118 -0.00267
F11 -0.00167 -0.00070 0.00176
F12 -0.00102 0.00113 -0.00384
F13 0.00250 -0.00337 -0.00201
F14 -0.00076 -0.00027 -0.00101
F15 0.00051 -0.00077 -0.00080
F16 -0.00436 -0.00953 -0.00363
F17 -0.00052 0.00020 0.00016
F18 0.00528 0.00795 0.00523
F19 0.00011 0.00036 -0.00124
F20 -0.00080 -0.00038 -0.00074
F21 0.01467 0.00601 0.00763
F22 0.07105 0.06210 0.04583
F23 0.00037 -0.00041 -0.00004
F24 -0.00004 -0.00035 0.00020
F25 -0.01330 -0.01328 -0.01600
F26 -0.00133 -0.00279 -0.00219
F27 -0.00015 0.00042 0.00006
F28 -0.00002 0.00068 -0.00199
F29 0.00004 -0.00092 0.00019
F30 -0.00033 -0.00143 0.00141
F31 0.00014 -0.00008 0.00041
F32 -0.00053 0.00044 0.00032
F33 -0.00038 -0.00086 -0.00008
F34 -0.00068 -0.00032 -0.00061
F35 0.00000 -0.00012 -0.00014
F36 0.00059 -0.00022 0.00101
F37 0.00076 -0.00130 -0.00015
F38 -0.00036 -0.00104 -0.00021
F39 0.00033 -0.00055 0.00091
F40 -0.00106 -0.00362 0.00390
F41 -0.00020 -0.00075 0.00054
F42 0.00189 -0.00505 -0.00216
F43 0.00134 -0.00057 0.00359
F44 0.00108 0.00324 0.00205
Mo1 -0.06053 -0.04707 -0.04258
Mo2 -0.00041 0.00133 0.00407
Mo3 0.00046 0.00670 -0.00047
Mo4 0.00078 -0.00055 0.00082
Mo5 0.00062 0.00094 -0.00549
Mo6 -0.00005 0.00843 0.00324
Hf1 -0.00125 -0.00125 0.00243
Hf2 0.00104 -0.00050 -0.00109

F22 moved by -0.00009 -0.00547 0.01397
F1 -0.00011 0.00074 0.00018
F2 -0.00077 0.00038 -0.00114
F3 0.00156 0.00031 0.00187
F4 0.00097 -0.00424 0.00000
F5 -0.01048 -0.00176 -0.01175
F6 -0.00007 0.00028 0.00023
F7 -0.00226 0.00239 0.00226
F8 0.00117 0.00010 0.00646
F9 0.00042 -0.00203 -0.00044
F10 0.00133 0.00012 -0.00159
F11 -0.00231 -0.00068 0.00484
F12 -0.00137 0.00042 -0.00282
F13 0.00205 -0.00230 -0.00095
F14 -0.00007 0.00053 -0.00027
F15 -0.00034 0.00192 0.00043
F16 0.00713 -0.00060 0.01519
F17 0.00050 -0.00220 -0.00056
F18 0.01513 -0.00067 0.02555
F19 -0.00011 0.00058 -0.00040
F20 0.00002 0.00032 0.00017
F21 0.00965 -0.00377 -0.00518
F22 -0.13283 -0.02024 -0.12678
F23 0.00099 0.00027 0.00069
F24 0.00005 0.00015 0.00023
F25 0.00079 0.00841 -0.00280
F26 -0.00071 -0.00310 -0.00121
F27 -0.00046 0.00143 0.00100
F28 0.00043 -0.00014 0.00251
F29 -0.00015 -0.00086 -0.00038
F30 0.00008 -0.00085 0.00054
F31 -0.00053 -0.00153 0.00305
F32 0.00031 -0.00139 0.00046
F33 0.00077 0.00074 -0.00248
F34 -0.00123 -0.00005 -0.00140
F35 0.00009 0.00003 -0.00030
F36 0.00005 -0.00075 0.00053
F37 -0.00008 0.00090 0.00056
F38 0.00002 0.00006 -0.00111
F39 0.00027 -0.00069 0.00050
F40 0.00004 -0.00131 0.00066
F41 -0.00039 -0.00028 0.00107
F42 -0.00056 0.00068 0.00014
F43 0.00137 -0.00115 0.00560
F44 0.00160 0.00250 0.00325
Mo1 0.11070 0.02151 0.10004
Mo2 -0.00035 -0.00500 -0.00043
Mo3 -0.00045 0.00481 0.00563
Mo4 -0.00325 0.00240 -0.01248
Mo5 -0.00090 0.00240 -0.00045
Mo6 0.00178 -0.00083 0.00087
Hf1 -0.00072 -0.00146 -0.00444
Hf2 0.00115 0.00357 -0.00514

F22 moved by 0.00009 0.00547 -0.01397
F1 -0.00083 0.00272 0.00075
F2 -0.00022 0.00014 -0.00039
F3 -0.00077 -0.00027 -0.00122
F4 -0.00138 0.00586 0.00045
F5 0.01050 0.00142 0.01391
F6 0.00039 -0.00095 -0.00069
F7 -0.00254 0.00376 0.00097
F8 -0.00272 -0.00010 -0.00770
F9 -0.00023 -0.00021 0.00038
F10 0.00250 0.00196 -0.00442
F11 -0.00150 -0.00138 0.00114
F12 -0.00098 0.00143 -0.00475
F13 0.00271 -0.00386 -0.00234
F14 -0.00051 -0.00013 -0.00076
F15 0.00057 -0.00080 -0.00057
F16 -0.00708 0.00170 -0.01469
F17 -0.00095 0.00194 -0.00006
F18 -0.01476 0.00170 -0.02530
F19 0.00008 0.00027 -0.00123
F20 -0.00084 -0.00036 -0.00085
F21 -0.00987 0.00606 0.00513
F22 0.13050 0.01813 0.12801
F23 0.00055 -0.00028 0.00022
F24 0.00001 -0.00005 0.00025
F25 -0.00047 -0.00996 0.00220
F26 -0.00159 -0.00270 -0.00285
F27 0.00016 -0.00079 -0.00054
F28 -0.00051 0.00003 -0.00302
F29 -0.00021 -0.00039 0.00002
F30 0.00008 -0.00026 0.00039
F31 0.00055 0.00070 -0.00148
F32 -0.00055 0.00027 -0.00032
F33 -0.00066 -0.00038 0.00046
F34 -0.00005 0.00046 0.00005
F35 0.00070 0.00137 -0.00184
F36 0.00044 0.00033 0.00042
F37 0.00052 -0.00063 0.00005
F38 -0.00041 -0.00080 0.00018
F39 0.00075 0.00020 0.00107
F40 0.00039 0.00203 0.00028
F41 -0.00042 -0.00110 0.00107
F42 0.00152 -0.00415 -0.00107
F43 0.00100 -0.00068 0.00196
F44 0.00069 0.00332 0.00080
Mo1 -0.10957 -0.02039 -0.10452
Mo2 -0.00052 0.00063 0.00379
Mo3 0.00260 -0.00408 -0.00193
Mo4 0.00421 0.00204 0.00931
Mo5 -0.00068 -0.00853 -0.00078
Mo6 -0.00020 0.00694 0.00040
Hf1 -0.00118 0.00007 0.00561
Hf2 0.00074 -0.00224 0.00403

F24 moved by 0.01500 0.00000 0.00002
F1 0.00177 0.00346 0.00099
F2 -0.00095 0.00030 -0.00142
F3 0.00010 -0.00024 0.00003
F4 0.00040 -0.00039 -0.00040
F5 -0.00016 -0.00033 0.00118
F6 0.00604 -0.00637 -0.01390
F7 -0.00258 0.00341 0.00202
F8 -0.00106 -0.00021 -0.00082
F9 0.00117 -0.00244 -0.00203
F10 0.00206 0.00107 -0.00356
F11 -0.00151 0.00044 0.00280
F12 -0.00093 0.00145 -0.00425
F13 0.00237 -0.00188 -0.00196
F14 -0.00089 0.00016 -0.00144
F15 -0.00742 0.00051 0.00375
F16 0.00039 0.00081 0.00052
F17 -0.00055 0.00129 0.00011
F18 -0.00009 0.00077 -0.00035
F19 0.01449 0.00642 -0.00910
F20 -0.00763 -0.00507 0.01306
F21 -0.00025 0.00157 0.00009
F22 0.00071 -0.00013 0.00073
F23 0.02874 0.01480 -0.00681
F24 -0.11042 -0.07030 0.12930
F25 0.00007 -0.00047 0.00011
F26 -0.00153 -0.00203 -0.00248
F27 0.00041 -0.00077 -0.00054
F28 0.00017 0.00002 -0.00071
F29 -0.00071 -0.00092 -0.00087
F30 0.00071 -0.00023 -0.00080
F31 0.00007 -0.00068 0.00077
F32 0.00015 -0.00123 -0.00024
F33 0.00130 -0.00110 -0.00340
F34 -0.00023 0.00020 -0.00017
F35 0.00172 0.00356 -0.00021
F36 0.00132 0.00024 0.00140
F37 0.00015 0.00036 -0.00008
F38 0.00027 0.00035 -0.00183
F39 0.00150 0.00102 0.00112
F40 0.00064 0.00117 -0.00020
F41 -0.00004 -0.00010 -0.00017
F42 0.00048 -0.00165 -0.00079
F43 0.00160 -0.00012 0.00377
F44 0.00091 0.00365 0.00209
Mo1 -0.00098 -0.00140 -0.00295
Mo2 0.07377 0.05833 -0.11563
Mo3 -0.00173 0.00349 0.00768
Mo4 -0.00008 0.00461 0.00047
Mo5 -0.00431 -0.01049 -0.00211
Mo6 0.00109 0.00145 0.00564
Hf1 -0.00159 -0.00545 0.00167
Hf2 0.00099 -0.00084 -0.00007

F24 moved by -0.01500 0.00000 -0.00002
F1 -0.00270 0.00012 -0.00008
F2 -0.00005 0.00022 -0.00013
F3 0.00071 0.00028 0.00065
F4 -0.00079 0.00189 0.00085
F5 0.00004 -0.00004 0.00089
F6 -0.00573 0.00581 0.01372
F7 -0.00223 0.00273 0.00122
F8 -0.00047 0.00021 -0.00010
F9 -0.00098 0.00018 0.00194
F10 0.00177 0.00100 -0.00244
F11 -0.00230 -0.00251 0.00323
F12 -0.00143 0.00040 -0.00331
F13 0.00237 -0.00426 -0.00132
F14 0.00030 0.00024 0.00039
F15 0.00765 0.00077 -0.00399
F16 -0.00005 0.00046 -0.00014
F17 0.00010 -0.00154 -0.00071
F18 -0.00009 0.00035 -0.00058
F19 -0.01468 -0.00543 0.00724
F20 0.00677 0.00506 -0.01364
F21 0.00006 0.00069 -0.00002
F22 0.00055 -0.00027 0.00063
F23 -0.02793 -0.01551 0.00812
F24 0.11036 0.07243 -0.13246
F25 0.00033 -0.00103 -0.00057
F26 -0.00077 -0.00376 -0.00158
F27 -0.00071 0.00142 0.00101
F28 -0.00022 -0.00011 0.00022
F29 0.00034 -0.00033 0.00049
F30 -0.00054 -0.00087 0.00171
F31 -0.00005 -0.00016 0.00085
F32 -0.00038 0.00009 0.00037
F33 -0.00118 0.00146 0.00129
F34 -0.00106 0.00020 -0.00121
F35 -0.00094 -0.00213 -0.00190
F36 -0.00080 -0.00066 -0.00043
F37 0.00028 -0.00009 0.00068
F38 -0.00066 -0.00108 0.00088
F39 -0.00049 -0.00153 0.00045
F40 -0.00022 -0.00041 0.00115
F41 -0.00076 -0.00127 0.00229
F42 0.00047 -0.00181 -0.00015
F43 0.00076 -0.00171 0.00380
F44 0.00138 0.00217 0.00197
Mo1 -0.00116 0.00061 -0.00085
Mo2 -0.07354 -0.06455 0.12224
Mo3 0.00381 -0.00270 -0.00382
Mo4 0.00093 -0.00017 -0.00377
Mo5 0.00273 0.00431 0.00081
Mo6 0.00051 0.00464 -0.00427
Hf1 -0.00030 0.00403 -0.00055
Hf2 0.00090 0.00219 -0.00106

F24 moved by -0.00002 0.01500 0.00000
F1 -0.00195 0.00559 0.00065
F2 -0.00123 0.00018 -0.00180
F3 0.00025 -0.00032 0.00018
F4 0.00006 -0.00021 -0.00005
F5 -0.00012 -0.00008 0.00123
F6 -0.00517 -0.01178 0.01094
F7 -0.00289 0.00433 0.00258
F8 -0.00087 -0.00014 -0.00058
F9 0.00129 -0.00337 -0.00176
F10 0.00207 0.00128 -0.00351
F11 -0.00118 0.00091 0.00244
F12 -0.00064 0.00194 -0.00442
F13 0.00174 -0.00152 -0.00258
F14 -0.00113 -0.00001 -0.00177
F15 0.00188 0.02322 -0.01499
F16 0.00079 0.00131 0.00094
F17 -0.00127 0.00292 0.00045
F18 0.00012 0.00134 -0.00060
F19 0.00492 0.01540 -0.00881
F20 -0.00401 -0.00732 -0.00404
F21 -0.00059 0.00259 0.00027
F22 0.00097 0.00019 0.00094
F23 0.01654 0.00055 -0.00160
F24 -0.07034 -0.11557 0.13555
F25 -0.00021 0.00059 0.00048
F26 -0.00181 -0.00140 -0.00272
F27 0.00017 -0.00064 -0.00018
F28 0.00004 -0.00004 -0.00041
F29 -0.00061 -0.00105 -0.00068
F30 0.00036 -0.00046 -0.00025
F31 -0.00017 -0.00077 0.00138
F32 -0.00004 -0.00086 -0.00003
F33 -0.00121 0.00054 0.00141
F34 -0.00121 -0.00051 -0.00104
F35 0.00330 0.00568 0.00025
F36 0.00169 0.00091 0.00155
F37 0.00035 -0.00008 -0.00034
F38 0.00049 0.00045 -0.00248
F39 0.00265 0.00363 0.00054
F40 0.00129 0.00204 -0.00123
F41 0.00011 -0.00002 -0.00071
F42 0.00060 -0.00185 -0.00097
F43 0.00186 0.00083 0.00353
F44 0.00074 0.00438 0.00220
Mo1 -0.00127 -0.00528 -0.00405
Mo2 0.05620 0.08817 -0.11860
Mo3 0.00084 0.00614 0.00438
Mo4 0.00042 0.00428 -0.00134
Mo5 -0.00498 -0.01658 -0.00123
Mo6 0.00092 0.00217 0.00804
Hf1 -0.00090 -0.00841 0.00336
Hf2 0.00110 -0.00327 -0.00050

F24 moved by 0.00002 -0.01500 0.00000
F1 0.00098 -0.00211 0.00027
F2 0.00023 0.00034 0.00025
F3 0.00057 0.00036 0.00050
F4 -0.00045 0.00172 0.00051
F5 0.00000 -0.00028 0.00082
F6 0.00541 0.01105 -0.01131
F7 -0.00192 0.00182 0.00067
F8 -0.00066 0.00014 -0.00034
F9 -0.00109 0.00110 0.00170
F10 0.00175 0.00078 -0.00248
F11 -0.00264 -0.00296 0.00358
F12 -0.00172 -0.00009 -0.00314
F13 0.00301 -0.00461 -0.00068
F14 0.00053 0.00041 0.00072
F15 -0.00166 -0.02306 0.01548
F16 -0.00045 -0.00003 -0.00056
F17 0.00081 -0.00315 -0.00105
F18 -0.00029 -0.00021 -0.00034
F19 -0.00482 -0.01469 0.00695
F20 0.00321 0.00737 0.00320
F21 0.00039 -0.00032 -0.00019
F22 0.00029 -0.00059 0.00041
F23 -0.01517 -0.00043 0.00252
F24 0.07236 0.11537 -0.13913
F25 0.00060 -0.00206 -0.00094
F26 -0.00049 -0.00440 -0.00133
F27 -0.00046 0.00128 0.00064
F28 -0.00009 -0.00006 -0.00008
F29 0.00025 -0.00020 0.00032
F30 -0.00020 -0.00065 0.00119
F31 0.00019 -0.00009 0.00024
F32 -0.00019 -0.00029 0.00017
F33 0.00136 -0.00023 -0.00352
F34 -0.00006 0.00092 -0.00030
F35 -0.00241 -0.00412 -0.00229
F36 -0.00115 -0.00132 -0.00057
F37 0.00009 0.00035 0.00093
F38 -0.00087 -0.00118 0.00152
F39 -0.00157 -0.00397 0.00100
F40 -0.00085 -0.00127 0.00216
F41 -0.00091 -0.00135 0.00282
F42 0.00035 -0.00161 0.00004
F43 0.00051 -0.00267 0.00405
F44 0.00155 0.00144 0.00186
Mo1 -0.00085 0.00443 0.00030
Mo2 -0.05902 -0.09157 0.12573
Mo3 0.00128 -0.00534 -0.00065
Mo4 0.00044 0.00018 -0.00196
Mo5 0.00330 0.01037 -0.00008
Mo6 0.00068 0.00392 -0.00662
Hf1 -0.00102 0.00700 -0.00228
Hf2 0.00080 0.00462 -0.00066

F24 moved by -0.00009 -0.00547 0.01397
F1 0.00184 -0.00496 -0.00117
F2 0.00074 0.00011 0.00109
F3 0.00154 0.00110 0.00157
F4 -0.00151 0.00402 0.00191
F5 0.00017 0.00029 0.00066
F6 -0.01121 0.01399 0.00609
F7 -0.00200 0.00219 0.00059
F8 0.00014 0.00066 0.00062
F9 -0.00247 0.00177 0.00466
F10 0.00148 0.00093 -0.00136
F11 -0.00279 -0.00372 0.00291
F12 -0.00182 -0.00047 -0.00247
F13 0.00349 -0.00697 -0.00081
F14 0.00125 0.00025 0.00203
F15 0.00238 -0.02015 0.00004
F16 -0.00059 0.00014 -0.00086
F17 0.00101 -0.00382 -0.00167
F18 -0.00006 0.00013 -0.00091
F19 -0.01153 -0.01654 0.02661
F20 0.00799 -0.00188 0.02435
F21 0.00021 0.00019 -0.00005
F22 0.00046 -0.00031 0.00059
F23 -0.01483 -0.00135 -0.01280
F24 0.15594 0.17699 -0.34945
F25 0.00020 -0.00081 -0.00100
F26 -0.00019 -0.00526 -0.00081
F27 -0.00132 0.00331 0.00211
F28 -0.00049 -0.00020 0.00102
F29 0.00171 0.00036 0.00215
F30 -0.00139 -0.00160 0.00404
F31 0.00007 0.00035 0.00068
F32 -0.00079 0.00139 0.00095
F33 -0.00173 0.00231 0.00189
F34 0.00311 0.00209 0.00289
F35 -0.00004 0.00003 -0.00386
F36 -0.00195 -0.00158 -0.00179
F37 0.00042 -0.00068 0.00139
F38 -0.00169 -0.00259 0.00365
F39 -0.00274 -0.00475 -0.00019
F40 -0.00076 -0.00138 0.00182
F41 -0.00169 -0.00267 0.00543
F42 0.00041 -0.00195 0.00049
F43 0.00011 -0.00326 0.00397
F44 0.00180 0.00091 0.00184
Mo1 -0.00070 0.00115 0.00101
Mo2 -0.13044 -0.15388 0.30239
Mo3 0.00302 -0.00870 -0.01398
Mo4 0.00059 -0.00515 -0.00784
Mo5 0.00384 0.01484 0.00815
Mo6 0.00065 0.00844 -0.01451
Hf1 -0.00083 0.01188 -0.00182
Hf2 0.00094 0.00484 -0.00223

F24 moved by 0.00009 0.00547 -0.01397
F1 -0.00277 0.00837 0.00211
F2 -0.00172 0.00041 -0.00261
F3 -0.00072 -0.00105 -0.00089
F4 0.00112 -0.00252 -0.00144
F5 -0.00030 -0.00066 0.00141
F6 0.01133 -0.01423 -0.00661
F7 -0.00280 0.00393 0.00263
F8 -0.00166 -0.00065 -0.00154
F9 0.00273 -0.00405 -0.00484
F10 0.00234 0.00112 -0.00464
F11 -0.00103 0.00165 0.00308
F12 -0.00055 0.00230 -0.00510
F13 0.00128 0.00077 -0.00248
F14 -0.00182 0.00016 -0.00304
F15 -0.00203 0.02084 -0.00038
F16 0.00093 0.00113 0.00124
F17 -0.00145 0.00351 0.00106
F18 -0.00012 0.00098 -0.00002
F19 0.01121 0.01680 -0.02720
F20 -0.00834 0.00185 -0.02415
F21 -0.00040 0.00206 0.00013
F22 0.00080 -0.00010 0.00077
F23 0.01623 0.00149 0.01322
F24 -0.14235 -0.16459 0.32775
F25 0.00020 -0.00068 0.00055
F26 -0.00211 -0.00058 -0.00324
F27 0.00101 -0.00262 -0.00163
F28 0.00043 0.00011 -0.00150
F29 -0.00206 -0.00161 -0.00251
F30 0.00155 0.00048 -0.00310
F31 -0.00004 -0.00119 0.00092
F32 0.00056 -0.00251 -0.00081
F33 0.00182 -0.00196 -0.00388
F34 -0.00441 -0.00170 -0.00426
F35 0.00075 0.00122 0.00180
F36 0.00245 0.00114 0.00275
F37 0.00002 0.00095 -0.00078
F38 0.00130 0.00185 -0.00456
F39 0.00379 0.00431 0.00177
F40 0.00116 0.00210 -0.00083
F41 0.00088 0.00128 -0.00326
F42 0.00053 -0.00149 -0.00141
F43 0.00224 0.00140 0.00359
F44 0.00050 0.00488 0.00221
Mo1 -0.00143 -0.00194 -0.00482
Mo2 0.11607 0.13757 -0.27780
Mo3 -0.00090 0.00957 0.01763
Mo4 0.00027 0.00949 0.00452
Mo5 -0.00537 -0.02069 -0.00964
Mo6 0.00093 -0.00233 0.01569
Hf1 -0.00105 -0.01312 0.00298
Hf2 0.00094 -0.00341 0.00111

F26 moved by 0.01500 0.00000 0.00002
F1 -0.00031 0.00143 0.00041
F2 -0.00045 0.00052 -0.00067
F3 0.00037 -0.00041 0.00033
F4 -0.00026 0.00082 0.00062
F5 -0.00041 -0.00050 0.00196
F6 0.00065 -0.00166 -0.00057
F7 0.00707 -0.00749 -0.00732
F8 -0.00078 -0.00031 -0.00030
F9 0.00003 -0.00096 0.00028
F10 -0.00053 -0.00157 -0.00052
F11 -0.00984 -0.00446 0.01174
F12 0.03129 0.00576 -0.00668
F13 0.01410 -0.01171 -0.00611
F14 -0.00137 -0.00042 -0.00162
F15 0.00085 -0.00121 -0.00001
F16 0.00081 0.00093 0.00093
F17 -0.00016 0.00008 -0.00047
F18 -0.00037 0.00059 0.00032
F19 -0.00052 -0.00046 -0.00050
F20 -0.00049 -0.00059 -0.00039
F21 -0.00033 0.00169 0.00041
F22 0.00107 -0.00003 0.00122
F23 0.00064 -0.00052 0.00058
F24 -0.00035 -0.00061 0.00101
F25 -0.00005 -0.00030 0.00035
F26 -0.15979 0.01260 -0.08377
F27 0.00022 -0.00070 -0.00007
F28 -0.00026 -0.00045 0.00029
F29 0.00055 -0.00050 0.00060
F30 -0.00027 -0.00060 0.00067
F31 -0.00029 -0.00116 0.00127
F32 0.00033 -0.00166 0.00018
F33 -0.00035 -0.00025 0.00000
F34 -0.00025 0.00027 -0.00017
F35 0.00058 0.00058 -0.00154
F36 0.00004 -0.00020 0.00026
F37 0.00044 0.00297 0.00224
F38 -0.00029 -0.00026 -0.00048
F39 0.00044 -0.00026 0.00073
F40 0.00029 0.00047 0.00033
F41 -0.00015 -0.00044 0.00037
F42 0.00040 -0.00145 -0.00036
F43 0.03224 0.01234 -0.00834
F44 -0.00554 0.01851 0.00756
Mo1 -0.00094 -0.00159 -0.00582
Mo2 -0.00065 0.00336 0.00098
Mo3 0.00084 0.00054 -0.00192
Mo4 0.00018 0.00623 -0.00260
Mo5 -0.00108 -0.00301 0.00047
Mo6 0.00244 -0.00044 0.00087
Hf1 0.09030 -0.02658 0.07630
Hf2 -0.00012 0.00308 0.01700

F26 moved by -0.01500 0.00000 -0.00002
F1 -0.00063 0.00202 0.00052
F2 -0.00055 -0.00001 -0.00087
F3 0.00045 0.00046 0.00036
F4 -0.00013 0.00069 -0.00017
F5 0.00030 0.00014 0.00009
F6 -0.00035 0.00101 0.00013
F7 -0.01181 0.01371 0.01062
F8 -0.00075 0.00031 -0.00062
F9 0.00017 -0.00129 -0.00036
F10 0.00428 0.00372 -0.00544
F11 0.00635 0.00248 -0.00588
F12 -0.03351 -0.00444 -0.00075
F13 -0.00943 0.00584 0.00287
F14 0.00076 0.00078 0.00055
F15 -0.00064 0.00240 -0.00013
F16 -0.00049 0.00033 -0.00057
F17 -0.00028 -0.00036 -0.00013
F18 0.00020 0.00052 -0.00126
F19 0.00048 0.00129 -0.00108
F20 -0.00032 0.00056 -0.00028
F21 0.00014 0.00055 -0.00034
F22 0.00019 -0.00038 0.00013
F23 0.00090 0.00052 0.00034
F24 0.00041 0.00071 -0.00053
F25 0.00045 -0.00121 -0.00082
F26 0.16438 -0.01848 0.08664
F27 -0.00052 0.00136 0.00055
F28 0.00021 0.00036 -0.00078
F29 -0.00090 -0.00075 -0.00097
F30 0.00047 -0.00048 0.00020
F31 0.00032 0.00033 0.00034
F32 -0.00056 0.00053 -0.00005
F33 0.00048 0.00064 -0.00209
F34 -0.00104 0.00014 -0.00121
F35 0.00020 0.00081 -0.00058
F36 0.00047 -0.00023 0.00071
F37 0.00000 -0.00269 -0.00160
F38 -0.00010 -0.00048 -0.00046
F39 0.00058 -0.00024 0.00084
F40 0.00012 0.00027 0.00063
F41 -0.00066 -0.00095 0.00178
F42 0.00055 -0.00202 -0.00057
F43 -0.03005 -0.01453 0.01565
F44 0.00811 -0.01253 -0.00334
Mo1 -0.00119 0.00084 0.00212
Mo2 -0.00018 -0.00788 0.00231
Mo3 0.00125 0.00018 0.00581
Mo4 0.00067 -0.00183 -0.00070
Mo5 -0.00050 -0.00307 -0.00179
Mo6 -0.00077 0.00660 0.00048
Hf1 -0.10009 0.02637 -0.08188
Hf2 0.00253 -0.00262 -0.01841

F26 moved by -0.00002 0.01500 0.00000
F1 -0.00110 0.00331 0.00113
F2 0.00077 0.00101 0.00058
F3 0.00057 0.00114 0.00027
F4 0.00029 -0.00044 -0.00054
F5 0.00016 -0.00002 0.00037
F6 -0.00072 0.00255 0.00012
F7 -0.01330 0.02148 0.01466
F8 -0.00071 0.00087 -0.00083
F9 0.00048 -0.00209 -0.00033
F10 0.00247 0.00938 -0.00952
F11 -0.00350 -0.00192 -0.00245
F12 -0.00692 -0.00596 -0.00261
F13 0.00004 -0.00364 -0.00568
F14 0.00228 0.00362 0.00406
F15 -0.00018 0.00180 -0.00074
F16 -0.00034 0.00025 -0.00033
F17 -0.00069 0.00114 0.00090
F18 -0.00034 -0.00004 -0.00002
F19 0.00230 0.00584 -0.00555
F20 0.00005 0.00092 -0.00035
F21 -0.00002 0.00100 0.00004
F22 0.00039 -0.00031 0.00042
F23 0.00037 0.00047 -0.00037
F24 0.00090 0.00155 -0.00167
F25 0.00054 -0.00162 -0.00074
F26 0.01319 -0.12106 -0.02833
F27 -0.00125 0.00343 0.00083
F28 0.00071 0.00142 -0.00178
F29 -0.00118 -0.00123 -0.00128
F30 0.00006 -0.00143 0.00023
F31 0.00116 0.00208 -0.00118
F32 -0.00120 0.00218 -0.00024
F33 0.00033 0.00023 -0.00191
F34 -0.00119 -0.00013 -0.00126
F35 0.00014 0.00125 -0.00010
F36 0.00152 0.00070 0.00204
F37 0.00056 0.00124 0.00215
F38 -0.00064 -0.00086 0.00117
F39 0.00138 0.00027 0.00176
F40 -0.00021 0.00017 0.00173
F41 -0.00021 0.00005 0.00154
F42 -0.00010 0.00045 0.00048
F43 -0.01685 -0.01568 0.00794
F44 0.01640 0.01952 0.02726
Mo1 -0.00082 0.00151 -0.00025
Mo2 -0.00233 -0.01278 0.00902
Mo3 0.00144 0.00426 0.00578
Mo4 0.00054 -0.00942 0.00196
Mo5 -0.00105 -0.00765 -0.00728
Mo6 -0.00286 -0.00314 -0.00882
Hf1 0.01027 0.04283 0.00707
Hf2 -0.00165 0.05156 -0.00936

F26 moved by 0.00002 -0.01500 0.00000
F1 0.00017 0.00013 -0.00021
F2 -0.00176 -0.00050 -0.00212
F3 0.00026 -0.00111 0.00042
F4 -0.00069 0.00196 0.00100
F5 -0.00029 -0.00035 0.00172
F6 0.00104 -0.00323 -0.00058
F7 0.00877 -0.01591 -0.01183
F8 -0.00082 -0.00087 -0.00008
F9 -0.00028 -0.00016 0.00025
F10 0.00134 -0.00759 0.00373
F11 -0.00039 -0.00022 0.00858
F12 0.00478 0.00805 -0.00496
F13 0.00466 -0.00263 0.00227
F14 -0.00288 -0.00316 -0.00503
F15 0.00043 -0.00072 0.00060
F16 0.00069 0.00102 0.00073
F17 0.00024 -0.00141 -0.00152
F18 0.00017 0.00116 -0.00090
F19 -0.00231 -0.00492 0.00389
F20 -0.00086 -0.00097 -0.00032
F21 -0.00018 0.00127 0.00004
F22 0.00088 -0.00009 0.00095
F23 0.00116 -0.00048 0.00128
F24 -0.00084 -0.00146 0.00216
F25 -0.00015 0.00013 0.00029
F26 -0.01858 0.12140 0.02521
F27 0.00096 -0.00279 -0.00036
F28 -0.00077 -0.00153 0.00132
F29 0.00082 -0.00001 0.00092
F30 0.00012 0.00034 0.00065
F31 -0.00115 -0.00294 0.00282
F32 0.00098 -0.00333 0.00038
F33 -0.00021 0.00015 -0.00015
F34 -0.00010 0.00054 -0.00010
F35 0.00065 0.00013 -0.00203
F36 -0.00103 -0.00113 -0.00109
F37 -0.00011 -0.00100 -0.00155
F38 0.00026 0.00012 -0.00211
F39 -0.00037 -0.00077 -0.00020
F40 0.00063 0.00057 -0.00079
F41 -0.00059 -0.00144 0.00059
F42 0.00106 -0.00391 -0.00141
F43 0.01929 0.01415 -0.00038
F44 -0.01458 -0.01408 -0.02401
Mo1 -0.00132 -0.00233 -0.00361
Mo2 0.00144 0.00847 -0.00566
Mo3 0.00067 -0.00353 -0.00197
Mo4 0.00031 0.01394 -0.00534
Mo5 -0.00053 0.00158 0.00605
Mo6 0.00442 0.00930 0.01014
Hf1 -0.01154 -0.04432 -0.00545
Hf2 0.00606 -0.05552 0.00780

F26 moved by -0.00009 -0.00547 0.01397
F1 -0.00046 0.00181 0.00073
F2 -0.00013 0.00084 -0.00037
F3 0.00010 -0.00052 0.00001
F4 -0.00010 0.00006 0.00087
F5 -0.00071 -0.00095 0.00275
F6 0.00080 -0.00232 -0.00058
F7 0.00372 -0.00645 -0.00428
F8 -0.00100 -0.00049 -0.00047
F9 -0.00033 -0.00043 0.00086
F10 0.00432 -0.00839 -0.00375
F11 0.00138 -0.00340 0.01204
F12 0.00207 0.00139 -0.01176
F13 0.00606 -0.01001 -0.00740
F14 -0.00031 0.00141 -0.00036
F15 0.00098 -0.00194 0.00016
F16 0.00131 0.00098 0.00173
F17 -0.00051 0.00085 -0.00003
F18 -0.00062 0.00026 0.00129
F19 -0.00128 -0.00294 0.00118
F20 -0.00080 -0.00082 -0.00053
F21 -0.00039 0.00187 0.00069
F22 0.00138 -0.00002 0.00165
F23 0.00093 -0.00060 0.00104
F24 -0.00071 -0.00114 0.00189
F25 0.00004 -0.00056 0.00061
F26 -0.08296 0.01618 -0.10590
F27 0.00030 -0.00090 -0.00030
F28 -0.00023 -0.00042 0.00019
F29 0.00054 -0.00067 0.00105
F30 -0.00239 -0.00245 0.00660
F31 -0.00021 -0.00111 0.00081
F32 0.00055 -0.00230 -0.00007
F33 -0.00105 -0.00102 0.00172
F34 0.00037 0.00030 0.00075
F35 0.00048 0.00056 -0.00132
F36 0.00020 -0.00009 0.00045
F37 0.00031 0.00366 0.00205
F38 -0.00020 -0.00005 -0.00034
F39 0.00071 -0.00010 0.00108
F40 0.00013 0.00042 0.00076
F41 0.00015 0.00001 -0.00029
F42 0.00027 -0.00075 -0.00010
F43 0.00795 0.01782 0.00684
F44 0.00062 0.02058 -0.00117
Mo1 -0.00120 -0.00079 -0.00945
Mo2 0.00031 0.00712 -0.00195
Mo3 0.00254 0.00315 -0.00921
Mo4 0.00035 0.00726 -0.00104
Mo5 -0.00076 -0.00429 -0.00142
Mo6 0.00063 -0.00349 0.00037
Hf1 0.06310 -0.02754 0.07842
Hf2 -0.00632 0.00047 0.03351

F26 moved by 0.00009 0.00547 -0.01397
F1 -0.00048 0.00165 0.00021
F2 -0.00086 -0.00032 -0.00116
F3 0.00071 0.00057 0.00066
F4 -0.00029 0.00144 -0.00041
F5 0.00059 0.00058 -0.00068
F6 -0.00050 0.00167 0.00013
F7 -0.00856 0.01264 0.00762
F8 -0.00054 0.00049 -0.00045
F9 0.00053 -0.00181 -0.00093
F10 -0.00045 0.01019 -0.00227
F11 -0.00539 0.00139 -0.00628
F12 -0.00437 0.00046 0.00413
F13 -0.00133 0.00392 0.00419
F14 -0.00028 -0.00102 -0.00069
F15 -0.00076 0.00309 -0.00029
F16 -0.00098 0.00028 -0.00135
F17 0.00006 -0.00111 -0.00057
F18 0.00044 0.00084 -0.00221
F19 0.00126 0.00381 -0.00280
F20 0.00000 0.00078 -0.00013
F21 0.00020 0.00038 -0.00062
F22 -0.00012 -0.00039 -0.00029
F23 0.00062 0.00060 -0.00012
F24 0.00076 0.00125 -0.00141
F25 0.00036 -0.00095 -0.00108
F26 0.08477 -0.02198 0.10337
F27 -0.00060 0.00156 0.00077
F28 0.00018 0.00033 -0.00069
F29 -0.00090 -0.00058 -0.00142
F30 0.00249 0.00133 -0.00554
F31 0.00023 0.00028 0.00079
F32 -0.00078 0.00116 0.00020
F33 0.00116 0.00139 -0.00377
F34 -0.00165 0.00011 -0.00210
F35 0.00030 0.00083 -0.00079
F36 0.00032 -0.00033 0.00053
F37 0.00014 -0.00335 -0.00142
F38 -0.00019 -0.00068 -0.00060
F39 0.00031 -0.00039 0.00050
F40 0.00028 0.00032 0.00021
F41 -0.00095 -0.00139 0.00242
F42 0.00068 -0.00270 -0.00082
F43 -0.00571 -0.01991 0.00061
F44 0.00173 -0.01470 0.00547
Mo1 -0.00092 0.00005 0.00567
Mo2 -0.00118 -0.01157 0.00524
Mo3 -0.00040 -0.00237 0.01295
Mo4 0.00051 -0.00286 -0.00223
Mo5 -0.00082 -0.00182 0.00006
Mo6 0.00098 0.00956 0.00096
Hf1 -0.06893 0.02635 -0.07891
Hf2 0.00827 0.00096 -0.03465

F35 moved by 0.01500 0.00000 0.00002
F1 0.00683 -0.00453 -0.01646
F2 -0.00089 0.00016 -0.00127
F3 -0.00071 -0.00022 -0.00136
F4 -0.00019 0.00060 0.00010
F5 0.00024 0.00033 0.00035
F6 0.00302 0.00139 0.00024
F7 -0.00077 -0.00090 -0.00064
F8 -0.00132 -0.00010 -0.00117
F9 0.00018 -0.00178 -0.00027
F10 0.00202 0.00092 -0.00329
F11 -0.00190 -0.00064 0.00324
F12 -0.00137 0.00070 -0.00382
F13 0.00225 -0.00268 -0.00181
F14 -0.00069 0.00011 -0.00109
F15 -0.00024 0.00207 0.00028
F16 0.00040 0.00103 0.00037
F17 -0.00738 -0.00056 0.00341
F18 0.00032 0.00161 -0.00108
F19 0.00046 0.00129 -0.00155
F20 0.00065 0.00141 -0.00005
F21 -0.00035 0.00233 0.00000
F22 0.00070 0.00018 0.00050
F23 0.00185 0.00037 0.00139
F24 0.00136 0.00288 0.00094
F25 -0.00008 0.00023 -0.00003
F26 -0.00096 -0.00316 -0.00203
F27 -0.00021 0.00037 -0.00020
F28 0.00033 0.00046 -0.00141
F29 -0.00032 -0.00075 -0.00036
F30 0.00011 -0.00061 0.00033
F31 0.00051 -0.00013 0.00108
F32 -0.00003 -0.00095 -0.00034
F33 -0.00006 0.00011 -0.00073
F34 -0.00072 0.00000 -0.00074
F35 -0.10413 -0.07480 0.12722
F36 0.02384 0.01561 -0.00624
F37 0.00040 -0.00020 -0.00007
F38 0.00041 -0.00007 -0.00189
F39 -0.00612 -0.00614 0.01476
F40 0.01495 0.00465 -0.00756
F41 0.00003 -0.00012 -0.00004
F42 0.00067 -0.00190 -0.00108
F43 0.00121 -0.00085 0.00420
F44 0.00139 0.00310 0.00269
Mo1 -0.00157 -0.00491 -0.00082
Mo2 -0.00421 -0.00968 0.00040
Mo3 0.00129 0.00172 0.00235
Mo4 0.00201 0.00238 0.00364
Mo5 0.06782 0.06581 -0.11454
Mo6 0.00015 0.00289 0.00515
Hf1 -0.00086 -0.00185 0.00013
Hf2 -0.00032 0.00282 -0.00084

F35 moved by -0.01500 0.00000 -0.00002
F1 -0.00775 0.00786 0.01703
F2 -0.00010 0.00036 -0.00025
F3 0.00154 0.00027 0.00206
F4 -0.00020 0.00090 0.00037
F5 -0.00037 -0.00070 0.00172
F6 -0.00272 -0.00220 -0.00066
F7 -0.00402 0.00710 0.00392
F8 -0.00020 0.00010 0.00025
F9 0.00001 -0.00047 0.00019
F10 0.00180 0.00114 -0.00270
F11 -0.00191 -0.00143 0.00277
F12 -0.00098 0.00114 -0.00374
F13 0.00250 -0.00348 -0.00147
F14 0.00011 0.00030 0.00006
F15 0.00048 -0.00096 -0.00042
F16 -0.00006 0.00023 0.00001
F17 0.00694 0.00017 -0.00393
F18 -0.00050 -0.00050 0.00014
F19 -0.00049 -0.00046 -0.00005
F20 -0.00144 -0.00143 -0.00061
F21 0.00017 -0.00010 0.00008
F22 0.00056 -0.00060 0.00085
F23 -0.00031 -0.00038 -0.00048
F24 -0.00130 -0.00283 -0.00047
F25 0.00048 -0.00175 -0.00043
F26 -0.00134 -0.00265 -0.00203
F27 -0.00009 0.00029 0.00068
F28 -0.00039 -0.00056 0.00093
F29 -0.00004 -0.00049 -0.00001
F30 0.00006 -0.00049 0.00059
F31 -0.00048 -0.00070 0.00056
F32 -0.00019 -0.00018 0.00048
F33 0.00018 0.00027 -0.00134
F34 -0.00056 0.00040 -0.00062
F35 0.10539 0.07430 -0.12619
F36 -0.02274 -0.01538 0.00689
F37 0.00003 0.00048 0.00067
F38 -0.00080 -0.00066 0.00096
F39 0.00720 0.00563 -0.01330
F40 -0.01438 -0.00405 0.00878
F41 -0.00083 -0.00126 0.00219
F42 0.00027 -0.00155 0.00016
F43 0.00115 -0.00100 0.00336
F44 0.00089 0.00272 0.00136
Mo1 -0.00055 0.00419 -0.00295
Mo2 0.00335 0.00538 0.00291
Mo3 0.00084 -0.00096 0.00144
Mo4 -0.00117 0.00204 -0.00698
Mo5 -0.07071 -0.07020 0.11043
Mo6 0.00145 0.00319 -0.00389
Hf1 -0.00103 0.00050 0.00100
Hf2 0.00222 -0.00148 -0.00031

F35 moved by -0.00002 0.01500 0.00000
F1 -0.00640 -0.01094 0.01256
F2 -0.00152 -0.00007 -0.00210
F3 -0.00100 -0.00054 -0.00180
F4 -0.00036 0.00111 0.00025
F5 0.00056 0.00089 -0.00034
F6 -0.00130 0.00393 -0.00002
F7 -0.00351 0.00439 0.00458
F8 -0.00168 -0.00025 -0.00162
F9 0.00018 -0.00162 0.00000
F10 0.00171 0.00067 -0.00264
F11 -0.00174 0.00016 0.00312
F12 -0.00103 0.00115 -0.00361
F13 0.00191 -0.00166 -0.00180
F14 -0.00092 0.00003 -0.00140
F15 -0.00108 0.00403 0.00064
F16 0.00027 0.00158 0.00021
F17 0.00148 0.02192 -0.01358
F18 0.00075 0.00236 -0.00176
F19 0.00121 0.00236 -0.00265
F20 0.00235 0.00488 -0.00074
F21 -0.00092 0.00339 -0.00018
F22 0.00073 0.00060 0.00027
F23 0.00232 0.00105 0.00162
F24 0.00281 0.00486 0.00151
F25 -0.00051 0.00150 0.00020
F26 -0.00126 -0.00235 -0.00195
F27 0.00004 -0.00022 -0.00069
F28 0.00056 0.00062 -0.00210
F29 -0.00007 -0.00061 -0.00007
F30 0.00001 -0.00068 0.00068
F31 0.00032 -0.00064 -0.00031
F32 0.00029 -0.00159 -0.00052
F33 -0.00014 0.00024 -0.00033
F34 -0.00029 0.00026 -0.00022
F35 -0.07547 -0.13278 0.14876
F36 0.01640 0.00190 -0.00102
F37 0.00042 -0.00034 -0.00016
F38 0.00017 -0.00024 -0.00166
F39 -0.00376 -0.00754 -0.00390
F40 0.00646 0.01597 -0.01106
F41 0.00017 0.00013 -0.00064
F42 0.00080 -0.00225 -0.00138
F43 0.00154 0.00000 0.00458
F44 0.00141 0.00364 0.00307
Mo1 -0.00116 -0.00958 0.00091
Mo2 -0.00520 -0.01682 0.00061
Mo3 0.00097 0.00046 0.00025
Mo4 0.00160 0.00408 0.00704
Mo5 0.06119 0.10318 -0.13427
Mo6 0.00093 0.00366 0.00720
Hf1 -0.00094 -0.00538 -0.00018
Hf2 0.00062 0.00108 -0.00333

F35 moved by 0.00002 -0.01500 0.00000
F1 0.00549 0.01446 -0.01164
F2 0.00054 0.00059 0.00058
F3 0.00183 0.00059 0.00249
F4 -0.00003 0.00040 0.00020
F5 -0.00068 -0.00126 0.00240
F6 0.00162 -0.00462 -0.00041
F7 -0.00133 0.00179 -0.00128
F8 0.00015 0.00025 0.00070
F9 0.00002 -0.00062 -0.00008
F10 0.00212 0.00139 -0.00337
F11 -0.00208 -0.00224 0.00290
F12 -0.00134 0.00068 -0.00395
F13 0.00285 -0.00452 -0.00148
F14 0.00034 0.00038 0.00038
F15 0.00133 -0.00293 -0.00078
F16 0.00006 -0.00031 0.00016
F17 -0.00191 -0.02127 0.01242
F18 -0.00093 -0.00126 0.00083
F19 -0.00126 -0.00154 0.00106
F20 -0.00324 -0.00512 0.00014
F21 0.00073 -0.00116 0.00025
F22 0.00053 -0.00101 0.00108
F23 -0.00081 -0.00106 -0.00072
F24 -0.00287 -0.00494 -0.00110
F25 0.00091 -0.00302 -0.00067
F26 -0.00103 -0.00347 -0.00210
F27 -0.00035 0.00090 0.00118
F28 -0.00061 -0.00071 0.00161
F29 -0.00029 -0.00064 -0.00030
F30 0.00015 -0.00042 0.00024
F31 -0.00029 -0.00019 0.00189
F32 -0.00051 0.00046 0.00065
F33 0.00026 0.00015 -0.00175
F34 -0.00100 0.00014 -0.00115
F35 0.07366 0.13369 -0.14553
F36 -0.01565 -0.00242 0.00198
F37 0.00002 0.00062 0.00077
F38 -0.00056 -0.00049 0.00075
F39 0.00476 0.00691 0.00563
F40 -0.00612 -0.01496 0.01218
F41 -0.00098 -0.00152 0.00279
F42 0.00014 -0.00120 0.00046
F43 0.00081 -0.00186 0.00300
F44 0.00090 0.00215 0.00098
Mo1 -0.00096 0.00885 -0.00465
Mo2 0.00445 0.01251 0.00269
Mo3 0.00116 0.00029 0.00358
Mo4 -0.00076 0.00027 -0.01034
Mo5 -0.06021 -0.10957 0.12778
Mo6 0.00066 0.00242 -0.00598
Hf1 -0.00096 0.00409 0.00128
Hf2 0.00125 0.00037 0.00223

F35 moved by -0.00009 -0.00547 0.01397
F1 -0.01369 0.01616 0.00843
F2 0.00157 0.00073 0.00213
F3 0.00287 0.00047 0.00493
F4 -0.00034 0.00141 0.00070
F5 -0.00098 -0.00167 0.00314
F6 0.00245 -0.00740 -0.00187
F7 -0.00575 0.01022 0.00420
F8 0.00120 0.00020 0.00226
F9 -0.00051 0.00111 0.00067
F10 0.00185 0.00168 -0.00239
F11 -0.00190 -0.00207 0.00228
F12 -0.00067 0.00165 -0.00371
F13 0.00266 -0.00407 -0.00111
F14 0.00104 0.00049 0.00137
F15 0.00152 -0.00350 -0.00135
F16 -0.00017 -0.00058 -0.00009
F17 0.00182 -0.01864 -0.00130
F18 -0.00103 -0.00170 0.00074
F19 -0.00112 -0.00160 0.00070
F20 -0.00436 -0.00570 -0.00127
F21 0.00122 -0.00287 0.00006
F22 0.00052 -0.00134 0.00127
F23 -0.00158 -0.00126 -0.00196
F24 -0.00019 -0.00051 -0.00263
F25 0.00105 -0.00354 -0.00080
F26 -0.00156 -0.00222 -0.00197
F27 0.00009 -0.00029 0.00154
F28 -0.00139 -0.00193 0.00412
F29 0.00025 -0.00020 0.00037
F30 -0.00002 -0.00032 0.00085
F31 -0.00011 -0.00113 0.00769
F32 -0.00077 0.00098 0.00147
F33 0.00033 0.00043 -0.00179
F34 -0.00054 0.00067 -0.00065
F35 0.14021 0.18018 -0.32467
F36 -0.01394 -0.00236 -0.01214
F37 -0.00025 0.00119 0.00142
F38 -0.00148 -0.00115 0.00325
F39 0.00949 -0.00330 0.02443
F40 -0.01035 -0.01318 0.02866
F41 -0.00165 -0.00259 0.00459
F42 0.00011 -0.00160 0.00127
F43 0.00116 -0.00115 0.00247
F44 0.00040 0.00307 0.00046
Mo1 -0.00089 0.01254 -0.00486
Mo2 0.00481 0.01670 0.01110
Mo3 0.00109 -0.00393 0.00050
Mo4 -0.00136 0.00405 -0.02206
Mo5 -0.11390 -0.16213 0.27133
Mo6 0.00077 0.00377 -0.01400
Hf1 -0.00091 0.00200 0.00187
Hf2 0.00291 -0.00569 0.00035

F35 moved by 0.00009 0.00547 -0.01397
F1 0.01298 -0.01316 -0.00744
F2 -0.00259 -0.00022 -0.00370
F3 -0.00205 -0.00043 -0.00419
F4 -0.00006 0.00010 -0.00024
F5 0.00086 0.00132 -0.00108
F6 -0.00215 0.00678 0.00141
F7 0.00097 -0.00411 -0.00102
F8 -0.00273 -0.00019 -0.00317
F9 0.00071 -0.00336 -0.00073
F10 0.00198 0.00039 -0.00363
F11 -0.00191 0.00001 0.00374
F12 -0.00170 0.00019 -0.00386
F13 0.00210 -0.00209 -0.00219
F14 -0.00164 -0.00010 -0.00242
F15 -0.00130 0.00468 0.00121
F16 0.00052 0.00186 0.00048
F17 -0.00238 0.01875 0.00092
F18 0.00086 0.00282 -0.00165
F19 0.00110 0.00247 -0.00235
F20 0.00351 0.00557 0.00059
F21 -0.00143 0.00517 0.00002
F22 0.00075 0.00095 0.00009
F23 0.00313 0.00126 0.00287
F24 0.00032 0.00074 0.00305
F25 -0.00066 0.00207 0.00035
F26 -0.00074 -0.00361 -0.00209
F27 -0.00038 0.00095 -0.00108
F28 0.00135 0.00185 -0.00462
F29 -0.00061 -0.00105 -0.00074
F30 0.00018 -0.00079 0.00009
F31 0.00019 0.00033 -0.00604
F32 0.00054 -0.00210 -0.00134
F33 -0.00022 -0.00005 -0.00025
F34 -0.00074 -0.00026 -0.00070
F35 -0.15255 -0.19268 0.34424
F36 0.01460 0.00180 0.01357
F37 0.00070 -0.00094 -0.00084
F38 0.00110 0.00041 -0.00421
F39 -0.00898 0.00283 -0.02371
F40 0.01102 0.01439 -0.02879
F41 0.00086 0.00122 -0.00248
F42 0.00085 -0.00187 -0.00222
F43 0.00120 -0.00070 0.00510
F44 0.00190 0.00273 0.00360
Mo1 -0.00125 -0.01344 0.00102
Mo2 -0.00571 -0.02136 -0.00760
Mo3 0.00104 0.00470 0.00325
Mo4 0.00218 0.00031 0.01880
Mo5 0.12541 0.16971 -0.29332
Mo6 0.00083 0.00239 0.01546
Hf1 -0.00099 -0.00336 -0.00074
Hf2 -0.00105 0.00713 -0.00142

F38 moved by 0.01500 0.00000 0.00002
F1 0.00066 0.00038 -0.00167
F2 0.02432 0.01472 -0.00734
F3 0.00054 0.00048 0.00019
F4 -0.00048 0.00221 0.00060
F5 -0.00007 0.00000 0.00117
F6 0.00009 -0.00011 -0.00059
F7 -0.00232 0.00291 0.00120
F8 -0.00053 0.00040 -0.00030
F9 0.00255 0.00092 0.00043
F10 0.00182 0.00114 -0.00262
F11 -0.00171 -0.00093 0.00246
F12 -0.00125 0.00049 -0.00386
F13 0.00310 -0.00417 -0.00295
F14 -0.00720 -0.00500 0.01247
F15 0.00008 0.00071 -0.00039
F16 0.00025 0.00070 0.00026
F17 0.00036 -0.00119 -0.00094
F18 -0.00019 0.00039 -0.00029
F19 0.00040 0.00099 -0.00201
F20 -0.00097 -0.00005 -0.00117
F21 -0.00025 0.00147 0.00042
F22 0.00083 -0.00004 0.00098
F23 0.00032 0.00005 -0.00019
F24 0.00049 0.00073 -0.00108
F25 0.00005 -0.00029 -0.00018
F26 -0.00124 -0.00335 -0.00221
F27 -0.00040 0.00159 0.00021
F28 0.00040 0.00102 -0.00086
F29 0.00085 -0.00021 0.00076
F30 0.00117 0.00182 0.00120
F31 0.00037 0.00022 0.00005
F32 -0.00046 0.00049 0.00026
F33 0.00047 0.00096 -0.00170
F34 0.00033 0.00146 -0.00037
F35 0.00099 0.00105 -0.00228
F36 -0.00026 -0.00053 -0.00017
F37 0.00697 -0.00606 -0.01524
F38 -0.10522 -0.07241 0.13040
F39 0.00097 -0.00022 0.00134
F40 0.00132 -0.00075 -0.00154
F41 0.01436 0.00554 -0.00769
F42 -0.00752 -0.00257 0.00356
F43 0.00096 -0.00124 0.00355
F44 0.00123 0.00249 0.00178
Mo1 -0.00093 -0.00143 -0.00298
Mo2 -0.00014 -0.00382 0.00650
Mo3 -0.00231 -0.00713 0.00032
Mo4 -0.00018 -0.00265 -0.00051
Mo5 -0.00352 0.00002 0.00500
Mo6 0.07137 0.06623 -0.11617
Hf1 -0.00164 0.00109 0.00242
Hf2 0.00110 0.00156 -0.00021

F38 moved by -0.01500 0.00000 -0.00002
F1 -0.00160 0.00308 0.00262
F2 -0.02472 -0.01356 0.00546
F3 0.00027 -0.00044 0.00049
F4 0.00009 -0.00072 -0.00015
F5 -0.00006 -0.00037 0.00090
F6 0.00022 -0.00055 0.00015
F7 -0.00248 0.00323 0.00204
F8 -0.00100 -0.00040 -0.00062
F9 -0.00238 -0.00331 -0.00048
F10 0.00200 0.00091 -0.00338
F11 -0.00211 -0.00113 0.00356
F12 -0.00110 0.00135 -0.00371
F13 0.00165 -0.00198 -0.00033
F14 0.00667 0.00539 -0.01359
F15 0.00015 0.00043 0.00026
F16 0.00010 0.00056 0.00012
F17 -0.00082 0.00093 0.00034
F18 0.00002 0.00072 -0.00064
F19 -0.00043 -0.00015 0.00041
F20 0.00017 0.00002 0.00052
F21 0.00006 0.00078 -0.00034
F22 0.00043 -0.00037 0.00037
F23 0.00123 -0.00005 0.00112
F24 -0.00044 -0.00063 0.00158
F25 0.00036 -0.00122 -0.00028
F26 -0.00106 -0.00246 -0.00185
F27 0.00011 -0.00094 0.00026
F28 -0.00046 -0.00112 0.00036
F29 -0.00122 -0.00105 -0.00114
F30 -0.00101 -0.00297 -0.00028
F31 -0.00035 -0.00107 0.00157
F32 0.00024 -0.00164 -0.00012
F33 -0.00036 -0.00059 -0.00034
F34 -0.00161 -0.00104 -0.00098
F35 -0.00022 0.00033 0.00018
F36 0.00077 0.00010 0.00114
F37 -0.00652 0.00622 0.01552
F38 0.10516 0.06977 -0.12788
F39 0.00004 -0.00027 0.00026
F40 -0.00091 0.00151 0.00255
F41 -0.01497 -0.00706 0.01006
F42 0.00847 -0.00104 -0.00438
F43 0.00140 -0.00060 0.00402
F44 0.00106 0.00333 0.00227
Mo1 -0.00120 0.00067 -0.00080
Mo2 -0.00073 -0.00059 -0.00325
Mo3 0.00443 0.00802 0.00346
Mo4 0.00104 0.00712 -0.00279
Mo5 0.00198 -0.00611 -0.00639
Mo6 -0.07097 -0.05836 0.11437
Hf1 -0.00025 -0.00247 -0.00130
Hf2 0.00079 -0.00019 -0.00092

F38 moved by -0.00002 0.01500 0.00000
F1 0.00082 -0.00059 -0.00139
F2 0.01439 0.00115 -0.00234
F3 0.00056 0.00080 0.00000
F4 -0.00118 0.00396 0.00092
F5 0.00012 0.00056 0.00096
F6 0.00028 -0.00055 -0.00087
F7 -0.00254 0.00350 0.00142
F8 -0.00078 0.00089 -0.00054
F9 -0.00113 0.00307 0.00018
F10 0.00176 0.00152 -0.00216
F11 -0.00182 -0.00096 0.00269
F12 -0.00112 0.00080 -0.00331
F13 0.00270 -0.00419 -0.00244
F14 -0.00414 -0.00731 -0.00404
F15 0.00020 0.00052 -0.00056
F16 0.00050 0.00103 0.00049
F17 0.00007 -0.00112 -0.00065
F18 -0.00016 0.00062 -0.00021
F19 0.00059 0.00109 -0.00266
F20 -0.00121 -0.00022 -0.00150
F21 -0.00055 0.00255 0.00087
F22 0.00124 0.00046 0.00140
F23 0.00003 -0.00006 -0.00061
F24 0.00074 0.00086 -0.00180
F25 -0.00029 0.00080 -0.00001
F26 -0.00104 -0.00339 -0.00188
F27 -0.00088 0.00227 0.00001
F28 0.00076 0.00160 -0.00146
F29 0.00120 0.00045 0.00092
F30 0.00246 0.00366 0.00152
F31 0.00063 0.00071 -0.00043
F32 -0.00089 0.00163 0.00046
F33 0.00112 0.00181 -0.00273
F34 0.00152 0.00404 -0.00090
F35 0.00068 0.00082 -0.00185
F36 -0.00021 -0.00068 -0.00005
F37 -0.00537 -0.01195 0.01175
F38 -0.07240 -0.12414 0.14316
F39 -0.00011 -0.00100 0.00036
F40 -0.00095 0.00049 0.00273
F41 0.00388 0.01487 -0.00751
F42 0.00254 0.02400 -0.01669
F43 0.00104 -0.00114 0.00380
F44 0.00125 0.00271 0.00200
Mo1 -0.00119 -0.00540 -0.00425
Mo2 -0.00037 -0.00319 0.00911
Mo3 -0.00308 -0.01362 0.00111
Mo4 0.00041 -0.00635 0.00105
Mo5 -0.00106 0.00287 0.00219
Mo6 0.06116 0.09867 -0.12596
Hf1 -0.00128 0.00111 0.00135
Hf2 0.00106 -0.00001 -0.00161

F38 moved by 0.00002 -0.01500 0.00000
F1 -0.00176 0.00406 0.00231
F2 -0.01520 -0.00073 0.00080
F3 0.00025 -0.00076 0.00068
F4 0.00080 -0.00250 -0.00047
F5 -0.00025 -0.00094 0.00111
F6 0.00002 -0.00011 0.00043
F7 -0.00226 0.00264 0.00182
F8 -0.00077 -0.00089 -0.00039
F9 0.00134 -0.00535 -0.00024
F10 0.00208 0.00054 -0.00386
F11 -0.00200 -0.00111 0.00334
F12 -0.00124 0.00105 -0.00426
F13 0.00205 -0.00194 -0.00082
F14 0.00355 0.00761 0.00318
F15 0.00003 0.00063 0.00044
F16 -0.00016 0.00024 -0.00011
F17 -0.00052 0.00084 0.00004
F18 -0.00002 0.00048 -0.00071
F19 -0.00063 -0.00026 0.00107
F20 0.00041 0.00018 0.00085
F21 0.00037 -0.00032 -0.00079
F22 0.00003 -0.00087 -0.00005
F23 0.00153 0.00006 0.00155
F24 -0.00069 -0.00077 0.00231
F25 0.00069 -0.00232 -0.00044
F26 -0.00126 -0.00241 -0.00218
F27 0.00058 -0.00163 0.00045
F28 -0.00081 -0.00170 0.00097
F29 -0.00158 -0.00171 -0.00130
F30 -0.00239 -0.00491 -0.00066
F31 -0.00060 -0.00156 0.00204
F32 0.00067 -0.00278 -0.00034
F33 -0.00102 -0.00146 0.00070
F34 -0.00288 -0.00379 -0.00042
F35 0.00010 0.00057 -0.00028
F36 0.00071 0.00025 0.00101
F37 0.00587 0.01229 -0.01121
F38 0.06979 0.12322 -0.13945
F39 0.00111 0.00050 0.00119
F40 0.00133 0.00032 -0.00173
F41 -0.00480 -0.01606 0.00988
F42 -0.00158 -0.02636 0.01511
F43 0.00132 -0.00070 0.00377
F44 0.00104 0.00311 0.00205
Mo1 -0.00095 0.00470 0.00044
Mo2 -0.00050 -0.00123 -0.00589
Mo3 0.00532 0.01452 0.00266
Mo4 0.00046 0.01083 -0.00431
Mo5 -0.00051 -0.00898 -0.00343
Mo6 -0.05736 -0.09329 0.12289
Hf1 -0.00060 -0.00251 -0.00025
Hf2 0.00082 0.00137 0.00052

F38 moved by -0.00009 -0.00547 0.01397
F1 -0.00341 0.00482 0.00577
F2 -0.01512 -0.00141 -0.01326
F3 0.00011 -0.00122 0.00078
F4 0.00094 -0.00305 -0.00104
F5 0.00000 -0.00054 0.00049
F6 0.00036 -0.00116 0.00084
F7 -0.00269 0.00361 0.00288
F8 -0.00104 -0.00119 -0.00067
F9 0.00215 -0.00807 -0.00170
F10 0.00207 0.00072 -0.00390
F11 -0.00242 -0.00125 0.00455
F12 -0.00087 0.00198 -0.00374
F13 0.00115 -0.00012 0.00150
F14 0.00780 -0.00161 0.02224
F15 0.00016 0.00017 0.00091
F16 -0.00001 0.00053 0.00003
F17 -0.00158 0.00303 0.00146
F18 0.00019 0.00110 -0.00099
F19 -0.00154 -0.00157 0.00369
F20 0.00103 -0.00001 0.00196
F21 -0.00003 0.00086 -0.00089
F22 -0.00009 -0.00068 -0.00033
F23 0.00202 -0.00020 0.00235
F24 -0.00150 -0.00211 0.00435
F25 0.00051 -0.00176 -0.00034
F26 -0.00119 -0.00120 -0.00135
F27 0.00114 -0.00351 0.00021
F28 -0.00095 -0.00223 0.00091
F29 -0.00236 -0.00190 -0.00253
F30 -0.00011 -0.00104 -0.00247
F31 -0.00096 -0.00217 0.00294
F32 0.00089 -0.00345 -0.00046
F33 -0.00087 -0.00148 0.00026
F34 -0.00397 -0.00440 -0.00165
F35 -0.00105 -0.00048 0.00251
F36 0.00216 0.00090 0.00279
F37 -0.01213 0.01420 0.00761
F38 0.14055 0.17069 -0.32178
F39 0.00437 0.00171 0.00448
F40 -0.00128 0.00243 0.00284
F41 -0.00961 -0.01692 0.02820
F42 0.00231 -0.02278 -0.00054
F43 0.00178 0.00004 0.00447
F44 0.00097 0.00415 0.00277
Mo1 -0.00084 0.00130 0.00138
Mo2 -0.00041 0.00343 -0.01342
Mo3 0.00563 0.01836 0.01098
Mo4 0.00069 0.01531 -0.00452
Mo5 0.00115 -0.01244 -0.01645
Mo6 -0.11515 -0.14125 0.27268
Hf1 0.00010 -0.00621 -0.00507
Hf2 0.00090 -0.00188 -0.00175

F38 moved by 0.00009 0.00547 -0.01397
F1 0.00239 -0.00135 -0.00471
F2 0.01430 0.00181 0.01219
F3 0.00073 0.00129 -0.00009
F4 -0.00134 0.00459 0.00150
F5 -0.00012 0.00018 0.00157
F6 -0.00005 0.00050 -0.00130
F7 -0.00212 0.00253 0.00035
F8 -0.00048 0.00121 -0.00024
F9 -0.00197 0.00586 0.00162
F10 0.00175 0.00134 -0.00209
F11 -0.00139 -0.00082 0.00146
F12 -0.00149 -0.00014 -0.00381
F13 0.00361 -0.00607 -0.00480
F14 -0.00885 0.00201 -0.02409
F15 0.00007 0.00096 -0.00105
F16 0.00035 0.00074 0.00035
F17 0.00113 -0.00329 -0.00207
F18 -0.00036 0.00001 0.00005
F19 0.00152 0.00243 -0.00535
F20 -0.00185 -0.00003 -0.00265
F21 -0.00016 0.00138 0.00096
F22 0.00136 0.00028 0.00168
F23 -0.00049 0.00019 -0.00146
F24 0.00156 0.00222 -0.00390
F25 -0.00011 0.00026 -0.00012
F26 -0.00110 -0.00462 -0.00269
F27 -0.00146 0.00421 0.00027
F28 0.00090 0.00214 -0.00139
F29 0.00201 0.00066 0.00216
F30 0.00034 0.00005 0.00335
F31 0.00099 0.00134 -0.00134
F32 -0.00113 0.00235 0.00061
F33 0.00100 0.00189 -0.00236
F34 0.00265 0.00474 0.00028
F35 0.00183 0.00187 -0.00464
F36 -0.00166 -0.00132 -0.00183
F37 0.01278 -0.01436 -0.00695
F38 -0.15422 -0.18427 0.34241
F39 -0.00335 -0.00219 -0.00291
F40 0.00172 -0.00167 -0.00195
F41 0.00902 0.01612 -0.02712
F42 -0.00148 0.01979 -0.00016
F43 0.00057 -0.00189 0.00310
F44 0.00133 0.00165 0.00128
Mo1 -0.00130 -0.00207 -0.00515
Mo2 -0.00045 -0.00785 0.01686
Mo3 -0.00354 -0.01783 -0.00702
Mo4 0.00015 -0.01102 0.00117
Mo5 -0.00271 0.00627 0.01527
Mo6 0.13003 0.15978 -0.29204
Hf1 -0.00200 0.00491 0.00621
Hf2 0.00099 0.00325 0.00059

Mo1 moved by 0.01500 0.00000 0.00002
F1 -0.00101 0.00191 0.00062
F2 0.00084 0.00109 0.00063
F3 0.00000 0.00003 -0.00004
F4 -0.00383 0.00644 -0.00038
F5 0.07363 0.05841 -0.11117
F6 0.00052 -0.00082 -0.00037
F7 -0.00231 0.00333 0.00186
F8 -0.00333 -0.00030 -0.00469
F9 -0.00053 -0.00076 0.00012
F10 0.00216 0.00100 -0.00289
F11 -0.00682 -0.00103 0.00512
F12 -0.00150 0.00095 -0.00388
F13 0.00212 -0.00300 -0.00170
F14 -0.00015 0.00018 -0.00040
F15 0.00203 -0.00243 -0.00074
F16 0.23283 0.05882 0.15055
F17 -0.00371 0.00542 -0.00075
F18 0.07245 0.05743 -0.10473
F19 0.00024 0.00032 -0.00086
F20 -0.00031 -0.00010 -0.00029
F21 0.07150 -0.11670 -0.03750
F22 0.22685 0.05647 0.13718
F23 0.00201 0.00063 0.00176
F24 0.00012 -0.00017 0.00055
F25 0.07021 -0.11502 -0.03401
F26 -0.00103 -0.00265 -0.00209
F27 -0.00066 0.00044 0.00037
F28 -0.00279 -0.00026 0.00176
F29 -0.00256 -0.00196 -0.00094
F30 -0.00035 -0.00052 0.00051
F31 -0.00064 -0.00029 0.00080
F32 -0.00152 0.00105 0.00118
F33 -0.00323 -0.00373 0.00221
F34 -0.00288 0.00081 -0.00208
F35 -0.00012 0.00059 -0.00091
F36 -0.00213 -0.00171 -0.00024
F37 0.00057 -0.00023 0.00023
F38 -0.00006 -0.00050 -0.00026
F39 -0.00183 0.00032 -0.00064
F40 -0.00317 -0.00381 0.00374
F41 -0.00017 -0.00079 0.00105
F42 0.00249 -0.00423 -0.00103
F43 0.00275 0.00055 0.00032
F44 0.00093 0.00329 0.00373
Mo1 -0.75253 0.00234 -0.00229
Mo2 -0.00428 -0.00015 0.00019
Mo3 0.01535 -0.00107 0.00070
Mo4 0.00983 0.00106 0.00069
Mo5 0.01357 -0.00374 -0.00215
Mo6 -0.00325 0.00429 -0.00108
Hf1 0.00493 -0.00062 0.00405
Hf2 -0.00128 -0.00054 -0.00179

Mo1 moved by -0.01500 0.00000 -0.00002
F1 0.00007 0.00154 0.00032
F2 -0.00182 -0.00055 -0.00214
F3 0.00081 0.00001 0.00072
F4 0.00343 -0.00500 0.00084
F5 -0.07487 -0.05733 0.11050
F6 -0.00021 0.00017 -0.00008
F7 -0.00250 0.00281 0.00138
F8 0.00177 0.00030 0.00377
F9 0.00073 -0.00150 -0.00020
F10 0.00166 0.00106 -0.00311
F11 0.00300 -0.00103 0.00088
F12 -0.00085 0.00089 -0.00368
F13 0.00263 -0.00316 -0.00159
F14 -0.00044 0.00022 -0.00063
F15 -0.00180 0.00359 0.00062
F16 -0.21624 -0.05234 -0.13655
F17 0.00327 -0.00564 0.00013
F18 -0.07148 -0.05766 0.10625
F19 -0.00027 0.00053 -0.00075
F20 -0.00049 0.00007 -0.00037
F21 -0.07296 0.11629 0.03674
F22 -0.24291 -0.06255 -0.14960
F23 -0.00048 -0.00065 -0.00086
F24 -0.00006 0.00027 -0.00007
F25 -0.06848 0.11575 0.03421
F26 -0.00127 -0.00316 -0.00196
F27 0.00036 0.00022 0.00010
F28 0.00273 0.00017 -0.00221
F29 0.00220 0.00070 0.00058
F30 0.00051 -0.00059 0.00042
F31 0.00067 -0.00055 0.00081
F32 0.00129 -0.00216 -0.00102
F33 0.00336 0.00406 -0.00424
F34 0.00159 -0.00042 0.00073
F35 0.00090 0.00080 -0.00122
F36 0.00263 0.00129 0.00120
F37 -0.00013 0.00050 0.00037
F38 -0.00033 -0.00024 -0.00067
F39 0.00285 -0.00081 0.00221
F40 0.00358 0.00461 -0.00282
F41 -0.00063 -0.00059 0.00109
F42 -0.00154 0.00075 0.00008
F43 -0.00037 -0.00239 0.00728
F44 0.00136 0.00251 0.00030
Mo1 0.75138 -0.00232 -0.00090
Mo2 0.00345 -0.00432 0.00312
Mo3 -0.01323 0.00193 0.00306
Mo4 -0.00893 0.00334 -0.00404
Mo5 -0.01516 -0.00243 0.00089
Mo6 0.00481 0.00183 0.00238
Hf1 -0.00685 -0.00074 -0.00291
Hf2 0.00318 0.00192 0.00064

Mo1 moved by -0.00002 0.01500 0.00000
F1 0.00501 -0.01389 -0.00165
F2 -0.00570 -0.00512 -0.00720
F3 0.00054 0.00079 0.00008
F4 0.00499 -0.01053 0.00370
F5 0.06244 0.09108 -0.12009
F6 0.00359 -0.01055 -0.00334
F7 -0.00427 0.00736 0.00659
F8 0.00115 0.00263 0.00046
F9 0.00553 -0.01719 -0.00207
F10 0.00023 0.00088 0.00365
F11 0.00146 0.00556 -0.00820
F12 0.00072 0.00303 -0.00211
F13 0.00253 -0.00333 -0.00367
F14 -0.00431 -0.00354 -0.00486
F15 0.00384 -0.01205 -0.00742
F16 0.05828 0.04421 0.03914
F17 0.00465 -0.01055 0.00298
F18 0.06257 0.09547 -0.12218
F19 0.00126 0.00011 -0.00500
F20 -0.00422 -0.00364 -0.00415
F21 -0.11940 0.28191 0.07929
F22 0.06547 0.04655 0.04184
F23 -0.00404 -0.00483 -0.00559
F24 -0.00097 -0.00480 -0.00003
F25 -0.13379 0.31957 0.08717
F26 -0.00236 -0.00099 -0.00173
F27 -0.00036 0.00159 -0.00028
F28 0.00309 0.00569 -0.00779
F29 0.00113 -0.00448 0.00416
F30 -0.00467 -0.00924 0.01101
F31 -0.00006 0.00026 0.00175
F32 -0.00310 0.00688 0.00330
F33 -0.00770 -0.01353 0.01257
F34 0.00068 -0.00611 0.00167
F35 -0.00416 -0.00854 0.00924
F36 0.00119 -0.00408 0.00455
F37 0.00381 -0.01063 -0.00286
F38 -0.00125 -0.00543 -0.00062
F39 0.00164 -0.00652 0.00302
F40 -0.00733 -0.01364 0.01429
F41 0.00094 -0.00061 -0.00352
F42 0.00428 -0.01511 -0.00850
F43 0.00419 0.00394 0.00592
F44 0.00132 0.00679 0.00652
Mo1 0.00348 -0.88544 -0.00079
Mo2 0.00074 0.03576 0.02697
Mo3 -0.00043 0.06244 -0.03164
Mo4 -0.00061 -0.01627 0.00088
Mo5 -0.00171 0.05849 -0.03364
Mo6 0.00196 0.04217 0.02797
Hf1 -0.00395 -0.01450 0.00937
Hf2 0.00159 -0.00797 -0.01913

Mo1 moved by 0.00002 -0.01500 0.00000
F1 -0.00594 0.01730 0.00256
F2 0.00472 0.00567 0.00572
F3 0.00025 -0.00076 0.00058
F4 -0.00534 0.01204 -0.00317
F5 -0.06075 -0.09232 0.11867
F6 -0.00328 0.00990 0.00287
F7 -0.00053 -0.00123 -0.00337
F8 -0.00273 -0.00263 -0.00143
F9 -0.00535 0.01498 0.00202
F10 0.00359 0.00119 -0.00962
F11 -0.00530 -0.00756 0.01421
F12 -0.00307 -0.00119 -0.00542
F13 0.00221 -0.00279 0.00040
F14 0.00372 0.00394 0.00384
F15 -0.00362 0.01316 0.00722
F16 -0.05966 -0.04473 -0.03992
F17 -0.00513 0.01027 -0.00365
F18 -0.06472 -0.09358 0.12512
F19 -0.00128 0.00075 0.00337
F20 0.00341 0.00360 0.00347
F21 0.13190 -0.30129 -0.08770
F22 -0.06256 -0.04498 -0.03943
F23 0.00556 0.00479 0.00645
F24 0.00104 0.00491 0.00047
F25 0.12126 -0.29781 -0.07927
F26 0.00007 -0.00482 -0.00231
F27 0.00008 -0.00097 0.00073
F28 -0.00313 -0.00581 0.00729
F29 -0.00148 0.00323 -0.00451
F30 0.00482 0.00814 -0.01006
F31 0.00010 -0.00108 -0.00019
F32 0.00286 -0.00798 -0.00315
F33 0.00771 0.01378 -0.01451
F34 -0.00191 0.00649 -0.00297
F35 0.00496 0.00991 -0.01138
F36 -0.00068 0.00366 -0.00361
F37 -0.00336 0.01087 0.00347
F38 0.00085 0.00468 -0.00027
F39 -0.00067 0.00603 -0.00149
F40 0.00784 0.01451 -0.01345
F41 -0.00175 -0.00078 0.00567
F42 -0.00331 0.01168 0.00764
F43 -0.00182 -0.00579 0.00170
F44 0.00098 -0.00100 -0.00247
Mo1 -0.00514 0.88294 -0.00313
Mo2 -0.00159 -0.04017 -0.02350
Mo3 0.00256 -0.06159 0.03515
Mo4 0.00150 0.02071 -0.00398
Mo5 0.00011 -0.06463 0.03258
Mo6 -0.00037 -0.03604 -0.02679
Hf1 0.00204 0.01308 -0.00838
Hf2 0.00031 0.00936 0.01794

Mo1 moved by -0.00009 -0.00547 0.01397
F1 -0.00451 0.01284 0.00402
F2 0.00062 -0.00011 0.00091
F3 -0.00555 -0.00217 -0.00713
F4 -0.00705 0.02134 0.00351
F5 -0.12740 -0.13936 0.27265
F6 0.00076 -0.00176 -0.00200
F7 -0.00281 0.00653 -0.00422
F8 -0.01118 -0.00303 -0.01272
F9 -0.00379 0.01006 0.00350
F10 0.00677 0.00741 -0.01745
F11 0.00239 -0.00630 -0.00891
F12 -0.00030 0.00414 -0.01272
F13 0.00516 -0.00962 -0.00681
F14 -0.00136 -0.00094 -0.00194
F15 0.00292 -0.00731 -0.00110
F16 0.12754 0.02324 0.11117
F17 -0.00771 0.02041 0.00322
F18 -0.13856 -0.15405 0.29106
F19 -0.00014 -0.00133 -0.00163
F20 -0.00180 -0.00136 -0.00211
F21 0.00660 -0.02492 0.02126
F22 0.11808 0.01963 0.10329
F23 0.00159 -0.00055 0.00183
F24 -0.00059 -0.00020 0.00245
F25 0.01347 -0.04081 0.01613
F26 -0.00440 -0.00205 -0.00911
F27 0.00252 -0.00642 -0.00484
F28 0.00423 0.00024 -0.01233
F29 0.00281 0.00522 0.00025
F30 0.00278 0.00485 -0.00502
F31 0.00483 0.00535 -0.01183
F32 0.00141 -0.00218 -0.00658
F33 0.00112 0.00424 0.00296
F34 0.00281 0.00470 0.00315
F35 0.00305 0.00664 -0.00672
F36 0.00372 0.00614 0.00122
F37 0.00057 -0.00079 -0.00098
F38 -0.00083 -0.00071 0.00200
F39 0.00409 0.00431 0.00471
F40 0.00151 0.00479 0.00415
F41 -0.00047 -0.00226 0.00075
F42 0.00287 -0.00851 -0.00135
F43 -0.00152 -0.00023 -0.01111
F44 -0.00249 0.00508 -0.00933
Mo1 0.00309 0.32381 -0.81950
Mo2 -0.00228 0.01009 0.00332
Mo3 0.00045 -0.05328 -0.00789
Mo4 0.00308 0.01044 0.05529
Mo5 -0.00164 -0.05758 -0.01043
Mo6 -0.00136 0.01390 0.00030
Hf1 -0.00246 0.01026 0.03981
Hf2 -0.00072 -0.01780 0.04285

Mo1 moved by 0.00009 0.00547 -0.01397
F1 0.00357 -0.00940 -0.00309
F2 -0.00162 0.00063 -0.00244
F3 0.00637 0.00222 0.00781
F4 0.00673 -0.02002 -0.00310
F5 0.14145 0.15146 -0.29253
F6 -0.00046 0.00112 0.00156
F7 -0.00200 -0.00039 0.00744
F8 0.00975 0.00308 0.01188
F9 0.00398 -0.01230 -0.00358
F10 -0.00294 -0.00537 0.01148
F11 -0.00621 0.00416 0.01494
F12 -0.00206 -0.00231 0.00515
F13 -0.00040 0.00344 0.00352
F14 0.00076 0.00133 0.00089
F15 -0.00269 0.00846 0.00100
F16 -0.12361 -0.01994 -0.11119
F17 0.00718 -0.02050 -0.00377
F18 0.12448 0.14223 -0.27015
F19 0.00009 0.00217 0.00003
F20 0.00101 0.00134 0.00146
F21 -0.00839 0.03075 -0.02041
F22 -0.11969 -0.02181 -0.10122
F23 -0.00004 0.00055 -0.00091
F24 0.00064 0.00030 -0.00196
F25 -0.01151 0.03562 -0.01697
F26 0.00210 -0.00377 0.00504
F27 -0.00282 0.00710 0.00531
F28 -0.00429 -0.00027 0.01188
F29 -0.00323 -0.00652 -0.00065
F30 -0.00261 -0.00594 0.00591
F31 -0.00479 -0.00617 0.01341
F32 -0.00167 0.00109 0.00676
F33 -0.00097 -0.00383 -0.00510
F34 -0.00411 -0.00429 -0.00451
F35 -0.00227 -0.00527 0.00464
F36 -0.00316 -0.00651 -0.00022
F37 -0.00012 0.00103 0.00157
F38 0.00044 -0.00002 -0.00294
F39 -0.00306 -0.00481 -0.00312
F40 -0.00112 -0.00408 -0.00310
F41 -0.00033 0.00090 0.00136
F42 -0.00191 0.00504 0.00038
F43 0.00382 -0.00165 0.01860
F44 0.00480 0.00072 0.01334
Mo1 -0.00616 -0.32425 0.81506
Mo2 0.00143 -0.01457 -0.00011
Mo3 0.00165 0.05414 0.01192
Mo4 -0.00228 -0.00616 -0.05868
Mo5 0.00008 0.05140 0.00884
Mo6 0.00293 -0.00773 0.00111
Hf1 0.00059 -0.01150 -0.03862
Hf2 0.00261 0.01917 -0.04392

Mo2 moved by 0.01500 0.00000 0.00002
F1 -0.00408 0.00758 0.00009
F2 -0.00024 0.00035 -0.00054
F3 -0.00226 -0.00275 -0.00316
F4 -0.00073 0.00084 0.00035
F5 0.00015 -0.00029 0.00099
F6 0.07246 -0.11416 -0.03782
F7 -0.00217 0.00318 0.00162
F8 -0.00122 -0.00033 -0.00078
F9 -0.00140 0.00050 0.00112
F10 0.00200 0.00092 -0.00307
F11 -0.00717 -0.00791 0.00562
F12 -0.00136 0.00093 -0.00382
F13 -0.00275 0.00392 -0.00446
F14 0.00094 0.00060 0.00109
F15 0.07030 -0.11426 -0.03512
F16 0.00140 0.00142 0.00157
F17 -0.00074 0.00008 -0.00022
F18 0.00011 0.00044 -0.00038
F19 0.07292 0.05813 -0.10433
F20 0.24133 0.06398 0.15266
F21 0.00027 0.00077 -0.00004
F22 0.00076 -0.00023 0.00076
F23 0.22434 0.05156 0.14203
F24 0.07311 0.05830 -0.10981
F25 0.00195 -0.00302 -0.00062
F26 -0.00139 -0.00478 -0.00197
F27 -0.00278 0.00164 0.00131
F28 -0.00053 -0.00006 -0.00009
F29 -0.00056 -0.00059 -0.00056
F30 -0.00054 -0.00040 0.00041
F31 -0.00147 -0.00091 0.00277
F32 -0.00066 -0.00099 0.00007
F33 -0.00267 -0.00005 0.00089
F34 -0.00322 -0.00015 -0.00486
F35 -0.00340 -0.00418 0.00271
F36 -0.00217 0.00025 -0.00099
F37 0.00035 0.00043 0.00038
F38 0.00011 -0.00029 -0.00043
F39 -0.00179 -0.00168 0.00016
F40 -0.00040 0.00035 0.00076
F41 0.00120 0.00051 -0.00038
F42 0.00065 -0.00163 -0.00048
F43 0.00099 0.00057 0.00246
F44 0.00090 0.00302 0.00199
Mo1 -0.00495 0.00084 -0.00343
Mo2 -0.76431 -0.00415 -0.00511
Mo3 0.01046 -0.00066 0.00450
Mo4 0.00985 0.00544 -0.00020
Mo5 0.01419 -0.00362 -0.00278
Mo6 -0.00289 0.00117 -0.00078
Hf1 0.01726 -0.00143 -0.00042
Hf2 -0.00021 0.00080 0.00035

Mo2 moved by -0.01500 0.00000 -0.00002
F1 0.00313 -0.00418 0.00085
F2 -0.00075 0.00017 -0.00099
F3 0.00311 0.00279 0.00385
F4 0.00034 0.00066 0.00011
F5 -0.00027 -0.00008 0.00108
F6 -0.07095 0.11604 0.03822
F7 -0.00264 0.00296 0.00161
F8 -0.00031 0.00033 -0.00014
F9 0.00159 -0.00273 -0.00117
F10 0.00183 0.00114 -0.00293
F11 0.00333 0.00591 0.00036
F12 -0.00099 0.00092 -0.00375
F13 0.00753 -0.01000 0.00116
F14 -0.00155 -0.00021 -0.00214
F15 -0.07108 0.11263 0.03413
F16 -0.00104 -0.00014 -0.00117
F17 0.00029 -0.00035 -0.00039
F18 -0.00028 0.00067 -0.00054
F19 -0.07203 -0.05881 0.10545
F20 -0.22517 -0.05811 -0.13958
F21 -0.00046 0.00147 0.00011
F22 0.00050 -0.00018 0.00060
F23 -0.23964 -0.05650 -0.15519
F24 -0.07419 -0.05685 0.10771
F25 -0.00155 0.00150 0.00014
F26 -0.00092 -0.00102 -0.00209
F27 0.00248 -0.00101 -0.00086
F28 0.00048 -0.00004 -0.00040
F29 0.00020 -0.00066 0.00019
F30 0.00071 -0.00070 0.00051
F31 0.00151 0.00006 -0.00119
F32 0.00044 -0.00014 0.00007
F33 0.00279 0.00042 -0.00292
F34 0.00190 0.00055 0.00349
F35 0.00418 0.00550 -0.00479
F36 0.00267 -0.00069 0.00196
F37 0.00009 -0.00016 0.00021
F38 -0.00049 -0.00045 -0.00050
F39 0.00281 0.00118 0.00142
F40 0.00082 0.00039 0.00021
F41 -0.00200 -0.00189 0.00254
F42 0.00029 -0.00182 -0.00045
F43 0.00138 -0.00241 0.00510
F44 0.00139 0.00280 0.00206
Mo1 0.00279 -0.00158 -0.00036
Mo2 0.76335 -0.00084 0.00861
Mo3 -0.00830 0.00142 -0.00074
Mo4 -0.00903 -0.00101 -0.00307
Mo5 -0.01576 -0.00238 0.00142
Mo6 0.00450 0.00495 0.00208
Hf1 -0.01916 -0.00005 0.00160
Hf2 0.00210 0.00055 -0.00146

Mo2 moved by -0.00002 0.01500 0.00000
F1 0.00437 -0.00777 0.00405
F2 0.00249 0.00157 0.00281
F3 -0.00799 -0.00360 -0.00878
F4 -0.00054 0.00215 -0.00021
F5 0.00160 -0.00034 -0.00407
F6 -0.13115 0.30612 0.09553
F7 0.00174 -0.01059 -0.00377
F8 -0.00513 -0.00170 -0.00572
F9 -0.00279 0.00633 0.00337
F10 0.00008 -0.00363 0.00066
F11 -0.00895 -0.01616 0.01281
F12 -0.00610 -0.00804 0.00142
F13 0.00703 -0.00791 0.00781
F14 0.00399 0.00271 0.00497
F15 -0.11679 0.27588 0.07383
F16 -0.00537 -0.00486 -0.00680
F17 0.00524 -0.01535 -0.00229
F18 -0.00104 -0.00433 -0.00093
F19 0.06474 0.09868 -0.12209
F20 0.06801 0.04546 0.04506
F21 0.00340 -0.00920 -0.00310
F22 -0.00369 -0.00374 -0.00375
F23 0.05653 0.04059 0.03748
F24 0.06239 0.08951 -0.12205
F25 0.00355 -0.01360 -0.00733
F26 0.00446 -0.01351 0.00386
F27 0.00105 -0.00032 -0.00473
F28 0.00237 0.00201 -0.00728
F29 0.00020 0.00022 -0.00003
F30 -0.00017 -0.00002 0.00135
F31 0.00253 -0.00141 -0.00676
F32 0.00260 -0.00759 -0.00327
F33 0.00301 0.00579 -0.00848
F34 0.00150 0.00294 0.00058
F35 -0.00721 -0.01404 0.01364
F36 0.00121 -0.00660 0.00274
F37 -0.00158 0.00464 0.00363
F38 -0.00182 -0.00135 0.00520
F39 0.00171 -0.00406 0.00521
F40 -0.00469 -0.00822 0.01123
F41 -0.00025 0.00120 0.00384
F42 -0.00107 0.00170 0.00114
F43 -0.00388 -0.01495 0.00809
F44 0.00517 -0.00876 0.00290
Mo1 0.00097 0.03759 0.02617
Mo2 -0.00025 -0.87092 -0.00012
Mo3 -0.00007 -0.01809 0.00366
Mo4 0.00359 0.01421 0.03659
Mo5 -0.00138 0.05730 -0.03589
Mo6 -0.00141 -0.00933 -0.02251
Hf1 -0.00194 0.05334 -0.03409
Hf2 -0.00034 0.04010 -0.00560

Mo2 moved by 0.00002 -0.01500 0.00000
F1 -0.00528 0.01126 -0.00306
F2 -0.00347 -0.00105 -0.00433
F3 0.00877 0.00365 0.00943
F4 0.00016 -0.00068 0.00065
F5 -0.00174 -0.00004 0.00616
F6 0.11885 -0.28517 -0.08685
F7 -0.00654 0.01671 0.00697
F8 0.00360 0.00172 0.00481
F9 0.00297 -0.00855 -0.00343
F10 0.00375 0.00570 -0.00670
F11 0.00530 0.01420 -0.00690
F12 0.00375 0.00990 -0.00902
F13 -0.00232 0.00172 -0.01114
F14 -0.00459 -0.00232 -0.00603
F15 0.12979 -0.29622 -0.08176
F16 0.00574 0.00617 0.00724
F17 -0.00570 0.01513 0.00171
F18 0.00085 0.00542 0.00005
F19 -0.06705 -0.09717 0.12482
F20 -0.07027 -0.04763 -0.04667
F21 -0.00358 0.01143 0.00319
F22 0.00495 0.00332 0.00512
F23 -0.05295 -0.03885 -0.03518
F24 -0.06054 -0.09026 0.11905
F25 -0.00314 0.01212 0.00694
F26 -0.00677 0.00772 -0.00796
F27 -0.00137 0.00105 0.00519
F28 -0.00243 -0.00210 0.00680
F29 -0.00059 -0.00148 -0.00037
F30 0.00034 -0.00107 -0.00048
F31 -0.00247 0.00058 0.00829
F32 -0.00284 0.00649 0.00341
F33 -0.00288 -0.00544 0.00640
F34 -0.00283 -0.00254 -0.00200
F35 0.00788 0.01530 -0.01563
F36 -0.00065 0.00615 -0.00171
F37 0.00203 -0.00439 -0.00304
F38 0.00143 0.00062 -0.00611
F39 -0.00069 0.00357 -0.00361
F40 0.00510 0.00897 -0.01025
F41 -0.00057 -0.00261 -0.00167
F42 0.00200 -0.00514 -0.00205
F43 0.00623 0.01315 -0.00057
F44 -0.00290 0.01459 0.00113
Mo1 -0.00311 -0.03834 -0.03011
Mo2 -0.00091 0.86695 0.00074
Mo3 0.00224 0.01889 0.00035
Mo4 -0.00272 -0.00993 -0.03984
Mo5 -0.00018 -0.06336 0.03429
Mo6 0.00302 0.01547 0.02374
Hf1 0.00000 -0.05479 0.03543
Hf2 0.00222 -0.03878 0.00458

Mo2 moved by -0.00009 -0.00547 0.01397
F1 -0.00800 0.02149 0.00358
F2 -0.00571 0.00017 -0.00824
F3 -0.00270 -0.00410 -0.00267
F4 0.00243 -0.00655 -0.00463
F5 0.00011 -0.00133 0.00003
F6 0.00626 -0.02275 0.02145
F7 -0.00417 0.00752 0.00589
F8 -0.00373 -0.00264 -0.00391
F9 0.00194 -0.00325 -0.00677
F10 0.00313 0.00179 -0.00780
F11 -0.00035 0.00352 0.01490
F12 0.00116 0.00623 -0.00701
F13 -0.00455 0.01758 -0.00002
F14 -0.00612 -0.00015 -0.01031
F15 0.01228 -0.03626 0.01816
F16 0.00134 0.00035 0.00179
F17 -0.00402 0.01051 0.00290
F18 -0.00059 0.00057 0.00151
F19 -0.13528 -0.15030 0.27415
F20 0.12066 0.02454 0.10205
F21 0.00015 0.00037 -0.00122
F22 -0.00033 -0.00116 -0.00072
F23 0.12917 0.02013 0.11391
F24 -0.12702 -0.14085 0.27842
F25 0.00231 -0.00750 -0.00098
F26 -0.00381 0.00782 -0.00509
F27 0.00490 -0.01334 -0.00579
F28 0.00108 -0.00052 -0.00371
F29 -0.00607 -0.00249 -0.00808
F30 0.00452 0.00477 -0.01222
F31 -0.00165 -0.00394 0.00434
F32 0.00219 -0.00740 -0.00261
F33 0.00449 0.00052 -0.01317
F34 -0.01109 -0.00308 -0.01294
F35 0.00200 0.00512 0.00249
F36 0.00385 0.00437 0.00445
F37 -0.00061 0.00328 -0.00369
F38 0.00495 0.00697 -0.01488
F39 0.00351 0.00554 0.00102
F40 0.00307 0.00601 -0.00532
F41 0.00450 0.00672 -0.01723
F42 0.00174 -0.00361 -0.00485
F43 0.00535 0.00654 0.00552
F44 -0.00121 0.01057 0.00363
Mo1 -0.00317 0.00927 -0.00119
Mo2 0.00019 0.31502 -0.80884
Mo3 0.00352 0.00934 0.05910
Mo4 0.00048 0.03338 0.01320
Mo5 -0.00175 -0.05603 -0.00898
Mo6 0.00101 -0.01262 0.06018
Hf1 -0.00241 -0.05288 -0.01102
Hf2 0.00200 -0.01722 0.00124

Mo2 moved by 0.00009 0.00547 -0.01397
F1 0.00715 -0.01824 -0.00270
F2 0.00471 0.00034 0.00670
F3 0.00354 0.00414 0.00338
F4 -0.00283 0.00808 0.00510
F5 -0.00023 0.00097 0.00201
F6 -0.00435 0.01853 -0.02299
F7 -0.00064 -0.00136 -0.00265
F8 0.00222 0.00265 0.00301
F9 -0.00178 0.00104 0.00675
F10 0.00069 0.00028 0.00183
F11 -0.00350 -0.00565 -0.00883
F12 -0.00351 -0.00438 -0.00054
F13 0.00916 -0.02356 -0.00318
F14 0.00551 0.00055 0.00921
F15 -0.01358 0.04089 -0.01817
F16 -0.00101 0.00091 -0.00142
F17 0.00357 -0.01078 -0.00352
F18 0.00042 0.00054 -0.00244
F19 0.12151 0.13830 -0.25534
F20 -0.11859 -0.02272 -0.10343
F21 -0.00034 0.00186 0.00129
F22 0.00158 0.00075 0.00206
F23 -0.13141 -0.02219 -0.11264
F24 0.14127 0.15360 -0.30048
F25 -0.00192 0.00599 0.00049
F26 0.00153 -0.01361 0.00107
F27 -0.00518 0.01391 0.00625
F28 -0.00115 0.00041 0.00325
F29 0.00572 0.00126 0.00772
F30 -0.00435 -0.00586 0.01312
F31 0.00168 0.00309 -0.00272
F32 -0.00242 0.00629 0.00276
F33 -0.00438 -0.00009 0.01115
F34 0.00990 0.00353 0.01167
F35 -0.00119 -0.00370 -0.00471
F36 -0.00336 -0.00479 -0.00351
F37 0.00106 -0.00302 0.00428
F38 -0.00534 -0.00773 0.01398
F39 -0.00255 -0.00610 0.00052
F40 -0.00264 -0.00526 0.00624
F41 -0.00530 -0.00808 0.01922
F42 -0.00078 0.00013 0.00391
F43 -0.00300 -0.00839 0.00206
F44 0.00350 -0.00475 0.00043
Mo1 0.00103 -0.00999 -0.00250
Mo2 -0.00061 -0.31898 0.81567
Mo3 -0.00144 -0.00871 -0.05544
Mo4 0.00034 -0.02893 -0.01663
Mo5 0.00015 0.05006 0.00796
Mo6 0.00057 0.01874 -0.05873
Hf1 0.00058 0.05149 0.01190
Hf2 -0.00010 0.01855 -0.00242

Mo5 moved by 0.01500 0.00000 0.00002
F1 0.07660 -0.12023 -0.04127
F2 -0.00301 -0.00003 -0.00486
F3 0.00165 0.00044 0.00175
F4 0.00016 0.00037 0.00018
F5 -0.00055 -0.00013 0.00115
F6 -0.00317 0.00493 -0.00060
F7 -0.00733 0.00447 0.00317
F8 -0.00058 0.00008 -0.00033
F9 0.00212 -0.00362 -0.00055
F10 0.00163 0.00087 -0.00292
F11 -0.00176 -0.00100 0.00316
F12 -0.00109 0.00060 -0.00364
F13 0.00257 -0.00334 -0.00178
F14 -0.00064 0.00024 -0.00085
F15 -0.00040 0.00079 -0.00001
F16 -0.00226 0.00122 -0.00141
F17 0.07387 -0.11465 -0.03742
F18 -0.00353 -0.00373 0.00292
F19 -0.00052 0.00038 -0.00069
F20 -0.00293 -0.00152 -0.00100
F21 -0.00355 0.00655 -0.00049
F22 -0.00172 -0.00159 0.00001
F23 -0.00186 0.00068 -0.00121
F24 -0.00350 -0.00408 0.00354
F25 -0.00034 -0.00047 -0.00018
F26 -0.00144 -0.00317 -0.00210
F27 -0.00011 0.00082 0.00040
F28 0.00027 0.00008 -0.00036
F29 -0.00002 -0.00064 -0.00005
F30 0.00029 -0.00067 0.00048
F31 0.00179 0.00114 -0.00143
F32 0.00014 -0.00058 0.00000
F33 0.00020 0.00006 -0.00084
F34 0.00072 0.00104 0.00072
F35 0.07033 0.06075 -0.10379
F36 0.23129 0.06243 0.14962
F37 -0.00033 0.00029 0.00045
F38 -0.00294 -0.00065 0.00147
F39 0.22519 0.05582 0.13806
F40 0.07071 0.06024 -0.10813
F41 -0.00104 -0.00054 0.00106
F42 -0.00106 -0.00007 0.00076
F43 0.00090 -0.00010 0.00530
F44 0.00277 -0.00074 0.00043
Mo1 0.01330 -0.00125 -0.00314
Mo2 0.01454 -0.00287 0.00048
Mo3 -0.00298 0.00161 0.00004
Mo4 -0.00326 -0.00003 -0.00226
Mo5 -0.75295 -0.00543 0.00189
Mo6 0.01015 0.00182 0.00298
Hf1 -0.00327 0.00005 -0.00068
Hf2 0.00691 0.00339 0.00200

Mo5 moved by -0.01500 0.00000 -0.00002
F1 -0.07851 0.12042 0.04112
F2 0.00199 0.00054 0.00333
F3 -0.00084 -0.00040 -0.00108
F4 -0.00055 0.00113 0.00028
F5 0.00042 -0.00024 0.00093
F6 0.00348 -0.00554 0.00014
F7 0.00252 0.00165 0.00005
F8 -0.00094 -0.00008 -0.00058
F9 -0.00193 0.00134 0.00046
F10 0.00220 0.00119 -0.00308
F11 -0.00205 -0.00106 0.00286
F12 -0.00126 0.00124 -0.00393
F13 0.00218 -0.00281 -0.00150
F14 0.00005 0.00016 -0.00018
F15 0.00063 0.00035 -0.00013
F16 0.00259 0.00004 0.00179
F17 -0.07325 0.11723 0.03774
F18 0.00336 0.00480 -0.00382
F19 0.00049 0.00048 -0.00093
F20 0.00212 0.00150 0.00033
F21 0.00336 -0.00436 0.00057
F22 0.00298 0.00118 0.00135
F23 0.00341 -0.00068 0.00213
F24 0.00355 0.00422 -0.00309
F25 0.00074 -0.00104 -0.00028
F26 -0.00086 -0.00263 -0.00195
F27 -0.00019 -0.00016 0.00007
F28 -0.00032 -0.00018 -0.00012
F29 -0.00035 -0.00061 -0.00032
F30 -0.00013 -0.00044 0.00045
F31 -0.00177 -0.00199 0.00307
F32 -0.00037 -0.00056 0.00013
F33 -0.00008 0.00031 -0.00121
F34 -0.00199 -0.00062 -0.00206
F35 -0.06820 -0.06054 0.10367
F36 -0.21478 -0.05717 -0.13525
F37 0.00077 -0.00002 0.00015
F38 0.00255 -0.00009 -0.00236
F39 -0.24123 -0.06190 -0.15027
F40 -0.07162 -0.05819 0.10674
F41 0.00024 -0.00083 0.00107
F42 0.00199 -0.00337 -0.00166
F43 0.00146 -0.00175 0.00226
F44 -0.00045 0.00657 0.00365
Mo1 -0.01543 0.00058 -0.00068
Mo2 -0.01541 -0.00165 0.00288
Mo3 0.00508 -0.00081 0.00374
Mo4 0.00414 0.00448 -0.00109
Mo5 0.75234 -0.00048 -0.00232
Mo6 -0.00852 0.00426 -0.00172
Hf1 0.00139 -0.00143 0.00181
Hf2 -0.00505 -0.00201 -0.00312

Mo5 moved by -0.00002 0.01500 0.00000
F1 -0.12435 0.27731 0.08249
F2 0.00187 0.00318 0.00068
F3 0.00426 0.00248 0.00513
F4 0.00323 -0.01017 -0.00257
F5 -0.00499 -0.00861 0.01170
F6 0.00457 -0.01022 0.00294
F7 -0.00104 0.00604 -0.00550
F8 0.00201 0.00116 0.00305
F9 0.00374 -0.01456 -0.00792
F10 0.00418 0.00251 -0.00915
F11 -0.00260 -0.00817 0.00164
F12 -0.00291 -0.00168 -0.00763
F13 0.00572 -0.01228 -0.00355
F14 0.00016 0.00117 -0.00029
F15 0.00594 -0.01569 -0.00164
F16 0.00143 -0.00575 0.00271
F17 -0.13463 0.30157 0.09049
F18 -0.00785 -0.01368 0.01381
F19 -0.00512 -0.00876 0.00926
F20 0.00041 -0.00383 0.00364
F21 0.00488 -0.00948 0.00360
F22 0.00175 -0.00418 0.00501
F23 0.00235 -0.00617 0.00313
F24 -0.00733 -0.01338 0.01392
F25 0.00543 -0.01671 -0.00186
F26 -0.00112 -0.00751 -0.00517
F27 -0.00201 0.00513 0.00359
F28 -0.00163 -0.00092 0.00520
F29 -0.00415 -0.00411 -0.00458
F30 0.00152 -0.00065 -0.00424
F31 0.00037 0.00191 0.00313
F32 -0.00158 0.00268 0.00119
F33 -0.00090 -0.00466 -0.00142
F34 -0.00575 -0.00513 -0.00696
F35 0.06722 0.10723 -0.13428
F36 0.06702 0.04695 0.04497
F37 -0.00014 0.00177 -0.00003
F38 0.00289 0.00555 -0.00818
F39 0.06341 0.04576 0.04094
F40 0.06356 0.09609 -0.12484
F41 -0.00054 -0.00006 0.00202
F42 -0.00269 0.00602 0.00319
F43 -0.00121 -0.00782 -0.00321
F44 -0.00238 -0.00330 -0.00746
Mo1 -0.00170 0.06120 -0.03643
Mo2 -0.00105 0.05808 -0.03155
Mo3 0.00225 0.03951 0.02878
Mo4 -0.00141 -0.01017 -0.02342
Mo5 -0.00132 -0.88516 0.00291
Mo6 -0.00042 -0.01678 0.00169
Hf1 -0.00072 0.03146 0.01377
Hf2 0.00133 0.00485 0.02732

Mo5 moved by 0.00002 -0.01500 0.00000
F1 0.13630 -0.29435 -0.09015
F2 -0.00291 -0.00266 -0.00228
F3 -0.00344 -0.00245 -0.00447
F4 -0.00362 0.01165 0.00304
F5 0.00486 0.00825 -0.00961
F6 -0.00429 0.00955 -0.00345
F7 -0.00380 0.00018 0.00875
F8 -0.00352 -0.00116 -0.00395
F9 -0.00352 0.01234 0.00792
F10 -0.00036 -0.00044 0.00315
F11 -0.00120 0.00612 0.00433
F12 0.00056 0.00354 0.00006
F13 -0.00097 0.00613 0.00024
F14 -0.00077 -0.00078 -0.00077
F15 -0.00570 0.01679 0.00148
F16 -0.00104 0.00700 -0.00227
F17 0.12138 -0.28069 -0.08250
F18 0.00757 0.01467 -0.01461
F19 0.00510 0.00960 -0.01090
F20 -0.00121 0.00380 -0.00433
F21 -0.00504 0.01175 -0.00345
F22 -0.00048 0.00377 -0.00363
F23 -0.00086 0.00618 -0.00226
F24 0.00749 0.01359 -0.01356
F25 -0.00504 0.01525 0.00142
F26 -0.00120 0.00172 0.00110
F27 0.00172 -0.00448 -0.00313
F28 0.00157 0.00083 -0.00566
F29 0.00379 0.00286 0.00422
F30 -0.00137 -0.00047 0.00519
F31 -0.00036 -0.00278 -0.00147
F32 0.00134 -0.00380 -0.00104
F33 0.00100 0.00501 -0.00059
F34 0.00449 0.00557 0.00565
F35 -0.06890 -0.10556 0.13716
F36 -0.06785 -0.04942 -0.04490
F37 0.00060 -0.00154 0.00062
F38 -0.00326 -0.00631 0.00722
F39 -0.06072 -0.04442 -0.03826
F40 -0.06110 -0.09590 0.12176
F41 -0.00024 -0.00130 0.00007
F42 0.00362 -0.00944 -0.00410
F43 0.00358 0.00598 0.01073
F44 0.00463 0.00914 0.01146
Mo1 -0.00042 -0.06192 0.03237
Mo2 0.00017 -0.06258 0.03511
Mo3 -0.00012 -0.03870 -0.02513
Mo4 0.00229 0.01462 0.02001
Mo5 -0.00027 0.87884 -0.00544
Mo6 0.00205 0.02290 -0.00016
Hf1 -0.00117 -0.03284 -0.01254
Hf2 0.00058 -0.00360 -0.02843

Mo5 moved by -0.00009 -0.00547 0.01397
F1 0.00418 -0.02068 0.02333
F2 -0.01099 -0.00293 -0.01308
F3 -0.00491 -0.00015 -0.00838
F4 0.00005 -0.00019 -0.00089
F5 0.00272 0.00517 -0.00456
F6 -0.00711 0.01975 0.00312
F7 0.00312 -0.01186 -0.00817
F8 -0.00590 0.00016 -0.00800
F9 0.00249 -0.00833 -0.00101
F10 0.00339 0.00058 -0.00836
F11 -0.00237 0.00058 0.00643
F12 -0.00360 -0.00290 -0.00576
F13 0.00291 -0.00366 -0.00529
F14 -0.00621 -0.00196 -0.00840
F15 -0.00405 0.01199 0.00279
F16 0.00370 0.00505 0.00429
F17 0.00856 -0.02867 0.01938
F18 0.00118 0.00472 0.00353
F19 0.00305 0.00664 -0.00671
F20 0.00337 0.00632 0.00043
F21 -0.00725 0.02138 0.00317
F22 0.00377 0.00569 0.00102
F23 0.00431 0.00430 0.00442
F24 0.00137 0.00445 0.00393
F25 -0.00332 0.01024 0.00274
F26 -0.00010 -0.00742 -0.00404
F27 -0.00101 0.00367 -0.00366
F28 0.00518 0.00709 -0.01460
F29 -0.00121 -0.00172 -0.00160
F30 0.00015 -0.00195 -0.00020
F31 0.00588 0.00691 -0.01814
F32 0.00081 -0.00182 -0.00426
F33 -0.00067 -0.00026 0.00160
F34 0.00042 -0.00024 0.00091
F35 -0.13695 -0.16801 0.29392
F36 0.12181 0.02403 0.10761
F37 0.00297 -0.00684 -0.00481
F38 0.00402 0.00013 -0.01245
F39 0.11986 0.01974 0.10599
F40 -0.12387 -0.14459 0.27139
F41 0.00389 0.00524 -0.01160
F42 0.00252 -0.00400 -0.00737
F43 0.00018 -0.00345 0.00598
F44 0.00261 -0.00362 0.00176
Mo1 -0.00230 -0.05363 -0.01092
Mo2 -0.00221 -0.05695 -0.00760
Mo3 -0.00098 0.01163 0.00169
Mo4 -0.00028 -0.01478 0.05736
Mo5 0.00806 0.32365 -0.82132
Mo6 0.00326 0.01109 0.05846
Hf1 -0.00177 0.00441 0.00087
Hf2 -0.00280 0.02607 0.01511

Mo5 moved by 0.00009 0.00547 -0.01397
F1 -0.00684 0.02768 -0.02151
F2 0.01010 0.00349 0.01163
F3 0.00571 0.00020 0.00900
F4 -0.00044 0.00167 0.00133
F5 -0.00283 -0.00552 0.00658
F6 0.00733 -0.02022 -0.00352
F7 -0.00791 0.01788 0.01140
F8 0.00437 -0.00017 0.00708
F9 -0.00229 0.00607 0.00091
F10 0.00042 0.00147 0.00238
F11 -0.00144 -0.00264 -0.00041
F12 0.00124 0.00474 -0.00179
F13 0.00183 -0.00247 0.00203
F14 0.00563 0.00237 0.00736
F15 0.00429 -0.01086 -0.00292
F16 -0.00337 -0.00378 -0.00392
F17 -0.00734 0.02479 -0.02076
F18 -0.00133 -0.00357 -0.00454
F19 -0.00310 -0.00580 0.00514
F20 -0.00412 -0.00629 -0.00107
F21 0.00713 -0.01930 -0.00314
F22 -0.00256 -0.00615 0.00029
F23 -0.00275 -0.00431 -0.00349
F24 -0.00134 -0.00437 -0.00336
F25 0.00372 -0.01173 -0.00320
F26 -0.00219 0.00161 0.00000
F27 0.00071 -0.00301 0.00413
F28 -0.00524 -0.00721 0.01414
F29 0.00084 0.00047 0.00122
F30 0.00002 0.00085 0.00110
F31 -0.00585 -0.00773 0.01960
F32 -0.00103 0.00066 0.00439
F33 0.00079 0.00064 -0.00366
F34 -0.00171 0.00065 -0.00227
F35 0.12405 0.15505 -0.27406
F36 -0.11812 -0.02254 -0.10715
F37 -0.00253 0.00713 0.00542
F38 -0.00441 -0.00080 0.01154
F39 -0.12189 -0.02211 -0.10375
F40 0.13816 0.15854 -0.29241
F41 -0.00468 -0.00659 0.01371
F42 -0.00160 0.00059 0.00649
F43 0.00218 0.00161 0.00160
F44 -0.00030 0.00944 0.00233
Mo1 0.00016 0.05294 0.00740
Mo2 0.00136 0.05242 0.01063
Mo3 0.00309 -0.01080 0.00219
Mo4 0.00112 0.01920 -0.06051
Mo5 -0.00992 -0.32857 0.81977
Mo6 -0.00172 -0.00513 -0.05724
Hf1 -0.00011 -0.00582 0.00019
Hf2 0.00467 -0.02461 -0.01631

Hf1 moved by 0.01500 0.00000 0.00002
F1 -0.00029 0.00158 0.00046
F2 -0.00027 0.00028 -0.00034
F3 0.00058 0.00016 0.00039
F4 -0.00007 0.00067 0.00039
F5 -0.00074 -0.00027 0.00181
F6 -0.00053 -0.00022 -0.00008
F7 -0.00707 0.00440 0.00610
F8 -0.00052 0.00018 -0.00031
F9 0.00040 -0.00161 -0.00005
F10 -0.00270 0.00330 0.00111
F11 0.07316 0.05033 -0.13119
F12 -0.00249 -0.00273 -0.01307
F13 0.07755 -0.12887 -0.06241
F14 -0.00108 -0.00102 -0.00162
F15 -0.00520 0.00858 -0.00177
F16 -0.00058 0.00076 -0.00135
F17 0.00080 -0.00141 -0.00084
F18 -0.00199 0.00066 0.00116
F19 -0.00540 -0.00656 0.00351
F20 -0.00332 0.00056 -0.00220
F21 -0.00080 0.00214 0.00059
F22 0.00088 0.00010 0.00103
F23 -0.00210 -0.00163 -0.00048
F24 -0.00062 0.00011 0.00038
F25 -0.00105 0.00082 0.00101
F26 0.09841 0.00771 0.07736
F27 -0.00026 0.00098 0.00033
F28 0.00002 0.00011 -0.00019
F29 0.00062 -0.00052 0.00095
F30 0.00103 -0.00016 -0.00058
F31 0.00051 0.00050 -0.00013
F32 0.00018 -0.00131 0.00011
F33 0.00007 -0.00015 -0.00058
F34 -0.00051 0.00011 -0.00050
F35 0.00048 0.00070 -0.00101
F36 0.00101 0.00039 0.00135
F37 -0.00164 0.00109 0.00154
F38 -0.00089 -0.00071 0.00052
F39 0.00066 -0.00021 0.00092
F40 0.00036 0.00049 0.00048
F41 -0.00168 -0.00101 0.00307
F42 -0.00021 -0.00111 0.00005
F43 0.09220 0.04068 0.06458
F44 -0.00011 -0.00101 -0.00724
Mo1 0.00483 -0.00333 -0.00459
Mo2 0.01778 -0.00314 -0.00028
Mo3 -0.00117 0.00099 0.00043
Mo4 -0.00073 0.00088 -0.00103
Mo5 -0.00312 -0.00281 -0.00149
Mo6 0.00678 0.00350 -0.00314
Hf1 -0.43985 0.03510 0.08683
Hf2 0.10859 -0.00803 -0.02002

Hf1 moved by -0.01500 0.00000 -0.00002
F1 -0.00066 0.00188 0.00048
F2 -0.00071 0.00024 -0.00119
F3 0.00024 -0.00011 0.00029
F4 -0.00032 0.00083 0.00006
F5 0.00062 -0.00009 0.00024
F6 0.00082 -0.00044 -0.00036
F7 0.00224 0.00183 -0.00285
F8 -0.00101 -0.00017 -0.00061
F9 -0.00020 -0.00065 -0.00003
F10 0.00655 -0.00118 -0.00718
F11 -0.07689 -0.05093 0.13332
F12 0.00008 0.00441 0.00561
F13 -0.07290 0.12646 0.06096
F14 0.00052 0.00141 0.00060
F15 0.00545 -0.00758 0.00169
F16 0.00089 0.00049 0.00173
F17 -0.00126 0.00116 0.00025
F18 0.00181 0.00044 -0.00206
F19 0.00535 0.00726 -0.00508
F20 0.00248 -0.00060 0.00151
F21 0.00062 0.00011 -0.00052
F22 0.00037 -0.00051 0.00032
F23 0.00368 0.00164 0.00141
F24 0.00068 -0.00001 0.00011
F25 0.00146 -0.00234 -0.00148
F26 -0.09198 -0.01441 -0.07464
F27 -0.00004 -0.00029 0.00015
F28 -0.00007 -0.00019 -0.00031
F29 -0.00099 -0.00073 -0.00133
F30 -0.00086 -0.00094 0.00148
F31 -0.00048 -0.00133 0.00173
F32 -0.00041 0.00021 0.00002
F33 0.00006 0.00054 -0.00150
F34 -0.00078 0.00029 -0.00087
F35 0.00030 0.00069 -0.00111
F36 -0.00049 -0.00080 -0.00037
F37 0.00208 -0.00085 -0.00095
F38 0.00049 -0.00003 -0.00144
F39 0.00036 -0.00029 0.00066
F40 0.00004 0.00025 0.00049
F41 0.00086 -0.00038 -0.00092
F42 0.00115 -0.00234 -0.00097
F43 -0.09859 -0.04783 -0.06134
F44 0.00245 0.00663 0.01133
Mo1 -0.00696 0.00262 0.00081
Mo2 -0.01864 -0.00119 0.00354
Mo3 0.00330 -0.00023 0.00344
Mo4 0.00159 0.00343 -0.00226
Mo5 0.00155 -0.00331 0.00012
Mo6 -0.00520 0.00265 0.00441
Hf1 0.43797 -0.03374 -0.08680
Hf2 -0.10670 0.00804 0.01943

Hf1 moved by -0.00002 0.01500 0.00000
F1 0.00258 -0.00664 -0.00175
F2 -0.00371 -0.00083 -0.00453
F3 -0.00162 -0.00394 -0.00117
F4 -0.00152 0.00392 0.00271
F5 -0.00005 0.00043 0.00080
F6 0.00498 -0.01363 -0.00171
F7 -0.00093 -0.01069 0.00018
F8 -0.00149 -0.00270 -0.00044
F9 -0.00129 0.00202 0.00171
F10 -0.00234 -0.00525 0.01381
F11 0.04903 0.06363 -0.09976
F12 0.00840 0.03836 -0.02799
F13 -0.13581 0.27460 0.11545
F14 -0.00688 -0.00183 -0.00790
F15 0.00649 -0.01005 0.00497
F16 0.00062 0.00274 -0.00039
F17 0.00336 -0.01117 -0.00607
F18 0.00242 0.00483 -0.00762
F19 -0.01051 -0.01583 0.01382
F20 0.00039 -0.00531 0.00161
F21 -0.00012 0.00133 -0.00062
F22 0.00045 0.00037 0.00006
F23 0.00321 -0.00251 0.00530
F24 -0.00473 -0.00766 0.01063
F25 -0.00198 0.00524 0.00202
F26 -0.02793 0.04067 -0.01431
F27 0.00376 -0.01106 -0.00296
F28 -0.00154 -0.00398 0.00261
F29 0.00357 0.00106 0.00486
F30 -0.00082 0.00006 0.00499
F31 -0.00339 -0.00880 0.00673
F32 0.00348 -0.01082 0.00016
F33 -0.00170 -0.00083 0.00467
F34 0.00228 0.00139 0.00293
F35 -0.00079 -0.00405 -0.00002
F36 -0.00387 -0.00487 -0.00451
F37 0.00059 0.00197 -0.00234
F38 0.00159 0.00145 -0.00571
F39 -0.00255 -0.00310 -0.00226
F40 0.00107 -0.00033 -0.00252
F41 0.00177 -0.00032 -0.00570
F42 0.00240 -0.00636 -0.00314
F43 0.07310 0.06592 0.03460
F44 0.00513 0.05368 0.02224
Mo1 -0.00101 -0.01409 0.00452
Mo2 -0.00112 0.05185 -0.03344
Mo3 -0.00012 -0.00829 -0.02138
Mo4 0.00054 0.04161 -0.00531
Mo5 -0.00008 0.02910 0.01736
Mo6 0.00345 0.00719 0.02956
Hf1 0.04036 -0.54593 0.00880
Hf2 -0.00720 0.02744 -0.05355

Hf1 moved by 0.00002 -0.01500 0.00000
F1 -0.00352 0.01009 0.00270
F2 0.00273 0.00136 0.00300
F3 0.00243 0.00398 0.00183
F4 0.00112 -0.00242 -0.00226
F5 -0.00006 -0.00079 0.00120
F6 -0.00468 0.01300 0.00129
F7 -0.00374 0.01675 0.00298
F8 -0.00005 0.00270 -0.00051
F9 0.00148 -0.00425 -0.00177
F10 0.00612 0.00726 -0.01984
F11 -0.05215 -0.06629 0.10407
F12 -0.01160 -0.03721 0.02203
F13 0.12981 -0.26511 -0.10942
F14 0.00625 0.00224 0.00682
F15 -0.00618 0.01123 -0.00497
F16 -0.00034 -0.00150 0.00070
F17 -0.00381 0.01096 0.00554
F18 -0.00259 -0.00377 0.00669
F19 0.01022 0.01644 -0.01524
F20 -0.00113 0.00525 -0.00221
F21 -0.00005 0.00086 0.00067
F22 0.00077 -0.00079 0.00126
F23 -0.00163 0.00254 -0.00433
F24 0.00477 0.00776 -0.01011
F25 0.00239 -0.00677 -0.00250
F26 0.02527 -0.04635 0.01002
F27 -0.00405 0.01169 0.00340
F28 0.00150 0.00391 -0.00314
F29 -0.00394 -0.00231 -0.00524
F30 0.00097 -0.00119 -0.00405
F31 0.00344 0.00803 -0.00518
F32 -0.00371 0.00972 -0.00005
F33 0.00182 0.00122 -0.00672
F34 -0.00355 -0.00097 -0.00427
F35 0.00156 0.00542 -0.00206
F36 0.00440 0.00447 0.00553
F37 -0.00016 -0.00163 0.00295
F38 -0.00198 -0.00218 0.00479
F39 0.00358 0.00260 0.00386
F40 -0.00068 0.00105 0.00352
F41 -0.00255 -0.00104 0.00777
F42 -0.00146 0.00294 0.00222
F43 -0.07359 -0.06806 -0.02804
F44 -0.00041 -0.05342 -0.01923
Mo1 -0.00109 0.01348 -0.00805
Mo2 0.00025 -0.05628 0.03629
Mo3 0.00226 0.00905 0.02513
Mo4 0.00030 -0.03727 0.00219
Mo5 -0.00150 -0.03521 -0.01886
Mo6 -0.00183 -0.00126 -0.02823
Hf1 -0.03052 0.53548 -0.01506
Hf2 0.00907 -0.02537 0.05293

Hf1 moved by -0.00009 -0.00547 0.01397
F1 -0.00087 0.00286 -0.00007
F2 -0.00319 -0.00204 -0.00379
F3 0.00179 0.00202 0.00179
F4 -0.00082 0.00352 -0.00260
F5 0.00313 0.00291 -0.00771
F6 -0.00367 0.00998 0.00300
F7 -0.00738 0.01697 0.01225
F8 -0.00111 0.00118 -0.00148
F9 0.00070 -0.00157 -0.00322
F10 0.00092 0.00882 -0.00586
F11 -0.14430 -0.11901 0.29213
F12 0.00775 -0.01064 0.05294
F13 -0.01137 0.00602 0.02770
F14 -0.00422 -0.00388 -0.00425
F15 -0.00987 0.02335 0.00226
F16 -0.00869 -0.00288 -0.00966
F17 0.00053 -0.00277 0.00025
F18 0.00233 -0.00055 -0.00669
F19 0.00190 0.00524 0.00378
F20 0.00387 0.00397 0.00412
F21 0.00221 -0.00531 -0.00400
F22 -0.00401 -0.00212 -0.00483
F23 0.00349 0.00522 0.00092
F24 0.00281 0.00549 -0.00494
F25 0.00194 -0.00411 -0.00543
F26 0.08368 -0.01284 0.08417
F27 -0.00153 0.00404 0.00204
F28 0.00099 0.00147 -0.00292
F29 -0.00451 -0.00052 -0.00747
F30 0.00459 0.00537 -0.01409
F31 0.00110 0.00320 -0.00041
F32 -0.00283 0.00749 -0.00004
F33 0.00436 0.00594 -0.01271
F34 -0.00453 0.00027 -0.00640
F35 0.00042 0.00174 -0.00040
F36 0.00168 0.00049 0.00230
F37 0.00399 -0.00997 -0.00471
F38 0.00089 -0.00030 -0.00387
F39 0.00017 -0.00045 0.00004
F40 0.00022 -0.00036 0.00001
F41 -0.00144 -0.00342 0.00341
F42 0.00227 -0.00730 -0.00316
F43 0.01046 -0.01366 0.05181
F44 0.01655 -0.02431 0.02544
Mo1 0.00201 0.01281 0.03824
Mo2 -0.00119 -0.05416 -0.00949
Mo3 0.00033 -0.01371 0.04705
Mo4 0.00124 -0.01696 -0.00036
Mo5 -0.00221 -0.00249 -0.00208
Mo6 0.00213 0.02751 0.01594
Hf1 0.06223 0.20587 -0.47511
Hf2 -0.01499 -0.05840 -0.06382

Hf1 moved by 0.00009 0.00547 -0.01397
F1 -0.00006 0.00056 0.00099
F2 0.00222 0.00256 0.00227
F3 -0.00097 -0.00197 -0.00110
F4 0.00043 -0.00201 0.00306
F5 -0.00326 -0.00327 0.00978
F6 0.00399 -0.01066 -0.00348
F7 0.00260 -0.01090 -0.00899
F8 -0.00041 -0.00116 0.00058
F9 -0.00049 -0.00072 0.00314
F10 0.00276 -0.00676 0.00008
F11 0.15386 0.12518 -0.30699
F12 -0.01237 0.00921 -0.05632
F13 0.01742 -0.01365 -0.03263
F14 0.00365 0.00426 0.00325
F15 0.01033 -0.02257 -0.00245
F16 0.00916 0.00422 0.01017
F17 -0.00096 0.00247 -0.00088
F18 -0.00251 0.00173 0.00575
F19 -0.00190 -0.00435 -0.00558
F20 -0.00473 -0.00400 -0.00485
F21 -0.00241 0.00761 0.00409
F22 0.00529 0.00174 0.00620
F23 -0.00204 -0.00530 -0.00007
F24 -0.00274 -0.00539 0.00536
F25 -0.00158 0.00266 0.00503
F26 -0.08147 0.00716 -0.08663
F27 0.00123 -0.00335 -0.00155
F28 -0.00105 -0.00156 0.00245
F29 0.00414 -0.00073 0.00707
F30 -0.00441 -0.00645 0.01489
F31 -0.00109 -0.00404 0.00204
F32 0.00259 -0.00857 0.00019
F33 -0.00425 -0.00559 0.01068
F34 0.00324 0.00013 0.00504
F35 0.00037 -0.00036 -0.00173
F36 -0.00119 -0.00093 -0.00135
F37 -0.00352 0.01016 0.00531
F38 -0.00130 -0.00046 0.00298
F39 0.00083 -0.00006 0.00152
F40 0.00020 0.00112 0.00093
F41 0.00061 0.00202 -0.00121
F42 -0.00133 0.00386 0.00225
F43 -0.00798 0.01161 -0.04392
F44 -0.01429 0.03060 -0.02167
Mo1 -0.00423 -0.01382 -0.04216
Mo2 0.00034 0.05001 0.01334
Mo3 0.00179 0.01450 -0.04316
Mo4 -0.00037 0.02129 -0.00304
Mo5 0.00062 -0.00352 0.00087
Mo6 -0.00054 -0.02131 -0.01483
Hf1 -0.08119 -0.21109 0.49385
Hf2 0.01690 0.05996 0.06147
```

### The modes' shifts

Each relaxed mode's eigenvector was applied to the two cells' dynamical matrices, which gives its frequency in each to first order and keeps the modes paired. The bulk modulus from the two cells is 0.3684/0.02400 = 15.3 GPa. For the highest mode the slope is (777.88 − 775.96)/0.3684 = 5.21 cm⁻¹ per GPa, and its Grüneisen parameter, the modulus times the slope over the frequency, is 15.3 × 5.21/776.9 = 0.10. An error bar is half the difference between the slopes from squeezing and from stretching, so it holds both the noise and the curvature.

| cm⁻¹ | Symmetry | Squeezed | Stretched | Slope (cm⁻¹ per GPa) | Grüneisen parameter | Kinetic energy and motion |
| --- | --- | --- | --- | --- | --- | --- |
| 29.83 | Au | 30.39 | 29.35 | 2.82 ± 0.13 | 1.45 | Hf 53%, F 34% |
| 33.45 | Au | 34.48 | 32.48 | 5.43 ± 0.02 | 2.49 | F 43%, Hf 29%, Mo 27% |
| 35.70 | Ag | 37.05 | 34.39 | 7.24 ± 0.16 | 3.11 | F 56%, Mo 44% |
| 38.03 | Au | 39.44 | 36.72 | 7.37 ± 0.01 | 2.97 | F 55%, Mo 38% |
| 39.10 | Ag | 40.59 | 37.70 | 7.83 ± 0.06 | 3.07 | F 56%, Mo 43% |
| 40.76 | Au | 42.31 | 39.25 | 8.31 ± 0.18 | 3.13 | F 55%, Mo 41% |
| 41.43 | Ag | 42.98 | 39.95 | 8.23 ± 0.14 | 3.05 | F 55%, Mo 44% |
| 43.13 | Au | 44.71 | 41.66 | 8.26 ± 0.03 | 2.94 | F 42%, Hf 36%, Mo 22% |
| 45.53 | Ag | 46.63 | 44.53 | 5.70 ± 0.03 | 1.92 | Hf 41%, F 37%, Mo 22% |
| 47.38 | Au | 49.10 | 45.77 | 9.03 ± 0.10 | 2.93 | F 57%, Mo 39% |
| 48.59 | Ag | 50.39 | 46.89 | 9.49 ± 0.11 | 3.00 | F 54%, Mo 38% |
| 50.41 | Ag | 52.46 | 48.49 | 10.79 ± 0.09 | 3.29 | F 57%, Mo 43% |
| 56.64 | Au | 58.98 | 54.39 | 12.46 ± 0.23 | 3.38 | F 52%, Mo 33% |
| 60.06 | Ag | 62.39 | 57.83 | 12.39 ± 0.22 | 3.17 | F 48%, Mo 36%, Hf 16% |
| 60.29 | Au | 62.76 | 57.96 | 13.02 ± 0.14 | 3.31 | F 67%, Mo 27% |
| 63.13 | Ag | 65.42 | 60.93 | 12.17 ± 0.22 | 2.96 | F 52%, Mo 37% |
| 63.17 | Au | 65.72 | 60.75 | 13.48 ± 0.15 | 3.28 | F 71%, Mo 24% |
| 63.97 | Ag | 67.10 | 60.97 | 16.63 ± 0.30 | 3.99 | F 54%, Mo 45% |
| 65.81 | Au | 68.47 | 63.26 | 14.13 ± 0.26 | 3.30 | F 62%, Mo 35% |
| 70.82 | Ag | 73.82 | 67.95 | 15.93 ± 0.28 | 3.45 | F 58%, Mo 42% |
| 74.35 | Ag | 77.00 | 71.87 | 13.92 ± 0.11 | 2.87 | F 92% |
| 78.27 | Au | 81.14 | 75.56 | 15.15 ± 0.16 | 2.97 | F 94% |
| 80.07 | Au | 82.81 | 77.48 | 14.48 ± 0.17 | 2.78 | F 96% |
| 82.50 | Ag | 85.32 | 79.86 | 14.82 ± 0.10 | 2.76 | F 96% |
| 82.97 | Au | 86.17 | 79.97 | 16.82 ± 0.15 | 3.11 | F 98% |
| 84.82 | Au | 87.72 | 82.08 | 15.29 ± 0.14 | 2.77 | F 98% |
| 84.82 | Ag | 87.64 | 82.14 | 14.93 ± 0.22 | 2.70 | F 94% |
| 85.99 | Ag | 88.94 | 83.19 | 15.62 ± 0.18 | 2.79 | F 97% |
| 87.11 | Au | 90.04 | 84.38 | 15.35 ± 0.09 | 2.71 | F 98% |
| 89.59 | Au | 92.83 | 86.52 | 17.13 ± 0.21 | 2.93 | F 97% |
| 90.28 | Ag | 93.44 | 87.31 | 16.64 ± 0.18 | 2.83 | F 97% |
| 92.09 | Ag | 95.23 | 89.11 | 16.61 ± 0.20 | 2.77 | F 95% |
| 93.57 | Au | 96.94 | 90.37 | 17.81 ± 0.23 | 2.92 | F 96% |
| 94.70 | Au | 98.04 | 91.53 | 17.66 ± 0.22 | 2.86 | F 96% |
| 96.18 | Ag | 99.39 | 93.14 | 16.97 ± 0.21 | 2.71 | F 96% |
| 96.83 | Ag | 100.24 | 93.62 | 17.96 ± 0.18 | 2.85 | F 97% |
| 98.16 | Ag | 101.28 | 95.19 | 16.52 ± 0.26 | 2.58 | F 98% |
| 117.88 | Au | 120.39 | 115.53 | 13.21 ± 0.09 | 1.72 | F 100% |
| 119.17 | Ag | 121.51 | 116.99 | 12.28 ± 0.03 | 1.58 | F 81%, Hf 16% |
| 122.71 | Au | 124.36 | 121.28 | 8.36 ± 0.29 | 1.05 | F 97% |
| 122.96 | Ag | 124.69 | 121.46 | 8.78 ± 0.29 | 1.10 | F 90% |
| 131.81 | Ag | 134.57 | 129.21 | 14.55 ± 0.09 | 1.69 | F 86% |
| 132.48 | Au | 133.90 | 131.22 | 7.27 ± 0.12 | 0.84 | F 99% |
| 133.78 | Ag | 134.94 | 132.72 | 6.03 ± 0.08 | 0.69 | F 96% |
| 135.11 | Au | 137.61 | 132.80 | 13.05 ± 0.01 | 1.48 | F 98% |
| 136.81 | Ag | 138.54 | 135.17 | 9.16 ± 0.13 | 1.03 | Hf 52%, F 47% |
| 137.81 | Au | 139.65 | 136.10 | 9.63 ± 0.02 | 1.07 | F 99% |
| 139.07 | Ag | 140.66 | 137.61 | 8.28 ± 0.01 | 0.91 | F 98% |
| 141.33 | Au | 143.18 | 139.61 | 9.68 ± 0.02 | 1.05 | F 99% |
| 142.32 | Ag | 144.23 | 140.55 | 9.99 ± 0.03 | 1.08 | F 97% |
| 143.81 | Au | 145.77 | 142.00 | 10.22 ± 0.05 | 1.09 | F 99% |
| 145.65 | Ag | 147.55 | 143.90 | 9.90 ± 0.02 | 1.04 | F 97% |
| 147.89 | Ag | 149.82 | 146.11 | 10.09 ± 0.01 | 1.05 | F 99% |
| 149.30 | Au | 151.46 | 147.32 | 11.24 ± 0.02 | 1.16 | F 99% |
| 150.25 | Au | 152.47 | 148.21 | 11.57 ± 0.07 | 1.18 | F 98% |
| 150.82 | Ag | 153.04 | 148.75 | 11.64 ± 0.03 | 1.18 | F 98% |
| 152.33 | Au | 154.51 | 150.33 | 11.35 ± 0.08 | 1.14 | F 96% |
| 154.29 | Ag | 156.54 | 152.18 | 11.83 ± 0.09 | 1.18 | F 98% |
| 155.03 | Ag | 157.55 | 152.66 | 13.28 ± 0.10 | 1.31 | F 97% |
| 159.51 | Au | 162.11 | 157.09 | 13.62 ± 0.08 | 1.31 | F 100% |
| 162.36 | Ag | 163.40 | 161.49 | 5.17 ± 0.27 | 0.49 | F 75%, Hf 23% |
| 164.32 | Au | 167.20 | 161.62 | 15.13 ± 0.10 | 1.41 | F 100% |
| 165.24 | Ag | 167.97 | 162.69 | 14.33 ± 0.11 | 1.33 | F 93% |
| 175.69 | Ag | 177.43 | 174.03 | 9.22 ± 0.14 | 0.81 | F 61%, Hf 39% |
| 181.15 | Au | 181.15 | 181.20 | -0.15 ± 0.15 | -0.01 | F 86% |
| 197.75 | Au | 199.17 | 196.49 | 7.28 ± 0.13 | 0.57 | F 90% |
| 201.70 | Ag | 203.78 | 199.76 | 10.91 ± 0.05 | 0.83 | F 86% |
| 217.26 | Ag | 218.72 | 215.86 | 7.76 ± 0.13 | 0.55 | F 95% |
| 235.62 | Au | 235.54 | 235.73 | -0.54 ± 0.09 | -0.03 | F 71%, Mo 29% |
| 238.96 | Au | 239.09 | 238.86 | 0.62 ± 0.07 | 0.04 | F 73%, Mo 27% |
| 239.50 | Ag | 239.62 | 239.42 | 0.52 ± 0.07 | 0.03 | F 73%, Mo 27% |
| 239.70 | Au | 239.89 | 239.55 | 0.92 ± 0.06 | 0.06 | F 73%, Mo 27% |
| 240.95 | Au | 241.18 | 240.76 | 1.15 ± 0.08 | 0.07 | F 73%, Mo 26% |
| 241.91 | Ag | 242.14 | 241.73 | 1.12 ± 0.08 | 0.07 | F 74%, Mo 26% |
| 245.51 | Au | 246.01 | 245.07 | 2.56 ± 0.06 | 0.16 | F 76%, Mo 24% |
| 245.67 | Ag | 245.98 | 245.40 | 1.58 ± 0.06 | 0.10 | F 75%, Mo 25% |
| 247.83 | Ag | 248.40 | 247.31 | 2.97 ± 0.05 | 0.18 | F 76%, Mo 23% |
| 252.49 | Au | 253.27 | 251.79 | 4.01 ± 0.05 | 0.24 | F 78%, Mo 22% |
| 254.29 | Ag | 255.09 | 253.56 | 4.16 ± 0.05 | 0.25 | F 78%, Mo 22% |
| 254.65 | Au | 255.21 | 254.14 | 2.92 ± 0.04 | 0.18 | F 79%, Mo 21% |
| 255.84 | Ag | 256.83 | 254.95 | 5.10 ± 0.04 | 0.31 | F 80%, Mo 19% |
| 256.58 | Au | 257.25 | 255.97 | 3.46 ± 0.04 | 0.21 | F 78%, Mo 21% |
| 261.38 | Ag | 261.93 | 260.88 | 2.87 ± 0.03 | 0.17 | F 79%, Mo 21% |
| 263.91 | Ag | 264.51 | 263.36 | 3.13 ± 0.03 | 0.18 | F 79%, Mo 21% |
| 266.18 | Au | 266.86 | 265.57 | 3.50 ± 0.02 | 0.20 | F 79%, Mo 21% |
| 268.51 | Ag | 269.35 | 267.73 | 4.40 ± 0.01 | 0.25 | F 80%, Mo 20% |
| 278.56 | Au | 280.61 | 276.57 | 10.96 ± 0.24 | 0.60 | F 97% |
| 297.53 | Au | 298.05 | 297.02 | 2.79 ± 0.10 | 0.14 | F 97%; stretches Hf–F |
| 303.95 | Au | 304.42 | 303.51 | 2.46 ± 0.01 | 0.12 | F 100% |
| 304.66 | Ag | 305.14 | 304.21 | 2.54 ± 0.01 | 0.13 | F 100% |
| 305.78 | Au | 306.37 | 305.23 | 3.08 ± 0.01 | 0.15 | F 100% |
| 306.02 | Au | 306.63 | 305.45 | 3.20 ± 0.01 | 0.16 | F 100% |
| 308.21 | Ag | 308.93 | 307.54 | 3.80 ± 0.01 | 0.19 | F 100% |
| 308.40 | Au | 309.19 | 307.67 | 4.13 ± 0.01 | 0.21 | F 100% |
| 308.72 | Ag | 309.48 | 308.02 | 3.96 ± 0.01 | 0.20 | F 100% |
| 309.33 | Au | 310.16 | 308.57 | 4.30 ± 0.01 | 0.21 | F 100% |
| 309.88 | Ag | 310.73 | 309.09 | 4.46 ± 0.02 | 0.22 | F 100% |
| 311.10 | Au | 312.09 | 310.18 | 5.16 ± 0.01 | 0.25 | F 100% |
| 311.79 | Ag | 312.82 | 310.84 | 5.38 ± 0.01 | 0.26 | F 100% |
| 312.24 | Ag | 313.26 | 311.30 | 5.32 ± 0.03 | 0.26 | F 100% |
| 312.54 | Au | 313.49 | 311.65 | 4.98 ± 0.02 | 0.24 | F 100% |
| 313.53 | Au | 314.58 | 312.55 | 5.52 ± 0.02 | 0.27 | F 100% |
| 313.60 | Ag | 314.71 | 312.56 | 5.84 ± 0.02 | 0.29 | F 100% |
| 315.09 | Au | 316.29 | 313.96 | 6.32 ± 0.02 | 0.31 | F 100% |
| 316.54 | Ag | 317.88 | 315.28 | 7.08 ± 0.05 | 0.34 | F 100% |
| 320.28 | Ag | 321.84 | 318.82 | 8.22 ± 0.05 | 0.39 | F 100% |
| 344.91 | Au | 346.20 | 343.66 | 6.89 ± 0.16 | 0.31 | F 93%; stretches Hf–F |
| 351.77 | Ag | 352.40 | 351.14 | 3.40 ± 0.12 | 0.15 | F 98%; stretches Hf–F |
| 387.34 | Ag | 388.29 | 386.39 | 5.15 ± 0.19 | 0.20 | F 100%; stretches Hf–F |
| 458.94 | Au | 460.69 | 457.21 | 9.44 ± 0.35 | 0.32 | F 85%, Hf 15%; stretches Hf–F |
| 494.11 | Ag | 495.11 | 493.14 | 5.33 ± 0.16 | 0.17 | F 97%; stretches Hf–F |
| 503.00 | Ag | 504.76 | 501.26 | 9.51 ± 0.30 | 0.29 | F 92%; stretches Hf–F |
| 526.96 | Au | 528.58 | 525.35 | 8.76 ± 0.31 | 0.26 | F 94%; stretches Hf–F |
| 634.22 | Ag | 634.22 | 634.23 | -0.02 ± 0.01 | 0.00 | F 98%; stretches Mo–F |
| 635.77 | Au | 635.89 | 635.65 | 0.65 ± 0.01 | 0.02 | F 98%; stretches Mo–F |
| 641.15 | Ag | 641.68 | 640.64 | 2.84 ± 0.08 | 0.07 | F 100%; stretches Mo–F |
| 641.58 | Au | 642.14 | 641.04 | 2.97 ± 0.08 | 0.07 | F 100%; stretches Mo–F |
| 642.73 | Au | 643.29 | 642.19 | 2.98 ± 0.07 | 0.07 | F 100%; stretches Mo–F |
| 643.05 | Ag | 643.64 | 642.48 | 3.13 ± 0.09 | 0.07 | F 100%; stretches Mo–F |
| 644.14 | Au | 644.75 | 643.54 | 3.27 ± 0.09 | 0.08 | F 100%; stretches Mo–F |
| 644.20 | Ag | 644.73 | 643.68 | 2.83 ± 0.06 | 0.07 | F 100%; stretches Mo–F |
| 644.70 | Ag | 645.31 | 644.11 | 3.24 ± 0.08 | 0.08 | F 100%; stretches Mo–F |
| 646.72 | Au | 647.33 | 646.12 | 3.28 ± 0.08 | 0.08 | F 99%; stretches Mo–F |
| 647.95 | Ag | 648.60 | 647.31 | 3.52 ± 0.10 | 0.08 | F 99%; stretches Mo–F |
| 652.67 | Au | 653.48 | 651.89 | 4.31 ± 0.11 | 0.10 | F 99%; stretches Mo–F |
| 653.54 | Ag | 654.44 | 652.66 | 4.83 ± 0.17 | 0.11 | F 90%; stretches Hf–F |
| 656.45 | Au | 657.35 | 655.56 | 4.88 ± 0.16 | 0.11 | F 90%; stretches Hf–F |
| 672.41 | Au | 673.24 | 671.59 | 4.47 ± 0.14 | 0.10 | F 96%; stretches Hf–F |
| 686.66 | Ag | 687.45 | 685.87 | 4.27 ± 0.15 | 0.10 | F 92%; stretches Hf–F |
| 692.52 | Au | 692.65 | 692.40 | 0.69 ± 0.01 | 0.02 | F 75%, Mo 25%; stretches Mo–F |
| 693.62 | Au | 693.83 | 693.42 | 1.10 ± 0.01 | 0.02 | F 75%, Mo 25%; stretches Mo–F |
| 697.32 | Ag | 697.48 | 697.17 | 0.85 ± 0.02 | 0.02 | F 75%, Mo 25%; stretches Mo–F |
| 697.54 | Au | 697.66 | 697.42 | 0.66 ± 0.01 | 0.01 | F 75%, Mo 25%; stretches Mo–F |
| 699.70 | Ag | 699.85 | 699.55 | 0.82 ± 0.01 | 0.02 | F 75%, Mo 25%; stretches Mo–F |
| 700.70 | Au | 700.89 | 700.53 | 0.97 ± 0.02 | 0.02 | F 74%, Mo 25%; stretches Mo–F |
| 701.68 | Au | 701.93 | 701.44 | 1.32 ± 0.02 | 0.03 | F 75%, Mo 25%; stretches Mo–F |
| 702.19 | Ag | 702.24 | 702.14 | 0.25 ± 0.01 | 0.01 | F 75%, Mo 25%; stretches Mo–F |
| 707.16 | Ag | 707.38 | 706.94 | 1.19 ± 0.03 | 0.03 | F 74%, Mo 26%; stretches Mo–F |
| 710.14 | Au | 710.50 | 709.80 | 1.88 ± 0.05 | 0.04 | F 74%, Mo 26%; stretches Mo–F |
| 713.10 | Ag | 713.49 | 712.72 | 2.08 ± 0.05 | 0.04 | F 74%, Mo 26%; stretches Mo–F |
| 717.19 | Ag | 717.65 | 716.74 | 2.48 ± 0.07 | 0.05 | F 74%, Mo 26%; stretches Mo–F |
| 731.71 | Au | 732.11 | 731.32 | 2.12 ± 0.06 | 0.04 | F 97%; stretches Mo–F |
| 733.75 | Ag | 734.34 | 733.17 | 3.17 ± 0.09 | 0.07 | F 99%; stretches Mo–F |
| 734.66 | Au | 735.31 | 734.03 | 3.46 ± 0.11 | 0.07 | F 100%; stretches Mo–F |
| 734.82 | Ag | 735.49 | 734.15 | 3.64 ± 0.12 | 0.08 | F 100%; stretches Mo–F |
| 734.88 | Au | 735.54 | 734.22 | 3.58 ± 0.13 | 0.07 | F 100%; stretches Mo–F |
| 735.37 | Ag | 736.11 | 734.65 | 3.98 ± 0.12 | 0.08 | F 100%; stretches Mo–F |
| 744.56 | Au | 745.27 | 743.86 | 3.84 ± 0.13 | 0.08 | F 75%, Mo 24%; stretches Mo–F |
| 754.81 | Au | 755.58 | 754.06 | 4.11 ± 0.13 | 0.08 | F 72%, Mo 27%; stretches Mo–F |
| 755.91 | Ag | 756.64 | 755.18 | 3.97 ± 0.13 | 0.08 | F 72%, Mo 28%; stretches Mo–F |
| 764.78 | Ag | 765.56 | 764.02 | 4.18 ± 0.14 | 0.08 | F 71%, Mo 29%; stretches Mo–F |
| 770.80 | Au | 771.71 | 769.92 | 4.87 ± 0.15 | 0.10 | F 71%, Mo 29%; stretches Mo–F |
| 776.91 | Ag | 777.88 | 775.96 | 5.21 ± 0.18 | 0.10 | F 71%, Mo 29%; stretches Mo–F |

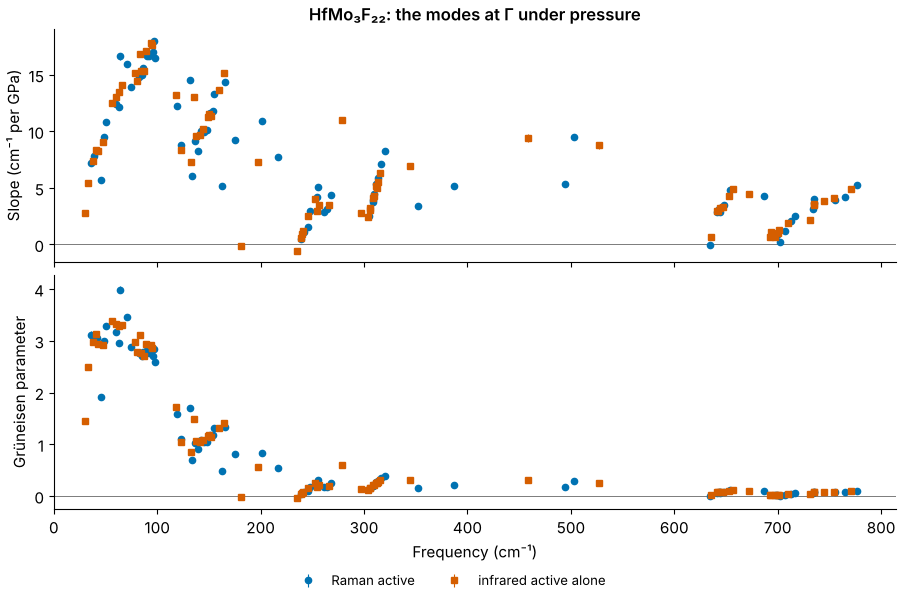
The slope with pressure (top) and the Grüneisen parameter (bottom) of each mode at Γ of polymorph S2 of HfMo3F22. An error bar is half the difference between the slopes from squeezing and from stretching.

The error bars are numerical, and rounded up. They leave out the functional's own error, which is usually the larger, and all effects of temperature.


```
Our DFT code, r²SCAN+rVV10, the forces in the squeezed cell: 52 atoms (P-1 at rest), 5×2×2 k-points, 500 eV, 4 s (median of 157 runs) on one NVIDIA H100 GPU
Our DFT code, r²SCAN+rVV10, the forces in the stretched cell: 52 atoms (P-1 at rest), 5×2×2 k-points, 500 eV, 4 s (median of 157 runs) on one NVIDIA H100 GPU
```

## Optical properties of HfMo3F22 in polymorph S2

It is one ordered structure, in space group P-1.

#### Set-up

The cell has 52 atoms, and these vectors in Å, which fix the axes x, y and z and all fractional coordinates: a₁ = (5.0084, -0.0030, -0.0099); a₂ = (-0.0155, 12.1814, 0.0102); a₃ = (-0.0670, -4.5340, 11.5421). The ground state is that of r²SCAN+rVV10 in VASP, at 600 eV on a 4×2×2 mesh, with 416 valence electrons.

```
       N       E                     dE             d eps       ncg     rms          rms(c)
DAV:   1    -0.531951348746E+03   -0.53195E+03   -0.92694E+00  8320   0.172E+01    0.472E+01
DAV:   2    -0.531445160101E+03    0.50619E+00   -0.15517E+00  9912   0.103E+01    0.342E+01
DAV:   3    -0.532241653396E+03   -0.79649E+00   -0.20079E+00  9168   0.112E+01    0.632E+00
DAV:   4    -0.531336004363E+03    0.90565E+00   -0.96773E-01  9048   0.824E+00    0.285E+00
DAV:   5    -0.531363639959E+03   -0.27636E-01   -0.13752E-01  9216   0.150E+00    0.106E+00
DAV:   6    -0.531363725221E+03   -0.85262E-04   -0.34998E-03  9656   0.365E-01    0.108E+00
DAV:   7    -0.531363704357E+03    0.20864E-04   -0.13542E-04  7928   0.494E-02    0.608E-01
DAV:   8    -0.531363314720E+03    0.38964E-03   -0.96976E-04  9744   0.213E-01    0.278E-01
DAV:   9    -0.531363287264E+03    0.27456E-04   -0.61022E-05  4872   0.428E-02    0.186E-01
DAV:  10    -0.531363279560E+03    0.77043E-05   -0.11636E-05  3696   0.285E-02
   1 F= -.53136328E+03 E0= -.53136328E+03  d E =-.324826E-17
```

Its density was then held while many empty bands were found on other meshes. ε₂ is the sum of the squared dipoles of all the vertical transitions at each energy, integrated by tetrahedra, and ε₁ follows from it by the Kramers–Kronig relation. This treats electrons and holes as independent, so it has no excitons, no local fields and no transitions that need a phonon. These are the optical run's main settings.

```
ENCUT = 600
NBANDS = 411
ISMEAR = -5
SIGMA = 0.03
METAGGA = R2SCAN
LUSE_VDW = True
BPARAM = 11.95
CPARAM = 0.0093
ICHARG = 11
LOPTICS = True
OMEGAMAX = 120
NEDOS = 12001
CSHIFT = 1e-06
```

#### Convergence

On the 2×2×2 mesh VASP's real part begins with the static tensor:

```
  frequency dependent      REAL DIELECTRIC FUNCTION (independent particle, no local field effects) density-density
     E(ev)        X           Y           Z          XY          YZ          ZX
    0.000000    3.012752    2.981335    2.982372   -0.008352   -0.000576   -0.020354
```

On the 5×2×2 mesh VASP's real part begins with the static tensor:

```
  frequency dependent      REAL DIELECTRIC FUNCTION (independent particle, no local field effects) density-density
     E(ev)        X           Y           Z          XY          YZ          ZX
    0.000000    3.012468    3.003375    3.003292   -0.008181   -0.001829   -0.020783
```

| Mesh | Distinct points | Bands | Complete to (eV) | Least direct gap (eV) | ε₁(0) along x | Along y | Along z | Mean |
| --- | --- | --- | --- | --- | --- | --- | --- | --- |
| 2×2×2 | 8 | 416 | 29.2 | 4.161 | 3.013 | 2.981 | 2.982 | 2.992 |
| 5×2×2 | 12 | 416 | 29.33 | 4.161 | 3.013 | 3.003 | 3.003 | 3.006 |

A run is complete up to its top band's lowest level, measured from the valence top. VASP rounds the number of bands up to suit its processors, so two meshes can have unlike numbers. The finer mesh is the one used from here on. As a check, the static limit was also summed directly from the dipoles at the mesh's points, as ε = 1 + (8π e²/V) Σ w r²/ΔE, where r² is the squared dipole as a mean over x, y and z, with e² = 14.400 eV Å, V = 704.40 Å³ and w each point's weight with its spins. That gives 2.983, against 3.006 from VASP. Up to 27 eV, where both runs are complete, this sum is 2.897 on the coarser mesh and 2.889 on the finer. The table shows how this sum and the oscillator strengths build up with the transitions' energy.

| Up to (eV) | ε₁(0) so far | Electrons' worth of strength |
| --- | --- | --- |
| 5 | 1.101 | 1.17 |
| 6 | 1.812 | 11.83 |
| 7 | 1.970 | 14.96 |
| 8 | 1.973 | 15.03 |
| 9 | 1.999 | 16.06 |
| 10 | 2.076 | 19.73 |
| 11 | 2.378 | 36.60 |
| 12 | 2.462 | 42.07 |
| 14 | 2.549 | 49.56 |
| 16 | 2.602 | 55.59 |
| 18 | 2.653 | 63.19 |
| 20 | 2.706 | 73.03 |
| 22 | 2.763 | 85.87 |
| 24 | 2.817 | 100.30 |
| 26 | 2.871 | 117.68 |
| 28 | 2.903 | 129.35 |
| 30 | 2.927 | 139.72 |
| all | 2.983 | 183.80 |

A complete set of bands would give about the cell's 416 electrons, so 232 are missing, all in transitions above 29.33 eV. One electron's strength at the energy ΔE adds (4π e² ħ²/mV)/ΔE² = 1.96 eV²/ΔE² to the static permittivity. So the permittivity here is too low, by at most 232 × 1.96/29.33² = 0.53, and by less as far as those transitions lie higher.

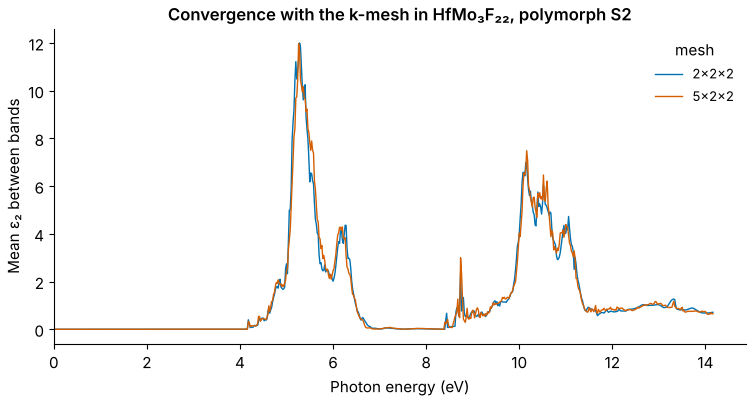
The mean ε₂ of transitions between bands on each k-mesh, as calculated, with no shift and no further smoothing.

#### The gap

The band edges were sought on the finer mesh and in a further run at the held density, at Γ and at the band edges' own points. These are VASP's levels in eV round the gap, where the edges and the least direct gap lie.

```
 k-point     2 :       0.4000    0.0000    0.5000
  band No.  band energies     occupation
    207      -2.3764      2.00000
    208      -2.3676      2.00000
    209       1.8030      0.00000
    210       1.8139      0.00000
 k-point     1 :       0.0000    0.0000    0.0000
  band No.  band energies     occupation
    207      -2.3850      2.00000
    208      -2.3768      2.00000
    209       1.7845      0.00000
    210       1.8014      0.00000
```

So r²SCAN+rVV10 has the valence top at (0.4, 0, 0.5) and the conduction bottom at Γ, and its gap is 1.7845 − (-2.3676) = 4.152 eV. The least direct gap is 4.161 eV, at Γ.

A semilocal functional tends to make gaps too narrow, so the levels were calculated again in the hybrid HSE06. A gap needs fewer k-points than a spectrum does. It was run at 500 eV on a 3×2×1 mesh, with the band edges' own points added at no weight where the mesh lacks them. r²SCAN was run first with the same settings and no rVV10, to give the starting orbitals and a gap to compare with.

```
 k-point     5 :       0.4000    0.0000    0.5000
  band No.  band energies     occupation
    207      -2.3728      2.00000
    208      -2.3639      2.00000
    209       1.8050      0.00000
    210       1.8162      0.00000
 k-point     1 :       0.0000    0.0000    0.0000
  band No.  band energies     occupation
    207      -2.3810      2.00000
    208      -2.3731      2.00000
    209       1.7862      0.00000
    210       1.8040      0.00000
```

Its gap is 1.7862 − (-2.3639) = 4.150 eV, and its least direct gap among these few points 4.159 eV. The hybrid then took these settings and cycles.

```
ENCUT = 500
NBANDS = 240
GGA = PE
LHFCALC = True
HFSCREEN = 0.20787
PRECFOCK = Fast
```

```
       N       E                     dE             d eps       ncg     rms          rms(c)
DAV:   1    -0.395557391038E+03   -0.39556E+03   -0.72137E+00  3216   0.126E+01    0.147E+02
DAV:   2    -0.395459646638E+03    0.97744E-01   -0.60202E-01  3440   0.467E+00    0.134E+02
DAV:   3    -0.395413891652E+03    0.45755E-01   -0.15110E-01  3840   0.163E+00    0.109E+02
DAV:   4    -0.395412951987E+03    0.93966E-03   -0.33958E-02  3520   0.762E-01    0.858E+01
DAV:   5    -0.395407756244E+03    0.51957E-02   -0.10825E-02  3168   0.572E-01    0.665E+01
DAV:   6    -0.395406607285E+03    0.11490E-02   -0.32961E-03  1760   0.320E-01    0.503E+01
DAV:   7    -0.395406409415E+03    0.19787E-03   -0.24820E-03  1760   0.162E-01
   1 F= -.39540641E+03 E0= -.39540641E+03  d E =-.115807E-18
```

These are its levels at every point that was run.

```
 k-point     1 :       0.0000    0.0000    0.0000
  band No.  band energies     occupation
    207      -3.4021      2.00000
    208      -3.3939      2.00000
    209       2.0961      0.00000
    210       2.1137      0.00000
 k-point     2 :       0.3333    0.0000    0.0000
  band No.  band energies     occupation
    207      -3.3941      2.00000
    208      -3.3864      2.00000
    209       2.1166      0.00000
    210       2.1396      0.00000
 k-point     3 :       0.0000    0.5000    0.0000
  band No.  band energies     occupation
    207      -3.4040      2.00000
    208      -3.3985      2.00000
    209       2.0989      0.00000
    210       2.1104      0.00000
 k-point     4 :       0.3333    0.5000    0.0000
  band No.  band energies     occupation
    207      -3.3943      2.00000
    208      -3.3872      2.00000
    209       2.1175      0.00000
    210       2.1347      0.00000
 k-point     5 :       0.4000    0.0000    0.5000
  band No.  band energies     occupation
    207      -3.3920      2.00000
    208      -3.3827      2.00000
    209       2.1145      0.00000
    210       2.1251      0.00000
```

The valence top lies at (0.4, 0, 0.5) and the conduction bottom at Γ, so the gap is 2.0961 − (-3.3827) = 5.479 eV. Among these points the least direct gap is 5.490 eV, at Γ. At the same settings the hybrid thus changes the gap by +1.329 eV. Those settings, with no rVV10, a lower cutoff and fewer points, take the gap from r²SCAN+rVV10's 4.152 to 4.150 eV, which no error bar here covers. Against the gap of the spectrum's own bands, HSE06's lies 5.4788 − 4.1521 = 1.3267 eV higher. Moving all their empty levels up by that puts their least direct gap at 4.161 + 1.327 = 5.49 eV.

For an error bar both were run again on a 2×1×1 mesh. First r²SCAN, then HSE06:

```
 k-point     3 :       0.4000    0.0000    0.5000
  band No.  band energies     occupation
    207      -2.3731      2.00000
    208      -2.3641      2.00000
    209       1.8044      0.00000
    210       1.8157      0.00000
 k-point     1 :       0.0000    0.0000    0.0000
  band No.  band energies     occupation
    207      -2.3813      2.00000
    208      -2.3733      2.00000
    209       1.7856      0.00000
    210       1.8034      0.00000
```

```
 k-point     3 :       0.4000    0.0000    0.5000
  band No.  band energies     occupation
    207      -3.3936      2.00000
    208      -3.3844      2.00000
    209       2.1151      0.00000
    210       2.1259      0.00000
 k-point     1 :       0.0000    0.0000    0.0000
  band No.  band energies     occupation
    207      -3.4029      2.00000
    208      -3.3947      2.00000
    209       2.0975      0.00000
    210       2.1156      0.00000
```

Here the gaps are 1.7856 − (-2.3641) = 4.150 eV and 2.0975 − (-3.3844) = 5.482 eV, so the hybrid's change is +1.332 eV. HSE06's gaps on the two meshes differ by |5.4788 − 5.4819| = 0.0031 eV.

Heavy atoms' orbitals make up part of the band edges, so r²SCAN was also run with spinors and spin–orbit coupling, self-consistently on a 3×1×1 mesh with the band edges' own points added. These are the edges without the coupling, and then with it, where each level holds one electron.

```
 k-point     3 :       0.4000    0.0000    0.5000
  band No.  band energies     occupation
    207      -2.3728      2.00000
    208      -2.3638      2.00000
    209       1.8049      0.00000
    210       1.8161      0.00000
 k-point     1 :       0.0000    0.0000    0.0000
  band No.  band energies     occupation
    207      -2.3810      2.00000
    208      -2.3730      2.00000
    209       1.7861      0.00000
    210       1.8039      0.00000
```

```
 k-point     4 :       0.4000    0.0000    0.5000
  band No.  band energies     occupation
    413      -2.3707      1.00000
    414      -2.3706      1.00000
    415      -2.3617      1.00000
    416      -2.3616      1.00000
    417       1.7588      0.00000
    418       1.7589      0.00000
    419       1.7766      0.00000
    420       1.7767      0.00000
 k-point     1 :       0.0000    0.0000    0.0000
  band No.  band energies     occupation
    413      -2.3795      1.00000
    414      -2.3795      1.00000
    415      -2.3717      1.00000
    416      -2.3717      1.00000
    417       1.7464      0.00000
    418       1.7464      0.00000
    419       1.7860      0.00000
    420       1.7860      0.00000
```

The gap goes from 1.7861 − (-2.3638) = 4.150 eV to 1.7464 − (-2.3616) = 4.108 eV, a change of -0.042 eV. Added to HSE06's gap, that gives 5.44 eV. The spectrum below leaves the coupling out.

#### Which transitions are allowed

A transition's oscillator strength along an axis is f = ΔE |r|² / (ħ²/2m), with r the dipole between its two states, read from VASP's file WAVEDER. It is added up over degenerate levels, for one spin. ħ²/2m is 3.810 eV Å². Here and below, physical constants are CODATA's. V1 is the highest filled band and C1 the lowest empty one. Here a transition counts as allowed if f reaches 0.05 along some axis, as forbidden if it stays under 0.001, and as weak in between. These are the lowest at the points of the further run, among those from at most the 11 highest filled bands to at most the 7 lowest empty ones, with r²SCAN+rVV10's own energies.

At Γ:

| ΔE (eV) | From | To | r² along x, y, z (Å²) | f along x | f along y | f along z | Kind |
| --- | --- | --- | --- | --- | --- | --- | --- |
| 4.161 | V1 (F p 99%) | C1 (Mo d 73% and F p 26%) | 0.0028, 0.0001, 0.0018 | 0.0030 | 0.0002 | 0.0019 | weak |
| 4.169 | V2 (F p 98%) | C1 (Mo d 73% and F p 26%) | 0.0000, 0.0000, 0.0000 | 0.0000 | 0.0000 | 0.0000 | forbidden |
| 4.178 | V1 (F p 99%) | C2 (Mo d 73% and F p 26%) | 0.0000, 0.0000, 0.0003 | 0.0000 | 0.0000 | 0.0003 | forbidden |
| 4.186 | V2 (F p 98%) | C2 (Mo d 73% and F p 26%) | 0.0000, 0.0000, 0.0000 | 0.0000 | 0.0000 | 0.0000 | forbidden |
| 4.212 | V1 (F p 99%) | C3 (Mo d 73% and F p 26%) | 0.0000, 0.0000, 0.0000 | 0.0000 | 0.0000 | 0.0000 | forbidden |
| 4.220 | V1 (F p 99%) | C4 (Mo d 71% and F p 28%) | 0.0000, 0.0000, 0.0000 | 0.0000 | 0.0000 | 0.0000 | forbidden |
| 4.221 | V2 (F p 98%) | C3 (Mo d 73% and F p 26%) | 0.0002, 0.0003, 0.0016 | 0.0002 | 0.0004 | 0.0018 | weak |
| 4.228 | V2 (F p 98%) | C4 (Mo d 71% and F p 28%) | 0.0005, 0.0004, 0.0003 | 0.0005 | 0.0004 | 0.0003 | forbidden |
| 4.233 | V1 (F p 99%) | C5 (Mo d 72% and F p 27%) | 0.0000, 0.0000, 0.0000 | 0.0000 | 0.0000 | 0.0000 | forbidden |
| 4.241 | V2 (F p 98%) | C5 (Mo d 72% and F p 27%) | 0.0006, 0.0000, 0.0007 | 0.0007 | 0.0000 | 0.0007 | forbidden |
| 4.244 | V1 (F p 99%) | C6 (Mo d 72% and F p 27%) | 0.0008, 0.0000, 0.0011 | 0.0008 | 0.0000 | 0.0012 | weak |
| 4.252 | V2 (F p 98%) | C6 (Mo d 72% and F p 27%) | 0.0000, 0.0000, 0.0000 | 0.0000 | 0.0000 | 0.0000 | forbidden |

At (0.4, 0, 0.5):

| ΔE (eV) | From | To | r² along x, y, z (Å²) | f along x | f along y | f along z | Kind |
| --- | --- | --- | --- | --- | --- | --- | --- |
| 4.171 | V1 (F p 99%) | C1 (Mo d 72% and F p 27%) | 0.0000, 0.0013, 0.0016 | 0.0000 | 0.0014 | 0.0017 | weak |
| 4.179 | V2 (F p 99%) | C1 (Mo d 72% and F p 27%) | 0.0017, 0.0002, 0.0033 | 0.0019 | 0.0002 | 0.0036 | weak |
| 4.181 | V1 (F p 99%) | C2 (Mo d 72% and F p 27%) | 0.0038, 0.0017, 0.0063 | 0.0042 | 0.0018 | 0.0069 | weak |
| 4.184 | V1 (F p 99%) | C3 (Mo d 72% and F p 27%) | 0.0001, 0.0001, 0.0000 | 0.0001 | 0.0001 | 0.0000 | forbidden |
| 4.190 | V2 (F p 99%) | C2 (Mo d 72% and F p 27%) | 0.0021, 0.0000, 0.0009 | 0.0023 | 0.0000 | 0.0010 | weak |
| 4.192 | V2 (F p 99%) | C3 (Mo d 72% and F p 27%) | 0.0064, 0.0016, 0.0014 | 0.0071 | 0.0018 | 0.0016 | weak |
| 4.195 | V1 (F p 99%) | C4 (Mo d 72% and F p 27%) | 0.0025, 0.0002, 0.0060 | 0.0028 | 0.0002 | 0.0066 | weak |
| 4.204 | V2 (F p 99%) | C4 (Mo d 72% and F p 27%) | 0.0001, 0.0001, 0.0014 | 0.0001 | 0.0001 | 0.0015 | weak |
| 4.224 | V1 (F p 99%) | C5 (Mo d 71% and F p 28%) | 0.0001, 0.0001, 0.0012 | 0.0001 | 0.0001 | 0.0013 | weak |
| 4.227 | V1 (F p 99%) | C6 (Mo d 72% and F p 27%) | 0.0001, 0.0000, 0.0002 | 0.0002 | 0.0000 | 0.0003 | forbidden |
| 4.229 | V1 (F p 99%) | C7 (Mo d 73% and F p 26%) | 0.0000, 0.0002, 0.0007 | 0.0000 | 0.0002 | 0.0008 | forbidden |
| 4.233 | V2 (F p 99%) | C5 (Mo d 71% and F p 28%) | 0.0001, 0.0005, 0.0003 | 0.0001 | 0.0006 | 0.0004 | forbidden |

The lowest transition, at Γ, goes from F p 99% to Mo d 73% and F p 26%. It is weak, with f = 0.003 along x. None of the transitions listed is allowed.

#### The spectrum

These are rows of VASP's imaginary part, every 0.1 eV and then every 0.5, on the 5×2×2 mesh, from just under the gap, before any shift.

```
  frequency dependent IMAGINARY DIELECTRIC FUNCTION (independent particle, no local field effects) density-density
     E(ev)      X         Y         Z        XY        YZ        ZX
    3.900000    0.000000    0.000000    0.000000    0.000000    0.000000    0.000000
    4.000000    0.000000    0.000000    0.000000    0.000000    0.000000    0.000000
    4.100000    0.000000    0.000000    0.000000    0.000000    0.000000    0.000000
    4.200000    0.265118    0.085041    0.277661    0.095508    0.062922    0.168408
    4.300000    0.134623    0.145435    0.187238   -0.035650    0.055624   -0.072295
    4.400000    0.222704    1.255704    0.329554    0.133156   -0.480435   -0.116448
    4.500000    0.244349    0.717760    0.325967   -0.003312   -0.151596   -0.013849
    4.600000    0.528100    0.435465    0.555466   -0.090939   -0.005974   -0.209015
    4.700000    1.200869    0.717601    1.339400   -0.126656    0.234947   -0.295106
    4.800000    1.502797    1.528265    2.525037   -0.234568    0.574430   -0.459116
    4.900000    1.515243    1.572088    2.052927   -0.139961    0.297997    0.025789
    5.000000    1.904026    2.565445    2.483515    0.026668    0.100928   -0.178289
    5.100000    4.265402    4.274384    6.778364   -0.108364    1.071315    0.099025
    5.200000    7.887554   10.140016   11.772010    0.068725    0.026635    1.467282
    5.300000   10.628931    9.762902    8.900328   -0.871285   -0.964363    0.120969
    5.400000   10.755090    9.147038    8.550324   -0.225669   -0.944671    0.682918
    5.500000    8.883657    7.807715    7.900463   -0.489238   -0.876906    0.931599
    5.600000    4.641366    6.842951    7.084858    0.068230    0.704759   -0.973116
    5.700000    3.357082    4.166149    3.414745    0.154655   -0.112628    0.237065
    5.800000    3.729312    3.240938    2.889687   -0.188823   -0.208951   -0.192472
    5.900000    2.271110    2.289276    2.181497    0.020034   -0.308603   -0.023407
    6.000000    2.464942    2.016894    2.530526   -0.085139    0.024471    0.090777
    6.100000    4.151622    4.538135    3.294521   -0.169256   -0.039487   -0.128190
    6.200000    4.950383    4.320514    3.944640    0.076782   -0.406665   -0.045935
    6.300000    2.692713    2.578205    2.500685   -0.020193    0.275666   -0.168070
    6.400000    1.519358    1.857197    1.939696    0.097677    0.110221   -0.083025
    6.500000    0.957484    0.920919    1.019354    0.116619   -0.112785    0.011182
    6.600000    0.383097    0.568050    0.320736   -0.012828   -0.133863   -0.014317
    6.700000    0.065301    0.135926    0.061154   -0.011774   -0.016855    0.014040
    6.800000    0.080980    0.066026    0.031145    0.003857   -0.020040    0.003539
    6.900000    0.012802    0.008804    0.005956    0.000262   -0.001016    0.000880
    7.000000    0.018300    0.011197    0.016793   -0.000478    0.000396    0.000468
    7.100000    0.052108    0.039502    0.052964   -0.000463    0.011124    0.010441
    7.200000    0.071429    0.058094    0.082738    0.001670    0.016460    0.011779
    7.300000    0.039297    0.040603    0.055434    0.007196    0.007742    0.008699
    7.400000    0.031781    0.019896    0.026387    0.003828   -0.000887    0.006160
    7.500000    0.001869    0.005156    0.007296   -0.000161   -0.000775   -0.000489
    7.600000    0.009527    0.011077    0.010083   -0.001741   -0.001364   -0.000883
    7.700000    0.022679    0.025513    0.030549   -0.002138    0.004687   -0.002524
    7.800000    0.026747    0.030803    0.053437   -0.001306    0.012014    0.000428
    7.900000    0.020349    0.026884    0.040246   -0.001480    0.007071   -0.001686
    8.000000    0.017788    0.019300    0.033668    0.000598    0.005991   -0.001468
    8.100000    0.016291    0.015030    0.026665    0.000198    0.006050   -0.000125
    8.200000    0.009809    0.009871    0.011654    0.001238   -0.001301    0.000294
    8.300000    0.005136    0.004805    0.003133    0.001448    0.000057    0.000918
    8.400000    0.109831    0.455377    0.984781    0.170766    0.427478    0.320894
    8.500000    0.027676    0.036563    0.200576   -0.027672    0.077488   -0.069508
    8.600000    0.000000    0.000000    0.000000    0.000000    0.000000    0.000000
    8.700000    0.476287    0.316210    1.011611   -0.191362    0.260961   -0.586016
    8.800000    0.172604    0.443640    0.431407   -0.130459    0.068144   -0.212488
    8.900000    0.333649    0.291260    0.642226   -0.104206    0.154147   -0.205478
    9.000000    0.969328    0.463294    1.089644   -0.325056    0.330122   -0.706663
    9.100000    1.155735    0.464589    1.082031   -0.198795    0.251771   -0.714189
    9.200000    0.630600    0.460766    0.595422   -0.116807    0.038606   -0.130401
    9.300000    0.420068    0.493337    0.772222    0.024085    0.110357    0.004321
    9.400000    0.858278    0.957427    0.890994    0.115413    0.038841    0.188968
    9.500000    1.227713    0.941999    0.856567    0.061671   -0.060593    0.123961
    9.600000    1.702933    0.997459    0.787052   -0.040722   -0.106188   -0.089059
    9.700000    1.357140    1.365751    1.112646   -0.044539   -0.152606   -0.057069
    9.800000    1.397176    1.487776    1.453203    0.028961   -0.052829   -0.072897
    9.900000    2.075132    1.953931    1.585673   -0.046188    0.042999    0.145758
   10.000000    4.187653    3.987914    4.238171    0.141727   -0.480361    0.104568
   10.100000    6.918784    6.302456    6.587919   -0.476729    0.035601   -0.826942
   10.200000    5.366155    6.086057    5.990738    0.041697   -0.073813    0.041226
   10.300000    5.364647    5.859763    5.919298    0.237635    0.621473   -0.116943
   10.400000    4.966743    5.917070    7.072785    0.086828    0.633182    0.990788
   10.500000    6.580339    4.840854    3.769089    0.090713   -0.446310   -0.036513
   10.600000    7.494032    5.756629    5.590484    0.519530    0.317482    0.868465
   10.700000    4.298466    4.558817    3.711834   -0.563198   -0.069568    0.411541
   10.800000    3.379498    3.418419    2.731700    0.168494    0.231841    0.203845
   10.900000    4.405254    4.224190    3.569069    0.355429   -0.033673   -0.008580
   11.000000    5.037678    3.972588    4.279052   -0.045578    0.338900    0.927889
   11.100000    3.103777    3.158944    4.256923   -0.001986    0.103468   -0.524342
   11.200000    3.316203    2.715692    3.204782    0.147722    0.360714    0.034903
   11.300000    1.944763    1.761992    1.655430   -0.195560   -0.060717   -0.165802
   11.400000    1.236885    0.738159    0.637560    0.014798   -0.051532   -0.099623
   11.500000    1.568718    0.880393    0.670943   -0.146318   -0.080036   -0.239940
   11.600000    0.842063    0.678491    0.532164    0.052905   -0.076721    0.122090
   11.700000    1.306249    0.639386    0.736004   -0.019610    0.026833   -0.082009
   11.800000    0.764233    0.961580    0.633897    0.027506   -0.106252    0.080936
   11.900000    0.755611    0.977659    0.711027   -0.017922   -0.122978    0.022798
   12.000000    0.888233    0.891828    0.709034    0.004782   -0.113773    0.035689
   12.100000    0.914688    0.925219    1.037932    0.063100    0.048157    0.167371
   12.200000    0.790227    1.009990    0.853281   -0.010027   -0.095141   -0.029279
   12.300000    0.832498    0.787907    0.753187   -0.010211   -0.006460   -0.008698
   12.400000    0.842910    0.822587    0.760418   -0.027553   -0.019064   -0.051012
   12.500000    0.813734    0.810527    0.832007   -0.033292   -0.020411   -0.111771
   12.600000    0.846281    0.994097    0.949154   -0.083531    0.000005   -0.182138
   12.700000    0.833582    1.108042    1.041617   -0.067666   -0.010753   -0.227597
   12.800000    0.833941    1.120590    1.206119   -0.088663    0.032801   -0.260218
   12.900000    0.942585    1.130179    1.176930   -0.044437    0.010141   -0.137439
   13.000000    0.928869    1.201812    1.138631   -0.072784   -0.006245   -0.143982
   13.100000    0.766061    1.115880    1.083684   -0.103405   -0.045851   -0.232992
   13.200000    0.774604    1.014599    0.942277   -0.048578   -0.014373   -0.105779
   13.300000    1.099989    0.991926    1.018346    0.061310    0.048463    0.140607
   13.400000    0.771370    0.929310    0.913611   -0.038495   -0.028632   -0.122354
   13.500000    0.891844    0.798573    0.932595    0.006953    0.057631    0.061707
   13.600000    0.736241    0.710579    0.737090    0.009742   -0.029144   -0.000062
   13.700000    0.768248    0.714634    0.768755    0.034180   -0.018332    0.034728
   13.800000    0.754095    0.716516    0.776224    0.009282   -0.003799    0.039214
   13.900000    0.649445    0.778144    0.762177   -0.005177    0.001333    0.020751
   14.000000    0.560230    0.981114    0.693005   -0.014175   -0.133406   -0.006177
   14.100000    0.547936    0.729696    0.618485    0.001495   -0.045011    0.005323
   14.500000    0.609312    0.663135    0.612796   -0.017746    0.001185   -0.030974
   15.000000    0.705985    0.558997    0.553635    0.025135    0.006932    0.060474
   15.500000    0.590728    0.581620    0.585097    0.000518   -0.032597   -0.009454
   16.000000    0.692707    0.672788    0.615998    0.000957   -0.024592    0.012572
   16.500000    0.763661    0.731481    0.680776    0.022640   -0.015801    0.008431
   17.000000    0.716247    0.666129    0.724798   -0.011737   -0.003970   -0.009995
   17.500000    0.668095    0.663370    0.702342   -0.006053    0.019704   -0.016770
   18.000000    0.697597    0.713538    0.754379   -0.008560    0.030056   -0.008465
   18.500000    0.764381    0.700596    0.837465    0.010436    0.029149   -0.020501
   19.000000    0.786611    0.789990    0.853259   -0.018071    0.049916   -0.002834
   19.500000    0.883628    0.845593    0.865046   -0.020179   -0.007144    0.002131
   20.000000    0.954112    0.875704    0.880231    0.012307    0.018339    0.004292
   20.500000    0.916107    1.032253    0.840031   -0.016899   -0.097070   -0.007885
   21.000000    1.012054    1.037077    0.807979    0.007900   -0.125541   -0.003533
   21.500000    1.099420    1.015323    0.741092   -0.026490   -0.121418   -0.009398
   22.000000    0.968418    0.977650    0.859205    0.016055   -0.061944    0.008383
   22.500000    0.991188    0.943920    0.996557    0.007687    0.019172    0.022118
   23.000000    0.998528    0.943356    1.092621    0.048569    0.074501    0.025218
   23.500000    0.836063    0.833832    1.115656   -0.009088    0.147940   -0.018470
```

Every transition under 30 eV was moved up by the 1.327 eV that brings the gap to HSE06's, with its dipole kept, and ε₁ was found again. That takes the mean static permittivity from 3.01 to 2.73, with principal values from 2.71 to 2.75.

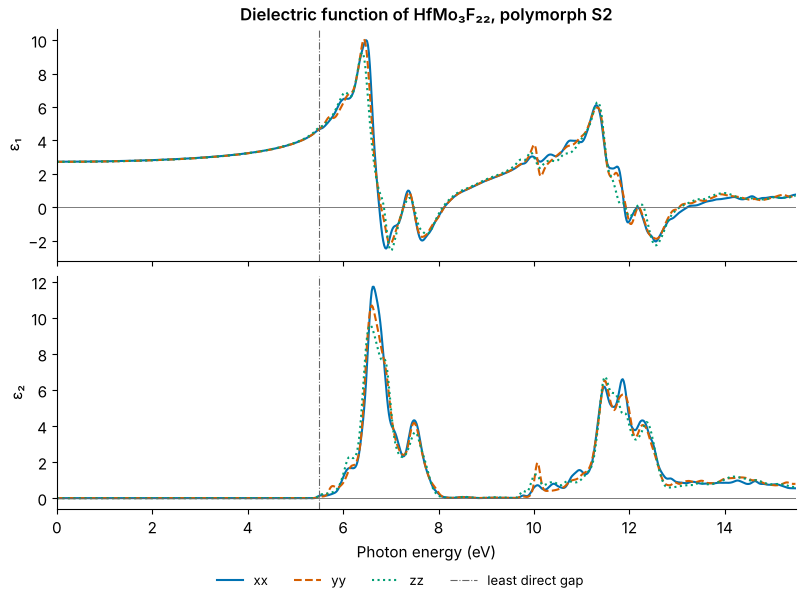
The real (top) and imaginary (bottom) diagonal parts of the dielectric tensor from independent transitions in r²SCAN+rVV10, moved up by 1.33 eV to HSE06's gap, smoothed by 0.05 eV.

The table gives the tensor that results, in the axes above, each value as a mean over 0.02 eV. The complex index is n + ik = √ε, the absorption coefficient is α = 4πk/λ, and the reflectance face on is |(√ε − 1)/(√ε + 1)|². In the table n, k and α are those of the mean of the tensor's diagonal, and R is the mean over its three principal polarisations.

| Energy (eV) | ε₁ xx | ε₁ yy | ε₁ zz | ε₁ xy | ε₁ xz | ε₁ yz | ε₂ xx | ε₂ yy | ε₂ zz | ε₂ xy | ε₂ xz | ε₂ yz | n | k | α (1/µm) | R (%) |
| --- | --- | --- | --- | --- | --- | --- | --- | --- | --- | --- | --- | --- | --- | --- | --- | --- |
| 0.0 | 2.73 | 2.72 | 2.72 | -0.01 | -0.02 | 0.00 | 0.00 | 0.00 | 0.00 | 0.00 | 0.00 | 0.00 | 1.651 | 0.000 | 0.00 | 6.0 |
| 0.5 | 2.74 | 2.73 | 2.73 | -0.01 | -0.02 | 0.00 | 0.00 | 0.00 | 0.00 | 0.00 | 0.00 | 0.00 | 1.653 | 0.000 | 0.00 | 6.1 |
| 1.0 | 2.75 | 2.75 | 2.74 | -0.01 | -0.02 | 0.00 | 0.00 | 0.00 | 0.00 | 0.00 | 0.00 | 0.00 | 1.658 | 0.000 | 0.00 | 6.1 |
| 1.5 | 2.78 | 2.77 | 2.77 | -0.01 | -0.02 | 0.00 | 0.00 | 0.00 | 0.00 | 0.00 | 0.00 | 0.00 | 1.666 | 0.000 | 0.00 | 6.2 |
| 2.0 | 2.83 | 2.82 | 2.82 | -0.01 | -0.02 | 0.00 | 0.00 | 0.00 | 0.00 | 0.00 | 0.00 | 0.00 | 1.679 | 0.000 | 0.00 | 6.4 |
| 2.5 | 2.89 | 2.88 | 2.88 | -0.01 | -0.02 | 0.00 | 0.00 | 0.00 | 0.00 | 0.00 | 0.00 | 0.00 | 1.697 | 0.000 | 0.00 | 6.7 |
| 3.0 | 2.97 | 2.96 | 2.96 | -0.01 | -0.02 | 0.00 | 0.00 | 0.00 | 0.00 | 0.00 | 0.00 | 0.00 | 1.721 | 0.000 | 0.00 | 7.0 |
| 3.5 | 3.08 | 3.07 | 3.08 | -0.01 | -0.02 | 0.00 | 0.00 | 0.00 | 0.00 | 0.00 | 0.00 | 0.00 | 1.754 | 0.000 | 0.00 | 7.5 |
| 4.0 | 3.24 | 3.23 | 3.24 | -0.01 | -0.02 | 0.00 | 0.00 | 0.00 | 0.00 | 0.00 | 0.00 | 0.00 | 1.799 | 0.000 | 0.00 | 8.1 |
| 4.5 | 3.48 | 3.47 | 3.48 | -0.01 | -0.03 | 0.00 | 0.00 | 0.00 | 0.00 | 0.00 | 0.00 | 0.00 | 1.864 | 0.000 | 0.00 | 9.1 |
| 4.6 | 3.54 | 3.53 | 3.54 | -0.01 | -0.03 | 0.00 | 0.00 | 0.00 | 0.00 | 0.00 | 0.00 | 0.00 | 1.880 | 0.000 | 0.00 | 9.3 |
| 4.7 | 3.60 | 3.60 | 3.61 | -0.01 | -0.03 | 0.00 | 0.00 | 0.00 | 0.00 | 0.00 | 0.00 | 0.00 | 1.898 | 0.000 | 0.00 | 9.6 |
| 4.8 | 3.68 | 3.67 | 3.69 | -0.01 | -0.03 | 0.01 | 0.00 | 0.00 | 0.00 | 0.00 | 0.00 | 0.00 | 1.918 | 0.000 | 0.00 | 9.9 |
| 4.9 | 3.76 | 3.76 | 3.78 | -0.01 | -0.03 | 0.01 | 0.00 | 0.00 | 0.00 | 0.00 | 0.00 | 0.00 | 1.941 | 0.000 | 0.00 | 10.2 |
| 5.0 | 3.86 | 3.85 | 3.88 | -0.01 | -0.03 | 0.01 | 0.00 | 0.00 | 0.00 | 0.00 | 0.00 | 0.00 | 1.965 | 0.000 | 0.00 | 10.6 |
| 5.1 | 3.97 | 3.96 | 3.99 | -0.01 | -0.03 | 0.01 | 0.00 | 0.00 | 0.00 | 0.00 | 0.00 | 0.00 | 1.993 | 0.000 | 0.00 | 11.0 |
| 5.2 | 4.09 | 4.09 | 4.13 | -0.01 | -0.04 | 0.01 | 0.00 | 0.00 | 0.00 | 0.00 | 0.00 | 0.00 | 2.026 | 0.000 | 0.00 | 11.5 |
| 5.3 | 4.24 | 4.24 | 4.29 | -0.02 | -0.04 | 0.02 | 0.00 | 0.00 | 0.00 | 0.00 | 0.00 | 0.00 | 2.064 | 0.000 | 0.00 | 12.1 |
| 5.4 | 4.44 | 4.44 | 4.51 | -0.02 | -0.04 | 0.02 | 0.00 | 0.00 | 0.00 | 0.00 | 0.00 | 0.00 | 2.112 | 0.000 | 0.00 | 12.8 |
| 5.5 | 4.81 | 4.73 | 4.92 | 0.02 | 0.05 | 0.07 | 0.23 | 0.14 | 0.29 | 0.04 | 0.19 | 0.02 | 2.197 | 0.050 | 2.80 | 14.0 |
| 5.6 | 4.81 | 4.94 | 4.91 | -0.08 | -0.21 | 0.00 | 0.13 | 0.09 | 0.21 | -0.03 | -0.02 | 0.04 | 2.211 | 0.032 | 1.82 | 14.2 |
| 5.7 | 5.15 | 5.72 | 5.22 | -0.02 | -0.12 | -0.23 | 0.17 | 0.18 | 0.30 | -0.06 | -0.15 | 0.05 | 2.316 | 0.047 | 2.69 | 15.8 |
| 5.8 | 5.50 | 5.32 | 5.59 | -0.03 | -0.05 | 0.11 | 0.29 | 0.68 | 0.33 | -0.01 | -0.09 | -0.19 | 2.341 | 0.092 | 5.43 | 16.2 |
| 5.9 | 6.15 | 5.69 | 6.21 | -0.10 | -0.25 | 0.21 | 0.37 | 0.43 | 0.57 | -0.06 | -0.18 | 0.05 | 2.455 | 0.093 | 5.56 | 17.8 |
| 6.0 | 6.54 | 6.22 | 6.87 | -0.06 | 0.09 | 0.39 | 1.13 | 0.84 | 1.29 | -0.20 | -0.42 | 0.21 | 2.567 | 0.212 | 12.90 | 19.6 |
| 6.1 | 6.43 | 6.79 | 6.85 | 0.06 | 0.04 | 0.10 | 1.78 | 1.42 | 2.53 | -0.32 | -0.33 | 0.59 | 2.613 | 0.365 | 22.56 | 20.9 |
| 6.2 | 6.68 | 6.68 | 6.68 | 0.04 | 0.39 | 0.08 | 1.60 | 1.98 | 2.09 | -0.03 | -0.09 | -0.01 | 2.610 | 0.362 | 22.74 | 20.7 |
| 6.3 | 8.03 | 8.12 | 7.87 | 0.19 | 0.32 | 0.10 | 1.73 | 2.00 | 2.32 | -0.21 | -0.15 | 0.20 | 2.851 | 0.354 | 22.57 | 23.8 |
| 6.4 | 9.36 | 9.97 | 9.74 | 0.10 | 0.63 | -0.09 | 3.87 | 3.58 | 4.64 | 0.03 | 0.39 | 1.15 | 3.177 | 0.634 | 41.12 | 28.9 |
| 6.5 | 10.50 | 9.29 | 7.59 | 0.32 | 0.88 | -1.81 | 7.12 | 8.55 | 9.20 | 0.47 | 0.46 | 0.94 | 3.276 | 1.266 | 83.38 | 34.6 |
| 6.6 | 5.71 | 4.43 | 3.93 | -0.21 | -0.79 | -0.95 | 13.44 | 11.61 | 10.30 | 0.94 | 0.04 | -1.77 | 2.947 | 1.999 | 133.75 | 39.6 |
| 6.7 | 1.39 | 2.08 | 1.62 | 0.12 | 0.40 | -0.05 | 10.95 | 9.96 | 8.70 | 0.05 | 0.56 | -1.06 | 2.420 | 2.039 | 138.49 | 38.8 |
| 6.8 | -1.74 | -0.04 | 0.67 | -0.52 | 0.11 | 0.26 | 9.24 | 8.47 | 7.22 | -0.34 | 0.54 | -0.30 | 1.993 | 2.084 | 143.65 | 39.9 |
| 6.9 | -3.00 | -1.27 | -1.36 | -0.14 | -0.79 | 0.61 | 6.07 | 7.68 | 8.53 | 0.07 | 0.02 | 0.25 | 1.701 | 2.184 | 152.72 | 44.3 |
| 7.0 | -1.51 | -2.20 | -2.99 | -0.05 | -0.02 | -0.59 | 3.95 | 4.66 | 5.01 | 0.05 | 0.35 | 0.12 | 1.189 | 1.910 | 135.49 | 43.2 |
| 7.1 | -1.18 | -1.47 | -1.63 | -0.21 | -0.24 | -0.19 | 3.56 | 2.98 | 2.90 | 0.09 | -0.27 | -0.05 | 1.007 | 1.563 | 112.44 | 38.2 |
| 7.2 | -0.73 | -0.63 | -0.53 | -0.07 | -0.19 | -0.12 | 2.63 | 2.51 | 2.35 | 0.01 | 0.05 | -0.08 | 0.987 | 1.267 | 92.43 | 28.9 |
| 7.3 | 0.68 | 0.19 | 0.43 | -0.05 | -0.07 | 0.06 | 2.19 | 2.25 | 2.24 | -0.21 | -0.19 | 0.05 | 1.162 | 0.957 | 70.80 | 16.9 |
| 7.4 | 1.18 | 1.41 | 0.75 | -0.07 | -0.18 | -0.23 | 3.89 | 3.51 | 2.90 | -0.21 | -0.35 | 0.06 | 1.537 | 1.118 | 83.83 | 20.1 |
| 7.5 | -0.38 | -0.55 | -0.11 | 0.17 | 0.20 | 0.06 | 4.31 | 4.47 | 3.78 | -0.13 | -0.26 | -0.63 | 1.388 | 1.508 | 114.60 | 30.2 |
| 7.6 | -2.18 | -1.98 | -1.53 | -0.14 | 0.04 | 0.58 | 3.50 | 3.40 | 3.13 | -0.04 | -0.22 | -0.03 | 0.986 | 1.694 | 130.47 | 41.9 |
| 7.7 | -2.01 | -1.69 | -1.64 | 0.09 | -0.28 | 0.00 | 1.93 | 2.16 | 2.50 | 0.04 | 0.06 | 0.40 | 0.723 | 1.518 | 118.47 | 45.6 |
| 7.8 | -1.56 | -1.41 | -1.55 | -0.03 | 0.00 | -0.11 | 1.28 | 1.08 | 1.39 | 0.09 | 0.01 | 0.00 | 0.475 | 1.317 | 104.08 | 51.5 |
| 7.9 | -0.99 | -0.94 | -0.95 | -0.03 | -0.06 | -0.01 | 0.40 | 0.71 | 0.36 | -0.06 | -0.04 | -0.06 | 0.243 | 1.010 | 80.86 | 63.2 |
| 8.0 | -0.63 | -0.65 | -0.40 | 0.02 | -0.03 | 0.11 | 0.24 | 0.26 | 0.11 | 0.00 | -0.02 | -0.07 | 0.132 | 0.759 | 61.51 | 73.0 |
| 8.1 | -0.02 | -0.05 | 0.08 | -0.01 | -0.05 | 0.06 | 0.07 | 0.07 | 0.04 | 0.00 | 0.00 | -0.01 | 0.179 | 0.168 | 13.82 | 48.0 |
| 8.2 | 0.30 | 0.30 | 0.41 | -0.02 | -0.05 | 0.05 | 0.02 | 0.01 | 0.01 | 0.00 | 0.00 | 0.00 | 0.577 | 0.010 | 0.82 | 7.8 |
| 8.3 | 0.58 | 0.58 | 0.67 | -0.02 | -0.05 | 0.05 | 0.01 | 0.01 | 0.01 | 0.00 | 0.00 | 0.00 | 0.779 | 0.007 | 0.63 | 1.7 |
| 8.4 | 0.81 | 0.80 | 0.89 | -0.02 | -0.05 | 0.04 | 0.04 | 0.03 | 0.03 | 0.00 | 0.00 | 0.00 | 0.912 | 0.018 | 1.55 | 0.3 |
| 8.5 | 0.95 | 0.96 | 1.04 | -0.02 | -0.06 | 0.04 | 0.07 | 0.06 | 0.06 | 0.00 | 0.01 | 0.01 | 0.992 | 0.032 | 2.80 | 0.1 |
| 8.6 | 1.07 | 1.08 | 1.13 | -0.03 | -0.07 | 0.03 | 0.04 | 0.05 | 0.06 | 0.00 | 0.00 | 0.01 | 1.047 | 0.024 | 2.08 | 0.1 |
| 8.7 | 1.21 | 1.22 | 1.27 | -0.03 | -0.08 | 0.02 | 0.03 | 0.03 | 0.03 | 0.00 | 0.01 | 0.00 | 1.110 | 0.012 | 1.07 | 0.3 |
| 8.8 | 1.34 | 1.35 | 1.41 | -0.03 | -0.08 | 0.03 | 0.00 | 0.01 | 0.01 | 0.00 | 0.00 | 0.00 | 1.170 | 0.002 | 0.20 | 0.6 |
| 8.9 | 1.49 | 1.49 | 1.55 | -0.04 | -0.09 | 0.03 | 0.00 | 0.01 | 0.01 | 0.00 | 0.00 | 0.00 | 1.230 | 0.003 | 0.25 | 1.1 |
| 9.0 | 1.61 | 1.61 | 1.68 | -0.04 | -0.09 | 0.04 | 0.02 | 0.02 | 0.02 | 0.00 | 0.00 | 0.00 | 1.278 | 0.008 | 0.73 | 1.5 |
| 9.1 | 1.71 | 1.73 | 1.80 | -0.04 | -0.10 | 0.04 | 0.02 | 0.02 | 0.04 | 0.00 | 0.00 | 0.01 | 1.322 | 0.011 | 1.05 | 1.9 |
| 9.2 | 1.82 | 1.83 | 1.89 | -0.04 | -0.11 | 0.03 | 0.02 | 0.02 | 0.05 | 0.00 | 0.00 | 0.01 | 1.359 | 0.011 | 1.03 | 2.3 |
| 9.3 | 1.93 | 1.94 | 2.00 | -0.05 | -0.13 | 0.03 | 0.02 | 0.03 | 0.04 | 0.00 | 0.00 | 0.01 | 1.399 | 0.010 | 0.93 | 2.8 |
| 9.4 | 2.05 | 2.06 | 2.13 | -0.06 | -0.15 | 0.04 | 0.01 | 0.02 | 0.03 | 0.00 | 0.00 | 0.00 | 1.443 | 0.007 | 0.68 | 3.3 |
| 9.5 | 2.17 | 2.19 | 2.29 | -0.07 | -0.18 | 0.05 | 0.01 | 0.01 | 0.01 | 0.00 | 0.00 | 0.00 | 1.489 | 0.005 | 0.43 | 3.9 |
| 9.6 | 2.32 | 2.35 | 2.49 | -0.09 | -0.22 | 0.07 | 0.01 | 0.01 | 0.01 | 0.00 | 0.00 | 0.00 | 1.545 | 0.002 | 0.18 | 4.6 |
| 9.7 | 2.55 | 2.62 | 3.00 | -0.10 | -0.28 | 0.21 | 0.00 | 0.00 | 0.00 | 0.00 | 0.00 | 0.00 | 1.650 | 0.000 | 0.01 | 6.0 |
| 9.8 | 2.47 | 2.64 | 2.59 | -0.07 | -0.17 | -0.03 | 0.19 | 0.11 | 0.47 | -0.11 | -0.27 | 0.17 | 1.604 | 0.080 | 7.90 | 5.6 |
| 9.9 | 3.00 | 3.08 | 3.41 | -0.24 | -0.62 | 0.13 | 0.06 | 0.07 | 0.39 | -0.06 | -0.16 | 0.16 | 1.778 | 0.049 | 4.92 | 7.8 |
| 10.0 | 3.11 | 3.74 | 2.91 | -0.14 | -0.31 | -0.39 | 1.02 | 0.39 | 1.87 | -0.42 | -1.30 | 0.55 | 1.828 | 0.298 | 30.25 | 10.8 |
| 10.1 | 2.56 | 0.26 | 1.96 | 0.16 | 0.40 | 0.79 | 1.32 | 1.70 | 1.94 | -0.67 | -1.40 | 0.29 | 1.395 | 0.592 | 60.61 | 14.3 |
| 10.2 | 2.90 | 2.25 | 2.87 | 0.02 | 0.00 | 0.24 | 0.69 | 0.51 | 1.06 | -0.15 | -0.45 | 0.26 | 1.651 | 0.228 | 23.57 | 6.9 |
| 10.3 | 3.29 | 2.71 | 2.96 | -0.02 | -0.03 | 0.12 | 0.53 | 0.44 | 0.88 | -0.15 | -0.43 | 0.16 | 1.737 | 0.178 | 18.61 | 7.8 |
| 10.4 | 3.32 | 2.96 | 2.91 | 0.13 | 0.23 | -0.06 | 0.90 | 0.49 | 0.90 | -0.18 | -0.51 | 0.22 | 1.764 | 0.217 | 22.83 | 8.6 |
| 10.5 | 3.15 | 3.19 | 2.86 | 0.12 | 0.39 | -0.17 | 0.63 | 0.50 | 0.78 | -0.09 | -0.21 | 0.12 | 1.761 | 0.180 | 19.21 | 8.1 |
| 10.6 | 3.30 | 3.39 | 3.21 | 0.15 | 0.38 | -0.13 | 0.49 | 0.63 | 0.74 | -0.01 | -0.02 | 0.04 | 1.824 | 0.171 | 18.32 | 8.8 |
| 10.7 | 3.95 | 3.73 | 3.26 | 0.14 | 0.32 | -0.19 | 0.68 | 0.88 | 1.03 | 0.08 | 0.14 | 0.09 | 1.923 | 0.225 | 24.37 | 10.5 |
| 10.8 | 3.94 | 3.68 | 3.33 | -0.02 | 0.01 | -0.21 | 1.30 | 1.02 | 0.86 | 0.05 | 0.21 | -0.10 | 1.930 | 0.274 | 30.03 | 10.8 |
| 10.9 | 4.04 | 3.94 | 3.63 | 0.03 | 0.02 | -0.16 | 1.51 | 1.06 | 0.81 | 0.00 | -0.05 | -0.05 | 1.987 | 0.284 | 31.36 | 11.7 |
| 11.0 | 3.73 | 4.28 | 4.10 | 0.01 | 0.13 | -0.06 | 1.60 | 1.36 | 1.02 | 0.04 | 0.00 | -0.19 | 2.035 | 0.326 | 36.31 | 12.7 |
| 11.1 | 4.44 | 4.51 | 4.47 | 0.06 | 0.07 | 0.02 | 1.32 | 1.34 | 1.28 | -0.05 | -0.07 | -0.03 | 2.137 | 0.307 | 34.55 | 14.0 |
| 11.2 | 5.43 | 5.31 | 5.03 | 0.02 | 0.20 | -0.07 | 1.82 | 1.79 | 1.62 | 0.05 | 0.09 | 0.00 | 2.323 | 0.376 | 42.63 | 16.9 |
| 11.3 | 6.52 | 6.04 | 6.52 | -0.03 | -0.01 | 0.06 | 3.55 | 3.22 | 2.90 | 0.10 | 0.18 | -0.18 | 2.597 | 0.620 | 71.05 | 22.1 |
| 11.4 | 5.93 | 6.15 | 6.37 | 0.09 | -0.35 | 0.11 | 5.41 | 5.56 | 5.90 | -0.62 | -0.31 | 0.08 | 2.691 | 1.045 | 120.80 | 26.8 |
| 11.5 | 2.69 | 2.62 | 3.00 | 0.32 | 0.66 | -0.07 | 6.60 | 7.35 | 7.68 | 0.21 | -0.53 | -0.04 | 2.290 | 1.574 | 183.43 | 31.2 |
| 11.6 | 2.50 | 1.96 | 1.86 | -0.22 | 0.25 | -0.04 | 4.86 | 5.31 | 5.43 | 0.25 | 0.21 | 0.26 | 1.964 | 1.324 | 155.62 | 25.5 |
| 11.7 | 2.17 | 2.51 | 1.41 | 0.25 | 0.77 | -0.19 | 4.73 | 4.15 | 5.39 | -0.03 | 0.43 | 0.20 | 1.898 | 1.253 | 148.59 | 24.2 |
| 11.8 | 2.77 | 1.36 | -0.27 | 0.16 | -0.04 | -0.82 | 5.86 | 5.57 | 5.17 | -0.20 | 0.11 | -0.48 | 1.867 | 1.482 | 177.28 | 29.7 |
| 11.9 | 0.10 | 0.54 | 0.79 | -0.39 | -0.07 | 0.50 | 6.27 | 5.84 | 5.09 | 0.74 | 0.56 | -0.45 | 1.765 | 1.625 | 195.95 | 31.0 |
| 12.0 | -0.63 | -1.29 | -0.67 | -0.14 | 0.18 | 0.01 | 3.83 | 4.75 | 3.58 | -0.49 | 0.13 | -0.19 | 1.280 | 1.582 | 192.42 | 33.4 |
| 12.1 | -0.35 | -0.45 | -0.37 | 0.07 | 0.18 | 0.36 | 3.77 | 3.27 | 3.06 | 0.37 | -0.01 | -0.29 | 1.225 | 1.375 | 168.60 | 28.3 |
| 12.2 | 0.31 | 0.38 | 0.27 | 0.43 | 0.18 | 0.15 | 4.45 | 3.75 | 3.42 | -0.06 | -0.04 | -0.22 | 1.450 | 1.336 | 165.14 | 25.5 |
| 12.3 | -0.53 | -0.77 | 0.35 | -0.17 | 0.16 | 0.56 | 4.15 | 3.83 | 4.02 | 0.22 | 0.33 | 0.12 | 1.360 | 1.472 | 183.45 | 30.1 |
| 12.4 | -1.77 | -1.78 | -1.25 | -0.18 | -0.51 | -0.09 | 3.41 | 3.60 | 4.18 | 0.12 | 0.11 | 0.01 | 1.109 | 1.682 | 211.34 | 39.1 |
| 12.5 | -1.64 | -1.75 | -2.15 | -0.06 | -0.01 | 0.14 | 3.55 | 2.87 | 3.19 | -0.06 | 0.15 | 0.26 | 0.962 | 1.665 | 210.91 | 42.1 |
| 12.6 | -1.82 | -1.91 | -2.14 | 0.01 | -0.22 | -0.32 | 1.68 | 1.75 | 1.70 | -0.16 | -0.05 | 0.08 | 0.568 | 1.510 | 192.81 | 51.8 |
| 12.7 | -1.32 | -1.40 | -1.67 | 0.01 | -0.01 | -0.06 | 1.36 | 0.91 | 0.81 | -0.04 | -0.16 | -0.12 | 0.402 | 1.275 | 164.17 | 56.2 |
| 12.8 | -0.71 | -0.63 | -0.80 | 0.03 | 0.01 | -0.07 | 0.87 | 0.74 | 0.57 | 0.00 | -0.07 | -0.07 | 0.390 | 0.930 | 120.69 | 45.0 |
| 12.9 | -0.79 | -0.09 | -0.40 | 0.05 | 0.14 | -0.16 | 1.08 | 0.81 | 0.61 | 0.03 | 0.04 | -0.11 | 0.505 | 0.826 | 107.96 | 32.1 |
| 13.0 | -0.31 | -0.30 | -0.09 | -0.04 | -0.05 | 0.12 | 0.75 | 0.72 | 0.59 | -0.01 | 0.01 | -0.06 | 0.496 | 0.691 | 91.09 | 26.6 |
| 13.1 | -0.17 | 0.25 | 0.06 | 0.01 | 0.03 | -0.06 | 0.88 | 0.85 | 0.70 | 0.03 | 0.16 | -0.07 | 0.654 | 0.619 | 82.22 | 16.9 |
| 13.2 | -0.03 | 0.27 | 0.25 | -0.02 | -0.06 | -0.02 | 0.81 | 0.91 | 0.74 | 0.01 | 0.05 | -0.06 | 0.705 | 0.580 | 77.63 | 13.4 |
| 13.3 | 0.07 | 0.21 | 0.32 | -0.02 | -0.07 | 0.03 | 0.98 | 0.89 | 0.71 | 0.02 | 0.03 | -0.10 | 0.736 | 0.585 | 78.81 | 12.3 |
| 13.4 | 0.10 | 0.41 | 0.57 | -0.01 | -0.06 | 0.09 | 0.88 | 0.83 | 0.71 | 0.01 | 0.01 | -0.07 | 0.788 | 0.512 | 69.53 | 9.5 |
| 13.5 | 0.23 | 0.45 | 0.46 | -0.05 | -0.14 | 0.01 | 0.80 | 0.98 | 0.87 | -0.01 | -0.02 | -0.06 | 0.818 | 0.540 | 73.90 | 9.6 |
| 13.6 | 0.34 | 0.34 | 0.54 | -0.04 | -0.09 | 0.09 | 0.81 | 0.81 | 0.75 | -0.02 | -0.06 | -0.04 | 0.806 | 0.490 | 67.59 | 8.2 |
| 13.7 | 0.39 | 0.53 | 0.64 | -0.05 | -0.14 | 0.06 | 0.84 | 0.84 | 0.78 | -0.01 | -0.03 | -0.03 | 0.863 | 0.476 | 66.09 | 7.0 |
| 13.8 | 0.48 | 0.65 | 0.79 | -0.04 | -0.14 | 0.06 | 0.81 | 0.82 | 0.82 | -0.04 | -0.10 | -0.02 | 0.916 | 0.445 | 62.30 | 5.7 |
| 13.9 | 0.46 | 0.80 | 0.83 | -0.08 | -0.16 | 0.06 | 0.83 | 0.94 | 0.92 | -0.06 | -0.14 | -0.01 | 0.957 | 0.468 | 65.96 | 6.0 |
| 14.0 | 0.55 | 0.74 | 0.86 | -0.01 | -0.08 | 0.06 | 0.90 | 1.10 | 1.04 | -0.08 | -0.19 | -0.02 | 0.989 | 0.512 | 72.71 | 6.4 |
| 14.1 | 0.59 | 0.70 | 0.81 | -0.01 | 0.01 | 0.04 | 0.84 | 1.10 | 1.16 | -0.07 | -0.24 | 0.03 | 0.987 | 0.524 | 74.94 | 6.6 |
| 14.2 | 0.65 | 0.67 | 0.67 | 0.04 | 0.12 | 0.01 | 0.87 | 1.12 | 1.17 | -0.07 | -0.19 | 0.00 | 0.977 | 0.539 | 77.64 | 7.0 |
| 14.3 | 0.47 | 0.65 | 0.54 | -0.04 | -0.01 | -0.03 | 0.95 | 1.11 | 1.11 | -0.04 | -0.12 | 0.04 | 0.934 | 0.566 | 81.99 | 8.1 |
| 14.4 | 0.44 | 0.53 | 0.52 | 0.01 | 0.06 | -0.03 | 0.83 | 1.12 | 1.09 | -0.09 | -0.23 | -0.03 | 0.903 | 0.563 | 82.14 | 8.3 |
| 14.5 | 0.59 | 0.42 | 0.48 | 0.09 | 0.21 | 0.06 | 0.75 | 1.09 | 0.97 | -0.08 | -0.13 | -0.03 | 0.882 | 0.530 | 77.88 | 8.1 |
| 14.6 | 0.77 | 0.54 | 0.59 | 0.10 | 0.24 | 0.03 | 0.87 | 0.95 | 0.94 | 0.00 | -0.01 | 0.03 | 0.935 | 0.492 | 72.75 | 6.7 |
| 14.7 | 0.47 | 0.41 | 0.46 | 0.00 | -0.01 | -0.02 | 0.79 | 0.98 | 0.92 | -0.04 | -0.09 | -0.02 | 0.850 | 0.526 | 78.41 | 8.1 |
| 14.8 | 0.66 | 0.43 | 0.52 | 0.09 | 0.22 | 0.02 | 0.83 | 0.83 | 0.92 | -0.02 | -0.01 | 0.04 | 0.881 | 0.488 | 73.24 | 7.3 |
| 14.9 | 0.60 | 0.49 | 0.51 | 0.08 | 0.14 | -0.03 | 0.72 | 0.72 | 0.73 | -0.01 | -0.02 | -0.02 | 0.847 | 0.427 | 64.45 | 6.0 |
| 15.0 | 0.64 | 0.58 | 0.60 | 0.05 | 0.11 | 0.00 | 0.74 | 0.74 | 0.77 | 0.03 | 0.02 | -0.03 | 0.886 | 0.424 | 64.40 | 5.3 |
| 15.1 | 0.59 | 0.70 | 0.60 | 0.01 | 0.05 | -0.02 | 0.80 | 0.70 | 0.82 | 0.02 | 0.05 | 0.01 | 0.901 | 0.428 | 65.49 | 5.2 |
| 15.2 | 0.56 | 0.75 | 0.61 | 0.01 | 0.03 | -0.02 | 0.67 | 0.75 | 0.74 | 0.00 | 0.03 | 0.00 | 0.894 | 0.402 | 61.93 | 4.7 |
| 15.3 | 0.61 | 0.72 | 0.56 | 0.01 | 0.03 | -0.05 | 0.57 | 0.94 | 0.72 | -0.01 | -0.01 | -0.11 | 0.895 | 0.415 | 64.29 | 5.0 |
| 15.4 | 0.72 | 0.65 | 0.65 | 0.03 | 0.05 | 0.01 | 0.55 | 0.75 | 0.61 | 0.01 | 0.00 | -0.04 | 0.895 | 0.356 | 55.60 | 3.8 |
| 15.5 | 0.80 | 0.69 | 0.73 | 0.02 | 0.05 | 0.02 | 0.56 | 0.80 | 0.63 | 0.02 | 0.01 | -0.07 | 0.932 | 0.357 | 56.03 | 3.5 |
| 16.0 | 0.92 | 0.73 | 0.80 | 0.03 | 0.09 | 0.01 | 0.56 | 0.47 | 0.51 | 0.00 | 0.01 | 0.01 | 0.944 | 0.273 | 44.32 | 2.1 |
| 16.5 | 0.90 | 0.95 | 0.99 | -0.01 | -0.01 | 0.02 | 0.66 | 0.54 | 0.62 | 0.01 | 0.02 | 0.02 | 1.018 | 0.299 | 49.94 | 2.2 |
| 17.0 | 1.05 | 1.04 | 0.99 | 0.00 | 0.04 | 0.00 | 0.69 | 0.59 | 0.58 | -0.01 | 0.02 | -0.03 | 1.056 | 0.295 | 50.76 | 2.1 |
| 17.5 | 1.04 | 1.01 | 1.07 | 0.01 | 0.01 | 0.04 | 0.64 | 0.62 | 0.61 | 0.01 | 0.03 | -0.01 | 1.061 | 0.293 | 52.03 | 2.1 |
| 18.0 | 1.03 | 1.04 | 1.09 | -0.02 | -0.01 | 0.03 | 0.74 | 0.74 | 0.68 | 0.01 | -0.01 | -0.02 | 1.079 | 0.333 | 60.72 | 2.7 |
| 18.5 | 1.04 | 1.08 | 1.12 | 0.01 | -0.01 | 0.03 | 0.76 | 0.68 | 0.69 | -0.01 | -0.01 | 0.00 | 1.090 | 0.325 | 60.98 | 2.6 |
| 19.0 | 1.08 | 1.05 | 1.12 | 0.01 | 0.02 | 0.04 | 0.64 | 0.62 | 0.72 | 0.00 | -0.01 | 0.05 | 1.084 | 0.304 | 58.56 | 2.3 |
| 19.5 | 1.11 | 1.12 | 1.15 | 0.02 | 0.00 | 0.01 | 0.74 | 0.71 | 0.79 | -0.01 | -0.01 | 0.03 | 1.113 | 0.335 | 66.21 | 2.7 |
| 20.0 | 1.14 | 1.20 | 1.13 | 0.00 | 0.08 | -0.03 | 0.69 | 0.75 | 0.82 | 0.01 | -0.01 | 0.05 | 1.126 | 0.334 | 67.74 | 2.8 |
| 20.5 | 1.18 | 1.16 | 1.11 | -0.01 | 0.02 | -0.04 | 0.77 | 0.74 | 0.79 | 0.03 | 0.02 | 0.00 | 1.125 | 0.339 | 70.54 | 2.8 |
| 21.0 | 1.16 | 1.21 | 1.12 | 0.03 | 0.00 | -0.04 | 0.87 | 0.89 | 0.88 | 0.01 | -0.01 | 0.02 | 1.146 | 0.385 | 81.89 | 3.6 |
| 21.5 | 1.16 | 1.20 | 1.05 | 0.03 | 0.02 | -0.08 | 0.89 | 0.88 | 0.87 | -0.01 | 0.03 | -0.03 | 1.134 | 0.388 | 84.64 | 3.6 |
| 22.0 | 1.12 | 1.09 | 0.99 | 0.03 | 0.03 | -0.04 | 0.96 | 0.97 | 0.79 | -0.01 | 0.03 | -0.07 | 1.111 | 0.409 | 91.10 | 3.9 |
| 22.5 | 1.03 | 0.96 | 0.96 | -0.01 | -0.01 | 0.03 | 1.04 | 1.08 | 0.79 | 0.02 | 0.01 | -0.15 | 1.086 | 0.446 | 101.75 | 4.6 |
| 23.0 | 0.86 | 0.88 | 1.07 | 0.03 | 0.02 | 0.08 | 0.98 | 0.98 | 0.69 | 0.02 | 0.02 | -0.11 | 1.054 | 0.418 | 97.41 | 4.2 |
| 23.5 | 0.85 | 0.87 | 1.19 | 0.02 | 0.00 | 0.14 | 0.97 | 0.96 | 0.87 | 0.00 | -0.02 | -0.03 | 1.077 | 0.435 | 103.57 | 4.6 |
| 24.0 | 0.82 | 0.82 | 1.08 | 0.01 | 0.00 | 0.15 | 0.99 | 0.96 | 1.03 | 0.00 | 0.04 | 0.00 | 1.061 | 0.467 | 113.61 | 5.2 |
| 24.5 | 0.64 | 0.72 | 0.97 | -0.01 | -0.02 | 0.11 | 0.88 | 0.88 | 1.10 | 0.01 | 0.02 | 0.13 | 1.001 | 0.476 | 118.15 | 5.6 |
| 25.0 | 0.76 | 0.81 | 0.86 | -0.01 | -0.02 | 0.01 | 0.82 | 0.87 | 1.13 | 0.00 | -0.03 | 0.13 | 1.013 | 0.463 | 117.44 | 5.1 |

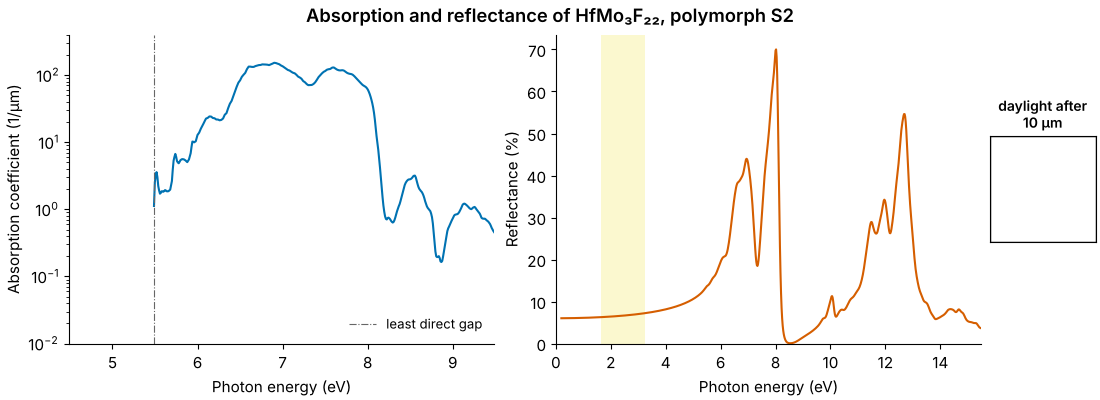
The absorption coefficient of the mean permittivity (left), and the reflectance face on as a mean over polarisations, smoothed by 0.05 eV (middle), moved up by 1.33 eV to HSE06's gap. Yellow marks the visible range. The square is the colour of daylight after 10 µm of the crystal, with no loss to reflection.

Daylight that has passed 10 µm of the crystal has the CIELAB coordinates L* 100, a* 0, b* 0, which is colourless. With no shift it has L* 100, a* 0, b* 0, which is colourless. Daylight and the eye are the CIE's standards, D65 and the observer of 1931.

These are the most prominent peaks of the mean ε₂ between bands below 15 eV, after smoothing by 0.1 eV. The shares are those of the transitions within 0.25 eV of each, by the shells on which they start and end.

| Energy (eV) | ε₂ | Largest shares |
| --- | --- | --- |
| 6.64 | 9.72 | F p → Mo d 69% and F p → F p 27% |
| 7.50 | 3.58 | F p → Mo d 66% and F p → F p 27% |
| 10.08 | 0.94 | F p → Hf d 71% and F p → F p 16% |
| 11.52 | 5.85 | F p → Mo d 53%, F p → F p 24% and F p → Hf d 12% |
| 14.24 | 1.07 | F p → Hf d 45%, F p → F p 20% and F p → Hf s 14% |


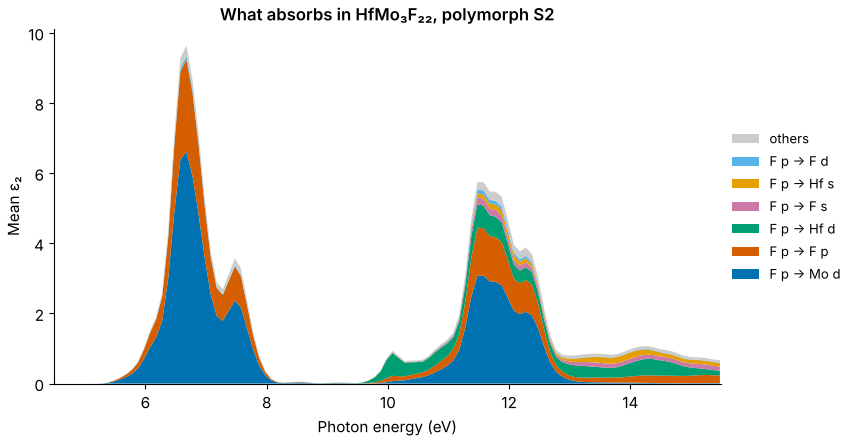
The mean ε₂, moved up by 1.33 eV to HSE06's gap, smoothed by 0.1 eV and split by the shells on which its transitions start and end. The shares are those at the coarser mesh's points, by the states' weights in the atoms' spheres.

#### Energy loss and films

A fast electron loses energy in proportion to −Im(1/ε), which peaks at a plasmon, where ε₁ passes through zero. A peak at which ε₁ stays far from zero comes from transitions between bands, and the main plasmon can lie above the range shown. Local fields, which are left out, move such peaks, and transitions above 30 eV count here only by their static part.

A free-standing film of thickness d passes the share |(1 − r²) e^(iδ) / (1 − r² e^(2iδ))|² of the light, with r = (√ε − 1)/(√ε + 1) and δ = 2π √ε d/λ. The table gives it in %, for the mean permittivity.

| Wavelength (nm) | 50 nm | 200 nm | 1000 nm |
| --- | --- | --- | --- |
| 193 | 4.2 | 0.0 | 0.0 |
| 248 | 83.7 | 88.0 | 90.0 |
| 355 | 74.1 | 99.8 | 95.4 |
| 405 | 76.3 | 82.6 | 75.4 |
| 486 | 80.3 | 78.2 | 100.0 |
| 589 | 84.7 | 94.7 | 84.6 |
| 656 | 86.9 | 99.9 | 96.8 |
| 1064 | 94.2 | 80.7 | 96.3 |
| 1550 | 97.1 | 79.2 | 95.5 |
| 2500 | 98.8 | 87.0 | 83.5 |

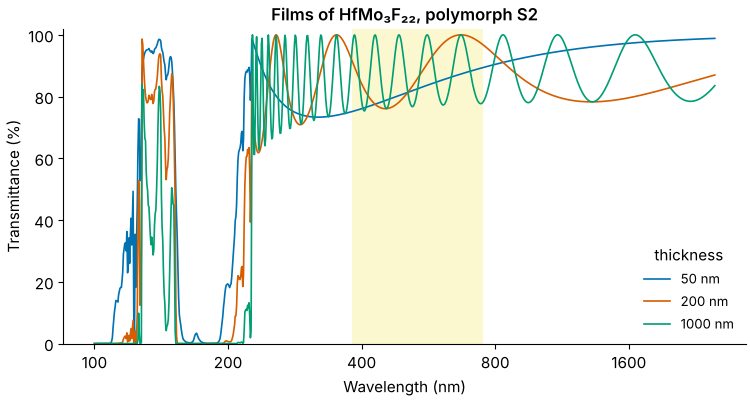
The transmittance of free-standing films of fine grains, with their interference fringes, moved up by 1.33 eV to HSE06's gap. Yellow marks the visible range.

#### Refractive index

Under the gap the principal indices are the roots of the tensor's eigenvalues, and the birefringence is the greatest less the least. The lattice's part, which lowers the index in the infrared, is left out.

| Wavelength (nm) | Least | Middle | Greatest | Mean | Birefringence |
| --- | --- | --- | --- | --- | --- |
| 248 | 1.957 | 1.962 | 1.976 | 1.965 | 0.019 |
| 355 | 1.747 | 1.753 | 1.760 | 1.753 | 0.013 |
| 405 | 1.719 | 1.724 | 1.732 | 1.725 | 0.013 |
| 486 | 1.693 | 1.699 | 1.706 | 1.699 | 0.013 |
| 589 | 1.676 | 1.682 | 1.689 | 1.682 | 0.012 |
| 656 | 1.670 | 1.676 | 1.682 | 1.676 | 0.012 |
| 1064 | 1.654 | 1.660 | 1.666 | 1.660 | 0.012 |
| 1550 | 1.649 | 1.655 | 1.661 | 1.655 | 0.012 |
| 2500 | 1.647 | 1.652 | 1.659 | 1.653 | 0.012 |
| 5000 | 1.645 | 1.651 | 1.657 | 1.651 | 0.012 |

The Abbe number is (n₅₈₉ − 1)/(n₄₈₆ − n₆₅₆) = 0.6825/0.02326 = 29. Infrared phonons and excitons, which are missing, would both lower it.

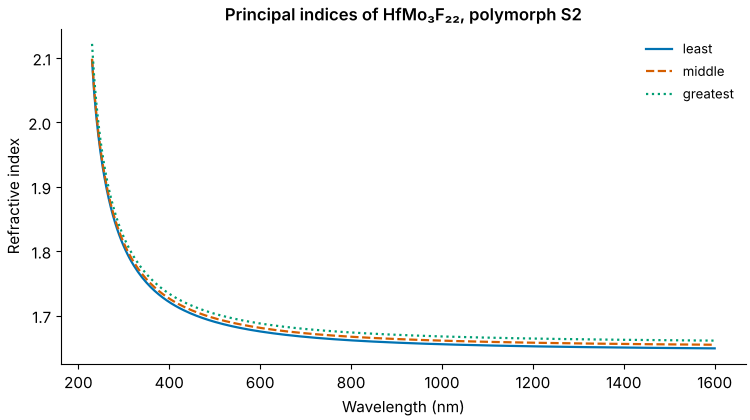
The three principal refractive indices where the crystal doesn't absorb by direct transitions, moved up by 1.33 eV to HSE06's gap. The lattice's part is left out.

Up to 4.12 eV the mean permittivity fits Sellmeier's form n² = 1.6721 + 1.0536 λ²/(λ² − 0.03137), with λ in µm, and misses by 2.5e-04 as a root mean square. From it come the group index, n − λ dn/dλ, and the dispersion of the group velocity, λ³/(2πc²) d²n/dλ². The lattice's part, which turns the dispersion negative in the infrared, is left out.

| Wavelength (nm) | Index | Group index | Dispersion (fs²/mm) |
| --- | --- | --- | --- |
| 355 | 1.754 | 2.019 | 696 |
| 405 | 1.725 | 1.903 | 492 |
| 486 | 1.699 | 1.809 | 334 |
| 589 | 1.682 | 1.751 | 240 |
| 656 | 1.676 | 1.729 | 203 |
| 1064 | 1.660 | 1.679 | 109 |
| 1550 | 1.655 | 1.664 | 71 |
| 2500 | 1.653 | 1.656 | 43 |

#### Excitons

The gap is indirect, so this is the exciton between the two band edges, and not the one that light makes directly. The band structure's run gave the edges' curvatures along x, y and z, as inverse masses in units of the free electron's: 0.021, 0.021, 0.021 for holes and 0.084, 0.042, 0.073 for electrons. Their means are 0.021 and 0.066, so the reduced mass is μ = 1/(0.021 + 0.066) = 11.450. With the electronic permittivity ε = 2.73, the hydrogen model binds an exciton by 13.606 eV × μ/ε² = 20973 meV, at a radius of 0.529 Å × ε/μ = 0.1 Å. That radius is under 8 Å, the least at which the model is trusted here, so the number only says that the exciton is tightly bound.

#### Error bars

Each value was found again from the coarser mesh's spectrum, and with the gap raised by its own error bar. Its error bar is the root of the sum of the two changes' squares. That covers the sampling of the Brillouin zone alone, and not along a₂ and a₃, where both meshes have the same count. The last column has each value with r²SCAN+rVV10's own gap, and so shows how much it hangs on the functional. Neither covers excitons, local fields or the lattice's motion.

|  | Finer mesh | Coarser mesh | Gap raised by its error bar | ± | With no shift |
| --- | --- | --- | --- | --- | --- |
| Mean electronic permittivity after the shift | 2.725 | 2.714 | 2.725 | 0.011 | 3.006 |
| Least principal permittivity | 2.706 | 2.695 | 2.706 | 0.012 | 2.984 |
| Greatest principal permittivity | 2.746 | 2.742 | 2.745 | 0.004 | 3.030 |
| Mean index at 589 nm | 1.6825 | 1.6790 | 1.6823 | 0.0035 | 1.7919 |
| Birefringence at 589 nm without local fields | 0.0124 | 0.0149 | 0.0124 | 0.0025 | 0.0140 |
| Abbe number | 29.3 | 29.3 | 29.4 | 0.1 | 17.2 |
| Energy at which absorption first reaches 1 per µm (eV) | 5.488 | 5.488 | 5.491 | 0.003 | 4.166 |
| Absorption 0.5 eV above the least direct gap (1/µm) | 11.37 | 9.66 | 11.39 | 1.71 | 8.67 |
| Absorption 1 eV above the least direct gap (1/µm) | 79.60 | 92.98 | 79.54 | 13.38 | 63.98 |
| Reflectance at 589 nm (%) | 6.47 | 6.42 | 6.47 | 0.05 | 8.04 |

The error bar of HSE06's gaps is the 0.0031 eV between its two meshes, and covers the mesh alone.

#### Limits

The shift rests on HSE06. Another hybrid can give another gap, which the error bars don't cover.

The exciton's radius is too small for the hydrogen model, so its binding is only a rough size.

Local fields differ between the axes, so they can change the birefringence by far more than its error bar here. A self-consistent response to a field includes them, and this spectrum doesn't.



Further known sources of error: the limited number of empty bands.

## The gap against temperature of HfMo3F22 in polymorph S2

Structure: S2 (P-1), 52 atoms

Atoms move even at 0 K, and that moves the band edges. The shift is found here by freezing the motion. In a supercell every phonon is given its root mean square amplitude at a temperature, with a random sign, and DFT gives the levels of that one arrangement. Each pattern of signs is calculated forward and reversed, which cancels every term that is odd in the displacements, and several patterns show how much is left of the cross terms between modes. The same signs serve at every temperature. Freezing the atoms is sound between levels that lie far more than a phonon's energy apart, and is rough for closer ones.

The levels are from VASP with r²SCAN+rVV10 at a cutoff of 500 eV. The density is summed at the one wave vector (¼, ¼, ¼) of the supercell, which can split degenerate levels a little, and the wave vectors of the band edges are added with no weight. The weighted point alone sets the Fermi level, so the occupations that VASP prints at the others mean nothing, and the edges are found by counting bands. Only differences from the same supercell at rest are used. A single edge's shift is measured from the cell's mean electrostatic potential, and only the gap's is free of that reference.

### The supercells and their phonons

A displaced supercell samples only the phonons whose waves fit it, so it should be wide in every direction. Among the multiples of the cell of its size, the roundest was taken, and a smaller one to show how much the size matters.

| Supercell | Atoms | Rows, in the cell's vectors | Lengths (Å) | Volume (Å³) |
| --- | --- | --- | --- | --- |
| Main | 104 | 2 0 0; 1 1 0; 1 0 1 | 10.02, 13.16, 13.34 | 1409 |
| Small | 52 | 1 0 0; 0 1 0; 0 0 1 | 5.01, 12.18, 12.40 | 704 |

The phonons come from PET-MAD, a potential learned from r²SCAN, which is the one meant here unless another is named, by displacements of 0.02 Å at DFT's lattice. Its atoms were first relaxed, and moved by at most 0.041 Å. The modes are then laid on DFT's own positions. The main supercell has 309 modes besides the translations, all real. Their frequencies in THz are:

```
0.97 0.99 1.11 1.14 1.15 1.17 1.17 1.18 1.29 1.30 1.31 1.34 1.40 1.40 1.44 1.45
1.46 1.50 1.50 1.52 1.60 1.62 1.65 1.65 1.70 1.76 1.78 1.78 1.80 1.84 1.86 1.87
1.90 1.95 1.96 1.97 2.02 2.05 2.05 2.10 2.12 2.14 2.19 2.21 2.25 2.26 2.31 2.31
2.35 2.38 2.43 2.46 2.47 2.48 2.49 2.54 2.54 2.55 2.56 2.59 2.65 2.65 2.70 2.71
2.73 2.73 2.75 2.81 2.84 2.85 2.85 2.86 2.89 2.92 3.02 3.02 3.03 3.27 3.34 3.38
3.51 3.54 3.58 3.62 3.63 3.73 3.80 3.81 3.83 3.84 3.85 3.86 3.91 3.91 3.91 3.95
3.96 4.03 4.03 4.09 4.10 4.10 4.12 4.16 4.17 4.17 4.22 4.24 4.26 4.29 4.30 4.30
4.32 4.32 4.33 4.33 4.37 4.37 4.39 4.41 4.42 4.42 4.42 4.45 4.55 4.59 4.60 4.63
4.71 5.04 5.07 5.20 5.35 5.79 5.86 5.87 5.91 6.40 6.75 6.78 6.87 6.91 6.92 6.94
6.97 7.01 7.01 7.03 7.06 7.10 7.11 7.12 7.15 7.19 7.24 7.28 7.37 7.38 7.39 7.39
7.41 7.42 7.43 7.47 7.48 7.48 7.53 7.55 7.62 7.62 7.62 7.64 7.68 7.69 7.70 7.71
8.17 8.61 8.61 8.62 8.63 8.63 8.68 8.68 8.69 8.71 8.71 8.73 8.74 8.74 8.76 8.78
8.79 8.80 8.81 8.84 8.85 8.86 8.87 8.87 8.89 8.91 8.92 8.92 8.94 8.97 8.97 9.00
9.01 9.05 9.06 9.07 9.07 9.15 9.67 9.70 10.06 10.39 11.09 11.13 11.48 13.54 14.42 14.43
14.55 14.82 15.19 15.19 15.64 18.21 18.24 18.26 18.32 18.37 18.37 18.40 18.41 18.42 18.43 18.45
18.46 18.47 18.48 18.48 18.56 18.56 18.58 18.59 18.64 18.66 18.68 18.73 18.73 19.43 19.51 19.55
19.59 19.87 20.04 20.06 20.16 20.20 20.24 20.33 20.33 20.41 20.42 20.43 20.43 20.45 20.47 20.50
20.52 20.61 20.63 20.68 20.71 20.74 20.80 20.81 20.94 20.95 21.05 21.11 21.15 21.39 21.40 21.41
21.42 21.42 21.43 21.43 21.44 21.45 21.45 21.47 21.50 21.79 21.82 21.83 22.04 22.06 22.11 22.12
22.42 22.44 22.45 22.64 22.79
```

A mode of angular frequency ω has the mean square amplitude σ² = (ħ/2ω) coth(ħω/2kT), in coordinates weighted by the square root of the mass. Summed over the modes, that gives each element's root mean square displacement along one axis, in pm:

| T (K) | F | Mo | Hf |
| --- | --- | --- | --- |
| 0 | 7.4 | 4.1 | 3.5 |
| 75 | 9.1 | 5.8 | 5.2 |
| 150 | 11.7 | 7.8 | 7.2 |
| 300 | 15.9 | 10.9 | 10.0 |
| 600 | 22.3 | 15.3 | 14.1 |

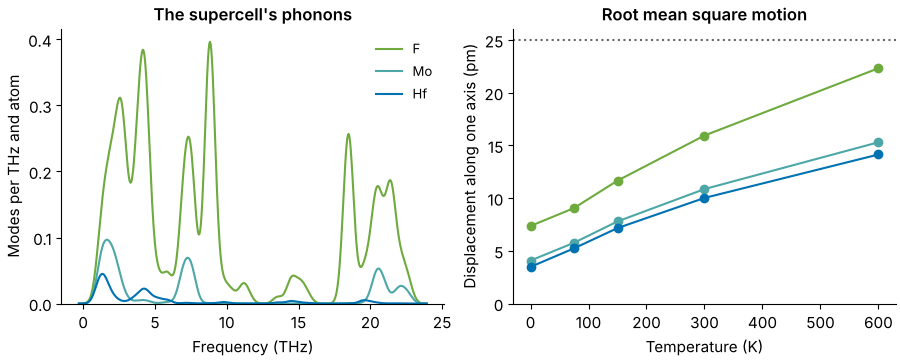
The phonons from which the supercell of 104 atoms is displaced, divided among the elements by their shares of each mode's kinetic energy (left), and each element's harmonic motion (right). Temperatures at which any element passes the dotted line aren't used.

Harmonic motion is taken as a guide only up to 25 pm, and the supercells are displaced as at 0, 300 and 600 K.

### The main supercell, of 104 atoms

At rest its 832 electrons fill 416 bands. VASP's settings, its cycles and its levels round the gap were:

```
ENCUT = 500
EDIFF = 3.12e-05
NBANDS = 510
ISMEAR = 0
SIGMA = 0.02
METAGGA = R2SCAN
LUSE_VDW = True
BPARAM = 11.95
CPARAM = 0.0093
ISYM = -1
```

```
       N       E                     dE             d eps       ncg     rms          rms(c)
DAV:   1    -0.106407843398E+04   -0.10641E+04   -0.18252E+01  4010   0.150E+01    0.659E+01
DAV:   2    -0.106310036446E+04    0.97807E+00   -0.37160E+00  4480   0.105E+01    0.489E+01
DAV:   3    -0.106469409510E+04   -0.15937E+01   -0.40383E+00  4370   0.104E+01    0.955E+00
DAV:   4    -0.106286265899E+04    0.18314E+01   -0.18947E+00  4300   0.750E+00    0.460E+00
DAV:   5    -0.106292482402E+04   -0.62165E-01   -0.32091E-01  4700   0.155E+00    0.174E+00
DAV:   6    -0.106292760860E+04   -0.27846E-02   -0.49581E-03  4710   0.295E-01    0.167E+00
DAV:   7    -0.106292759576E+04    0.12842E-04   -0.10889E-04  2660   0.364E-02    0.180E+00
DAV:   8    -0.106292646846E+04    0.11273E-02   -0.34915E-03  4480   0.225E-01    0.374E-01
DAV:   9    -0.106292580974E+04    0.65872E-03   -0.58430E-04  4470   0.912E-02    0.560E-01
DAV:  10    -0.106292554427E+04    0.26547E-03   -0.21670E-05  1860   0.261E-02    0.363E-01
DAV:  11    -0.106292524775E+04    0.29651E-03   -0.52879E-05  2000   0.538E-02    0.133E-01
DAV:  12    -0.106292518517E+04    0.62581E-04   -0.10498E-04  2570   0.262E-02    0.153E-01
DAV:  13    -0.106292525431E+04   -0.69132E-04   -0.21705E-05  1710   0.239E-02    0.237E-02
DAV:  14    -0.106292523877E+04    0.15537E-04   -0.86781E-06  1710   0.168E-02
   1 F= -.10629252E+04 E0= -.10629252E+04  d E =-.243516E-21
```

```
 k-point     3 :       0.0000    0.0000    0.0000
  band No.  band energies     occupation
    411      -2.5890      2.00000
    412      -2.5845      2.00000
    413      -2.3847      2.00000
    414      -2.3762      2.00000
    415      -2.3761      2.00000
    416      -2.3673      2.00000
    417       1.7859      0.00000
    418       1.7955      0.00000
    419       1.7969      0.00000
    420       1.8032      0.00000
    421       1.8109      0.00000
    422       1.8210      0.00000
```
The first 36 conduction levels, from the gap outwards: 1.7859 1.7955 1.7969 1.8032 1.8109 1.8210 1.8373 1.8445 1.8548 1.8581 1.8582 1.8688 1.8812 1.8829 1.8957 1.8971 1.9045 1.9052 1.9216 1.9219 1.9338 1.9376 1.9403 1.9648 1.9660 1.9678 1.9831 1.9850 1.9946 1.9953 1.9963 1.9963 2.0022 2.0094 2.0116 2.0153

In the supercell's zone the valence edge lies at Γ, and the conduction edge at Γ. The gap at rest is 1.7859 − (−2.3673) = 4.1532 eV, the energy is −1062.9252 eV, and the root mean square force 0.009 eV/Å.

Vibrations mix levels that are closer than a phonon's energy, which here reaches 94 meV. So each edge is followed as the mean of a group of levels, cut off at the widest spacing that starts within 94 meV of the edge and ends beyond 35 meV. That is the mean of 4 levels within 0.017 eV for the valence edge, at −2.3761 eV, and the mean of 6 levels within 0.035 eV for the conduction edge, at 1.8022 eV. Their separation at rest is 4.1783 eV, and its change is taken as the gap's shift.

#### Main supercell at 0 K

Pattern 1, forward: 12 cycles, energy −1059.7699 eV, root mean square force 0.851 eV/Å.

```
 k-point     3 :       0.0000    0.0000    0.0000
  band No.  band energies     occupation
    411      -2.4199      2.00000
    412      -2.3930      2.00000
    413      -2.3657      2.00000
    414      -2.3525      2.00000
    415      -2.3306      2.00000
    416      -2.2025      2.00000
    417       1.5311      0.00000
    418       1.5863      0.00000
    419       1.6154      0.00000
    420       1.6276      0.00000
    421       1.6544      0.00000
    422       1.6660      0.00000
```
The first 36 conduction levels, from the gap outwards: 1.5311 1.5863 1.6154 1.6276 1.6544 1.6660 1.6778 1.6865 1.7058 1.7163 1.7225 1.7331 1.7510 1.7545 1.7768 1.7977 1.8135 1.8440 1.8847 1.8972 1.9137 1.9293 1.9453 1.9525 1.9576 1.9636 1.9802 1.9846 1.9997 2.0242 2.0433 2.0715 2.0778 2.1349 2.2926 2.4074

Pattern 1, reversed: 14 cycles, energy −1059.6864 eV, root mean square force 0.854 eV/Å.

```
 k-point     3 :       0.0000    0.0000    0.0000
  band No.  band energies     occupation
    411      -2.2726      2.00000
    412      -2.2185      2.00000
    413      -2.1969      2.00000
    414      -2.0635      2.00000
    415      -1.8983      2.00000
    416      -1.7775      2.00000
    417       1.5451      0.00000
    418       1.6511      0.00000
    419       1.6798      0.00000
    420       1.7037      0.00000
    421       1.7091      0.00000
    422       1.7300      0.00000
```
The first 36 conduction levels, from the gap outwards: 1.5451 1.6511 1.6798 1.7037 1.7091 1.7300 1.7381 1.7534 1.7625 1.8005 1.8269 1.8455 1.8542 1.8881 1.9085 1.9134 1.9193 1.9469 1.9600 1.9772 1.9861 1.9966 2.0134 2.0230 2.0543 2.0630 2.0715 2.0877 2.0958 2.1345 2.1536 2.1667 2.1732 2.2150 2.2243 2.2516

Pattern 2, forward: 12 cycles, energy −1059.7724 eV, root mean square force 0.848 eV/Å.

```
 k-point     3 :       0.0000    0.0000    0.0000
  band No.  band energies     occupation
    411      -2.4224      2.00000
    412      -2.3625      2.00000
    413      -2.3374      2.00000
    414      -2.2135      2.00000
    415      -2.0826      2.00000
    416      -1.9690      2.00000
    417       1.3036      0.00000
    418       1.4532      0.00000
    419       1.4972      0.00000
    420       1.5501      0.00000
    421       1.5702      0.00000
    422       1.5944      0.00000
```
The first 36 conduction levels, from the gap outwards: 1.3036 1.4532 1.4972 1.5501 1.5702 1.5944 1.6540 1.7215 1.7357 1.7816 1.8243 1.8671 1.8822 1.8934 1.9231 1.9433 1.9638 1.9843 2.0088 2.0150 2.0362 2.0489 2.0653 2.0730 2.0930 2.1204 2.1266 2.1478 2.1514 2.1706 2.1812 2.1912 2.1960 2.2256 2.2350 2.2665

Pattern 2, reversed: 13 cycles, energy −1059.7682 eV, root mean square force 0.813 eV/Å.

```
 k-point     3 :       0.0000    0.0000    0.0000
  band No.  band energies     occupation
    411      -2.3855      2.00000
    412      -2.3777      2.00000
    413      -2.2889      2.00000
    414      -2.2744      2.00000
    415      -2.2017      2.00000
    416      -2.0930      2.00000
    417       1.5170      0.00000
    418       1.5553      0.00000
    419       1.5950      0.00000
    420       1.6131      0.00000
    421       1.6239      0.00000
    422       1.6338      0.00000
```
The first 36 conduction levels, from the gap outwards: 1.5170 1.5553 1.5950 1.6131 1.6239 1.6338 1.6606 1.6803 1.6903 1.6993 1.7152 1.7208 1.7355 1.7631 1.7849 1.7987 1.8074 1.8144 1.8230 1.8519 1.8544 1.8947 1.9539 1.9598 1.9841 1.9950 2.0308 2.0439 2.1321 2.1878 2.2494 2.2656 2.2776 2.3053 2.3537 2.4279

Pattern 3, forward: 13 cycles, energy −1059.7342 eV, root mean square force 0.811 eV/Å.

```
 k-point     3 :       0.0000    0.0000    0.0000
  band No.  band energies     occupation
    411      -2.2954      2.00000
    412      -2.2548      2.00000
    413      -2.2326      2.00000
    414      -2.1645      2.00000
    415      -2.1237      2.00000
    416      -2.0931      2.00000
    417       1.4420      0.00000
    418       1.4862      0.00000
    419       1.5936      0.00000
    420       1.6398      0.00000
    421       1.6557      0.00000
    422       1.6667      0.00000
```
The first 36 conduction levels, from the gap outwards: 1.4420 1.4862 1.5936 1.6398 1.6557 1.6667 1.6709 1.6958 1.7276 1.7321 1.7525 1.7611 1.7783 1.7907 1.7978 1.8356 1.8475 1.9084 1.9198 1.9356 1.9878 1.9969 2.0248 2.0468 2.0555 2.0605 2.0940 2.1047 2.1189 2.1527 2.1913 2.1981 2.2259 2.2296 2.2475 2.2592

Pattern 3, reversed: 12 cycles, energy −1059.8423 eV, root mean square force 0.850 eV/Å.

```
 k-point     3 :       0.0000    0.0000    0.0000
  band No.  band energies     occupation
    411      -2.3343      2.00000
    412      -2.2697      2.00000
    413      -2.2322      2.00000
    414      -2.1681      2.00000
    415      -2.1064      2.00000
    416      -1.9721      2.00000
    417       1.6139      0.00000
    418       1.6398      0.00000
    419       1.6423      0.00000
    420       1.6553      0.00000
    421       1.6615      0.00000
    422       1.6935      0.00000
```
The first 36 conduction levels, from the gap outwards: 1.6139 1.6398 1.6423 1.6553 1.6615 1.6935 1.7071 1.7129 1.7248 1.7549 1.7630 1.7705 1.8006 1.8108 1.8281 1.8481 1.8576 1.8711 1.8945 1.9221 1.9251 1.9508 1.9671 1.9824 1.9959 2.0255 2.0550 2.0729 2.0962 2.1108 2.1156 2.1500 2.1724 2.1816 2.2344 2.2962

| Pattern | Separation, forward (eV) | Reversed (eV) | Their mean (eV) | Less that at rest (meV) | Valence edge's shift (meV) | Conduction edge's shift (meV) |
| --- | --- | --- | --- | --- | --- | --- |
| 1 | 3.9263 | 3.6539 | 3.7901 | −388.2 | +227.6 | −160.6 |
| 2 | 3.6454 | 3.8042 | 3.7248 | −453.5 | +193.5 | −260.0 |
| 3 | 3.7341 | 3.7707 | 3.7524 | −425.9 | +239.5 | −186.4 |

The mean shift of the gap is −422.5 meV, with a standard error of 18.9 meV over the 3 patterns.

#### Main supercell at 300 K

Pattern 1, forward: 12 cycles, energy −1056.9292 eV, root mean square force 0.913 eV/Å.

```
 k-point     3 :       0.0000    0.0000    0.0000
  band No.  band energies     occupation
    411      -2.2948      2.00000
    412      -2.2857      2.00000
    413      -2.2571      2.00000
    414      -2.2267      2.00000
    415      -2.1733      2.00000
    416      -2.0567      2.00000
    417       1.3565      0.00000
    418       1.3721      0.00000
    419       1.4309      0.00000
    420       1.4713      0.00000
    421       1.5253      0.00000
    422       1.5449      0.00000
```
The first 36 conduction levels, from the gap outwards: 1.3565 1.3721 1.4309 1.4713 1.5253 1.5449 1.5775 1.6059 1.6226 1.6414 1.6625 1.7006 1.7048 1.7190 1.7238 1.7362 1.7525 1.7846 1.8093 1.8221 1.8533 1.8639 1.8677 1.8829 1.8932 1.9067 1.9179 1.9300 1.9329 1.9515 1.9742 2.0218 2.0340 2.0485 2.3441 2.4343

Pattern 1, reversed: 13 cycles, energy −1056.6998 eV, root mean square force 0.976 eV/Å.

```
 k-point     3 :       0.0000    0.0000    0.0000
  band No.  band energies     occupation
    411      -2.1255      2.00000
    412      -2.0949      2.00000
    413      -1.8800      2.00000
    414      -1.7838      2.00000
    415      -1.6655      2.00000
    416      -1.5722      2.00000
    417       1.4545      0.00000
    418       1.4982      0.00000
    419       1.5163      0.00000
    420       1.5704      0.00000
    421       1.5809      0.00000
    422       1.5988      0.00000
```
The first 36 conduction levels, from the gap outwards: 1.4545 1.4982 1.5163 1.5704 1.5809 1.5988 1.6368 1.6423 1.6802 1.6940 1.7133 1.7273 1.7436 1.7591 1.7685 1.8171 1.8287 1.8694 1.8864 1.9011 1.9331 1.9388 1.9517 1.9862 1.9979 2.0548 2.0915 2.1028 2.1226 2.1377 2.1644 2.1683 2.1794 2.2256 2.2518 2.3084

Pattern 2, forward: 12 cycles, energy −1057.0537 eV, root mean square force 0.930 eV/Å.

```
 k-point     3 :       0.0000    0.0000    0.0000
  band No.  band energies     occupation
    411      -2.2215      2.00000
    412      -2.1819      2.00000
    413      -2.0902      2.00000
    414      -2.0319      2.00000
    415      -1.8017      2.00000
    416      -1.7762      2.00000
    417       1.2473      0.00000
    418       1.3883      0.00000
    419       1.4353      0.00000
    420       1.4441      0.00000
    421       1.5087      0.00000
    422       1.5114      0.00000
```
The first 36 conduction levels, from the gap outwards: 1.2473 1.3883 1.4353 1.4441 1.5087 1.5114 1.5844 1.6531 1.7296 1.7614 1.7890 1.8239 1.8428 1.8606 1.8942 1.9008 1.9154 1.9280 1.9351 1.9597 1.9661 2.0062 2.0303 2.0573 2.0632 2.0898 2.1034 2.1201 2.1325 2.1390 2.1590 2.1790 2.1862 2.2010 2.2155 2.2525

Pattern 2, reversed: 12 cycles, energy −1056.9795 eV, root mean square force 0.887 eV/Å.

```
 k-point     3 :       0.0000    0.0000    0.0000
  band No.  band energies     occupation
    411      -2.2462      2.00000
    412      -2.1998      2.00000
    413      -2.1796      2.00000
    414      -2.0751      2.00000
    415      -1.9970      2.00000
    416      -1.9409      2.00000
    417       1.4833      0.00000
    418       1.5016      0.00000
    419       1.5127      0.00000
    420       1.5210      0.00000
    421       1.5489      0.00000
    422       1.5724      0.00000
```
The first 36 conduction levels, from the gap outwards: 1.4833 1.5016 1.5127 1.5210 1.5489 1.5724 1.5797 1.6296 1.6414 1.6601 1.6625 1.6782 1.6961 1.7112 1.7205 1.7229 1.7668 1.7779 1.8003 1.8174 1.8278 1.8873 1.9216 1.9504 1.9643 1.9782 1.9972 2.0566 2.1161 2.1304 2.2025 2.2432 2.2659 2.3153 2.3668 2.4743

Pattern 3, forward: 13 cycles, energy −1056.6622 eV, root mean square force 0.890 eV/Å.

```
 k-point     3 :       0.0000    0.0000    0.0000
  band No.  band energies     occupation
    411      -2.1200      2.00000
    412      -2.0524      2.00000
    413      -2.0133      2.00000
    414      -2.0089      2.00000
    415      -1.9531      2.00000
    416      -1.8514      2.00000
    417       1.1706      0.00000
    418       1.2405      0.00000
    419       1.3682      0.00000
    420       1.4948      0.00000
    421       1.6017      0.00000
    422       1.6140      0.00000
```
The first 36 conduction levels, from the gap outwards: 1.1706 1.2405 1.3682 1.4948 1.6017 1.6140 1.6330 1.6469 1.6595 1.7112 1.7283 1.7595 1.7796 1.7949 1.8202 1.8367 1.8467 1.8673 1.8988 1.9168 1.9188 1.9530 1.9833 1.9945 2.0044 2.0308 2.0406 2.0707 2.0928 2.1065 2.1198 2.1688 2.1781 2.2015 2.2093 2.2164

Pattern 3, reversed: 12 cycles, energy −1057.3928 eV, root mean square force 0.895 eV/Å.

```
 k-point     3 :       0.0000    0.0000    0.0000
  band No.  band energies     occupation
    411      -2.2085      2.00000
    412      -2.1535      2.00000
    413      -2.0521      2.00000
    414      -1.9891      2.00000
    415      -1.8623      2.00000
    416      -1.8102      2.00000
    417       1.5360      0.00000
    418       1.5608      0.00000
    419       1.5886      0.00000
    420       1.5909      0.00000
    421       1.6008      0.00000
    422       1.6087      0.00000
```
The first 36 conduction levels, from the gap outwards: 1.5360 1.5608 1.5886 1.5909 1.6008 1.6087 1.6238 1.6419 1.6565 1.6638 1.6931 1.7326 1.7385 1.7624 1.7873 1.8022 1.8080 1.8110 1.8232 1.8339 1.8384 1.8532 1.8820 1.8929 1.9065 1.9237 1.9451 1.9686 1.9796 2.0128 2.0663 2.0903 2.1259 2.1410 2.1906 2.2381

| Pattern | Separation, forward (eV) | Reversed (eV) | Their mean (eV) | Less that at rest (meV) | Valence edge's shift (meV) | Conduction edge's shift (meV) |
| --- | --- | --- | --- | --- | --- | --- |
| 1 | 3.6286 | 3.2619 | 3.4453 | −733.1 | +424.2 | −308.9 |
| 2 | 3.3475 | 3.5715 | 3.4595 | −718.8 | +389.5 | −329.3 |
| 3 | 3.3716 | 3.5094 | 3.4405 | −737.8 | +433.5 | −304.3 |

The mean shift of the gap is −729.9 meV, with a standard error of 5.7 meV over the 3 patterns.

#### Main supercell at 600 K

Pattern 1, forward: 12 cycles, energy −1051.3730 eV, root mean square force 1.154 eV/Å.

```
 k-point     3 :       0.0000    0.0000    0.0000
  band No.  band energies     occupation
    411      -2.0464      2.00000
    412      -2.0061      2.00000
    413      -1.9555      2.00000
    414      -1.9328      2.00000
    415      -1.8712      2.00000
    416      -1.8635      2.00000
    417       0.9876      0.00000
    418       1.1283      0.00000
    419       1.1790      0.00000
    420       1.2357      0.00000
    421       1.2994      0.00000
    422       1.4199      0.00000
```
The first 36 conduction levels, from the gap outwards: 0.9876 1.1283 1.1790 1.2357 1.2994 1.4199 1.4482 1.5334 1.5551 1.5787 1.6084 1.6135 1.6324 1.6463 1.6625 1.6726 1.7022 1.7264 1.7615 1.7748 1.7783 1.7899 1.8035 1.8160 1.8276 1.8398 1.8590 1.8830 1.8924 1.9266 1.9523 1.9681 1.9890 2.0276 2.4112 2.5208

Pattern 1, reversed: 14 cycles, energy −1050.8249 eV, root mean square force 1.262 eV/Å.

```
 k-point     3 :       0.0000    0.0000    0.0000
  band No.  band energies     occupation
    411      -1.8618      2.00000
    412      -1.7056      2.00000
    413      -1.5096      2.00000
    414      -1.4528      2.00000
    415      -1.2914      2.00000
    416      -1.2613      2.00000
    417       1.1714      0.00000
    418       1.2161      0.00000
    419       1.2789      0.00000
    420       1.3341      0.00000
    421       1.3634      0.00000
    422       1.4093      0.00000
```
The first 36 conduction levels, from the gap outwards: 1.1714 1.2161 1.2789 1.3341 1.3634 1.4093 1.4391 1.4492 1.4821 1.5683 1.5963 1.6053 1.6599 1.7010 1.7343 1.7507 1.8021 1.8180 1.8339 1.8589 1.8892 1.8918 1.9108 1.9917 2.0053 2.0627 2.0827 2.1145 2.1549 2.1698 2.1899 2.2103 2.2555 2.2924 2.3236 2.4134

Pattern 2, forward: 12 cycles, energy −1051.6285 eV, root mean square force 1.201 eV/Å.

```
 k-point     3 :       0.0000    0.0000    0.0000
  band No.  band energies     occupation
    411      -1.9484      2.00000
    412      -1.8181      2.00000
    413      -1.7443      2.00000
    414      -1.6357      2.00000
    415      -1.5909      2.00000
    416      -1.4028      2.00000
    417       1.1141      0.00000
    418       1.2187      0.00000
    419       1.3163      0.00000
    420       1.3396      0.00000
    421       1.3868      0.00000
    422       1.4164      0.00000
```
The first 36 conduction levels, from the gap outwards: 1.1141 1.2187 1.3163 1.3396 1.3868 1.4164 1.4810 1.5687 1.6663 1.7018 1.7067 1.7656 1.7671 1.7897 1.8107 1.8286 1.8869 1.9002 1.9117 1.9425 1.9555 1.9647 2.0369 2.0700 2.0809 2.0863 2.1055 2.1236 2.1330 2.1570 2.1765 2.1949 2.2244 2.2521 2.2574 2.3664

Pattern 2, reversed: 12 cycles, energy −1051.3490 eV, root mean square force 1.159 eV/Å.

```
 k-point     3 :       0.0000    0.0000    0.0000
  band No.  band energies     occupation
    411      -1.9217      2.00000
    412      -1.7750      2.00000
    413      -1.7632      2.00000
    414      -1.7280      2.00000
    415      -1.6894      2.00000
    416      -1.5785      2.00000
    417       1.2767      0.00000
    418       1.3005      0.00000
    419       1.3416      0.00000
    420       1.3898      0.00000
    421       1.4111      0.00000
    422       1.4706      0.00000
```
The first 36 conduction levels, from the gap outwards: 1.2767 1.3005 1.3416 1.3898 1.4111 1.4706 1.4895 1.5198 1.5664 1.5784 1.5944 1.6245 1.6271 1.6406 1.6542 1.6742 1.6927 1.7509 1.7718 1.8075 1.8134 1.8789 1.8899 1.9327 1.9545 1.9745 2.0121 2.0442 2.1141 2.1652 2.1897 2.2566 2.3061 2.3846 2.4553 2.6021

Pattern 3, forward: 12 cycles, energy −1050.5417 eV, root mean square force 1.169 eV/Å.

```
 k-point     3 :       0.0000    0.0000    0.0000
  band No.  band energies     occupation
    411      -1.8957      2.00000
    412      -1.7709      2.00000
    413      -1.6493      2.00000
    414      -1.5956      2.00000
    415      -1.4793      2.00000
    416      -1.2512      2.00000
    417       0.8485      0.00000
    418       0.9798      0.00000
    419       1.0904      0.00000
    420       1.3151      0.00000
    421       1.4713      0.00000
    422       1.5211      0.00000
```
The first 36 conduction levels, from the gap outwards: 0.8485 0.9798 1.0904 1.3151 1.4713 1.5211 1.5584 1.5933 1.6090 1.6623 1.6995 1.7114 1.7528 1.7638 1.7810 1.8051 1.8339 1.8561 1.8592 1.8606 1.8853 1.9185 1.9413 1.9522 1.9754 2.0079 2.0314 2.0600 2.0662 2.0804 2.1706 2.1798 2.2103 2.2120 2.2253 2.2346

Pattern 3, reversed: 12 cycles, energy −1052.2722 eV, root mean square force 1.162 eV/Å.

```
 k-point     3 :       0.0000    0.0000    0.0000
  band No.  band energies     occupation
    411      -1.8642      2.00000
    412      -1.8044      2.00000
    413      -1.7402      2.00000
    414      -1.6199      2.00000
    415      -1.5424      2.00000
    416      -1.4850      2.00000
    417       1.3836      0.00000
    418       1.4295      0.00000
    419       1.4540      0.00000
    420       1.4674      0.00000
    421       1.5029      0.00000
    422       1.5126      0.00000
```
The first 36 conduction levels, from the gap outwards: 1.3836 1.4295 1.4540 1.4674 1.5029 1.5126 1.5235 1.5252 1.5505 1.5632 1.5814 1.6370 1.6478 1.6674 1.6742 1.7123 1.7180 1.7233 1.7546 1.7685 1.7916 1.7944 1.8226 1.8301 1.8548 1.8700 1.8760 1.8896 1.9086 1.9307 1.9646 1.9705 2.1549 2.1881 2.2723 2.3452

| Pattern | Separation, forward (eV) | Reversed (eV) | Their mean (eV) | Less that at rest (meV) | Valence edge's shift (meV) | Conduction edge's shift (meV) |
| --- | --- | --- | --- | --- | --- | --- |
| 1 | 3.1141 | 2.6743 | 2.8942 | −1284.1 | +733.8 | −550.3 |
| 2 | 2.8921 | 3.0548 | 2.9735 | −1204.9 | +734.5 | −470.4 |
| 3 | 2.6982 | 3.0552 | 2.8767 | −1301.6 | +830.7 | −470.9 |

The mean shift of the gap is −1263.5 meV, with a standard error of 29.8 meV over the 3 patterns.

### The small supercell, of 52 atoms

At rest its 416 electrons fill 208 bands. VASP's settings, its cycles and its levels round the gap were:

```
ENCUT = 500
EDIFF = 1.56e-05
NBANDS = 255
ISMEAR = 0
SIGMA = 0.02
METAGGA = R2SCAN
LUSE_VDW = True
BPARAM = 11.95
CPARAM = 0.0093
ISYM = -1
```

```
       N       E                     dE             d eps       ncg     rms          rms(c)
DAV:   1    -0.532185513536E+03   -0.53219E+03   -0.88360E+00  2040   0.159E+01    0.486E+01
DAV:   2    -0.531542599664E+03    0.64291E+00   -0.20796E+00  2235   0.112E+01    0.339E+01
DAV:   3    -0.532275586521E+03   -0.73299E+00   -0.21689E+00  2145   0.107E+01    0.737E+00
DAV:   4    -0.531413745964E+03    0.86184E+00   -0.93775E-01  2085   0.746E+00    0.195E+00
DAV:   5    -0.531440806997E+03   -0.27061E-01   -0.15294E-01  2385   0.164E+00    0.972E-01
DAV:   6    -0.531442516076E+03   -0.17091E-02   -0.27829E-03  2160   0.332E-01    0.844E-01
DAV:   7    -0.531442293953E+03    0.22212E-03   -0.78010E-04  2205   0.144E-01    0.216E-01
DAV:   8    -0.531442003298E+03    0.29065E-03   -0.24469E-04  2265   0.981E-02    0.133E-01
DAV:   9    -0.531441841133E+03    0.16216E-03   -0.27925E-05  1110   0.341E-02    0.648E-02
DAV:  10    -0.531441745294E+03    0.95839E-04   -0.97438E-06   945   0.325E-02    0.460E-02
DAV:  11    -0.531441680151E+03    0.65143E-04   -0.39333E-05  1245   0.281E-02    0.634E-03
DAV:  12    -0.531441677765E+03    0.23856E-05   -0.12631E-05  1035   0.189E-02
   1 F= -.53144168E+03 E0= -.53144168E+03  d E =-.100706E-11
```

```
 k-point     2 :       0.4000    0.0000   -0.5000
  band No.  band energies     occupation
    203      -2.7048      2.00000
    204      -2.6755      2.00000
    205      -2.5925      2.00000
    206      -2.5823      2.00000
    207      -2.3742      2.00000
    208      -2.3651      2.00000
    209       1.8049      0.00000
    210       1.8159      0.00000
    211       1.8180      0.00000
    212       1.8299      0.00000
    213       1.8582      0.00000
    214       1.8616      0.00000
 k-point     3 :       0.0000    0.0000    0.0000
  band No.  band energies     occupation
    203      -2.6760      2.00000
    204      -2.6443      2.00000
    205      -2.6364      2.00000
    206      -2.6355      2.00000
    207      -2.3824      2.00000
    208      -2.3742      2.00000
    209       1.7863      0.00000
    210       1.8037      0.00000
    211       1.8377      0.00000
    212       1.8450      0.00000
    213       1.8587      0.00000
    214       1.8692      0.00000
```
The first 18 conduction levels, from the gap outwards: 1.7863 1.8037 1.8377 1.8450 1.8587 1.8692 1.8963 1.8974 1.9225 1.9226 1.9410 1.9654 1.9840 1.9857 1.9963 1.9970 2.0101 2.0160

In the supercell's zone the valence edge lies at (0.4, 0, −0.5), and the conduction edge at Γ. The gap at rest is 1.7863 − (−2.3651) = 4.1514 eV, the energy is −531.4417 eV, and the root mean square force 0.012 eV/Å.

Vibrations mix levels that are closer than a phonon's energy, which here reaches 94 meV. So each edge is followed as the mean of a group of levels, cut off at the widest spacing that starts within 94 meV of the edge and ends beyond 35 meV. That is the mean of 2 levels within 0.009 eV for the valence edge, at −2.3697 eV, and the mean of 2 levels within 0.017 eV for the conduction edge, at 1.7950 eV. Their separation at rest is 4.1646 eV, and its change is taken as the gap's shift.

#### Small supercell at 300 K

Pattern 1, forward: 12 cycles, energy −528.4101 eV, root mean square force 1.054 eV/Å.

```
 k-point     2 :       0.4000    0.0000   -0.5000
  band No.  band energies     occupation
    203      -2.4141      2.00000
    204      -2.4063      2.00000
    205      -2.2986      2.00000
    206      -2.2135      2.00000
    207      -2.0967      2.00000
    208      -1.8091      2.00000
    209       1.3399      0.00000
    210       1.4060      0.00000
    211       1.4785      0.00000
    212       1.7714      0.00000
    213       1.8221      0.00000
    214       1.8691      0.00000
 k-point     3 :       0.0000    0.0000    0.0000
  band No.  band energies     occupation
    203      -2.4257      2.00000
    204      -2.4119      2.00000
    205      -2.3027      2.00000
    206      -2.2252      2.00000
    207      -2.0953      2.00000
    208      -1.8154      2.00000
    209       1.3521      0.00000
    210       1.4492      0.00000
    211       1.4633      0.00000
    212       1.7495      0.00000
    213       1.7922      0.00000
    214       1.9177      0.00000
```
The first 18 conduction levels, from the gap outwards: 1.3521 1.4492 1.4633 1.7495 1.7922 1.9177 1.9454 1.9704 2.0041 2.0105 2.0373 2.0565 2.0975 2.1133 2.1606 2.1676 2.2289 2.2417

Pattern 1, reversed: 12 cycles, energy −528.6758 eV, root mean square force 0.819 eV/Å.

```
 k-point     2 :       0.4000    0.0000   -0.5000
  band No.  band energies     occupation
    203      -2.1855      2.00000
    204      -2.1252      2.00000
    205      -2.0778      2.00000
    206      -2.0246      2.00000
    207      -1.9230      2.00000
    208      -1.8143      2.00000
    209       1.4215      0.00000
    210       1.5038      0.00000
    211       1.5281      0.00000
    212       1.5551      0.00000
    213       1.6011      0.00000
    214       1.6162      0.00000
 k-point     3 :       0.0000    0.0000    0.0000
  band No.  band energies     occupation
    203      -2.1905      2.00000
    204      -2.1267      2.00000
    205      -2.0947      2.00000
    206      -2.0751      2.00000
    207      -1.9351      2.00000
    208      -1.7945      2.00000
    209       1.4136      0.00000
    210       1.5057      0.00000
    211       1.5281      0.00000
    212       1.5813      0.00000
    213       1.5958      0.00000
    214       1.6136      0.00000
```
The first 18 conduction levels, from the gap outwards: 1.4136 1.5057 1.5281 1.5813 1.5958 1.6136 1.6232 1.6599 1.6630 1.7037 1.7184 1.7449 1.8257 1.8352 1.8860 1.9038 1.9491 2.0923

Pattern 2, forward: 12 cycles, energy −528.6377 eV, root mean square force 0.841 eV/Å.

```
 k-point     2 :       0.4000    0.0000   -0.5000
  band No.  band energies     occupation
    203      -2.3872      2.00000
    204      -2.3083      2.00000
    205      -2.1927      2.00000
    206      -2.1268      2.00000
    207      -2.0887      2.00000
    208      -2.0423      2.00000
    209       1.5132      0.00000
    210       1.5565      0.00000
    211       1.5948      0.00000
    212       1.6100      0.00000
    213       1.6316      0.00000
    214       1.6550      0.00000
 k-point     3 :       0.0000    0.0000    0.0000
  band No.  band energies     occupation
    203      -2.3465      2.00000
    204      -2.3128      2.00000
    205      -2.2008      2.00000
    206      -2.1493      2.00000
    207      -2.0856      2.00000
    208      -2.0509      2.00000
    209       1.5312      0.00000
    210       1.5704      0.00000
    211       1.6033      0.00000
    212       1.6202      0.00000
    213       1.6571      0.00000
    214       1.6867      0.00000
```
The first 18 conduction levels, from the gap outwards: 1.5312 1.5704 1.6033 1.6202 1.6571 1.6867 1.6951 1.7022 1.7105 1.7814 1.8387 1.8812 2.1348 2.2343 2.2685 2.3307 2.3704 2.4058

Pattern 2, reversed: 13 cycles, energy −528.4037 eV, root mean square force 0.958 eV/Å.

```
 k-point     2 :       0.4000    0.0000   -0.5000
  band No.  band energies     occupation
    203      -2.4034      2.00000
    204      -2.3226      2.00000
    205      -2.2659      2.00000
    206      -2.2364      2.00000
    207      -2.1971      2.00000
    208      -2.0714      2.00000
    209       1.2795      0.00000
    210       1.3322      0.00000
    211       1.4081      0.00000
    212       1.4423      0.00000
    213       1.4852      0.00000
    214       1.5401      0.00000
 k-point     3 :       0.0000    0.0000    0.0000
  band No.  band energies     occupation
    203      -2.4020      2.00000
    204      -2.3597      2.00000
    205      -2.2569      2.00000
    206      -2.2316      2.00000
    207      -2.1746      2.00000
    208      -2.0579      2.00000
    209       1.2820      0.00000
    210       1.3620      0.00000
    211       1.4160      0.00000
    212       1.4630      0.00000
    213       1.4931      0.00000
    214       1.5080      0.00000
```
The first 18 conduction levels, from the gap outwards: 1.2820 1.3620 1.4160 1.4630 1.4931 1.5080 1.5878 1.7364 1.8436 1.8528 1.8763 1.9196 1.9555 1.9819 2.0060 2.0695 2.1413 2.1982

| Pattern | Separation, forward (eV) | Reversed (eV) | Their mean (eV) | Less that at rest (meV) | Valence edge's shift (meV) | Conduction edge's shift (meV) |
| --- | --- | --- | --- | --- | --- | --- |
| 1 | 3.3536 | 3.3283 | 3.3409 | −823.7 | +458.9 | −364.8 |
| 2 | 3.6163 | 3.4562 | 3.5363 | −628.4 | +269.8 | −358.6 |

The mean shift of the gap is −726.0 meV, with a standard error of 97.7 meV over the 2 patterns.

### Wider groups of levels

Displacements also make the edge's levels repel those a little further out. That narrows the gap in the real crystal too, but a supercell holds only a few of those levels, and one that happens to lie close can push far too hard. In a flat band the outermost level is also just that of the site which the displacements favour most. The mean of a wider group, cut off at the widest spacing between 0.15 and 0.35 eV from the edge, has none of these effects among its own levels, real or not, though it keeps those with deeper ones, and may take in other bands that move differently. Its difference from the edge's own shift is counted as an error. In the main supercell the wide groups have 4 and 36 of the valence and conduction levels, whose means lie 4.2884 eV apart at rest. In the small supercell the wide groups have 2 and 18 of the valence and conduction levels, whose means lie 4.2883 eV apart at rest.

| Supercell | T (K) | Pattern | Separation, forward (eV) | Reversed (eV) | Their mean less that at rest (meV) |
| --- | --- | --- | --- | --- | --- |
| Main | 0 | 1 | 4.1773 | 3.9236 | −238.0 |
| Main | 0 | 2 | 4.0811 | 4.1034 | −196.2 |
| Main | 0 | 3 | 4.0599 | 4.0226 | −247.2 |
| Main | 300 | 1 | 3.9679 | 3.6004 | −504.3 |
| Main | 300 | 2 | 3.8143 | 3.9010 | −430.8 |
| Main | 300 | 3 | 3.8089 | 3.7595 | −504.2 |
| Main | 600 | 1 | 3.6127 | 3.1852 | −889.5 |
| Main | 600 | 2 | 3.4463 | 3.4997 | −815.4 |
| Main | 600 | 3 | 3.2917 | 3.3541 | −965.5 |
| Small | 300 | 1 | 3.8839 | 3.5822 | −555.2 |
| Small | 300 | 2 | 3.9556 | 3.8950 | −363.0 |

### The amplitudes against DFT's forces

The displaced supercells also test the amplitudes. DFT's forces F do the work W = −F·u against the displacements u, which for harmonic motion is twice the energy E above rest. So 2E − W/2 is the quadratic part of DFT's energy, which should equal the potential's harmonic energy, and W/2 − E is the quartic part.

| T (K) | Pattern | Potential's harmonic energy (eV) | E, mean of the pair (eV) | W, mean of the pair (eV) | Quadratic part (eV) | Quartic part (eV) |
| --- | --- | --- | --- | --- | --- | --- |
| 0 | 1 | 2.942 | 3.197 | 6.487 | 3.151 | 0.047 |
| 0 | 2 | 2.942 | 3.155 | 6.371 | 3.124 | 0.031 |
| 0 | 3 | 2.942 | 3.137 | 6.294 | 3.127 | 0.010 |
| 300 | 1 | 5.013 | 6.111 | 13.452 | 5.495 | 0.615 |
| 300 | 2 | 5.013 | 5.909 | 12.955 | 5.340 | 0.569 |
| 300 | 3 | 5.013 | 5.898 | 12.953 | 5.319 | 0.579 |
| 600 | 1 | 8.546 | 11.826 | 27.993 | 9.656 | 2.170 |
| 600 | 2 | 8.546 | 11.436 | 27.776 | 8.985 | 2.451 |
| 600 | 3 | 8.546 | 11.518 | 27.962 | 9.056 | 2.463 |

The mean work over twice the potential's mean harmonic energy is r = 1.085 at 0 K, r = 1.309 at 300 K and r = 1.633 at 600 K. A ratio above 1, from either part, means that DFT's own amplitudes would be smaller. Their squares, and with them the shift, go as 1/√r at 0 K and nearer to 1/r when warm.

### Along molecular dynamics at 300 K

Harmonic displacements can strain bonds that real motion would keep, both because they run in straight lines and because the potential's modes are laid on DFT's positions, which aren't quite its own. As a check, the main supercell was also run by classical Langevin dynamics in PET-MAD at the static lattice, in steps of 3 fs. Every atom was given a mass of 30 u, which leaves classical averages over positions unchanged. This has the potential's full anharmonicity, and no zero-point motion. The shifts are measured from the potential's own structure at rest, which cancels part of its error in the structure. In DFT that structure lies +0.015 eV from the one used above, with a root mean square force of 0.026 eV/Å, and its levels were:

```
 k-point     2 :      -0.2000    0.4000   -0.1000
  band No.  band energies     occupation
    411      -2.6156      2.00000
    412      -2.6025      2.00000
    413      -2.4077      2.00000
    414      -2.4019      2.00000
    415      -2.4001      2.00000
    416      -2.3901      2.00000
    417       1.7990      0.00000
    418       1.8098      0.00000
    419       1.8139      0.00000
    420       1.8199      0.00000
    421       1.8221      0.00000
    422       1.8375      0.00000
 k-point     3 :       0.0000    0.0000    0.0000
  band No.  band energies     occupation
    411      -2.6097      2.00000
    412      -2.6048      2.00000
    413      -2.4077      2.00000
    414      -2.3999      2.00000
    415      -2.3969      2.00000
    416      -2.3903      2.00000
    417       1.7937      0.00000
    418       1.8007      0.00000
    419       1.8014      0.00000
    420       1.8098      0.00000
    421       1.8168      0.00000
    422       1.8297      0.00000
```
The first 36 conduction levels, from the gap outwards: 1.7937 1.8007 1.8014 1.8098 1.8168 1.8297 1.8459 1.8532 1.8601 1.8647 1.8658 1.8770 1.8870 1.8914 1.9041 1.9067 1.9134 1.9138 1.9276 1.9302 1.9438 1.9464 1.9466 1.9715 1.9752 1.9782 1.9912 1.9947 2.0032 2.0036 2.0049 2.0051 2.0130 2.0165 2.0204 2.0230

Its gap is 4.1838 eV, +30.6 meV from that of DFT's structure. As above, the valence edge is the mean of 4 and the conduction edge of 6 of its levels, and their separation is 1.8087 − (−2.4000) = 4.2086 eV.

Snapshot 1, at 3 ps:

```
 k-point     2 :      -0.2000    0.4000   -0.1000
  band No.  band energies     occupation
    411      -2.2798      2.00000
    412      -2.2530      2.00000
    413      -2.2359      2.00000
    414      -2.1297      2.00000
    415      -2.0771      2.00000
    416      -2.0451      2.00000
    417       1.5122      0.00000
    418       1.5809      0.00000
    419       1.6645      0.00000
    420       1.7113      0.00000
    421       1.7415      0.00000
    422       1.7616      0.00000
 k-point     3 :       0.0000    0.0000    0.0000
  band No.  band energies     occupation
    411      -2.2845      2.00000
    412      -2.2576      2.00000
    413      -2.2364      2.00000
    414      -2.1281      2.00000
    415      -2.0765      2.00000
    416      -2.0469      2.00000
    417       1.5104      0.00000
    418       1.5794      0.00000
    419       1.6604      0.00000
    420       1.7086      0.00000
    421       1.7400      0.00000
    422       1.7661      0.00000
```
The first 36 conduction levels, from the gap outwards: 1.5104 1.5794 1.6604 1.7086 1.7400 1.7661 1.7674 1.7969 1.8144 1.8329 1.8509 1.8688 1.8841 1.9027 1.9543 1.9743 1.9813 1.9866 2.0109 2.0124 2.0291 2.0480 2.0514 2.0641 2.0884 2.0965 2.1155 2.1330 2.1350 2.1704 2.1851 2.1957 2.2107 2.2348 2.2591 2.2942

Snapshot 2, at 4.2 ps:

```
 k-point     2 :      -0.2000    0.4000   -0.1000
  band No.  band energies     occupation
    411      -2.3619      2.00000
    412      -2.3285      2.00000
    413      -2.2820      2.00000
    414      -2.2746      2.00000
    415      -2.2572      2.00000
    416      -2.0231      2.00000
    417       1.5058      0.00000
    418       1.5192      0.00000
    419       1.6205      0.00000
    420       1.6269      0.00000
    421       1.6904      0.00000
    422       1.6933      0.00000
 k-point     3 :       0.0000    0.0000    0.0000
  band No.  band energies     occupation
    411      -2.3635      2.00000
    412      -2.3265      2.00000
    413      -2.2789      2.00000
    414      -2.2767      2.00000
    415      -2.2575      2.00000
    416      -2.0223      2.00000
    417       1.5051      0.00000
    418       1.5190      0.00000
    419       1.6133      0.00000
    420       1.6249      0.00000
    421       1.6879      0.00000
    422       1.6933      0.00000
```
The first 36 conduction levels, from the gap outwards: 1.5051 1.5190 1.6133 1.6249 1.6879 1.6933 1.7219 1.7351 1.7587 1.7711 1.8028 1.8179 1.8537 1.8804 1.8970 1.9102 1.9336 1.9421 1.9523 1.9686 1.9874 2.0107 2.0146 2.0257 2.0369 2.0418 2.0537 2.0603 2.0671 2.0986 2.1133 2.1398 2.1691 2.2114 2.2469 2.2806

Snapshot 3, at 5.4 ps:

```
 k-point     2 :      -0.2000    0.4000   -0.1000
  band No.  band energies     occupation
    411      -2.3167      2.00000
    412      -2.2944      2.00000
    413      -2.2670      2.00000
    414      -2.2208      2.00000
    415      -2.1508      2.00000
    416      -1.9759      2.00000
    417       1.4827      0.00000
    418       1.5290      0.00000
    419       1.5686      0.00000
    420       1.6024      0.00000
    421       1.6423      0.00000
    422       1.6885      0.00000
 k-point     3 :       0.0000    0.0000    0.0000
  band No.  band energies     occupation
    411      -2.3157      2.00000
    412      -2.2902      2.00000
    413      -2.2726      2.00000
    414      -2.2177      2.00000
    415      -2.1531      2.00000
    416      -1.9754      2.00000
    417       1.4822      0.00000
    418       1.5288      0.00000
    419       1.5673      0.00000
    420       1.6019      0.00000
    421       1.6411      0.00000
    422       1.6869      0.00000
```
The first 36 conduction levels, from the gap outwards: 1.4822 1.5288 1.5673 1.6019 1.6411 1.6869 1.7109 1.7349 1.7593 1.7861 1.8152 1.8339 1.8448 1.8497 1.8617 1.8733 1.8842 1.9003 1.9086 1.9236 1.9391 1.9464 1.9569 1.9597 1.9919 1.9997 2.0100 2.0386 2.0508 2.0671 2.0721 2.0886 2.0903 2.1119 2.1277 2.2100

Snapshot 4, at 6.6 ps:

```
 k-point     2 :      -0.2000    0.4000   -0.1000
  band No.  band energies     occupation
    411      -2.3401      2.00000
    412      -2.3263      2.00000
    413      -2.2672      2.00000
    414      -2.1300      2.00000
    415      -2.0745      2.00000
    416      -1.9447      2.00000
    417       1.4366      0.00000
    418       1.5584      0.00000
    419       1.5800      0.00000
    420       1.6236      0.00000
    421       1.6533      0.00000
    422       1.6881      0.00000
 k-point     3 :       0.0000    0.0000    0.0000
  band No.  band energies     occupation
    411      -2.3404      2.00000
    412      -2.3270      2.00000
    413      -2.2672      2.00000
    414      -2.1303      2.00000
    415      -2.0755      2.00000
    416      -1.9440      2.00000
    417       1.4351      0.00000
    418       1.5565      0.00000
    419       1.5741      0.00000
    420       1.6250      0.00000
    421       1.6537      0.00000
    422       1.6868      0.00000
```
The first 36 conduction levels, from the gap outwards: 1.4351 1.5565 1.5741 1.6250 1.6537 1.6868 1.7178 1.7427 1.7799 1.7888 1.7922 1.8022 1.8159 1.8412 1.8660 1.8710 1.9249 1.9294 1.9462 1.9560 1.9715 1.9940 2.0099 2.0259 2.0464 2.0525 2.0733 2.0778 2.1032 2.1190 2.1325 2.1436 2.1883 2.1937 2.2109 2.2943

Snapshot 5, at 7.8 ps:

```
 k-point     2 :      -0.2000    0.4000   -0.1000
  band No.  band energies     occupation
    411      -2.3198      2.00000
    412      -2.2982      2.00000
    413      -2.2450      2.00000
    414      -2.2399      2.00000
    415      -2.0975      2.00000
    416      -2.0819      2.00000
    417       1.4794      0.00000
    418       1.5004      0.00000
    419       1.5870      0.00000
    420       1.6319      0.00000
    421       1.6589      0.00000
    422       1.6739      0.00000
 k-point     3 :       0.0000    0.0000    0.0000
  band No.  band energies     occupation
    411      -2.3165      2.00000
    412      -2.2999      2.00000
    413      -2.2466      2.00000
    414      -2.2277      2.00000
    415      -2.1025      2.00000
    416      -2.0819      2.00000
    417       1.4779      0.00000
    418       1.4960      0.00000
    419       1.5870      0.00000
    420       1.6295      0.00000
    421       1.6569      0.00000
    422       1.6716      0.00000
```
The first 36 conduction levels, from the gap outwards: 1.4779 1.4960 1.5870 1.6295 1.6569 1.6716 1.6871 1.7094 1.7488 1.7648 1.7857 1.7923 1.8257 1.8350 1.8436 1.8799 1.9188 1.9277 1.9495 1.9652 1.9703 1.9804 1.9904 2.0070 2.0301 2.0389 2.0517 2.0949 2.1087 2.1403 2.1870 2.1958 2.2332 2.2578 2.4065 2.4597

Snapshot 6, at 9 ps:

```
 k-point     2 :      -0.2000    0.4000   -0.1000
  band No.  band energies     occupation
    411      -2.2775      2.00000
    412      -2.2478      2.00000
    413      -2.2145      2.00000
    414      -2.1047      2.00000
    415      -1.9418      2.00000
    416      -1.7347      2.00000
    417       1.4990      0.00000
    418       1.6142      0.00000
    419       1.6346      0.00000
    420       1.6756      0.00000
    421       1.6922      0.00000
    422       1.7481      0.00000
 k-point     3 :       0.0000    0.0000    0.0000
  band No.  band energies     occupation
    411      -2.2665      2.00000
    412      -2.2522      2.00000
    413      -2.2127      2.00000
    414      -2.1047      2.00000
    415      -1.9423      2.00000
    416      -1.7340      2.00000
    417       1.4986      0.00000
    418       1.6120      0.00000
    419       1.6335      0.00000
    420       1.6760      0.00000
    421       1.6952      0.00000
    422       1.7418      0.00000
```
The first 36 conduction levels, from the gap outwards: 1.4986 1.6120 1.6335 1.6760 1.6952 1.7418 1.7492 1.7715 1.7912 1.8007 1.8144 1.8217 1.8351 1.8523 1.8572 1.8835 1.8960 1.9183 1.9240 1.9254 1.9412 1.9509 1.9548 1.9663 1.9907 2.0071 2.0175 2.0267 2.0393 2.0447 2.0514 2.0823 2.0989 2.1427 2.1738 2.1774

Snapshot 7, at 10.2 ps:

```
 k-point     2 :      -0.2000    0.4000   -0.1000
  band No.  band energies     occupation
    411      -2.3466      2.00000
    412      -2.3316      2.00000
    413      -2.2827      2.00000
    414      -2.2790      2.00000
    415      -2.0473      2.00000
    416      -1.9718      2.00000
    417       1.5838      0.00000
    418       1.6053      0.00000
    419       1.6538      0.00000
    420       1.6891      0.00000
    421       1.7339      0.00000
    422       1.7634      0.00000
 k-point     3 :       0.0000    0.0000    0.0000
  band No.  band energies     occupation
    411      -2.3465      2.00000
    412      -2.3313      2.00000
    413      -2.2818      2.00000
    414      -2.2792      2.00000
    415      -2.0470      2.00000
    416      -1.9704      2.00000
    417       1.5819      0.00000
    418       1.5973      0.00000
    419       1.6536      0.00000
    420       1.6900      0.00000
    421       1.7357      0.00000
    422       1.7635      0.00000
```
The first 36 conduction levels, from the gap outwards: 1.5819 1.5973 1.6536 1.6900 1.7357 1.7635 1.7766 1.8453 1.8482 1.8554 1.8741 1.8896 1.9039 1.9277 1.9369 1.9463 1.9754 1.9918 1.9994 2.0144 2.0300 2.0371 2.0475 2.0615 2.0681 2.0851 2.1115 2.1160 2.1234 2.1726 2.1764 2.1936 2.2032 2.2364 2.2661 2.3800

Snapshot 8, at 11.4 ps:

```
 k-point     2 :      -0.2000    0.4000   -0.1000
  band No.  band energies     occupation
    411      -2.3678      2.00000
    412      -2.3535      2.00000
    413      -2.2908      2.00000
    414      -2.2200      2.00000
    415      -2.1689      2.00000
    416      -2.0794      2.00000
    417       1.6252      0.00000
    418       1.6424      0.00000
    419       1.6663      0.00000
    420       1.7045      0.00000
    421       1.7364      0.00000
    422       1.7573      0.00000
 k-point     3 :       0.0000    0.0000    0.0000
  band No.  band energies     occupation
    411      -2.3714      2.00000
    412      -2.3557      2.00000
    413      -2.2917      2.00000
    414      -2.2172      2.00000
    415      -2.1686      2.00000
    416      -2.0772      2.00000
    417       1.6259      0.00000
    418       1.6413      0.00000
    419       1.6625      0.00000
    420       1.7029      0.00000
    421       1.7293      0.00000
    422       1.7529      0.00000
```
The first 36 conduction levels, from the gap outwards: 1.6259 1.6413 1.6625 1.7029 1.7293 1.7529 1.7566 1.7691 1.7893 1.8132 1.8402 1.8532 1.8638 1.8738 1.8799 1.9029 1.9093 1.9304 1.9431 1.9681 1.9764 1.9816 2.0015 2.0110 2.0432 2.0554 2.0967 2.1073 2.1205 2.1543 2.1767 2.1992 2.2383 2.2889 2.3007 2.3209

| Snapshot | Potential's energy above rest (eV) | DFT's (eV) | Valence edge (eV) | Conduction edge (eV) | Shift of their separation (meV) | The same by the wide groups (meV) |
| --- | --- | --- | --- | --- | --- | --- |
| 1 | 4.409 | 4.610 | −2.1220 | 1.6608 | −425.9 | −228.5 |
| 2 | 3.738 | 3.939 | −2.2092 | 1.6072 | −392.2 | −190.3 |
| 3 | 4.212 | 4.440 | −2.1536 | 1.5847 | −470.3 | −281.7 |
| 4 | 4.065 | 4.283 | −2.1041 | 1.5885 | −516.0 | −301.1 |
| 5 | 4.367 | 4.609 | −2.1661 | 1.5865 | −456.1 | −229.0 |
| 6 | 3.896 | 4.129 | −1.9989 | 1.6428 | −566.9 | −422.3 |
| 7 | 3.726 | 3.876 | −2.1452 | 1.6703 | −393.1 | −199.6 |
| 8 | 3.630 | 3.842 | −2.1898 | 1.6858 | −333.1 | −178.2 |

The mean shift is −444.2 meV, with a standard error of 26.4 meV over the 8 snapshots. The wide groups, of 4 and 36 levels, give −253.8 meV, and that difference, the standard error and the difference between the two gaps at rest make an error bar of 194.6 meV in quadrature. DFT's mean energy above rest is 1.05 times the potential's. In the snapshots the root mean square displacements along one axis are 15.6 pm for F, 9.9 pm for Mo and 10.5 pm for Hf, and the farthest that any atom lies from its site is 0.66 Å.

### Polar waves longer than the supercell

A periodic supercell holds no wave longer than itself, and so misses the long-range field of those longitudinal optical phonons, which binds a free electron and a free hole. That part is added by Fröhlich's model, to lowest order, over a sphere of wave vectors with the volume of the supercell's zone. Its radius is q = (6π²/1409)^(1/3) = 0.3477 Å⁻¹. A phonon of energy ħω and strength s moves an edge of mass m into the gap by s (e²k/π) [(n + 1) arctan(q/k) + (n/2) ln|(q − k)/(q + k)|], where k = √(2mω/ħ), n is its Bose occupation and e² = 14.400 eV Å. The second term, for absorption, works against the first, so this part need not grow on warming. Its singularity at q = k is rounded off over a tenth of k.

The phonons and strengths are the poles of the inverse of the direction-averaged permittivity, from this structure's Born charges, modes at Γ and electronic permittivity, ε∞ = 2.377. Those three are taken from the calculation of the permittivity and Born charges, by perturbation theory and finite displacements. The strengths add up to 0.1985, which is 1/ε∞ less the inverse of the static permittivity. The bands' curvatures are second differences of VASP's r²SCAN levels in the relaxed structure, at each edge and 0.05 Å⁻¹ to either side of it:

| Inverse mass (1/mₑ) | Along x | Along y | Along z |
| --- | --- | --- | --- |
| Holes | 0.021 | 0.021 | 0.021 |
| Electrons | 0.084 | 0.042 | 0.073 |

The masses are the inverses of these, and are capped at 50 electron masses. An inverse mass under 0.1 means that the level moves by under 1 meV over that step, or the wrong way, so it shows little more than that the band is flat there. The formula is averaged over 400 directions d, along each of which the inverse mass is the sum of d²/m over x, y and z.

| Phonon (meV) | Strength s | Hole at 0 K (meV) | Electron at 0 K (meV) | Hole at 300 K (meV) | Electron at 300 K (meV) | Hole at 600 K (meV) | Electron at 600 K (meV) |
| --- | --- | --- | --- | --- | --- | --- | --- |
| 3.75 | 0.0061 | 6.2 | 4.3 | 17.5 | 23.2 | 29.7 | 43.6 |
| 4.16 | 0.0019 | 2.0 | 1.4 | 4.4 | 6.7 | 7.1 | 12.4 |
| 4.73 | 0.0014 | 1.5 | 1.1 | 2.3 | 4.5 | 3.3 | 8.2 |
| 5.06 | 0.0005 | 0.6 | 0.4 | 0.7 | 1.6 | 0.8 | 2.9 |
| 5.35 | 0.0006 | 0.7 | 0.5 | 0.7 | 1.8 | 0.6 | 3.2 |
| 5.88 | 0.0003 | 0.4 | 0.3 | 0.2 | 0.9 | 0.0 | 1.6 |
| 7.04 | 0.0009 | 1.0 | 0.7 | −0.2 | 2.0 | −1.6 | 3.4 |
| 7.49 | 0.0006 | 0.7 | 0.5 | −0.3 | 1.3 | −1.6 | 2.2 |
| 7.85 | 0.0011 | 1.4 | 1.0 | −0.9 | 2.4 | −3.5 | 4.0 |
| 8.17 | 0.0008 | 1.0 | 0.7 | −0.7 | 1.6 | −2.7 | 2.6 |
| 9.72 | 0.0005 | 0.6 | 0.5 | −0.6 | 0.8 | −2.0 | 1.3 |
| 9.93 | 0.0002 | 0.3 | 0.2 | −0.3 | 0.4 | −1.0 | 0.6 |
| 10.30 | 0.0004 | 0.5 | 0.3 | −0.4 | 0.6 | −1.4 | 0.9 |
| 10.52 | 0.0003 | 0.4 | 0.3 | −0.3 | 0.5 | −1.1 | 0.7 |
| 10.84 | 0.0015 | 2.0 | 1.5 | −1.3 | 2.4 | −5.4 | 3.6 |
| 11.11 | 0.0002 | 0.3 | 0.2 | −0.2 | 0.4 | −0.8 | 0.5 |
| 11.60 | 0.0001 | 0.2 | 0.1 | −0.1 | 0.2 | −0.4 | 0.3 |
| 11.75 | 0.0005 | 0.7 | 0.5 | −0.3 | 0.8 | −1.4 | 1.1 |
| 14.62 | 0.0003 | 0.4 | 0.3 | 0.1 | 0.3 | −0.3 | 0.4 |
| 15.22 | 0.0003 | 0.3 | 0.3 | 0.1 | 0.3 | −0.2 | 0.3 |
| 16.45 | 0.0004 | 0.6 | 0.5 | 0.3 | 0.4 | −0.2 | 0.4 |
| 16.82 | 0.0016 | 2.2 | 1.8 | 1.1 | 1.7 | −0.5 | 1.5 |
| 17.10 | 0.0003 | 0.4 | 0.3 | 0.2 | 0.3 | −0.1 | 0.3 |
| 17.83 | 0.0001 | 0.1 | 0.1 | 0.1 | 0.1 | 0.0 | 0.1 |
| 18.52 | 0.0001 | 0.1 | 0.1 | 0.1 | 0.1 | 0.0 | 0.1 |
| 18.68 | 0.0007 | 1.0 | 0.8 | 0.6 | 0.7 | 0.1 | 0.5 |
| 19.06 | 0.0043 | 6.0 | 4.9 | 3.8 | 4.0 | 0.7 | 2.5 |
| 19.78 | 0.0001 | 0.1 | 0.1 | 0.1 | 0.1 | 0.0 | 0.1 |
| 20.38 | 0.0001 | 0.2 | 0.1 | 0.1 | 0.1 | 0.0 | 0.1 |
| 22.81 | 0.0057 | 8.1 | 6.8 | 6.3 | 4.6 | 3.5 | 1.2 |
| 24.85 | 0.0060 | 8.5 | 7.2 | 7.0 | 4.7 | 4.7 | 0.6 |
| 29.36 | 0.0004 | 0.6 | 0.5 | 0.5 | 0.3 | 0.4 | 0.0 |
| 30.32 | 0.0009 | 1.3 | 1.1 | 1.2 | 0.7 | 0.9 | 0.1 |
| 31.24 | 0.0022 | 3.2 | 2.8 | 2.9 | 1.9 | 2.4 | 0.2 |
| 31.43 | 0.0026 | 3.8 | 3.3 | 3.5 | 2.2 | 2.9 | 0.2 |
| 31.78 | 0.0008 | 1.2 | 1.0 | 1.1 | 0.7 | 0.9 | 0.1 |
| 32.65 | 0.0394 | 57.6 | 50.0 | 53.0 | 34.5 | 44.5 | 5.1 |
| 33.02 | 0.0023 | 3.4 | 3.0 | 3.2 | 2.1 | 2.7 | 0.3 |
| 34.59 | 0.0019 | 2.7 | 2.4 | 2.5 | 1.7 | 2.2 | 0.4 |
| 37.12 | 0.0053 | 7.9 | 6.9 | 7.5 | 5.3 | 6.6 | 1.9 |
| 37.72 | 0.0009 | 1.4 | 1.2 | 1.3 | 0.9 | 1.2 | 0.4 |
| 37.95 | 0.0004 | 0.6 | 0.6 | 0.6 | 0.4 | 0.5 | 0.2 |
| 38.25 | 0.0004 | 0.6 | 0.5 | 0.6 | 0.4 | 0.5 | 0.2 |
| 38.37 | 0.0006 | 0.8 | 0.7 | 0.8 | 0.6 | 0.7 | 0.2 |
| 38.58 | 0.0002 | 0.3 | 0.3 | 0.3 | 0.2 | 0.3 | 0.1 |
| 38.76 | 0.0002 | 0.3 | 0.3 | 0.3 | 0.2 | 0.3 | 0.1 |
| 38.88 | 0.0003 | 0.4 | 0.4 | 0.4 | 0.3 | 0.4 | 0.1 |
| 39.07 | 0.0002 | 0.4 | 0.3 | 0.3 | 0.2 | 0.3 | 0.1 |
| 43.03 | 0.0049 | 7.3 | 6.5 | 7.0 | 5.5 | 6.5 | 3.3 |
| 57.51 | 0.0066 | 10.0 | 9.1 | 9.9 | 8.6 | 9.5 | 7.2 |
| 65.75 | 0.0039 | 5.9 | 5.4 | 5.8 | 5.2 | 5.7 | 4.7 |
| 81.67 | 0.0010 | 1.5 | 1.4 | 1.5 | 1.4 | 1.5 | 1.3 |
| 83.47 | 0.0003 | 0.5 | 0.4 | 0.4 | 0.4 | 0.4 | 0.4 |
| 86.78 | 0.0001 | 0.2 | 0.2 | 0.2 | 0.2 | 0.2 | 0.2 |
| 87.67 | 0.0007 | 1.1 | 1.1 | 1.1 | 1.1 | 1.1 | 1.0 |
| 90.68 | 0.0004 | 0.6 | 0.6 | 0.6 | 0.6 | 0.6 | 0.6 |
| 91.07 | 0.0001 | 0.2 | 0.2 | 0.2 | 0.2 | 0.2 | 0.2 |
| 91.95 | 0.0045 | 7.0 | 6.5 | 6.9 | 6.5 | 6.9 | 6.2 |
| 93.38 | 0.0031 | 4.8 | 4.5 | 4.8 | 4.5 | 4.8 | 4.3 |
| 95.50 | 0.0044 | 6.8 | 6.4 | 6.8 | 6.4 | 6.8 | 6.2 |
| 96.47 | 0.0709 | 109.4 | 102.9 | 109.3 | 102.4 | 108.4 | 98.8 |
| Sum | 0.1985 | 290.2 | 258.7 | 274.9 | 265.0 | 246.4 | 245.1 |

Both edges move into the gap, so its shift is minus their sum. A band isn't parabolic over the whole sphere, so the sum is repeated with every mass halved and doubled, and the larger change is its error bar.

| T (K) | Shift of the gap (meV) | With the masses halved | Doubled | Error bar |
| --- | --- | --- | --- | --- |
| 0 | −548.9 | −503.8 | −581.3 | 45.1 |
| 300 | −540.0 | −540.9 | −513.5 | 26.4 |
| 600 | −491.5 | −549.5 | −416.6 | 74.8 |

Fröhlich's coupling constant, the sum of s e²k/2ħω averaged over directions, is 26.79 for holes and 15.25 for electrons with these masses. Thermally averaged masses and one effective phonon would give other constants.

### Thermal expansion

The expansion hasn't been calculated up to these temperatures, so the shifts are at a fixed lattice.

### Error bars and the sum

The sampling error is the standard error over the patterns. The error from the choice of levels is the difference from the wide groups' mean shifts, of −227.1 meV at 0 K, −479.8 meV at 300 K and −890.1 meV at 600 K. The error from the size is the difference between the two supercells' wide groups at 300 K, |−479.8 − (−459.1)| = 20.7 meV, or that difference's standard error of 99.2 meV if it is more. It includes the smaller supercell's sampling noise and its coarser sum over the electrons' wave vectors, and tests no direction in which the two are equally long. At another temperature it is multiplied by the ratio of the wide groups' shifts, capped at 2. The error from the amplitudes is the shift times |1/√r − 1| at 0 K, and times |1/r − 1| above.

| T (K) | Sampling (meV) | Choice of levels (meV) | Supercell's size, by the wider groups (meV) | Amplitudes (meV) | In quadrature (meV) | DFT's restoring work over the harmonic one |
| --- | --- | --- | --- | --- | --- | --- |
| 0 | 18.9 | 195.4 | 47.0 | 16.9 | 202.6 | 1.09 |
| 300 | 5.7 | 250.1 | 99.2 | 172.2 | 319.5 | 1.31 |
| 600 | 29.8 | 373.4 | 184.1 | 489.7 | 643.4 | 1.63 |

The parts add up as follows, and their bars in quadrature.

| T (K) | In the supercell (meV) | By longer polar waves (meV) | In all (meV) |
| --- | --- | --- | --- |
| 0 | −423 ± 203 | −549 ± 45 | −972 ± 208 |
| 300 | −730 ± 319 | −540 ± 26 | −1270 ± 321 |
| 600, with strained bonds | −1264 ± 643 | −491 ± 75 | −1755 ± 648 |
| 300, by classical dynamics | −444 ± 195 | −540 ± 26 | −984 ± 196 |

Between 0 and 300 K the slope is (−1270 − (−972))/300 = −0.993 meV/K. The patterns' own slopes in the supercell are −1.149, −0.884 and −1.040 meV/K, with a standard error of 0.077. The errors from the levels, the size and the amplitudes change between those temperatures by 0.182, 0.174 and 0.517 meV/K, and all four in quadrature give ±0.581 meV/K.

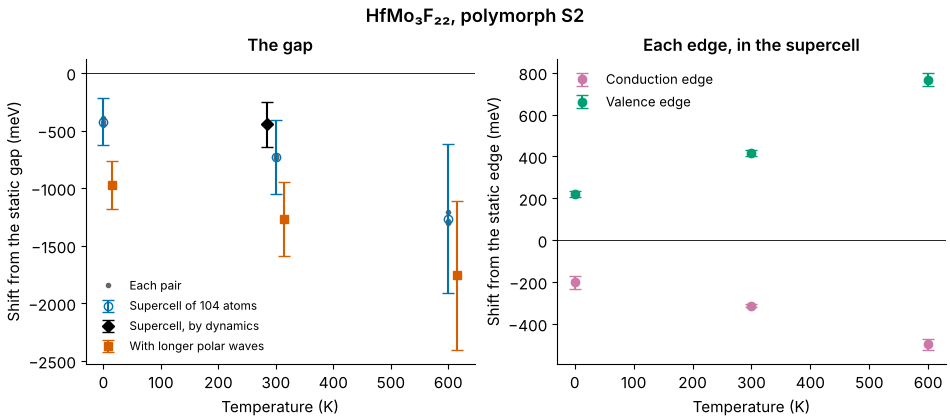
The gap's shift from its value with the atoms at rest, with its error bars (left), and each edge's shift in the main supercell, with its standard error (right). Points of one temperature are set a little apart. The diamond is measured from the potential's own structure at rest. The harmonic points at 600 K have strained bonds.

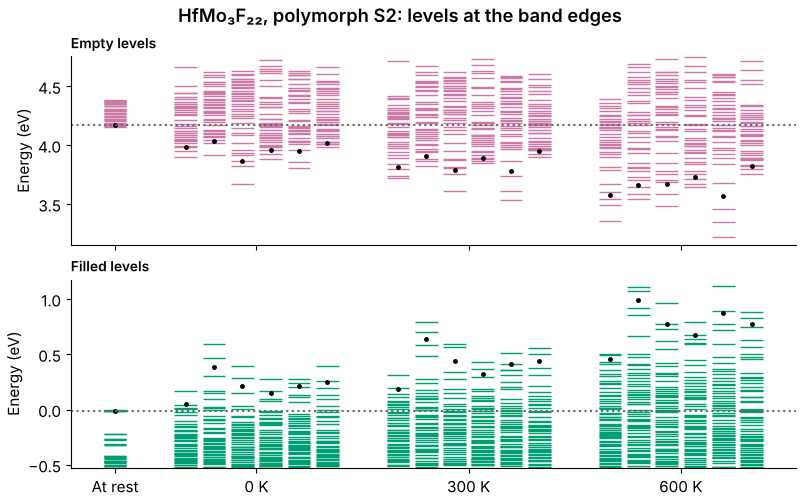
The levels at each band edge's wave vector in the main supercell, at rest and in each displaced arrangement that is used, measured from the highest filled level at rest. Black dots are the means that stand for the edges, and the dotted lines are those at rest.

### Limits

No bar covers the functional's error in the coupling. Self-trapping and spin–orbit coupling are left out. Each edge is followed at one wave vector, and another may pass it.

The conduction edge lies among many close levels, so its outermost ones pick out whichever sites the displacements favour. Reversal doesn't cancel that, and it grows with the supercell. Its wider group moves by −7, −64 and −124 meV, which that edge's standard errors don't cover, and the error from the choice of levels is one-sided, towards a smaller shift.

At 300 and 600 K DFT's restoring work is over 1.25 times the harmonic one. The amplitudes' error is then one-sided, towards a smaller shift. Rows where it is over 1.5 times are marked as strained. At 600 K the most shortened contact, F–F, closes from 2.94 to 1.85 Å.

The row by dynamics has 8 snapshots of the potential's anharmonic motion, in which DFT's energy above rest is 1.05 times the potential's and atoms lie up to 0.66 Å from their sites. It is measured from the potential's own structure, whose gap is 4.184 eV and on which DFT's root mean square force is 0.03 eV/Å. Its bar covers that gap's difference from DFT's structure's, sampling and the choice of levels. It lacks the supercell's zero-point motion, so it can't be set against the row at 0 K.

Fröhlich's coupling constant is 26.8 for holes and 15.3 for electrons, from the masses at the very edges and summed over all polar phonons (thermally averaged masses and one effective phonon, as used for mobility, give other values). The longer polar waves are taken only to lowest order, which no bar covers.

The longer polar waves' part is for a free electron and a free hole, and would be smaller for a bound pair. Its bar is from halving and doubling the masses.

Thermal expansion is left out.

Of the two rows at 300 K the harmonic one is the main result, as it has the zero-point motion, and the one by dynamics is a check on it.

### Wall time and hardware

Phonons by finite displacements in PET-MAD, supercells of 104 and 52 atoms: 117 s of wall time on 16 virtual x86-64 CPUs (AMD EPYC), loading included
Molecular dynamics in PET-MAD, 104 atoms, 3800 steps: 706 s of wall time on 16 virtual x86-64 CPUs (Intel(R) Xeon(R) Processor), loading included

Further known sources of error: a numerical error that none of the above covers.

## NMR shieldings of HfMo3F22, polymorph S2

A magnetic field drives currents in the electrons, whose own field at a nucleus is −σB. The shielding tensor σ has principal values σ₁₁ ≤ σ₂₂ ≤ σ₃₃. Their mean is the isotropic shielding, which places a line under fast spinning. The span σ₃₃ − σ₁₁ and the skew, 3(mean − σ₂₂)/span, give the shape of a powder's line at rest. A spectrum shows shifts and not shieldings, δ = σ(reference) − σ, so each reference here is calculated too.

VASP finds the currents by linear response with gauge-including projectors (GIPAW), at a cutoff of 600 eV and with scalar relativity. It has that response neither for hybrids nor with the kinetic-energy density, so the functional is r²SCAN-L, the form of r²SCAN that takes the density's Laplacian in its place, on the structures as r²SCAN+rVV10 relaxed them. Its gaps are too narrow, which tends to stretch the differences between sites. The k-meshes are moved off Γ, which makes them converge faster, and each crystal is run on two. Their difference is the error bar, which leaves out the functional's error, vibrations and spin–orbit coupling. That last omission matters at and beside Hf.

VASP lists each atom's tensor without and with the field of the sample's own magnetisation. The first is used here, and that field is added for a sphere from the valence electrons' susceptibility, since spherical cores add nothing to another nucleus's isotropic shielding. VASP has two approximations to that susceptibility, and this is the one called vGv, whereas its own second column takes pGv. The tensors are then averaged over the crystal's symmetry, of which VASP may use only a part.

Polymorph S2 has the space group P-1 and 52 atoms in its cell.

For reference, MoF6 and HfF4 are relaxed in the same way and put through the same calculation. They made up the lowest mixture of competing phases at 0 K in the learned potential of the structure search. DFT may favour another mixture, so a sample that split could hold other phases, with other spectra.

### HfMo3F22, polymorph S2

Within 0.02 Å its space group is P-1, and its cell of 52 atoms has these vectors in Å, which fix x, y and z: a₁ = (5.0085, 0.0000, 0.0000); a₂ = (-0.0227, 12.1814, 0.0000); a₃ = (-0.0872, -4.5245, 11.5457). Each atom's number in VASP's tables for this cell (a supercell has its own), its site and its fractional coordinates are:

```
  1 F1    0.47446 0.45793 0.66168
  2 F2    0.12259 0.48443 0.38559
  3 F3    0.01866 0.62616 0.08248
  4 F4    0.45989 0.00146 0.39772
  5 F5    0.96764 0.89271 0.44380
  6 F6    0.67630 0.48280 0.88922
  7 F7    0.98544 0.78983 0.97830
  8 F8    0.61960 0.75057 0.25246
  9 F9    0.17484 0.29699 0.48136
 10 F10   0.65652 0.93916 0.17848
 11 F10   0.48319 0.08641 0.83134
 12 F11   0.14896 0.03758 0.10560
 13 F7    0.15361 0.23559 0.03132
 14 F12   0.52049 0.35600 0.21722
 15 F13   0.97014 0.18809 0.80274
 16 F14   0.11962 0.93904 0.65709
 17 F15   0.17141 0.75080 0.75157
 18 F16   0.67254 0.85801 0.69903
 19 F17   0.66661 0.31294 0.96795
 20 F3    0.12072 0.39944 0.92713
 21 F9    0.96498 0.72892 0.52836
 22 F18   0.51422 0.81407 0.48970
 23 F8    0.51996 0.27480 0.75711
 24 F19   0.96805 0.35178 0.71565
 25 F4    0.67921 0.02431 0.61201
 26 F20   0.64877 0.11118 0.06904
 27 F6    0.46299 0.54260 0.12026
 28 F19   0.17149 0.67380 0.29397
 29 F14   0.01969 0.08693 0.35264
 30 F16   0.46714 0.16779 0.31077
 31 F17   0.47310 0.71252 0.04164
 32 F13   0.16981 0.83745 0.20679
 33 F5    0.17169 0.13318 0.56596
 34 F18   0.62511 0.21175 0.52008
 35 F21   0.17848 0.57946 0.83187
 36 F12   0.61879 0.66956 0.79264
 37 F15   0.96825 0.27486 0.25826
 38 F22   0.67448 0.40222 0.42951
 39 F2    0.01754 0.54131 0.62348
 40 F22   0.46558 0.62396 0.58035
 41 F21   0.96007 0.44582 0.17729
 42 F1    0.66580 0.56783 0.34773
 43 F11   0.99034 0.98783 0.90408
 44 F20   0.49046 0.91426 0.94064
 45 Mo1   0.81895 0.87638 0.57164
 46 Mo2   0.82025 0.33505 0.84324
 47 Mo1   0.32042 0.14944 0.43811
 48 Mo2   0.31928 0.69041 0.16632
 49 Mo3   0.32030 0.60384 0.70700
 50 Mo3   0.81934 0.42180 0.30252
 51 Hf1   0.31927 0.08722 0.96793
 52 Hf1   0.81995 0.93823 0.04175
```

| Site | Atoms in the cell | Neighbours (within 1.2 times either atom's nearest, as they are or scaled by covalent radii, with no atom but hydrogen between; a cation among anions lists only those) |
| --- | --- | --- |
| F1 | 2 | 1 Mo at 1.83 Å |
| F2 | 2 | 1 Mo at 1.83 Å |
| F3 | 2 | 1 Mo at 1.83 Å |
| F4 | 2 | 1 Mo at 1.83 Å |
| F5 | 2 | 1 Mo at 1.83 Å |
| F6 | 2 | 1 Mo at 1.83 Å |
| F7 | 2 | 1 Hf at 1.88 Å |
| F8 | 2 | 1 Mo at 1.83 Å |
| F9 | 2 | 1 Mo at 1.83 Å |
| F10 | 2 | 1 Hf at 1.88 Å |
| F11 | 2 | 2 Hf at 2.02–2.19 Å |
| F12 | 2 | 1 Mo at 1.83 Å |
| F13 | 2 | 1 Mo at 1.84 Å |
| F14 | 2 | 1 Mo at 1.83 Å |
| F15 | 2 | 1 Mo at 1.83 Å |
| F16 | 2 | 1 Mo at 1.83 Å |
| F17 | 2 | 1 Mo at 1.84 Å |
| F18 | 2 | 1 Mo at 1.83 Å |
| F19 | 2 | 1 Mo at 1.83 Å |
| F20 | 2 | 2 Hf at 2.02–2.19 Å |
| F21 | 2 | 1 Mo at 1.83 Å |
| F22 | 2 | 1 Mo at 1.83 Å |
| Mo1 | 2 | 6 F at 1.83–1.83 Å |
| Mo2 | 2 | 6 F at 1.83–1.84 Å |
| Mo3 | 2 | 6 F at 1.83 Å |
| Hf1 | 2 | 6 F at 1.88–2.19 Å |

The main mesh makes the crystal repeat after at least 12.2 Å, with 3 k-points. On it r²SCAN-L's least direct gap is 3.79 eV. VASP's susceptibility, in 10⁻⁶ cm³ per mole of cells, and its tensors, in ppm, are:

```
Approximate magnetic susceptibility, vGv (10^-6 cm^3/mole)
     1       -179.727336         -3.952071          6.376625
     2         -3.466064       -177.564916         -2.233698
     3          6.612885         -3.879626       -181.828488

CSA tensor (J. Mason, Solid State Nucl. Magn. Reson. 2, 285 (1993))
  for chemical shielding  (including the isotropic core contribution)
  BDIR labels direction of applied magnetic field (i.e. B0)
  For BDIR==1, B0 along x-axis, etc.
  Induced field listed along cartesian directions for each BDIR
 ------------------------------------------------------------------------------------------
                 EXCLUDING G=0 CONTRIBUTION              INCLUDING G=0 CONTRIBUTION
 ------------------------------------------------------------------------------------------
  ion  BDIR            X           Y           Z                X           Y           Z
          (   iso_shield        span        skew ) (   iso_shield        span        skew )
 ------------------------------------------------------------------------------------------
    1     1    -197.4633   -122.6604    -26.2366        -193.5482   -122.6139    -26.3192
          2    -133.4032     -4.8381    101.3824        -133.3670     -0.9258    101.4063
          3     -29.7560     97.9468   -244.1669         -29.8609     97.9982   -240.2108
          (    -148.8228    378.1953      0.7903 ) (    -144.8949    378.1354      0.7909 )
    2     1     -28.7021     55.5125    153.4498         -24.7870     55.5590    153.3672
          2      68.5368   -250.5568     51.2066          68.5731   -246.6444     51.2305
          3     167.7162     47.6274   -169.6056         167.6112     47.6788   -165.6494
          (    -149.6215    373.6992      0.9161 ) (    -145.6936    373.5956      0.9163 )
    3     1     -37.7843     85.9072    159.8938         -33.8692     85.9536    159.8113
          2      67.9749   -278.8135     19.0992          68.0111   -274.9012     19.1231
          3     169.0660     32.7137   -166.8734         168.9611     32.7651   -162.9173
          (    -161.1571    401.1037      0.7711 ) (    -157.2292    401.0267      0.7709 )
    4     1    -233.4538   -138.4628    -46.7022        -229.5387   -138.4163    -46.7847
          2    -122.8303      4.7314     75.3554        -122.7941      8.6437     75.3793
          3     -52.1703     93.2865   -246.0113         -52.2753     93.3378   -242.0552
          (    -158.2446    386.7984      0.8581 ) (    -154.3167    386.8442      0.8576 )
    5     1    -197.0202     72.2965   -104.4847        -193.1051     72.3430   -104.5672
          2      78.7750   -222.6681   -130.5311          78.8113   -218.7558   -130.5072
          3    -107.4392   -124.4139    -29.1374        -107.5441   -124.3625    -25.1812
          (    -149.6086    386.3853      0.7452 ) (    -145.6807    386.4524      0.7455 )
    6     1    -233.6800   -129.4251    -61.2158        -229.7649   -129.3786    -61.2983
          2    -126.3907      5.1733     87.1083        -126.3544      9.0856     87.1322
          3     -48.4558     62.9076   -243.8057         -48.5608     62.9589   -239.8496
          (    -157.4375    386.9957      0.7705 ) (    -153.5096    387.0495      0.7699 )
    7     1     -31.0753   -194.8170    -56.8869         -27.1602   -194.7706    -56.9695
          2    -192.3725    168.0547    196.0059        -192.3362    171.9670    196.0298
          3     -52.3465    189.5957    -98.9339         -52.4515    189.6471    -94.9778
          (      12.6818    583.3739      0.6453 ) (      16.6096    583.3461      0.6457 )
    8     1     -37.0412     42.6724    177.8730         -33.1262     42.7189    177.7905
          2      61.8211   -252.4055     59.3414          61.8573   -248.4931     59.3654
          3     170.1036     45.7229   -189.7692         169.9986     45.7743   -185.8131
          (    -159.7386    400.8315      0.7665 ) (    -155.8108    400.6928      0.7669 )
    9     1    -208.6677   -116.0229    -32.7893        -204.7526   -115.9764    -32.8719
          2    -129.3804     11.7717     93.7832        -129.3441     15.6841     93.8071
          3     -32.9509     80.8985   -241.3804         -33.0558     80.9498   -237.4243
          (    -146.0921    363.5755      0.9372 ) (    -142.1643    363.5066      0.9379 )
   10     1     -33.2572    103.1921   -173.5747         -29.3422    103.2385   -173.6572
          2     105.1420   -149.0244   -148.3808         105.1783   -145.1120   -148.3569
          3    -168.5330   -142.2028    220.0610        -168.6380   -142.1515    224.0171
          (      12.5931    583.4622      0.6435 ) (      16.5210    583.5587      0.6436 )
   11     1     -32.6949    103.5289   -173.8102         -28.7798    103.5753   -173.8927
          2     105.4928   -148.7509   -148.2957         105.5291   -144.8386   -148.2718
          3    -168.8732   -142.1919    219.3738        -168.9781   -142.1406    223.3299
          (      12.6427    583.3038      0.6434 ) (      16.5705    583.4005      0.6435 )
   12     1     227.4539     64.5757     39.6221         231.3689     64.6221     39.5395
          2      50.9258    160.9716     17.6842          50.9620    164.8839     17.7081
          3      43.4203     29.8913    131.5429          43.3153     29.9427    135.4990
          (     173.3228    160.8719      0.8530 ) (     177.2506    160.7913      0.8544 )
   13     1     -30.9434   -195.0271    -56.7178         -27.0284   -194.9806    -56.8003
          2    -192.6674    168.0585    195.8160        -192.6312    171.9709    195.8399
          3     -52.1761    189.4642    -98.7978         -52.2810    189.5156    -94.8417
          (      12.7724    583.4122      0.6449 ) (      16.7003    583.3841      0.6452 )
   14     1     -24.6541     71.0004    163.0962         -20.7390     71.0468    163.0136
          2      58.7276   -251.8126     38.9000          58.7638   -247.9002     38.9239
          3     152.4986     43.7581   -162.0042         152.3936     43.8095   -158.0481
          (    -146.1569    364.8629      0.9785 ) (    -142.2291    364.8302      0.9779 )
   15     1    -188.3286   -122.4421    -25.7725        -184.4135   -122.3956    -25.8550
          2    -127.6510     16.4918     78.4146        -127.6147     20.4041     78.4385
          3     -42.6737    108.4871   -227.6375         -42.7787    108.5385   -223.6814
          (    -133.1581    367.5197      0.8920 ) (    -129.2303    367.4640      0.8926 )
   16     1     -22.5558     62.3970    164.5112         -18.6407     62.4435    164.4287
          2      66.8975   -254.4855     43.3590          66.9337   -250.5731     43.3829
          3     148.0734     36.8293   -163.6717         147.9684     36.8807   -159.7156
          (    -146.9043    366.2385      0.9618 ) (    -142.9765    366.2096      0.9611 )
   17     1    -214.0710   -137.2516    -55.7565        -210.1560   -137.2052    -55.8391
          2    -125.9018      3.2047     79.5881        -125.8656      7.1170     79.6120
          3     -56.2514     86.6492   -227.3194         -56.3564     86.7006   -223.3633
          (    -146.0619    379.7830      0.8185 ) (    -142.1341    379.8355      0.8180 )
   18     1    -215.5520     58.4265   -130.0507        -211.6369     58.4729   -130.1333
          2      51.7251   -188.2924   -114.3502          51.7613   -184.3800   -114.3263
          3    -128.3048   -124.7846    -32.1479        -128.4098   -124.7332    -28.1918
          (    -145.3308    378.6618      0.8164 ) (    -141.4029    378.7938      0.8161 )
   19     1    -183.9427     72.5341   -105.5543        -180.0276     72.5806   -105.6368
          2      64.5793   -193.9727   -109.8886          64.6155   -190.0603   -109.8647
          3    -121.8445   -138.6774    -20.0252        -121.9495   -138.6260    -16.0691
          (    -132.6469    367.4125      0.8877 ) (    -128.7190    367.4773      0.8880 )
   20     1     -37.9805     86.0462    159.9443         -34.0655     86.0927    159.8617
          2      67.9680   -278.3453     19.3556          68.0043   -274.4329     19.3796
          3     168.7579     32.9982   -166.7833         168.6529     33.0496   -162.8272
          (    -161.0364    400.5531      0.7728 ) (    -157.1085    400.4762      0.7726 )
   21     1    -208.5306   -116.1927    -32.6940        -204.6155   -116.1462    -32.7765
          2    -129.9506     11.5037     94.1243        -129.9143     15.4160     94.1482
          3     -32.8931     80.9546   -241.7734         -32.9980     81.0060   -237.8173
          (    -146.2668    364.2886      0.9343 ) (    -142.3389    364.2199      0.9350 )
   22     1     -26.4255     61.3582    150.8737         -22.5104     61.4047    150.7911
          2      60.7598   -257.0519     39.8677          60.7960   -253.1396     39.8917
          3     169.4910     46.2107   -168.2963         169.3860     46.2621   -164.3402
          (    -150.5912    369.1708      0.9706 ) (    -146.6634    369.0983      0.9704 )
   23     1     -37.0566     42.9300    177.7239         -33.1415     42.9765    177.6413
          2      62.2496   -252.5742     59.4271          62.2858   -248.6618     59.4511
          3     170.2464     45.7618   -189.4802         170.1414     45.8132   -185.5240
          (    -159.7036    400.7788      0.7694 ) (    -155.7758    400.6402      0.7698 )
   24     1    -233.2449     54.4015   -138.5280        -229.3298     54.4479   -138.6106
          2      60.4434   -188.8820   -135.1814          60.4796   -184.9697   -135.1575
          3    -126.4987   -112.2577    -54.8365        -126.6037   -112.2063    -50.8804
          (    -158.9878    388.5043      0.7491 ) (    -155.0600    388.6367      0.7487 )
   25     1    -233.2923   -138.6363    -46.9631        -229.3772   -138.5898    -47.0457
          2    -122.8206      4.4786     74.9815        -122.7843      8.3910     75.0054
          3     -52.5516     93.1528   -245.7197         -52.6566     93.2041   -241.7636
          (    -158.1778    386.8270      0.8545 ) (    -154.2499    386.8731      0.8541 )
   26     1     227.4385    -19.9578     73.2744         231.3536    -19.9113     73.1918
          2      -7.4828    123.4121     -9.7468          -7.4465    127.3244     -9.7229
          3      67.0639    -22.1085    168.9957          66.9589    -22.0571    172.9518
          (     173.2821    161.0708      0.8600 ) (     177.2099    160.9221      0.8598 )
   27     1    -233.9831   -129.1395    -61.1725        -230.0680   -129.0930    -61.2550
          2    -126.4417      5.5298     87.4960        -126.4055      9.4422     87.5199
          3     -48.3728     62.8141   -243.7961         -48.4777     62.8655   -239.8400
          (    -157.4165    387.2578      0.7708 ) (    -153.4886    387.3116      0.7702 )
   28     1    -233.4738     54.0831   -139.1161        -229.5587     54.1296   -139.1987
          2      60.1364   -188.8543   -135.5076          60.1726   -184.9420   -135.4837
          3    -126.7263   -112.0714    -54.9409        -126.8313   -112.0201    -50.9848
          (    -159.0897    389.2316      0.7452 ) (    -155.1618    389.3636      0.7449 )
   29     1     -22.4117     62.0562    164.5844         -18.4966     62.1027    164.5018
          2      66.9519   -255.0016     43.3570          66.9881   -251.0893     43.3809
          3     148.3356     36.6094   -163.5644         148.2306     36.6608   -159.6082
          (    -146.9926    366.8148      0.9599 ) (    -143.0647    366.7862      0.9592 )
   30     1    -214.9919     58.1877   -129.8453        -211.0769     58.2341   -129.9278
          2      51.7305   -188.3914   -114.3143          51.7668   -184.4790   -114.2904
          3    -128.4734   -124.8379    -32.3105        -128.5784   -124.7865    -28.3543
          (    -145.2313    378.2415      0.8179 ) (    -141.3034    378.3728      0.8176 )
   31     1    -183.3459     72.4920   -105.1691        -179.4308     72.5384   -105.2516
          2      64.5397   -194.1727   -109.5487          64.5760   -190.2604   -109.5248
          3    -121.8213   -138.8763    -19.8686        -121.9263   -138.8249    -15.9125
          (    -132.4624    367.4274      0.8840 ) (    -128.5346    367.4916      0.8843 )
   32     1    -188.5587   -122.3051    -25.6754        -184.6436   -122.2586    -25.7580
          2    -127.1316     16.5578     78.1873        -127.0954     20.4702     78.2112
          3     -42.5806    108.8188   -227.7421         -42.6856    108.8702   -223.7860
          (    -133.2477    367.3775      0.8913 ) (    -129.3198    367.3223      0.8919 )
   33     1    -196.8507     72.2029   -105.0426        -192.9357     72.2493   -105.1252
          2      78.4768   -222.8606   -130.6178          78.5130   -218.9482   -130.5939
          3    -107.5529   -124.4090    -29.2059        -107.6578   -124.3577    -25.2497
          (    -149.6391    386.4591      0.7470 ) (    -145.7112    386.5259      0.7473 )
   34     1     -26.3917     61.2095    150.8758         -22.4766     61.2560    150.7932
          2      60.0607   -256.8599     39.7431          60.0970   -252.9476     39.7670
          3     169.2126     46.4084   -168.2210         169.1076     46.4598   -164.2649
          (    -150.4909    368.9732      0.9678 ) (    -146.5630    368.8985      0.9676 )
   35     1    -230.1278     67.3313   -127.1968        -226.2127     67.3777   -127.2793
          2      54.3162   -195.6554   -117.9521          54.3524   -191.7430   -117.9282
          3    -126.2977   -140.2551    -45.0815        -126.4027   -140.2037    -41.1254
          (    -156.9549    385.5074      0.8507 ) (    -153.0270    385.6381      0.8503 )
   36     1     -25.7112     71.1661    163.1312         -21.7962     71.2126    163.0486
          2      58.9527   -252.6890     37.9077          58.9890   -248.7767     37.9316
          3     153.0673     43.0079   -160.5058         152.9623     43.0593   -156.5497
          (    -146.3020    365.9220      0.9664 ) (    -142.3742    365.8776      0.9659 )
   37     1    -214.5969   -136.8287    -55.6154        -210.6818   -136.7822    -55.6980
          2    -126.5120      3.9669     78.8313        -126.4758      7.8792     78.8552
          3     -56.7444     86.5287   -227.4645         -56.8493     86.5801   -223.5084
          (    -146.0315    380.7747      0.8136 ) (    -142.1036    380.8271      0.8131 )
   38     1    -208.3623     66.1085   -105.8184        -204.4473     66.1549   -105.9009
          2      78.2297   -203.8950   -140.7833          78.2660   -199.9826   -140.7594
          3    -110.3839   -124.5740    -35.6568        -110.4888   -124.5227    -31.7006
          (    -149.3047    375.5940      0.8712 ) (    -145.3768    375.6583      0.8715 )
   39     1     -29.4127     54.2867    154.5910         -25.4976     54.3332    154.5084
          2      67.4538   -250.2471     51.9363          67.4901   -246.3348     51.9602
          3     168.3450     48.1213   -169.2903         168.2400     48.1727   -165.3342
          (    -149.6500    375.0873      0.9044 ) (    -145.7222    374.9806      0.9045 )
   40     1    -207.9231     67.0118   -106.7777        -204.0080     67.0583   -106.8603
          2      78.2438   -202.5359   -140.5068          78.2801   -198.6236   -140.4829
          3    -110.2101   -124.8394    -37.1170        -110.3151   -124.7880    -33.1609
          (    -149.1920    374.7026      0.8758 ) (    -145.2642    374.7677      0.8761 )
   41     1    -230.7840     66.8424   -127.6642        -226.8689     66.8889   -127.7468
          2      52.8292   -196.3707   -117.4044          52.8654   -192.4583   -117.3804
          3    -125.5423   -140.2827    -43.9482        -125.6473   -140.2313    -39.9921
          (    -157.0343    385.6297      0.8484 ) (    -153.1065    385.7593      0.8480 )
   42     1    -196.9534   -122.8300    -25.7908        -193.0383   -122.7836    -25.8733
          2    -132.3827     -4.5927    101.4740        -132.3464     -0.6803    101.4979
          3     -28.5314     97.3840   -244.8446         -28.6364     97.4354   -240.8884
          (    -148.7969    378.2773      0.7826 ) (    -144.8690    378.2175      0.7832 )
   43     1     227.3586     64.6973     39.6723         231.2737     64.7438     39.5897
          2      51.0696    160.7979     17.7173          51.1058    164.7103     17.7412
          3      43.4527     29.8907    131.5413          43.3477     29.9420    135.4974
          (     173.2326    160.9261      0.8560 ) (     177.1604    160.8453      0.8575 )
   44     1     227.3457    -19.8994     73.2702         231.2608    -19.8530     73.1876
          2      -7.4294    123.2389     -9.8145          -7.3931    127.1512     -9.7906
          3      67.0972    -22.2346    169.0357          66.9922    -22.1833    172.9918
          (     173.2068    161.2383      0.8573 ) (     177.1346    161.0902      0.8572 )
   45     1    -564.1326      2.0698      3.4918        -560.2175      2.1163      3.4093
          2      -3.7508   -563.0829     -0.6936          -3.7146   -559.1706     -0.6697
          3       5.6377     -1.7533   -570.2002           5.5327     -1.7019   -566.2440
          (    -565.8052     11.8153     -0.4994 ) (    -561.8774     11.6035     -0.5127 )
   46     1    -570.5950      4.6000     10.5752        -566.6799      4.6465     10.4926
          2       6.4943   -575.1338     -4.8661           6.5305   -571.2215     -4.8422
          3      15.6691     -3.3506   -582.8748          15.5641     -3.2993   -578.9187
          (    -576.2012     31.7705     -0.2682 ) (    -572.2734     31.6174     -0.2662 )
   47     1    -564.0067      2.1374      3.9067        -560.0917      2.1839      3.8242
          2      -3.6250   -563.1048     -0.5070          -3.5888   -559.1925     -0.4831
          3       6.0291     -1.5982   -570.4504           5.9242     -1.5468   -566.4943
          (    -565.8540     12.4457     -0.5330 ) (    -561.9261     12.2340     -0.5459 )
   48     1    -571.1684      4.1923     10.1995        -567.2533      4.2388     10.1169
          2       6.0368   -574.6740     -4.8847           6.0730   -570.7617     -4.8608
          3      15.2770     -3.4587   -583.1467          15.1720     -3.4074   -579.1906
          (    -576.3297     30.6764     -0.3290 ) (    -572.4019     30.5212     -0.3272 )
   49     1    -563.8700      4.6768      2.6915        -559.9549      4.7233      2.6090
          2       4.6901   -565.7437     -4.6751           4.7263   -561.8313     -4.6512
          3       2.6440     -3.7097   -567.0700           2.5391     -3.6583   -563.1139
          (    -565.5612     13.4740     -0.5029 ) (    -561.6334     13.4518     -0.4816 )
   50     1    -563.8436      4.5582      2.5776        -559.9285      4.6047      2.4950
          2       4.5621   -565.6577     -4.7457           4.5983   -561.7454     -4.7218
          3       2.3863     -3.6366   -566.8888           2.2813     -3.5852   -562.9326
          (    -565.4633     13.1576     -0.4986 ) (    -561.5355     13.1383     -0.4764 )
   51     1    5334.6426   -138.4297   -346.0453        5338.5577   -138.3832   -346.1279
          2    -136.0562   5309.2318     50.1230        -136.0199   5313.1441     50.1469
          3    -339.1792     51.2639   5424.3285        -339.2842     51.3152   5428.2846
          (    5356.0676    746.1531      0.2650 ) (    5359.9955    746.3032      0.2651 )
   52     1    5333.1666   -139.3542   -345.4522        5337.0817   -139.3078   -345.5348
          2    -136.8151   5308.6517     50.0880        -136.7789   5312.5640     50.1119
          3    -338.2810     51.2562   5426.5425        -338.3860     51.3076   5430.4986
          (    5356.1203    745.9189      0.2659 ) (    5360.0481    746.0686      0.2660 )
```

The susceptibility's mean is -179.7. For a cell of 704.4 Å³ that is -0.424×10⁻⁶ by volume, so the sample's own field adds −(8π/3) × (-0.424) = 3.55 ppm. Atom 1's tensor without that term has the diagonal -197.46, -4.84, -244.17, whose mean is -148.82. With the term, and averaged over like atoms, F1 has -145.26 ppm. Like atoms differ by at most 0.18 ppm before they are averaged.

| Site | σ₁₁ | σ₂₂ | σ₃₃ | Isotropic |
| --- | --- | --- | --- | --- |
| F1 | -284.7 | -244.5 | 93.4 | -145.3 |
| F2 | -276.4 | -259.7 | 97.8 | -146.1 |
| F3 | -306.4 | -260.6 | 94.4 | -157.5 |
| F4 | -292.9 | -265.0 | 93.9 | -154.7 |
| F5 | -291.3 | -242.2 | 95.3 | -146.1 |
| F6 | -297.8 | -253.2 | 89.4 | -153.9 |
| F7 | -212.6 | -109.2 | 370.7 | 16.3 |
| F8 | -305.2 | -258.8 | 95.5 | -156.2 |
| F9 | -267.7 | -256.2 | 96.1 | -142.6 |
| F10 | -213.0 | -109.0 | 370.5 | 16.2 |
| F11 | 119.4 | 130.9 | 280.2 | 176.8 |
| F12 | -266.2 | -261.0 | 99.2 | -142.7 |
| F13 | -258.7 | -238.9 | 108.7 | -129.7 |
| F14 | -268.0 | -260.7 | 98.5 | -143.4 |
| F15 | -281.0 | -245.9 | 99.3 | -142.5 |
| F16 | -279.5 | -244.8 | 99.1 | -141.7 |
| F17 | -258.5 | -237.6 | 109.0 | -129.0 |
| F18 | -271.9 | -266.2 | 97.1 | -147.0 |
| F19 | -301.6 | -252.3 | 87.5 | -155.5 |
| F20 | 119.3 | 130.7 | 280.3 | 176.8 |
| F21 | -291.7 | -262.6 | 94.0 | -153.4 |
| F22 | -278.7 | -255.0 | 96.6 | -145.7 |
| Mo1 | -569.2 | -560.2 | -557.4 | -562.3 |
| Mo2 | -589.7 | -569.7 | -558.7 | -572.7 |
| Mo3 | -569.7 | -559.9 | -556.3 | -562.0 |
| Hf1 | 5019.6 | 5293.6 | 5765.8 | 5359.6 |

The coarser mesh makes the crystal repeat after at least 10 Å, with 2 k-points. On it r²SCAN-L's least direct gap is 3.80 eV. VASP's susceptibility, in 10⁻⁶ cm³ per mole of cells, and its tensors, in ppm, are:

```
Approximate magnetic susceptibility, vGv (10^-6 cm^3/mole)
     1       -181.168222         -4.452947          6.094537
     2         -4.175643       -173.510300         -3.802222
     3          5.176629         -5.175117       -178.714864

CSA tensor (J. Mason, Solid State Nucl. Magn. Reson. 2, 285 (1993))
  for chemical shielding  (including the isotropic core contribution)
  BDIR labels direction of applied magnetic field (i.e. B0)
  For BDIR==1, B0 along x-axis, etc.
  Induced field listed along cartesian directions for each BDIR
 ------------------------------------------------------------------------------------------
                 EXCLUDING G=0 CONTRIBUTION              INCLUDING G=0 CONTRIBUTION
 ------------------------------------------------------------------------------------------
  ion  BDIR            X           Y           Z                X           Y           Z
          (   iso_shield        span        skew ) (   iso_shield        span        skew )
 ------------------------------------------------------------------------------------------
    1     1    -197.4115   -122.5265    -26.2175        -193.4673   -122.4689    -26.2999
          2    -134.0733     -3.5788    101.9610        -134.0252      0.2569    102.0114
          3     -30.6709    101.4982   -243.0626         -30.7437    101.5737   -239.1640
          (    -148.0176    380.9392      0.7880 ) (    -144.1248    380.8957      0.7881 )
    2     1     -29.0391     55.7208    153.7530         -25.0949     55.7784    153.6706
          2      69.0426   -251.0712     52.1999          69.0908   -247.2356     52.2503
          3     169.7426     48.4116   -168.1486         169.6698     48.4870   -164.2500
          (    -149.4196    375.8237      0.9153 ) (    -145.5268    375.8252      0.9153 )
    3     1     -38.0548     85.9800    160.3584         -34.1107     86.0376    160.2759
          2      69.3750   -278.7879     19.2173          69.4231   -274.9522     19.2677
          3     170.1642     33.9309   -165.2161         170.0914     34.0064   -161.3175
          (    -160.6863    402.7155      0.7698 ) (    -156.7935    402.7135      0.7698 )
    4     1    -233.4560   -138.2966    -46.5980        -229.5118   -138.2391    -46.6804
          2    -123.7486      6.1841     76.0569        -123.7005     10.0198     76.1073
          3     -52.9241     97.0624   -244.7813         -52.9969     97.1379   -240.8827
          (    -157.3510    389.0504      0.8626 ) (    -153.4582    389.0082      0.8627 )
    5     1    -197.1536     72.1508   -104.3400        -193.2094     72.2084   -104.4225
          2      78.7026   -222.8997   -129.4538          78.7507   -219.0640   -129.4034
          3    -108.5338   -126.2777    -25.8708        -108.6065   -126.2022    -21.9722
          (    -148.6413    388.9846      0.7456 ) (    -144.7485    389.0401      0.7455 )
    6     1    -233.7887   -129.1466    -61.2662        -229.8446   -129.0891    -61.3486
          2    -127.0737      7.3010     87.7780        -127.0255     11.1367     87.8284
          3     -48.6654     65.8834   -243.1187         -48.7382     65.9589   -239.2201
          (    -156.5355    389.2653      0.7762 ) (    -152.6427    389.2359      0.7761 )
    7     1     -31.6123   -194.0688    -57.5959         -27.6682   -194.0113    -57.6783
          2    -192.5047    171.7283    196.5380        -192.4565    175.5640    196.5884
          3     -50.7522    189.3132    -93.7470         -50.8250    189.3887    -89.8484
          (      15.4563    582.4385      0.6512 ) (      19.3491    582.4343      0.6512 )
    8     1     -37.3323     42.8623    178.3784         -33.3882     42.9199    178.2960
          2      61.6669   -252.2096     60.8272          61.7150   -248.3739     60.8776
          3     171.8455     46.1593   -188.2481         171.7727     46.2348   -184.3495
          (    -159.2633    402.7084      0.7639 ) (    -155.3705    402.6574      0.7644 )
    9     1    -208.7292   -115.8686    -32.7581        -204.7851   -115.8110    -32.8405
          2    -130.0778     13.1812     94.5745        -130.0296     17.0168     94.6249
          3     -33.8534     84.3281   -240.7782         -33.9262     84.4036   -236.8796
          (    -145.4421    366.6107      0.9335 ) (    -141.5493    366.5547      0.9337 )
   10     1     -33.7253    102.2887   -173.6510         -29.7811    102.3463   -173.7334
          2     106.4161   -144.8146   -147.8996         106.4642   -140.9790   -147.8492
          3    -167.4887   -140.8685    224.6082        -167.5615   -140.7930    228.5067
          (      15.3561    582.5919      0.6487 ) (      19.2489    582.6885      0.6486 )
   11     1     -33.2023    102.6275   -173.9017         -29.2582    102.6850   -173.9841
          2     106.7994   -144.5258   -147.8499         106.8475   -140.6901   -147.7995
          3    -167.8311   -140.8667    223.9045        -167.9039   -140.7912    227.8030
          (      15.3921    582.4477      0.6486 ) (      19.2849    582.5445      0.6485 )
   12     1     227.1375     64.1342     39.3385         231.0817     64.1918     39.2561
          2      51.8649    163.6286     16.2560          51.9130    167.4642     16.3064
          3      44.1675     30.2748    133.4011          44.0947     30.3503    137.2997
          (     174.7224    159.9452      0.8504 ) (     178.6152    159.9372      0.8522 )
   13     1     -31.4715   -194.3431    -57.4423         -27.5274   -194.2855    -57.5247
          2    -192.7972    171.7162    196.3558        -192.7490    175.5518    196.4062
          3     -50.5817    189.1336    -93.6364         -50.6545    189.2091    -89.7378
          (      15.5361    582.4930      0.6507 ) (      19.4289    582.4884      0.6508 )
   14     1     -24.9416     71.1512    163.3227         -20.9975     71.2087    163.2403
          2      59.4275   -250.7654     39.0116          59.4757   -246.9297     39.0620
          3     154.1704     44.0643   -159.9993         154.0976     44.1397   -156.1007
          (    -145.2354    365.7208      0.9781 ) (    -141.3426    365.7649      0.9776 )
   15     1    -188.1188   -122.3747    -25.7873        -184.1746   -122.3171    -25.8698
          2    -128.2277     17.3846     78.6658        -128.1795     21.2203     78.7162
          3     -43.5079    111.7866   -227.0253         -43.5807    111.8621   -223.1268
          (    -132.5865    369.9408      0.8884 ) (    -128.6937    369.9042      0.8885 )
   16     1     -22.8278     62.4176    164.8078         -18.8836     62.4752    164.7253
          2      67.5629   -253.2888     43.7642          67.6111   -249.4532     43.8146
          3     149.8765     37.2053   -161.9727         149.8037     37.2808   -158.0741
          (    -146.0298    366.8225      0.9653 ) (    -142.1370    366.8839      0.9646 )
   17     1    -214.1640   -137.0560    -55.6903        -210.2199   -136.9984    -55.7727
          2    -126.7787      4.5827     80.2152        -126.7305      8.4184     80.2656
          3     -56.6212     89.9602   -226.1012         -56.6940     90.0357   -222.2026
          (    -145.2275    381.6994      0.8238 ) (    -141.3347    381.6677      0.8238 )
   18     1    -215.6461     58.1879   -129.8974        -211.7019     58.2455   -129.9798
          2      52.1307   -188.8986   -113.4149          52.1788   -185.0629   -113.3645
          3    -129.2426   -126.4416    -28.9424        -129.3154   -126.3661    -25.0438
          (    -144.4957    380.8129      0.8213 ) (    -140.6029    380.8496      0.8214 )
   19     1    -183.6491     72.4768   -105.6389        -179.7049     72.5343   -105.7213
          2      64.4125   -195.0149   -108.3384          64.4606   -191.1793   -108.2880
          3    -122.8479   -140.3949    -17.4438        -122.9207   -140.3194    -13.5452
          (    -132.0359    369.7524      0.8841 ) (    -128.1431    369.8071      0.8840 )
   20     1     -38.2534     86.1432    160.4505         -34.3092     86.2007    160.3681
          2      69.4042   -278.4119     19.4648          69.4524   -274.5762     19.5152
          3     169.8951     34.2088   -165.1629         169.8223     34.2843   -161.2643
          (    -160.6094    402.3023      0.7713 ) (    -156.7166    402.3003      0.7713 )
   21     1    -208.5388   -116.0069    -32.6711        -204.5946   -115.9493    -32.7535
          2    -130.6071     12.9203     94.9416        -130.5589     16.7560     94.9920
          3     -33.7826     84.4443   -241.2599         -33.8554     84.5198   -237.3613
          (    -145.6261    367.3902      0.9301 ) (    -141.7333    367.3353      0.9302 )
   22     1     -26.7320     61.4048    151.2394         -22.7879     61.4623    151.1570
          2      61.9079   -257.4395     40.5633          61.9561   -253.6039     40.6137
          3     171.3513     47.2237   -167.0108         171.2785     47.2991   -163.1123
          (    -150.3941    371.3151      0.9690 ) (    -146.5013    371.3602      0.9685 )
   23     1     -37.3606     43.0863    178.2516         -33.4165     43.1438    178.1692
          2      62.0771   -252.3971     60.9193          62.1253   -248.5615     60.9697
          3     172.0020     46.2481   -188.0082         171.9292     46.3236   -184.1096
          (    -159.2553    402.7226      0.7664 ) (    -155.3625    402.6719      0.7669 )
   24     1    -233.4756     54.1968   -138.4481        -229.5314     54.2543   -138.5305
          2      60.9816   -189.1983   -134.8516          61.0297   -185.3627   -134.8012
          3    -127.3770   -114.2367    -51.7240        -127.4498   -114.1612    -47.8254
          (    -158.1326    391.0509      0.7540 ) (    -154.2398    391.0877      0.7541 )
   25     1    -233.3400   -138.4969    -46.8492        -229.3958   -138.4394    -46.9316
          2    -123.7469      5.9241     75.7053        -123.6987      9.7597     75.7556
          3     -53.3380     96.9187   -244.5344         -53.4108     96.9942   -240.6358
          (    -157.3168    389.1334      0.8591 ) (    -153.4240    389.0917      0.8591 )
   26     1     226.9124    -19.8579     72.8195         230.8565    -19.8003     72.7371
          2      -7.6142    126.0697     -9.2549          -7.5661    129.9054     -9.2045
          3      68.2182    -23.3170    170.6085          68.1454    -23.2415    174.5070
          (     174.5302    160.1438      0.8569 ) (     178.4230    160.0409      0.8572 )
   27     1    -234.0661   -128.8486    -61.2639        -230.1220   -128.7910    -61.3463
          2    -127.1374      7.6579     88.1587        -127.0893     11.4935     88.2091
          3     -48.5440     65.8305   -243.1356         -48.6168     65.9060   -239.2370
          (    -156.5146    389.5282      0.7766 ) (    -152.6218    389.4988      0.7765 )
   28     1    -233.6474     53.8974   -138.9626        -229.7032     53.9550   -139.0450
          2      60.7201   -189.1511   -135.1375          60.7682   -185.3154   -135.0871
          3    -127.5328   -114.0146    -51.8048        -127.6056   -113.9391    -47.9062
          (    -158.2011    391.6193      0.7507 ) (    -154.3083    391.6557      0.7507 )
   29     1     -22.6796     62.1230    164.8823         -18.7355     62.1806    164.7999
          2      67.6771   -253.8164     43.7005          67.7253   -249.9808     43.7509
          3     150.1564     36.9211   -161.8232         150.0836     36.9966   -157.9246
          (    -146.1064    367.4701      0.9628 ) (    -142.2136    367.5312      0.9622 )
   30     1    -215.0377     58.0700   -129.6089        -211.0935     58.1276   -129.6913
          2      52.1584   -189.0445   -113.4162          52.2065   -185.2089   -113.3658
          3    -129.3816   -126.4812    -29.0730        -129.4543   -126.4057    -25.1744
          (    -144.3850    380.2954      0.8238 ) (    -140.4923    380.3317      0.8239 )
   31     1    -183.0518     72.5185   -105.1984        -179.1076     72.5760   -105.2808
          2      64.3500   -195.2359   -108.0140          64.3981   -191.4003   -107.9636
          3    -122.8356   -140.5635    -17.2747        -122.9084   -140.4880    -13.3761
          (    -131.8541    369.8005      0.8801 ) (    -127.9613    369.8548      0.8800 )
   32     1    -188.3077   -122.2118    -25.6336        -184.3636   -122.1542    -25.7160
          2    -127.6913     17.4675     78.4549        -127.6431     21.3032     78.5053
          3     -43.4041    112.0843   -227.0483         -43.4768    112.1597   -223.1497
          (    -132.6295    369.7403      0.8876 ) (    -128.7367    369.7040      0.8877 )
   33     1    -196.8935     72.0698   -104.8583        -192.9493     72.1273   -104.9408
          2      78.4174   -223.0097   -129.4999          78.4655   -219.1740   -129.4495
          3    -108.5912   -126.2311    -25.8842        -108.6640   -126.1556    -21.9856
          (    -148.5958    388.9856      0.7471 ) (    -144.7030    389.0411      0.7470 )
   34     1     -26.7021     61.3270    151.2380         -22.7579     61.3846    151.1556
          2      61.2408   -257.3075     40.4181          61.2889   -253.4718     40.4685
          3     171.0797     47.3237   -166.9139         171.0069     47.3992   -163.0153
          (    -150.3078    371.0684      0.9671 ) (    -146.4150    371.1117      0.9666 )
   35     1    -230.1599     67.2175   -127.0809        -226.2157     67.2751   -127.1633
          2      54.5974   -196.5007   -116.9234          54.6456   -192.6651   -116.8730
          3    -127.4187   -142.0985    -41.6122        -127.4915   -142.0230    -37.7136
          (    -156.0909    387.8494      0.8558 ) (    -152.1981    387.8835      0.8558 )
   36     1     -26.0138     71.3536    163.3684         -22.0696     71.4112    163.2859
          2      59.6538   -251.7138     38.0096          59.7020   -247.8781     38.0600
          3     154.7245     43.2954   -158.4903         154.6517     43.3709   -154.5917
          (    -145.4059    366.9293      0.9648 ) (    -141.5131    366.9607      0.9644 )
   37     1    -214.6546   -136.6226    -55.5067        -210.7105   -136.5650    -55.5891
          2    -127.3772      5.3417     79.5101        -127.3290      9.1774     79.5605
          3     -57.0957     89.9193   -226.3500         -57.1685     89.9948   -222.4514
          (    -145.2210    382.6519      0.8198 ) (    -141.3282    382.6203      0.8198 )
   38     1    -208.4957     65.8515   -105.6279        -204.5516     65.9091   -105.7104
          2      78.1996   -204.4801   -140.1076          78.2478   -200.6444   -140.0572
          3    -111.4712   -126.6016    -32.4630        -111.5440   -126.5261    -28.5644
          (    -148.4796    378.5434      0.8696 ) (    -144.5868    378.5908      0.8694 )
   39     1     -29.7250     54.5246    154.8795         -25.7809     54.5822    154.7971
          2      67.9298   -250.7035     52.9701          67.9779   -246.8679     53.0205
          3     170.3094     48.8629   -167.7851         170.2366     48.9383   -163.8865
          (    -149.4046    377.1406      0.9037 ) (    -145.5118    377.1375      0.9037 )
   40     1    -208.1001     66.8056   -106.5976        -204.1559     66.8631   -106.6800
          2      78.2680   -203.1451   -139.8272          78.3162   -199.3094   -139.7768
          3    -111.2944   -126.8816    -33.9057        -111.3672   -126.8061    -30.0071
          (    -148.3836    377.7280      0.8739 ) (    -144.4908    377.7759      0.8737 )
   41     1    -230.7621     66.6616   -127.5538        -226.8179     66.7191   -127.6362
          2      53.1405   -197.1848   -116.3128          53.1887   -193.3492   -116.2624
          3    -126.6031   -142.1162    -40.4849        -126.6759   -142.0407    -36.5863
          (    -156.1439    387.8841      0.8536 ) (    -152.2511    387.9168      0.8536 )
   42     1    -196.9161   -122.6956    -25.7606        -192.9719   -122.6381    -25.8431
          2    -133.0513     -3.3409    102.0814        -133.0031      0.4948    102.1318
          3     -29.4735    100.9571   -243.7910         -29.5463    101.0326   -239.8924
          (    -148.0160    381.0607      0.7802 ) (    -144.1232    381.0175      0.7803 )
   43     1     227.0397     64.2735     39.3882         230.9838     64.3310     39.3058
          2      52.0151    163.4490     16.2759          52.0633    167.2846     16.3263
          3      44.1797     30.2816    133.3961          44.1069     30.3571    137.2947
          (     174.6283    160.0011      0.8536 ) (     178.5211    159.9925      0.8554 )
   44     1     226.8583    -19.8003     72.8009         230.8025    -19.7428     72.7185
          2      -7.5431    125.9170     -9.3654          -7.4949    129.7526     -9.3150
          3      68.2258    -23.4435    170.6795          68.1530    -23.3680    174.5781
          (     174.4849    160.3072      0.8540 ) (     178.3777    160.2054      0.8543 )
   45     1    -565.0979      1.9181      2.7797        -561.1537      1.9757      2.6972
          2      -4.0430   -565.6071     -0.9181          -3.9948   -561.7715     -0.8677
          3       4.2124     -1.4588   -572.0880           4.1396     -1.3833   -568.1894
          (    -567.5976     10.7175     -0.3590 ) (    -563.7049     10.5622     -0.3681 )
   46     1    -571.7410      4.3335     10.3613        -567.7968      4.3911     10.2789
          2       6.0657   -576.9141     -4.4446           6.1138   -573.0784     -4.3942
          3      15.0648     -2.9631   -584.7211          14.9921     -2.8876   -580.8225
          (    -577.7920     31.0429     -0.2276 ) (    -573.8992     30.9571     -0.2191 )
   47     1    -564.5102      2.5176      3.1769        -560.5660      2.5752      3.0945
          2      -3.5971   -565.7710     -1.0547          -3.5490   -561.9353     -1.0043
          3       4.5602     -1.7463   -571.5608           4.4874     -1.6708   -567.6622
          (    -567.2806     10.9668     -0.3584 ) (    -563.3878     10.8268     -0.3597 )
   48     1    -571.7531      4.4501     10.5944        -567.8089      4.5076     10.5120
          2       6.0737   -577.0174     -4.4945           6.1219   -573.1817     -4.4441
          3      15.2863     -3.0164   -584.7797          15.2135     -2.9409   -580.8811
          (    -577.8500     31.4984     -0.2240 ) (    -573.9573     31.4117     -0.2158 )
   49     1    -564.2457      5.1103      2.6859        -560.3015      5.1679      2.6035
          2       4.6327   -568.4342     -4.7114           4.6809   -564.5985     -4.6610
          3       1.5736     -3.7076   -568.6958           1.5008     -3.6321   -564.7972
          (    -567.1252     14.1031     -0.3883 ) (    -563.2324     14.1289     -0.3637 )
   50     1    -564.3444      4.6684      2.6193        -560.4002      4.7260      2.5368
          2       4.3742   -568.4267     -4.5158           4.4223   -564.5911     -4.4654
          3       1.5761     -3.5069   -568.9822           1.5033     -3.4314   -565.0836
          (    -567.2511     13.4352     -0.3843 ) (    -563.3583     13.4587     -0.3578 )
   51     1    5334.8638   -138.9705   -347.3419        5338.8080   -138.9129   -347.4244
          2    -137.1955   5314.4175     51.3011        -137.1473   5318.2532     51.3515
          3    -342.2144     52.6317   5431.9429        -342.2872     52.7072   5435.8415
          (    5360.4081    751.9387      0.2618 ) (    5364.3009    752.0398      0.2621 )
   52     1    5333.3152   -139.9932   -346.8537        5337.2594   -139.9356   -346.9362
          2    -138.0113   5313.8635     51.3770        -137.9632   5317.6992     51.4274
          3    -341.5237     52.7576   5434.2018        -341.5965     52.8331   5438.1004
          (    5360.4602    752.1087      0.2628 ) (    5364.3530    752.2090      0.2631 )
```

The susceptibility's mean is -177.8. For a cell of 704.4 Å³ that is -0.419×10⁻⁶ by volume, so the sample's own field adds −(8π/3) × (-0.419) = 3.51 ppm. Atom 1's tensor without that term has the diagonal -197.41, -3.58, -243.06, whose mean is -148.02. With the term, and averaged over like atoms, F1 has -144.51 ppm. Like atoms differ by at most 0.32 ppm before they are averaged.

| Site | σ₁₁ | σ₂₂ | σ₃₃ | Isotropic |
| --- | --- | --- | --- | --- |
| F1 | -285.2 | -244.1 | 95.7 | -144.5 |
| F2 | -277.1 | -260.0 | 99.4 | -145.9 |
| F3 | -306.7 | -260.5 | 95.8 | -157.1 |
| F4 | -292.5 | -265.5 | 96.5 | -153.8 |
| F5 | -291.3 | -241.9 | 97.8 | -145.1 |
| F6 | -297.3 | -253.8 | 92.0 | -153.0 |
| F7 | -209.0 | -107.4 | 373.4 | 19.0 |
| F8 | -305.7 | -258.5 | 97.0 | -155.7 |
| F9 | -268.5 | -256.0 | 98.4 | -142.0 |
| F10 | -209.5 | -107.1 | 373.2 | 18.9 |
| F11 | 121.0 | 132.6 | 281.0 | 178.2 |
| F12 | -265.7 | -260.4 | 100.7 | -141.8 |
| F13 | -259.2 | -238.6 | 110.5 | -129.1 |
| F14 | -267.2 | -260.4 | 100.0 | -142.6 |
| F15 | -280.4 | -246.4 | 101.7 | -141.7 |
| F16 | -279.0 | -245.3 | 101.6 | -140.9 |
| F17 | -259.0 | -237.2 | 110.9 | -128.4 |
| F18 | -272.6 | -266.6 | 98.6 | -146.8 |
| F19 | -301.3 | -252.8 | 90.1 | -154.7 |
| F20 | 120.8 | 132.4 | 280.9 | 178.0 |
| F21 | -291.3 | -263.1 | 96.6 | -152.6 |
| F22 | -279.1 | -254.8 | 99.1 | -144.9 |
| Mo1 | -569.9 | -562.6 | -559.3 | -563.9 |
| Mo2 | -591.0 | -572.1 | -559.8 | -574.3 |
| Mo3 | -571.4 | -562.1 | -557.6 | -563.7 |
| Hf1 | 5020.8 | 5298.1 | 5773.0 | 5363.9 |

| Site | Atoms | Isotropic shielding (ppm) | Span (ppm) | Skew |
| --- | --- | --- | --- | --- |
| F1 | 2 | -145.3 ± 0.8 | 378.1 ± 2.8 | +0.79 |
| F2 | 2 | -146.1 ± 0.2 | 374.3 ± 2.2 | +0.91 |
| F3 | 2 | -157.5 ± 0.4 | 400.8 ± 1.8 | +0.77 |
| F4 | 2 | -154.7 ± 0.8 | 386.8 ± 2.2 | +0.86 |
| F5 | 2 | -146.1 ± 1.0 | 386.5 ± 2.5 | +0.75 |
| F6 | 2 | -153.9 ± 0.9 | 387.2 ± 2.2 | +0.77 |
| F7 | 2 | 16.3 ± 2.7 | 583.3 ± 0.9 | +0.65 |
| F8 | 2 | -156.2 ± 0.4 | 400.6 ± 2.0 | +0.77 |
| F9 | 2 | -142.6 ± 0.6 | 363.8 ± 3.1 | +0.94 |
| F10 | 2 | 16.2 ± 2.7 | 583.5 ± 0.9 | +0.64 |
| F11 | 2 | 176.8 ± 1.4 | 160.8 ± 0.9 | +0.86 |
| F12 | 2 | -142.7 ± 0.9 | 365.4 ± 1.0 | +0.97 |
| F13 | 2 | -129.7 ± 0.6 | 367.4 ± 2.4 | +0.89 |
| F14 | 2 | -143.4 ± 0.8 | 366.5 ± 0.7 | +0.96 |
| F15 | 2 | -142.5 ± 0.8 | 380.3 ± 1.8 | +0.82 |
| F16 | 2 | -141.7 ± 0.8 | 378.6 ± 2.0 | +0.82 |
| F17 | 2 | -129.0 ± 0.6 | 367.5 ± 2.3 | +0.89 |
| F18 | 2 | -147.0 ± 0.2 | 369.0 ± 2.2 | +0.97 |
| F19 | 2 | -155.5 ± 0.8 | 389.0 ± 2.4 | +0.75 |
| F20 | 2 | 176.8 ± 1.2 | 161.0 ± 0.9 | +0.86 |
| F21 | 2 | -153.4 ± 0.8 | 385.7 ± 2.2 | +0.85 |
| F22 | 2 | -145.7 ± 0.8 | 375.3 ± 3.0 | +0.87 |
| Mo1 | 2 | -562.3 ± 1.6 | 11.8 ± 1.2 | -0.54 |
| Mo2 | 2 | -572.7 ± 1.6 | 31.0 ± 0.1 | -0.29 |
| Mo3 | 2 | -562.0 ± 1.7 | 13.3 ± 0.5 | -0.47 |
| Hf1 | 2 | 5359.6 ± 4.3 | 746.2 ± 5.9 | +0.27 |

### MoF6, a competing phase

Within 0.02 Å its space group is R-3, and its cell of 7 atoms has these vectors in Å, which fix x, y and z: a₁ = (-4.8948, 0.0000, 0.0000); a₂ = (2.4474, -4.2390, 0.0000); a₃ = (2.4474, 1.4130, 4.5011). Each atom's number in VASP's tables for this cell (a supercell has its own), its site and its fractional coordinates are:

```
  1 F1    0.53761 0.61689 0.76550
  2 F1    0.14861 0.92072 0.76550
  3 F1    0.15523 0.77211 0.23450
  4 F1    0.85139 0.07928 0.23450
  5 F1    0.46239 0.38311 0.23450
  6 F1    0.84477 0.22789 0.76550
  7 Mo1   0.00000 0.00000 0.00000
```

| Site | Atoms in the cell | Neighbours (within 1.2 times either atom's nearest, as they are or scaled by covalent radii, with no atom but hydrogen between; a cation among anions lists only those) |
| --- | --- | --- |
| F1 | 6 | 1 Mo at 1.83 Å |
| Mo1 | 1 | 6 F at 1.83 Å |

The main mesh makes the crystal repeat after at least 27 Å, with 216 k-points. On it r²SCAN-L's least direct gap is 4.24 eV. VASP's susceptibility, in 10⁻⁶ cm³ per mole of cells, and its tensors, in ppm, are:

```
Approximate magnetic susceptibility, vGv (10^-6 cm^3/mole)
     1        -20.000416          0.039499          1.066814
     2         -0.026839        -19.937093          0.003134
     3          1.110428          0.023661        -21.053805

CSA tensor (J. Mason, Solid State Nucl. Magn. Reson. 2, 285 (1993))
  for chemical shielding  (including the isotropic core contribution)
  BDIR labels direction of applied magnetic field (i.e. B0)
  For BDIR==1, B0 along x-axis, etc.
  Induced field listed along cartesian directions for each BDIR
 ------------------------------------------------------------------------------------------
                 EXCLUDING G=0 CONTRIBUTION              INCLUDING G=0 CONTRIBUTION
 ------------------------------------------------------------------------------------------
  ion  BDIR            X           Y           Z                X           Y           Z
          (   iso_shield        span        skew ) (   iso_shield        span        skew )
 ------------------------------------------------------------------------------------------
    1     1    -209.9881    104.1947    -87.1237        -206.9190    104.1901    -87.2040
          2     103.2164    -87.9655   -147.3205         103.2202    -84.9060   -147.3204
          3     -88.4649   -147.8839   -147.5870         -88.5601   -147.8864   -144.4159
          (    -148.5136    365.5837      0.9737 ) (    -145.4136    365.7025      0.9731 )
    2     1     -28.6641      1.4773    171.1884         -25.5950      1.4727    171.1081
          2       0.4974   -269.3737     -1.8001           0.5012   -266.3141     -1.8000
          3     172.3349     -2.6781   -147.6256         172.2398     -2.6805   -144.4546
          (    -148.5545    365.6810      0.9736 ) (    -145.4546    365.5549      0.9737 )
    3     1    -208.3012   -104.2292    -84.0635        -205.2321   -104.2338    -84.1438
          2    -105.1761    -89.6856    149.1096        -105.1723    -86.6261    149.1097
          3     -83.8591    150.5648   -147.6040         -83.9543    150.5624   -144.4329
          (    -148.5303    365.6049      0.9739 ) (    -145.4304    365.6029      0.9745 )
    4     1     -28.6641      1.4773    171.1884         -25.5950      1.4727    171.1081
          2       0.4974   -269.3737     -1.8001           0.5012   -266.3141     -1.8000
          3     172.3349     -2.6781   -147.6256         172.2398     -2.6805   -144.4546
          (    -148.5545    365.6810      0.9736 ) (    -145.4546    365.5549      0.9737 )
    5     1    -209.9881    104.1947    -87.1237        -206.9190    104.1901    -87.2040
          2     103.2164    -87.9655   -147.3205         103.2202    -84.9060   -147.3204
          3     -88.4649   -147.8839   -147.5870         -88.5601   -147.8864   -144.4159
          (    -148.5136    365.5837      0.9737 ) (    -145.4136    365.7025      0.9731 )
    6     1    -208.3012   -104.2292    -84.0635        -205.2321   -104.2338    -84.1438
          2    -105.1761    -89.6856    149.1096        -105.1723    -86.6261    149.1097
          3     -83.8591    150.5648   -147.6040         -83.9543    150.5624   -144.4329
          (    -148.5303    365.6049      0.9739 ) (    -145.4304    365.6029      0.9745 )
    7     1    -560.9695     -3.0422      0.0384        -557.9003     -3.0468     -0.0419
          2       3.0747   -560.9920     -0.0064           3.0785   -557.9324     -0.0063
          3       0.0126      0.0070   -567.6681          -0.0826      0.0046   -564.4971
          (    -563.2098      6.7073     -0.9882 ) (    -560.1099      6.6044     -0.9862 )
```

The susceptibility's mean is -20.3. For a cell of 93.4 Å³ that is -0.361×10⁻⁶ by volume, so the sample's own field adds −(8π/3) × (-0.361) = 3.03 ppm. Atom 1's tensor without that term has the diagonal -209.99, -87.97, -147.59, whose mean is -148.51. With the term, and averaged over like atoms, F1 has -145.50 ppm. Like atoms differ by at most 0.04 ppm before they are averaged.

| Site | σ₁₁ | σ₂₂ | σ₃₃ | Isotropic |
| --- | --- | --- | --- | --- |
| F1 | -269.0 | -264.2 | 96.6 | -145.5 |
| Mo1 | -564.5 | -558.0 | -558.0 | -560.2 |

The coarser mesh makes the crystal repeat after at least 24.5 Å, with 150 k-points. On it r²SCAN-L's least direct gap is 4.23 eV. VASP's susceptibility, in 10⁻⁶ cm³ per mole of cells, and its tensors, in ppm, are:

```
Approximate magnetic susceptibility, vGv (10^-6 cm^3/mole)
     1        -19.986124          0.010164          1.053897
     2          0.056391        -20.052526          0.006448
     3          0.985014         -0.006204        -21.025447

CSA tensor (J. Mason, Solid State Nucl. Magn. Reson. 2, 285 (1993))
  for chemical shielding  (including the isotropic core contribution)
  BDIR labels direction of applied magnetic field (i.e. B0)
  For BDIR==1, B0 along x-axis, etc.
  Induced field listed along cartesian directions for each BDIR
 ------------------------------------------------------------------------------------------
                 EXCLUDING G=0 CONTRIBUTION              INCLUDING G=0 CONTRIBUTION
 ------------------------------------------------------------------------------------------
  ion  BDIR            X           Y           Z                X           Y           Z
          (   iso_shield        span        skew ) (   iso_shield        span        skew )
 ------------------------------------------------------------------------------------------
    1     1    -209.9960    104.1911    -87.1184        -206.9286    104.1916    -87.1996
          2     103.2255    -87.9598   -147.3310         103.2166    -84.8848   -147.3300
          3     -88.4671   -147.8840   -147.5902         -88.5432   -147.8829   -144.4237
          (    -148.5153    365.5940      0.9737 ) (    -145.4124    365.7045      0.9731 )
    2     1     -28.6603      1.4753    171.1940         -25.5929      1.4758    171.1129
          2       0.4981   -269.3831     -1.7987           0.4892   -266.3081     -1.7977
          3     172.3522     -2.6822   -147.6200         172.2761     -2.6811   -144.4535
          (    -148.5545    365.7044      0.9736 ) (    -145.4515    365.5798      0.9737 )
    3     1    -208.2993   -104.2373    -84.0687        -205.2319   -104.2368    -84.1499
          2    -105.1826    -89.6780    149.1182        -105.1915    -86.6030    149.1192
          3     -83.8592    150.5681   -147.6018         -83.9353    150.5692   -144.4353
          (    -148.5264    365.6229      0.9739 ) (    -145.4234    365.6284      0.9745 )
    4     1     -28.6603      1.4753    171.1940         -25.5929      1.4758    171.1129
          2       0.4981   -269.3831     -1.7987           0.4892   -266.3081     -1.7977
          3     172.3522     -2.6822   -147.6200         172.2761     -2.6811   -144.4535
          (    -148.5545    365.7044      0.9736 ) (    -145.4515    365.5798      0.9737 )
    5     1    -209.9960    104.1911    -87.1184        -206.9286    104.1916    -87.1996
          2     103.2255    -87.9598   -147.3310         103.2166    -84.8848   -147.3300
          3     -88.4671   -147.8840   -147.5902         -88.5432   -147.8829   -144.4237
          (    -148.5153    365.5940      0.9737 ) (    -145.4124    365.7045      0.9731 )
    6     1    -208.2993   -104.2373    -84.0687        -205.2319   -104.2368    -84.1499
          2    -105.1826    -89.6780    149.1182        -105.1915    -86.6030    149.1192
          3     -83.8592    150.5681   -147.6018         -83.9353    150.5692   -144.4353
          (    -148.5264    365.6229      0.9739 ) (    -145.4234    365.6284      0.9745 )
    7     1    -560.9549     -3.0338      0.0367        -557.8875     -3.0333     -0.0444
          2       3.0770   -560.9872     -0.0046           3.0681   -557.9122     -0.0037
          3       0.0186     -0.0057   -567.6542          -0.0575     -0.0047   -564.4877
          (    -563.1988      6.7103     -0.9839 ) (    -560.0958      6.6099     -0.9870 )
```

The susceptibility's mean is -20.4. For a cell of 93.4 Å³ that is -0.362×10⁻⁶ by volume, so the sample's own field adds −(8π/3) × (-0.362) = 3.03 ppm. Atom 1's tensor without that term has the diagonal -210.00, -87.96, -147.59, whose mean is -148.52. With the term, and averaged over like atoms, F1 has -145.50 ppm. Like atoms differ by at most 0.04 ppm before they are averaged.

| Site | σ₁₁ | σ₂₂ | σ₃₃ | Isotropic |
| --- | --- | --- | --- | --- |
| F1 | -269.0 | -264.2 | 96.7 | -145.5 |
| Mo1 | -564.5 | -558.0 | -558.0 | -560.2 |

| Site | Atoms | Isotropic shielding (ppm) | Span (ppm) | Skew |
| --- | --- | --- | --- | --- |
| F1 | 6 | -145.5 ± <0.1 | 365.6 ± <0.1 | +0.97 |
| Mo1 | 1 | -560.2 ± <0.1 | 6.5 ± <0.1 | -1.00 |

### HfF4, a competing phase

Within 0.02 Å its space group is P42/m, and its cell of 40 atoms has these vectors in Å, which fix x, y and z: a₁ = (0.0000, 0.0000, 7.6378); a₂ = (7.8188, 0.0000, 0.0000); a₃ = (0.0000, 7.8188, 0.0000). Each atom's number in VASP's tables for this cell (a supercell has its own), its site and its fractional coordinates are:

```
  1 F1    0.50000 0.32976 0.70898
  2 F2    0.19137 0.55981 0.28860
  3 F3    0.78953 0.93839 0.79737
  4 F2    0.80863 0.44019 0.71140
  5 F3    0.71046 0.20263 0.93839
  6 F2    0.30863 0.71140 0.55981
  7 F4    0.30038 0.50000 0.00000
  8 F3    0.28953 0.79737 0.06161
  9 F5    0.00000 0.33530 0.03730
 10 F3    0.21047 0.93839 0.79737
 11 F4    0.19962 0.00000 0.50000
 12 F3    0.21047 0.06161 0.20263
 13 F3    0.71046 0.79737 0.06161
 14 F4    0.80038 0.00000 0.50000
 15 F5    0.00000 0.66471 0.96270
 16 F2    0.30863 0.28860 0.44019
 17 F3    0.28953 0.20263 0.93839
 18 F2    0.19137 0.44019 0.71140
 19 F6    0.00000 0.81792 0.30335
 20 F5    0.50000 0.03730 0.66471
 21 F1    0.00000 0.29102 0.32976
 22 F5    0.50000 0.96270 0.33530
 23 F6    0.50000 0.69665 0.81792
 24 F3    0.78953 0.06161 0.20263
 25 F6    0.00000 0.18208 0.69665
 26 F2    0.69137 0.71140 0.55981
 27 F1    0.00000 0.70898 0.67025
 28 F4    0.69962 0.50000 0.00000
 29 F2    0.69137 0.28860 0.44019
 30 F6    0.50000 0.30335 0.18208
 31 F2    0.80863 0.55981 0.28860
 32 F1    0.50000 0.67025 0.29102
 33 Hf1   0.23024 0.68084 0.81742
 34 Hf1   0.76976 0.31916 0.18258
 35 Hf1   0.76976 0.68084 0.81742
 36 Hf1   0.26976 0.18258 0.68084
 37 Hf1   0.23024 0.31916 0.18258
 38 Hf1   0.26976 0.81742 0.31916
 39 Hf1   0.73024 0.81742 0.31916
 40 Hf1   0.73024 0.18258 0.68084
```

| Site | Atoms in the cell | Neighbours (within 1.2 times either atom's nearest, as they are or scaled by covalent radii, with no atom but hydrogen between; a cation among anions lists only those) |
| --- | --- | --- |
| F1 | 4 | 2 Hf at 2.11 Å; 3 F at 2.31–2.51 Å |
| F2 | 8 | 2 Hf at 2.08–2.11 Å; 2 F at 2.45–2.51 Å |
| F3 | 8 | 2 Hf at 2.03–2.16 Å; 3 F at 2.38–2.42 Å |
| F4 | 4 | 2 Hf at 2.08 Å; 4 F at 2.38–2.45 Å |
| F5 | 4 | 2 Hf at 2.10 Å; 1 F at 2.31 Å |
| F6 | 4 | 2 Hf at 2.06 Å |
| Hf1 | 8 | 8 F at 2.03–2.16 Å |

The main mesh makes the crystal repeat after at least 30.6 Å, with 64 k-points. On it r²SCAN-L's least direct gap is 6.21 eV. VASP's susceptibility, in 10⁻⁶ cm³ per mole of cells, and its tensors, in ppm, are:

```
Approximate magnetic susceptibility, vGv (10^-6 cm^3/mole)
     1       -255.689425          0.073475          0.000000
     2         -0.073475       -255.689425          0.000000
     3          0.000000          0.000000       -258.272657

CSA tensor (J. Mason, Solid State Nucl. Magn. Reson. 2, 285 (1993))
  for chemical shielding  (including the isotropic core contribution)
  BDIR labels direction of applied magnetic field (i.e. B0)
  For BDIR==1, B0 along x-axis, etc.
  Induced field listed along cartesian directions for each BDIR
 ------------------------------------------------------------------------------------------
                 EXCLUDING G=0 CONTRIBUTION              INCLUDING G=0 CONTRIBUTION
 ------------------------------------------------------------------------------------------
  ion  BDIR            X           Y           Z                X           Y           Z
          (   iso_shield        span        skew ) (   iso_shield        span        skew )
 ------------------------------------------------------------------------------------------
    1     1     110.0903     -5.5712     -0.0000         119.7928     -5.5746     -0.0000
          2      -9.5824    144.6199     -0.0000          -9.5791    154.3224     -0.0000
          3      -0.0000     -0.0000    188.4598          -0.0000     -0.0000    198.2375
          (     147.7234     79.9589      0.0568 ) (     157.4509     80.0342      0.0577 )
    2     1     259.9572     88.5939      3.7596         269.6596     88.5906      3.7596
          2      84.7339     57.5683     18.0341          84.7372     67.2707     18.0341
          3       4.7186     19.0268     88.8899           4.7186     19.0268     98.6676
          (     135.4718    270.7916      0.4800 ) (     145.1993    270.7878      0.4795 )
    3     1     290.8299    -64.9864     -0.8083         300.5323    -64.9897     -0.8083
          2     -50.8224     17.7251     27.2010         -50.8190     27.4275     27.2010
          3      -3.8759     22.6063     83.7963          -3.8759     22.6063     93.5741
          (     130.7838    303.6721      0.3996 ) (     140.5113    303.6666      0.3991 )
    4     1     259.9572     88.5939      3.7596         269.6596     88.5906      3.7596
          2      84.7339     57.5683     18.0341          84.7372     67.2707     18.0341
          3       4.7186     19.0268     88.8899           4.7186     19.0268     98.6676
          (     135.4718    270.7916      0.4800 ) (     145.1993    270.7878      0.4795 )
    5     1      17.7251     50.8224     27.2010          27.4275     50.8190     27.2010
          2      64.9864    290.8299      0.8083          64.9897    300.5323      0.8083
          3      22.6063      3.8759     83.7963          22.6063      3.8759     93.5741
          (     130.7838    303.6721      0.3996 ) (     140.5113    303.6666      0.3991 )
    6     1      57.5683    -84.7339     18.0341          67.2707    -84.7372     18.0341
          2     -88.5939    259.9572     -3.7596         -88.5906    269.6596     -3.7596
          3      19.0268     -4.7186     88.8899          19.0268     -4.7186     98.6676
          (     135.4718    270.7916      0.4800 ) (     145.1993    270.7878      0.4795 )
    7     1     132.4250   -131.3106      0.0000         142.1275   -131.3140      0.0000
          2    -125.7075    166.0151     -0.0000        -125.7041    175.7176     -0.0000
          3       0.0000     -0.0000    108.1350           0.0000     -0.0000    117.9128
          (     135.5251    259.2038      0.3170 ) (     145.2526    259.2038      0.3164 )
    8     1      17.7251     50.8224     27.2010          27.4275     50.8190     27.2010
          2      64.9864    290.8299      0.8083          64.9897    300.5323      0.8083
          3      22.6063      3.8759     83.7963          22.6063      3.8759     93.5741
          (     130.7838    303.6721      0.3996 ) (     140.5113    303.6666      0.3991 )
    9     1     183.2268     17.6709      0.0000         192.9292     17.6676      0.0000
          2      16.9477     84.3093     -0.0000          16.9510     94.0118     -0.0000
          3       0.0000     -0.0000    171.4877           0.0000     -0.0000    181.2655
          (     146.3413    104.8003     -0.7198 ) (     156.0688    104.8003     -0.7213 )
   10     1     290.8299    -64.9864      0.8083         300.5323    -64.9897      0.8083
          2     -50.8224     17.7251    -27.2010         -50.8190     27.4275    -27.2010
          3       3.8759    -22.6063     83.7963           3.8759    -22.6063     93.5741
          (     130.7838    303.6721      0.3996 ) (     140.5113    303.6666      0.3991 )
   11     1     166.0151    125.7075      0.0000         175.7176    125.7041      0.0000
          2     131.3106    132.4250      0.0000         131.3140    142.1275      0.0000
          3      -0.0000      0.0000    108.1350          -0.0000      0.0000    117.9128
          (     135.5251    259.2038      0.3170 ) (     145.2526    259.2038      0.3164 )
   12     1     290.8299    -64.9864     -0.8083         300.5323    -64.9897     -0.8083
          2     -50.8224     17.7251     27.2010         -50.8190     27.4275     27.2010
          3      -3.8759     22.6063     83.7963          -3.8759     22.6063     93.5741
          (     130.7838    303.6721      0.3996 ) (     140.5113    303.6666      0.3991 )
   13     1      17.7251     50.8224    -27.2010          27.4275     50.8190    -27.2010
          2      64.9864    290.8299     -0.8083          64.9897    300.5323     -0.8083
          3     -22.6063     -3.8759     83.7963         -22.6063     -3.8759     93.5741
          (     130.7838    303.6721      0.3996 ) (     140.5113    303.6666      0.3991 )
   14     1     166.0151    125.7075      0.0000         175.7176    125.7041      0.0000
          2     131.3106    132.4250      0.0000         131.3140    142.1275      0.0000
          3      -0.0000      0.0000    108.1350          -0.0000      0.0000    117.9128
          (     135.5251    259.2038      0.3170 ) (     145.2526    259.2038      0.3164 )
   15     1     183.2268     17.6709      0.0000         192.9292     17.6676      0.0000
          2      16.9477     84.3093     -0.0000          16.9510     94.0118     -0.0000
          3       0.0000     -0.0000    171.4877           0.0000     -0.0000    181.2655
          (     146.3413    104.8003     -0.7198 ) (     156.0688    104.8003     -0.7213 )
   16     1      57.5683    -84.7339    -18.0341          67.2707    -84.7372    -18.0341
          2     -88.5939    259.9572      3.7596         -88.5906    269.6596      3.7596
          3     -19.0268      4.7186     88.8899         -19.0268      4.7186     98.6676
          (     135.4718    270.7916      0.4800 ) (     145.1993    270.7878      0.4795 )
   17     1      17.7251     50.8224    -27.2010          27.4275     50.8190    -27.2010
          2      64.9864    290.8299     -0.8083          64.9897    300.5323     -0.8083
          3     -22.6063     -3.8759     83.7963         -22.6063     -3.8759     93.5741
          (     130.7838    303.6721      0.3996 ) (     140.5113    303.6666      0.3991 )
   18     1     259.9572     88.5939     -3.7596         269.6596     88.5906     -3.7596
          2      84.7339     57.5683    -18.0341          84.7372     67.2707    -18.0341
          3      -4.7186    -19.0268     88.8899          -4.7186    -19.0268     98.6676
          (     135.4718    270.7916      0.4800 ) (     145.1993    270.7878      0.4795 )
   19     1       0.6363    -24.5114     -0.0000          10.3387    -24.5147     -0.0000
          2     -27.0360     88.3449     -0.0000         -27.0326     98.0474     -0.0000
          3       0.0000     -0.0000    328.7788           0.0000     -0.0000    338.5565
          (     139.2533    335.1555      0.3929 ) (     148.9809    335.2308      0.3930 )
   20     1      84.3093    -16.9477      0.0000          94.0118    -16.9510      0.0000
          2     -17.6709    183.2268      0.0000         -17.6676    192.9292      0.0000
          3       0.0000      0.0000    171.4877           0.0000      0.0000    181.2655
          (     146.3413    104.8003     -0.7198 ) (     156.0688    104.8003     -0.7213 )
   21     1     144.6199      9.5824     -0.0000         154.3224      9.5791     -0.0000
          2       5.5712    110.0903      0.0000           5.5746    119.7928      0.0000
          3       0.0000      0.0000    188.4598           0.0000      0.0000    198.2375
          (     147.7234     79.9589      0.0568 ) (     157.4509     80.0342      0.0577 )
   22     1      84.3093    -16.9477      0.0000          94.0118    -16.9510      0.0000
          2     -17.6709    183.2268      0.0000         -17.6676    192.9292      0.0000
          3       0.0000      0.0000    171.4877           0.0000      0.0000    181.2655
          (     146.3413    104.8003     -0.7198 ) (     156.0688    104.8003     -0.7213 )
   23     1      88.3449     27.0360      0.0000          98.0474     27.0326      0.0000
          2      24.5114      0.6363      0.0000          24.5147     10.3387      0.0000
          3       0.0000     -0.0000    328.7788           0.0000     -0.0000    338.5565
          (     139.2533    335.1555      0.3929 ) (     148.9809    335.2308      0.3930 )
   24     1     290.8299    -64.9864      0.8083         300.5323    -64.9897      0.8083
          2     -50.8224     17.7251    -27.2010         -50.8190     27.4275    -27.2010
          3       3.8759    -22.6063     83.7963           3.8759    -22.6063     93.5741
          (     130.7838    303.6721      0.3996 ) (     140.5113    303.6666      0.3991 )
   25     1       0.6363    -24.5114     -0.0000          10.3387    -24.5147     -0.0000
          2     -27.0360     88.3449     -0.0000         -27.0326     98.0474     -0.0000
          3       0.0000     -0.0000    328.7788           0.0000     -0.0000    338.5565
          (     139.2533    335.1555      0.3929 ) (     148.9809    335.2308      0.3930 )
   26     1      57.5683    -84.7339    -18.0341          67.2707    -84.7372    -18.0341
          2     -88.5939    259.9572      3.7596         -88.5906    269.6596      3.7596
          3     -19.0268      4.7186     88.8899         -19.0268      4.7186     98.6676
          (     135.4718    270.7916      0.4800 ) (     145.1993    270.7878      0.4795 )
   27     1     144.6199      9.5824     -0.0000         154.3224      9.5791     -0.0000
          2       5.5712    110.0903      0.0000           5.5746    119.7928      0.0000
          3       0.0000      0.0000    188.4598           0.0000      0.0000    198.2375
          (     147.7234     79.9589      0.0568 ) (     157.4509     80.0342      0.0577 )
   28     1     132.4250   -131.3106      0.0000         142.1275   -131.3140      0.0000
          2    -125.7075    166.0151     -0.0000        -125.7041    175.7176     -0.0000
          3       0.0000     -0.0000    108.1350           0.0000     -0.0000    117.9128
          (     135.5251    259.2038      0.3170 ) (     145.2526    259.2038      0.3164 )
   29     1      57.5683    -84.7339     18.0341          67.2707    -84.7372     18.0341
          2     -88.5939    259.9572     -3.7596         -88.5906    269.6596     -3.7596
          3      19.0268     -4.7186     88.8899          19.0268     -4.7186     98.6676
          (     135.4718    270.7916      0.4800 ) (     145.1993    270.7878      0.4795 )
   30     1      88.3449     27.0360      0.0000          98.0474     27.0326      0.0000
          2      24.5114      0.6363      0.0000          24.5147     10.3387      0.0000
          3       0.0000     -0.0000    328.7788           0.0000     -0.0000    338.5565
          (     139.2533    335.1555      0.3929 ) (     148.9809    335.2308      0.3930 )
   31     1     259.9572     88.5939     -3.7596         269.6596     88.5906     -3.7596
          2      84.7339     57.5683    -18.0341          84.7372     67.2707    -18.0341
          3      -4.7186    -19.0268     88.8899          -4.7186    -19.0268     98.6676
          (     135.4718    270.7916      0.4800 ) (     145.1993    270.7878      0.4795 )
   32     1     110.0903     -5.5712     -0.0000         119.7928     -5.5746     -0.0000
          2      -9.5824    144.6199     -0.0000          -9.5791    154.3224     -0.0000
          3      -0.0000     -0.0000    188.4598          -0.0000     -0.0000    198.2375
          (     147.7234     79.9589      0.0568 ) (     157.4509     80.0342      0.0577 )
   33     1    6046.2523     -6.2647     -8.0567        6055.9548     -6.2681     -8.0567
          2     -14.5398   5717.1634    -22.3130         -14.5364   5726.8659    -22.3130
          3       1.1788    -38.1491   5926.3129           1.1788    -38.1491   5936.0906
          (    5896.5762    334.1002     -0.3052 ) (    5906.3037    334.0988     -0.3056 )
   34     1    6046.2523     -6.2647     -8.0567        6055.9548     -6.2681     -8.0567
          2     -14.5398   5717.1634    -22.3130         -14.5364   5726.8659    -22.3130
          3       1.1788    -38.1491   5926.3129           1.1788    -38.1491   5936.0906
          (    5896.5762    334.1002     -0.3052 ) (    5906.3037    334.0988     -0.3056 )
   35     1    6046.2523     -6.2647      8.0567        6055.9548     -6.2681      8.0567
          2     -14.5398   5717.1634     22.3130         -14.5364   5726.8659     22.3130
          3      -1.1788     38.1491   5926.3129          -1.1788     38.1491   5936.0906
          (    5896.5762    334.1002     -0.3052 ) (    5906.3037    334.0988     -0.3056 )
   36     1    5717.1634     14.5398    -22.3130        5726.8659     14.5364    -22.3130
          2       6.2647   6046.2523      8.0567           6.2681   6055.9548      8.0567
          3     -38.1491     -1.1788   5926.3129         -38.1491     -1.1788   5936.0906
          (    5896.5762    334.1002     -0.3052 ) (    5906.3037    334.0988     -0.3056 )
   37     1    6046.2523     -6.2647      8.0567        6055.9548     -6.2681      8.0567
          2     -14.5398   5717.1634     22.3130         -14.5364   5726.8659     22.3130
          3      -1.1788     38.1491   5926.3129          -1.1788     38.1491   5936.0906
          (    5896.5762    334.1002     -0.3052 ) (    5906.3037    334.0988     -0.3056 )
   38     1    5717.1634     14.5398     22.3130        5726.8659     14.5364     22.3130
          2       6.2647   6046.2523     -8.0567           6.2681   6055.9548     -8.0567
          3      38.1491      1.1788   5926.3129          38.1491      1.1788   5936.0906
          (    5896.5762    334.1002     -0.3052 ) (    5906.3037    334.0988     -0.3056 )
   39     1    5717.1634     14.5398    -22.3130        5726.8659     14.5364    -22.3130
          2       6.2647   6046.2523      8.0567           6.2681   6055.9548      8.0567
          3     -38.1491     -1.1788   5926.3129         -38.1491     -1.1788   5936.0906
          (    5896.5762    334.1002     -0.3052 ) (    5906.3037    334.0988     -0.3056 )
   40     1    5717.1634     14.5398     22.3130        5726.8659     14.5364     22.3130
          2       6.2647   6046.2523     -8.0567           6.2681   6055.9548     -8.0567
          3      38.1491      1.1788   5926.3129          38.1491      1.1788   5936.0906
          (    5896.5762    334.1002     -0.3052 ) (    5906.3037    334.0988     -0.3056 )
```

The susceptibility's mean is -256.6. For a cell of 466.9 Å³ that is -0.912×10⁻⁶ by volume, so the sample's own field adds −(8π/3) × (-0.912) = 7.64 ppm. Atom 1's tensor without that term has the diagonal 110.09, 144.62, 188.46, whose mean is 147.72. With the term, and averaged over like atoms, F1 has 155.37 ppm. Like atoms differ by at most 0.00 ppm before they are averaged.

| Site | σ₁₁ | σ₂₂ | σ₃₃ | Isotropic |
| --- | --- | --- | --- | --- |
| F1 | 116.1 | 153.8 | 196.2 | 155.4 |
| F2 | 29.4 | 99.8 | 300.1 | 143.1 |
| F3 | 6.8 | 98.0 | 310.5 | 138.4 |
| F4 | 27.2 | 115.8 | 286.4 | 143.2 |
| F5 | 89.0 | 179.2 | 193.8 | 154.0 |
| F6 | 1.2 | 103.0 | 336.5 | 146.9 |
| Hf1 | 5720.2 | 5938.3 | 6054.3 | 5904.2 |

The coarser mesh makes the crystal repeat after at least 22.9 Å, with 27 k-points. On it r²SCAN-L's least direct gap is 6.17 eV. VASP's susceptibility, in 10⁻⁶ cm³ per mole of cells, and its tensors, in ppm, are:

```
Approximate magnetic susceptibility, vGv (10^-6 cm^3/mole)
     1       -254.027240          0.090456          0.000000
     2         -0.090456       -254.027240          0.000000
     3          0.000000          0.000000       -255.277090

CSA tensor (J. Mason, Solid State Nucl. Magn. Reson. 2, 285 (1993))
  for chemical shielding  (including the isotropic core contribution)
  BDIR labels direction of applied magnetic field (i.e. B0)
  For BDIR==1, B0 along x-axis, etc.
  Induced field listed along cartesian directions for each BDIR
 ------------------------------------------------------------------------------------------
                 EXCLUDING G=0 CONTRIBUTION              INCLUDING G=0 CONTRIBUTION
 ------------------------------------------------------------------------------------------
  ion  BDIR            X           Y           Z                X           Y           Z
          (   iso_shield        span        skew ) (   iso_shield        span        skew )
 ------------------------------------------------------------------------------------------
    1     1     110.1089     -5.5970      0.0000         119.7410     -5.6026      0.0000
          2      -9.5940    144.6982     -0.0000          -9.5884    154.3303     -0.0000
          3       0.0000      0.0000    188.4817           0.0000      0.0000    198.1464
          (     147.7629     79.9672      0.0552 ) (     157.4059     79.9998      0.0555 )
    2     1     259.9701     88.5834      3.7629         269.6023     88.5779      3.7629
          2      84.7278     57.5943     18.0231          84.7333     67.2264     18.0231
          3       4.7234     19.0320     88.8953           4.7234     19.0320     98.5600
          (     135.4866    270.7707      0.4801 ) (     145.1295    270.7690      0.4799 )
    3     1     290.8470    -64.9847     -0.8038         300.4791    -64.9903     -0.8038
          2     -50.8092     17.7455     27.1823         -50.8036     27.3776     27.1823
          3      -3.8841     22.5933     83.8218          -3.8841     22.5933     93.4865
          (     130.8047    303.6547      0.3996 ) (     140.4477    303.6523      0.3994 )
    4     1     259.9701     88.5834      3.7629         269.6023     88.5779      3.7629
          2      84.7278     57.5943     18.0231          84.7333     67.2264     18.0231
          3       4.7234     19.0320     88.8953           4.7234     19.0320     98.5600
          (     135.4866    270.7707      0.4801 ) (     145.1295    270.7690      0.4799 )
    5     1      17.7455     50.8092     27.1823          27.3776     50.8036     27.1823
          2      64.9847    290.8470      0.8038          64.9903    300.4791      0.8038
          3      22.5933      3.8841     83.8218          22.5933      3.8841     93.4865
          (     130.8047    303.6547      0.3996 ) (     140.4477    303.6523      0.3994 )
    6     1      57.5943    -84.7278     18.0231          67.2264    -84.7333     18.0231
          2     -88.5834    259.9701     -3.7629         -88.5779    269.6023     -3.7629
          3      19.0320     -4.7234     88.8953          19.0320     -4.7234     98.5600
          (     135.4866    270.7707      0.4801 ) (     145.1295    270.7690      0.4799 )
    7     1     132.4437   -131.2864     -0.0000         142.0758   -131.2920     -0.0000
          2    -125.6979    166.0464      0.0000        -125.6923    175.6785      0.0000
          3       0.0000      0.0000    108.1013           0.0000      0.0000    117.7660
          (     135.5304    259.1719      0.3175 ) (     145.1734    259.1719      0.3173 )
    8     1      17.7455     50.8092     27.1823          27.3776     50.8036     27.1823
          2      64.9847    290.8470      0.8038          64.9903    300.4791      0.8038
          3      22.5933      3.8841     83.8218          22.5933      3.8841     93.4865
          (     130.8047    303.6547      0.3996 ) (     140.4477    303.6523      0.3994 )
    9     1     183.2592     17.6597     -0.0000         192.8913     17.6541     -0.0000
          2      16.9574     84.2982     -0.0000          16.9630     93.9303     -0.0000
          3       0.0000     -0.0000    171.4877           0.0000     -0.0000    181.1524
          (     146.3484    104.8409     -0.7194 ) (     155.9913    104.8409     -0.7200 )
   10     1     290.8470    -64.9847      0.8038         300.4791    -64.9903      0.8038
          2     -50.8092     17.7455    -27.1823         -50.8036     27.3776    -27.1823
          3       3.8841    -22.5933     83.8218           3.8841    -22.5933     93.4865
          (     130.8047    303.6547      0.3996 ) (     140.4477    303.6523      0.3994 )
   11     1     166.0464    125.6979     -0.0000         175.6785    125.6923     -0.0000
          2     131.2864    132.4437      0.0000         131.2920    142.0758      0.0000
          3       0.0000      0.0000    108.1013           0.0000      0.0000    117.7660
          (     135.5304    259.1719      0.3175 ) (     145.1734    259.1719      0.3173 )
   12     1     290.8470    -64.9847     -0.8038         300.4791    -64.9903     -0.8038
          2     -50.8092     17.7455     27.1823         -50.8036     27.3776     27.1823
          3      -3.8841     22.5933     83.8218          -3.8841     22.5933     93.4865
          (     130.8047    303.6547      0.3996 ) (     140.4477    303.6523      0.3994 )
   13     1      17.7455     50.8092    -27.1823          27.3776     50.8036    -27.1823
          2      64.9847    290.8470     -0.8038          64.9903    300.4791     -0.8038
          3     -22.5933     -3.8841     83.8218         -22.5933     -3.8841     93.4865
          (     130.8047    303.6547      0.3996 ) (     140.4477    303.6523      0.3994 )
   14     1     166.0464    125.6979      0.0000         175.6785    125.6923      0.0000
          2     131.2864    132.4437      0.0000         131.2920    142.0758      0.0000
          3       0.0000      0.0000    108.1013           0.0000      0.0000    117.7660
          (     135.5304    259.1719      0.3175 ) (     145.1734    259.1719      0.3173 )
   15     1     183.2592     17.6597     -0.0000         192.8913     17.6541     -0.0000
          2      16.9574     84.2982     -0.0000          16.9630     93.9303     -0.0000
          3       0.0000     -0.0000    171.4877           0.0000     -0.0000    181.1524
          (     146.3484    104.8409     -0.7194 ) (     155.9913    104.8409     -0.7200 )
   16     1      57.5943    -84.7278    -18.0231          67.2264    -84.7333    -18.0231
          2     -88.5834    259.9701      3.7629         -88.5779    269.6023      3.7629
          3     -19.0320      4.7234     88.8953         -19.0320      4.7234     98.5600
          (     135.4866    270.7707      0.4801 ) (     145.1295    270.7690      0.4799 )
   17     1      17.7455     50.8092    -27.1823          27.3776     50.8036    -27.1823
          2      64.9847    290.8470     -0.8038          64.9903    300.4791     -0.8038
          3     -22.5933     -3.8841     83.8218         -22.5933     -3.8841     93.4865
          (     130.8047    303.6547      0.3996 ) (     140.4477    303.6523      0.3994 )
   18     1     259.9701     88.5834     -3.7629         269.6023     88.5779     -3.7629
          2      84.7278     57.5943    -18.0231          84.7333     67.2264    -18.0231
          3      -4.7234    -19.0320     88.8953          -4.7234    -19.0320     98.5600
          (     135.4866    270.7707      0.4801 ) (     145.1295    270.7690      0.4799 )
   19     1       0.6455    -24.5018      0.0000          10.2776    -24.5073      0.0000
          2     -27.0417     88.3563      0.0000         -27.0362     97.9884      0.0000
          3      -0.0000      0.0000    328.7713          -0.0000      0.0000    338.4360
          (     139.2577    335.1376      0.3929 ) (     148.9007    335.1702      0.3929 )
   20     1      84.2982    -16.9574      0.0000          93.9303    -16.9630      0.0000
          2     -17.6597    183.2592     -0.0000         -17.6541    192.8913     -0.0000
          3      -0.0000      0.0000    171.4877          -0.0000      0.0000    181.1524
          (     146.3484    104.8409     -0.7194 ) (     155.9913    104.8409     -0.7200 )
   21     1     144.6982      9.5940     -0.0000         154.3303      9.5884     -0.0000
          2       5.5970    110.1089      0.0000           5.6026    119.7410      0.0000
          3       0.0000      0.0000    188.4817           0.0000      0.0000    198.1464
          (     147.7629     79.9672      0.0552 ) (     157.4059     79.9998      0.0555 )
   22     1      84.2982    -16.9574      0.0000          93.9303    -16.9630      0.0000
          2     -17.6597    183.2592     -0.0000         -17.6541    192.8913     -0.0000
          3      -0.0000      0.0000    171.4877          -0.0000      0.0000    181.1524
          (     146.3484    104.8409     -0.7194 ) (     155.9913    104.8409     -0.7200 )
   23     1      88.3563     27.0417     -0.0000          97.9884     27.0362     -0.0000
          2      24.5018      0.6455      0.0000          24.5073     10.2776      0.0000
          3       0.0000      0.0000    328.7713           0.0000      0.0000    338.4360
          (     139.2577    335.1376      0.3929 ) (     148.9007    335.1702      0.3929 )
   24     1     290.8470    -64.9847      0.8038         300.4791    -64.9903      0.8038
          2     -50.8092     17.7455    -27.1823         -50.8036     27.3776    -27.1823
          3       3.8841    -22.5933     83.8218           3.8841    -22.5933     93.4865
          (     130.8047    303.6547      0.3996 ) (     140.4477    303.6523      0.3994 )
   25     1       0.6455    -24.5018     -0.0000          10.2776    -24.5073     -0.0000
          2     -27.0417     88.3563      0.0000         -27.0362     97.9884      0.0000
          3      -0.0000      0.0000    328.7713          -0.0000      0.0000    338.4360
          (     139.2577    335.1376      0.3929 ) (     148.9007    335.1702      0.3929 )
   26     1      57.5943    -84.7278    -18.0231          67.2264    -84.7333    -18.0231
          2     -88.5834    259.9701      3.7629         -88.5779    269.6023      3.7629
          3     -19.0320      4.7234     88.8953         -19.0320      4.7234     98.5600
          (     135.4866    270.7707      0.4801 ) (     145.1295    270.7690      0.4799 )
   27     1     144.6982      9.5940     -0.0000         154.3303      9.5884     -0.0000
          2       5.5970    110.1089      0.0000           5.6026    119.7410      0.0000
          3       0.0000      0.0000    188.4817           0.0000      0.0000    198.1464
          (     147.7629     79.9672      0.0552 ) (     157.4059     79.9998      0.0555 )
   28     1     132.4437   -131.2864     -0.0000         142.0758   -131.2920     -0.0000
          2    -125.6979    166.0464      0.0000        -125.6923    175.6785      0.0000
          3       0.0000      0.0000    108.1013           0.0000      0.0000    117.7660
          (     135.5304    259.1719      0.3175 ) (     145.1734    259.1719      0.3173 )
   29     1      57.5943    -84.7278     18.0231          67.2264    -84.7333     18.0231
          2     -88.5834    259.9701     -3.7629         -88.5779    269.6023     -3.7629
          3      19.0320     -4.7234     88.8953          19.0320     -4.7234     98.5600
          (     135.4866    270.7707      0.4801 ) (     145.1295    270.7690      0.4799 )
   30     1      88.3563     27.0417     -0.0000          97.9884     27.0362     -0.0000
          2      24.5018      0.6455      0.0000          24.5073     10.2776      0.0000
          3       0.0000      0.0000    328.7713           0.0000      0.0000    338.4360
          (     139.2577    335.1376      0.3929 ) (     148.9007    335.1702      0.3929 )
   31     1     259.9701     88.5834     -3.7629         269.6023     88.5779     -3.7629
          2      84.7278     57.5943    -18.0231          84.7333     67.2264    -18.0231
          3      -4.7234    -19.0320     88.8953          -4.7234    -19.0320     98.5600
          (     135.4866    270.7707      0.4801 ) (     145.1295    270.7690      0.4799 )
   32     1     110.1089     -5.5970      0.0000         119.7410     -5.6026      0.0000
          2      -9.5940    144.6982     -0.0000          -9.5884    154.3303     -0.0000
          3       0.0000      0.0000    188.4817           0.0000      0.0000    198.1464
          (     147.7629     79.9672      0.0552 ) (     157.4059     79.9998      0.0555 )
   33     1    6045.8428     -6.3177     -8.0342        6055.4749     -6.3233     -8.0342
          2     -14.6302   5717.3066    -22.2573         -14.6246   5726.9387    -22.2573
          3       1.0791    -38.0941   5925.9067           1.0791    -38.0941   5935.5714
          (    5896.3521    333.5550     -0.3040 ) (    5905.9950    333.5543     -0.3042 )
   34     1    6045.8428     -6.3177     -8.0342        6055.4749     -6.3233     -8.0342
          2     -14.6302   5717.3066    -22.2573         -14.6246   5726.9387    -22.2573
          3       1.0791    -38.0941   5925.9067           1.0791    -38.0941   5935.5714
          (    5896.3521    333.5550     -0.3040 ) (    5905.9950    333.5543     -0.3042 )
   35     1    6045.8428     -6.3177      8.0342        6055.4749     -6.3233      8.0342
          2     -14.6302   5717.3066     22.2573         -14.6246   5726.9387     22.2573
          3      -1.0791     38.0941   5925.9067          -1.0791     38.0941   5935.5714
          (    5896.3521    333.5550     -0.3040 ) (    5905.9950    333.5543     -0.3042 )
   36     1    5717.3066     14.6302    -22.2573        5726.9387     14.6246    -22.2573
          2       6.3177   6045.8428      8.0342           6.3233   6055.4749      8.0342
          3     -38.0941     -1.0791   5925.9067         -38.0941     -1.0791   5935.5714
          (    5896.3521    333.5550     -0.3040 ) (    5905.9950    333.5543     -0.3042 )
   37     1    6045.8428     -6.3177      8.0342        6055.4749     -6.3233      8.0342
          2     -14.6302   5717.3066     22.2573         -14.6246   5726.9387     22.2573
          3      -1.0791     38.0941   5925.9067          -1.0791     38.0941   5935.5714
          (    5896.3521    333.5550     -0.3040 ) (    5905.9950    333.5543     -0.3042 )
   38     1    5717.3066     14.6302     22.2573        5726.9387     14.6246     22.2573
          2       6.3177   6045.8428     -8.0342           6.3233   6055.4749     -8.0342
          3      38.0941      1.0791   5925.9067          38.0941      1.0791   5935.5714
          (    5896.3521    333.5550     -0.3040 ) (    5905.9950    333.5543     -0.3042 )
   39     1    5717.3066     14.6302    -22.2573        5726.9387     14.6246    -22.2573
          2       6.3177   6045.8428      8.0342           6.3233   6055.4749      8.0342
          3     -38.0941     -1.0791   5925.9067         -38.0941     -1.0791   5935.5714
          (    5896.3521    333.5550     -0.3040 ) (    5905.9950    333.5543     -0.3042 )
   40     1    5717.3066     14.6302     22.2573        5726.9387     14.6246     22.2573
          2       6.3177   6045.8428     -8.0342           6.3233   6055.4749     -8.0342
          3      38.0941      1.0791   5925.9067          38.0941      1.0791   5935.5714
          (    5896.3521    333.5550     -0.3040 ) (    5905.9950    333.5543     -0.3042 )
```

The susceptibility's mean is -254.4. For a cell of 466.9 Å³ that is -0.905×10⁻⁶ by volume, so the sample's own field adds −(8π/3) × (-0.905) = 7.58 ppm. Atom 1's tensor without that term has the diagonal 110.11, 144.70, 188.48, whose mean is 147.76. With the term, and averaged over like atoms, F1 has 155.34 ppm. Like atoms differ by at most 0.00 ppm before they are averaged.

| Site | σ₁₁ | σ₂₂ | σ₃₃ | Isotropic |
| --- | --- | --- | --- | --- |
| F1 | 116.1 | 153.9 | 196.1 | 155.3 |
| F2 | 29.3 | 99.8 | 300.1 | 143.1 |
| F3 | 6.8 | 98.0 | 310.4 | 138.4 |
| F4 | 27.2 | 115.7 | 286.4 | 143.1 |
| F5 | 88.9 | 179.1 | 193.8 | 153.9 |
| F6 | 1.2 | 102.9 | 336.4 | 146.8 |
| Hf1 | 5720.2 | 5937.8 | 6053.8 | 5903.9 |

| Site | Atoms | Isotropic shielding (ppm) | Span (ppm) | Skew |
| --- | --- | --- | --- | --- |
| F1 | 4 | 155.4 ± <0.1 | 80.0 ± <0.1 | +0.06 |
| F2 | 8 | 143.1 ± <0.1 | 270.8 ± <0.1 | +0.48 |
| F3 | 8 | 138.4 ± <0.1 | 303.7 ± <0.1 | +0.40 |
| F4 | 4 | 143.2 ± 0.1 | 259.2 ± <0.1 | +0.32 |
| F5 | 4 | 154.0 ± 0.1 | 104.8 ± <0.1 | -0.72 |
| F6 | 4 | 146.9 ± 0.1 | 335.2 ± 0.1 | +0.39 |
| Hf1 | 8 | 5904.2 ± 0.3 | 334.1 ± 0.5 | -0.31 |

### Shifts

F's mean shielding in MoF6 is -145.5 ppm, so F1 has a shift of -145.5 − (-145.3) = -0.2 ppm. The others follow in the same way.

| Element | Reference | Its mean shielding (ppm) |
| --- | --- | --- |
| F | MoF6 | -145.5 |
| Mo | MoF6 | -560.2 |
| Hf | HfF4 | 5904.2 |

| Phase | Site | Reference | Shift (ppm) |
| --- | --- | --- | --- |
| S2 | F1 | MoF6 | -0.2 ± 0.8 |
| S2 | F2 | MoF6 | +0.6 ± 0.2 |
| S2 | F3 | MoF6 | +12.0 ± 0.4 |
| S2 | F4 | MoF6 | +9.2 ± 0.8 |
| S2 | F5 | MoF6 | +0.6 ± 1.0 |
| S2 | F6 | MoF6 | +8.4 ± 0.9 |
| S2 | F7 | MoF6 | -161.8 ± 2.7 |
| S2 | F8 | MoF6 | +10.7 ± 0.4 |
| S2 | F9 | MoF6 | -2.9 ± 0.6 |
| S2 | F10 | MoF6 | -161.7 ± 2.7 |
| S2 | F11 | MoF6 | -322.3 ± 1.4 |
| S2 | F12 | MoF6 | -2.8 ± 0.9 |
| S2 | F13 | MoF6 | -15.9 ± 0.6 |
| S2 | F14 | MoF6 | -2.1 ± 0.8 |
| S2 | F15 | MoF6 | -3.0 ± 0.8 |
| S2 | F16 | MoF6 | -3.8 ± 0.8 |
| S2 | F17 | MoF6 | -16.5 ± 0.6 |
| S2 | F18 | MoF6 | +1.5 ± 0.1 |
| S2 | F19 | MoF6 | +10.0 ± 0.8 |
| S2 | F20 | MoF6 | -322.3 ± 1.2 |
| S2 | F21 | MoF6 | +7.9 ± 0.8 |
| S2 | F22 | MoF6 | +0.2 ± 0.8 |
| HfF4 | F1 | MoF6 | -300.9 ± <0.1 |
| HfF4 | F2 | MoF6 | -288.6 ± 0.1 |
| HfF4 | F3 | MoF6 | -283.9 ± <0.1 |
| HfF4 | F4 | MoF6 | -288.7 ± 0.1 |
| HfF4 | F5 | MoF6 | -299.5 ± 0.1 |
| HfF4 | F6 | MoF6 | -292.4 ± 0.1 |
| S2 | Mo1 | MoF6 | +2.1 ± 1.7 |
| S2 | Mo2 | MoF6 | +12.5 ± 1.6 |
| S2 | Mo3 | MoF6 | +1.8 ± 1.7 |
| S2 | Hf1 | HfF4 | +544.6 ± 4.6 |

### Pictures

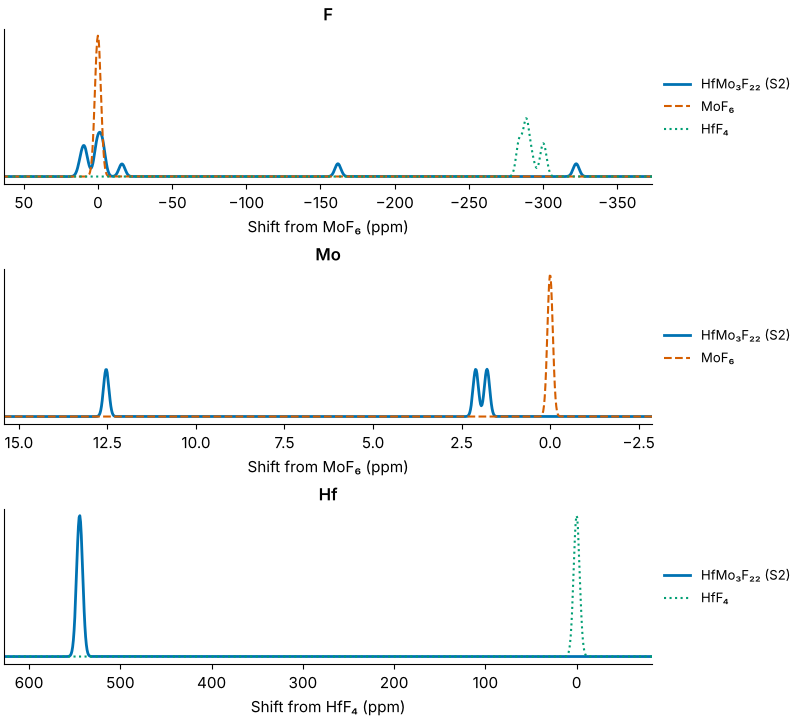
The isotropic NMR lines of HfMo3F22 (S2) and of its competing phases, as fast spinning would leave them, in r²SCAN-L. Areas follow the numbers of atoms. The widths are only for drawing, and quadrupolar shifts and broadening are left out.

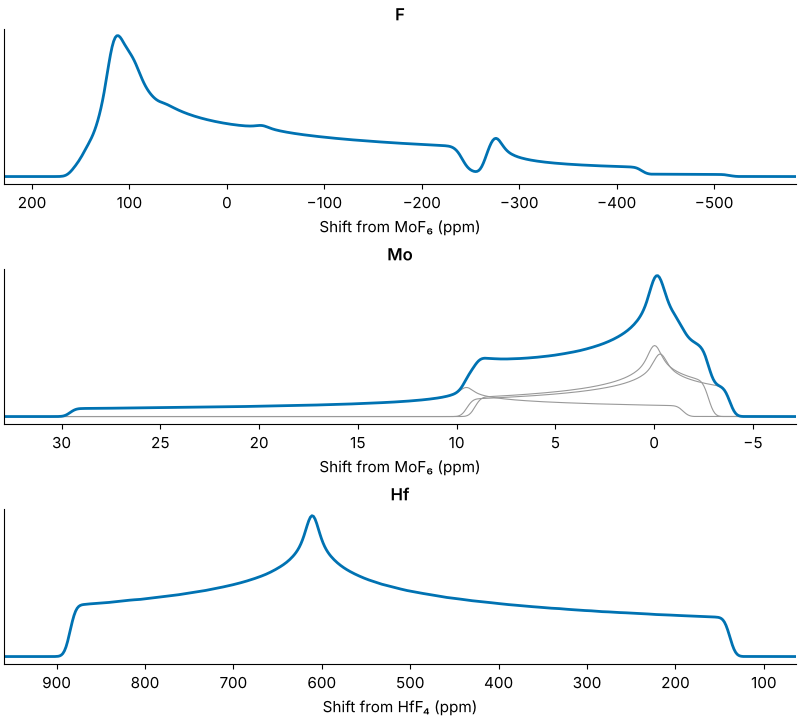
The lines of a powder of HfMo3F22 (S2) at rest, from the shieldings' anisotropy alone. Thick lines are the sums, and thin ones single sites. Quadrupolar and dipolar broadening are left out.


Each is the whole time from the start to the converged result. Like runs can differ several times over from one machine to another.

```
```

## Core-level photoemission of HfMo3F22, polymorph S2

A core electron's binding energy is the cost of taking it out, and has two parts. The first is the depth of its level in the ground state, which follows the electrostatic potential at the atom. The second is the energy that the other electrons gain as they screen the hole. The second's change between crystals can outweigh the first's, so both are calculated. What the hole adds to the depth is E(hole) − E(ground) + the level in that supercell + the images' correction, or in a metal less the Fermi level in place of that correction. Softer PAW files move the zero of all levels, so a supercell's level differs from that in the crystal's own cell.

The depths come from the crystal's own cell, in r²SCAN at a cutoff of 500 eV, on the structure that r²SCAN+rVV10 relaxed. They are repeated in LAK, a meta-GGA of another design, for an error bar. A level includes exchange and correlation, and feels the potential over its own shell, so its shifts differ from shell to shell, and from those of the electrostatic potential at the core. The holes are made one at a time in supercells, in the same functional at 450 eV with the atoms held, and with softer PAW files for the atoms that only screen. They are made on sites that are picked to differ in depth and in neighbours, and each other site takes the screening of the one that is most like it in both.

Every energy with a hole holds a constant of that atom's PAW file, so the sums below aren't binding energies, and only their differences between crystals or sites have meaning. Each crystal's energies are counted from its own valence top, or from its Fermi level if it has no gap. A spectrometer counts from the Fermi level, whose place in a gap depends on the sample, so a measurement would shift all of one insulator's lines together, and their spacings are the safer test. Spin–orbit partners, multiplets and satellites aren't calculated.

Polymorph S2 has the space group P-1 and 52 atoms in its cell.

For reference, MoF6 and HfF4 are relaxed in the same way and put through the same calculation. They made up the lowest mixture of competing phases at 0 K in the learned potential of the structure search. DFT may favour another mixture, so a sample that split could hold other phases, with other spectra.

### HfMo3F22, polymorph S2

Within 0.02 Å its space group is P-1, and its cell of 52 atoms has these vectors in Å, which fix x, y and z: a₁ = (5.0084, -0.0030, -0.0099); a₂ = (-0.0155, 12.1814, 0.0102); a₃ = (-0.0670, -4.5340, 11.5421). Each atom's number in VASP's tables for this cell (a supercell has its own), its site and its fractional coordinates are:

```
  1 F1    0.47446 0.45793 0.66168
  2 F2    0.12259 0.48443 0.38559
  3 F3    0.01866 0.62616 0.08248
  4 F4    0.45989 0.00146 0.39772
  5 F5    0.96764 0.89271 0.44380
  6 F6    0.67630 0.48280 0.88922
  7 F7    0.98544 0.78983 0.97830
  8 F8    0.61960 0.75057 0.25246
  9 F9    0.17484 0.29699 0.48136
 10 F10   0.65652 0.93916 0.17848
 11 F10   0.48319 0.08641 0.83134
 12 F11   0.14896 0.03758 0.10560
 13 F7    0.15361 0.23559 0.03132
 14 F12   0.52049 0.35600 0.21722
 15 F13   0.97014 0.18809 0.80274
 16 F14   0.11962 0.93904 0.65709
 17 F15   0.17141 0.75080 0.75157
 18 F16   0.67254 0.85801 0.69903
 19 F17   0.66661 0.31294 0.96795
 20 F3    0.12072 0.39944 0.92713
 21 F9    0.96498 0.72892 0.52836
 22 F18   0.51422 0.81407 0.48970
 23 F8    0.51996 0.27480 0.75711
 24 F19   0.96805 0.35178 0.71565
 25 F4    0.67921 0.02431 0.61201
 26 F20   0.64877 0.11118 0.06904
 27 F6    0.46299 0.54260 0.12026
 28 F19   0.17149 0.67380 0.29397
 29 F14   0.01969 0.08693 0.35264
 30 F16   0.46714 0.16779 0.31077
 31 F17   0.47310 0.71252 0.04164
 32 F13   0.16981 0.83745 0.20679
 33 F5    0.17169 0.13318 0.56596
 34 F18   0.62511 0.21175 0.52008
 35 F21   0.17848 0.57946 0.83187
 36 F12   0.61879 0.66956 0.79264
 37 F15   0.96825 0.27486 0.25826
 38 F22   0.67448 0.40222 0.42951
 39 F2    0.01754 0.54131 0.62348
 40 F22   0.46558 0.62396 0.58035
 41 F21   0.96006 0.44582 0.17729
 42 F1    0.66580 0.56783 0.34773
 43 F11   0.99034 0.98783 0.90408
 44 F20   0.49046 0.91426 0.94064
 45 Mo1   0.81895 0.87638 0.57164
 46 Mo2   0.82025 0.33505 0.84324
 47 Mo1   0.32042 0.14944 0.43811
 48 Mo2   0.31928 0.69041 0.16632
 49 Mo3   0.32030 0.60384 0.70700
 50 Mo3   0.81934 0.42180 0.30252
 51 Hf1   0.31927 0.08722 0.96793
 52 Hf1   0.81995 0.93823 0.04175
```

(This table is printed above, under “NMR shieldings of HfMo3F22, polymorph S2”.)

The ground state in r²SCAN, on a 5×2×2 mesh, where the highest filled level is at -2.3614 and the lowest empty one at 1.7857 eV. Its core levels, by atom, are:

```
       N       E                     dE             d eps       ncg     rms          rms(c)
DAV:  12    -0.545740689083E+03   -0.14107E-05   -0.48414E-06  3488   0.107E-02
   1 F= -.54574069E+03 E0= -.54574069E+03  d E =-.273440E-16

the core state eigenenergies are
   1-  1s   -669.2832
   2-  1s   -669.3057
   3-  1s   -669.3374
   4-  1s   -669.2951
   5-  1s   -669.2742
   6-  1s   -669.3590
   7-  1s   -667.9654
   8-  1s   -669.3368
   9-  1s   -669.2557
  10-  1s   -667.9645
  11-  1s   -667.9654
  12-  1s   -669.0029
  13-  1s   -667.9670
  14-  1s   -669.2866
  15-  1s   -669.3487
  16-  1s   -669.2709
  17-  1s   -669.2982
  18-  1s   -669.2784
  19-  1s   -669.3460
  20-  1s   -669.3357
  21-  1s   -669.2569
  22-  1s   -669.2915
  23-  1s   -669.3367
  24-  1s   -669.3601
  25-  1s   -669.2940
  26-  1s   -669.0063
  27-  1s   -669.3609
  28-  1s   -669.3625
  29-  1s   -669.2721
  30-  1s   -669.2778
  31-  1s   -669.3460
  32-  1s   -669.3473
  33-  1s   -669.2757
  34-  1s   -669.2909
  35-  1s   -669.3023
  36-  1s   -669.2854
  37-  1s   -669.3003
  38-  1s   -669.2798
  39-  1s   -669.3060
  40-  1s   -669.2780
  41-  1s   -669.3013
  42-  1s   -669.2803
  43-  1s   -669.0033
  44-  1s   -669.0055
  45-  1s -19915.9958  2s  -2834.3338  2p  -2539.3539  3s   -492.3369  3p   -394.3879
       3d   -234.8264
  46-  1s -19916.0711  2s  -2834.4078  2p  -2539.4280  3s   -492.4097  3p   -394.4607
       3d   -234.8992
  47-  1s -19915.9959  2s  -2834.3339  2p  -2539.3540  3s   -492.3371  3p   -394.3881
       3d   -234.8266
  48-  1s -19916.0716  2s  -2834.4083  2p  -2539.4286  3s   -492.4102  3p   -394.4612
       3d   -234.8997
  49-  1s -19916.0083  2s  -2834.3464  2p  -2539.3665  3s   -492.3498  3p   -394.4008
       3d   -234.8393
  50-  1s -19916.0084  2s  -2834.3465  2p  -2539.3666  3s   -492.3500  3p   -394.4010
       3d   -234.8395
  51-  1s -65442.3780  2s -11225.7305  2p  -9864.4702  3s  -2570.7961  3p  -2162.7552
       3d  -1681.0168  4s   -523.8243  4p   -389.1098  4d   -214.5170  4f    -20.9666
  52-  1s -65442.3771  2s -11225.7295  2p  -9864.4692  3s  -2570.7952  3p  -2162.7543
       3d  -1681.0159  4s   -523.8234  4p   -389.1088  4d   -214.5160  4f    -20.9657
```

The ground state in LAK, on a 5×2×2 mesh, where the highest filled level is at -2.3587 and the lowest empty one at 1.8206 eV. Its core levels, by atom, are:

```
       N       E                     dE             d eps       ncg     rms          rms(c)
DAV:  12    -0.340081391698E+02   -0.62640E-05   -0.51665E-05  5544   0.250E-02
   1 F= -.34008139E+02 E0= -.34008139E+02  d E =-.335803E-16

the core state eigenenergies are
   1-  1s   -670.2314
   2-  1s   -670.2572
   3-  1s   -670.2864
   4-  1s   -670.2423
   5-  1s   -670.2207
   6-  1s   -670.3056
   7-  1s   -668.9370
   8-  1s   -670.2863
   9-  1s   -670.2018
  10-  1s   -668.9354
  11-  1s   -668.9358
  12-  1s   -669.9568
  13-  1s   -668.9375
  14-  1s   -670.2364
  15-  1s   -670.2951
  16-  1s   -670.2197
  17-  1s   -670.2466
  18-  1s   -670.2265
  19-  1s   -670.2945
  20-  1s   -670.2861
  21-  1s   -670.2026
  22-  1s   -670.2407
  23-  1s   -670.2873
  24-  1s   -670.3072
  25-  1s   -670.2407
  26-  1s   -669.9610
  27-  1s   -670.3059
  28-  1s   -670.3100
  29-  1s   -670.2202
  30-  1s   -670.2250
  31-  1s   -670.2928
  32-  1s   -670.2943
  33-  1s   -670.2229
  34-  1s   -670.2402
  35-  1s   -670.2498
  36-  1s   -670.2347
  37-  1s   -670.2485
  38-  1s   -670.2272
  39-  1s   -670.2565
  40-  1s   -670.2253
  41-  1s   -670.2497
  42-  1s   -670.2302
  43-  1s   -669.9579
  44-  1s   -669.9609
  45-  1s -19935.0450  2s  -2844.6949  2p  -2550.7123  3s   -497.0183  3p   -398.9421
       3d   -239.1819
  46-  1s -19935.1202  2s  -2844.7690  2p  -2550.7865  3s   -497.0916  3p   -399.0154
       3d   -239.2552
  47-  1s -19935.0446  2s  -2844.6950  2p  -2550.7124  3s   -497.0193  3p   -398.9431
       3d   -239.1829
  48-  1s -19935.1200  2s  -2844.7688  2p  -2550.7863  3s   -497.0912  3p   -399.0149
       3d   -239.2548
  49-  1s -19935.0584  2s  -2844.7086  2p  -2550.7260  3s   -497.0325  3p   -398.9563
       3d   -239.1961
  50-  1s -19935.0587  2s  -2844.7090  2p  -2550.7263  3s   -497.0329  3p   -398.9567
       3d   -239.1965
  51-  1s -65474.6607  2s -11245.1159  2p  -9885.6628  3s  -2579.1380  3p  -2171.5652
       3d  -1691.1003  4s   -527.8474  4p   -393.1136  4d   -218.4608  4f    -23.8224
  52-  1s -65474.6599  2s -11245.1150  2p  -9885.6619  3s  -2579.1371  3p  -2171.5643
       3d  -1691.0994  4s   -527.8466  4p   -393.1127  4d   -218.4600  4f    -23.8216
```

A level's depth is the highest filled level less its own energy:

| Site | Shell | Depth in r²SCAN (eV) | Depth in LAK (eV) |
| --- | --- | --- | --- |
| F1 | 1s | 666.920 | 667.872 |
| F2 | 1s | 666.944 | 667.898 |
| F3 | 1s | 666.975 | 667.928 |
| F4 | 1s | 666.933 | 667.883 |
| F5 | 1s | 666.914 | 667.863 |
| F6 | 1s | 666.999 | 667.947 |
| F7 | 1s | 665.605 | 666.579 |
| F8 | 1s | 666.975 | 667.928 |
| F9 | 1s | 666.895 | 667.843 |
| F10 | 1s | 665.604 | 666.577 |
| F11 | 1s | 666.642 | 667.599 |
| F12 | 1s | 666.925 | 667.877 |
| F13 | 1s | 666.987 | 667.936 |
| F14 | 1s | 666.910 | 667.861 |
| F15 | 1s | 666.938 | 667.889 |
| F16 | 1s | 666.917 | 667.867 |
| F17 | 1s | 666.985 | 667.935 |
| F18 | 1s | 666.930 | 667.882 |
| F19 | 1s | 667.000 | 667.950 |
| F20 | 1s | 666.644 | 667.602 |
| F21 | 1s | 666.940 | 667.891 |
| F22 | 1s | 666.918 | 667.868 |
| Mo1 | 3d | 232.465 | 236.824 |
| Mo2 | 3d | 232.538 | 236.896 |
| Mo3 | 3d | 232.478 | 236.838 |
| Hf1 | 4f | 18.605 | 21.463 |

Its holes are made in a supercell of 104 atoms, in which a hole's images lie at least 10.0 Å away. The electron leaves the cell, whose charge a uniform background cancels.

The charge's images are screened by the electrons' permittivity, which r²SCAN gives, for independent particles and at zero frequency, as:

```
  frequency dependent      REAL DIELECTRIC FUNCTION (independent particle, no local field effects) density-density
     E(ev)        X           Y           Z
  ------------------------------------------------
    0.000000    3.116343    3.109849    3.109597
```

Only the diagonal is shown and used.

With it, Ewald's sum for a point charge in this supercell gives 0.585 eV, which the images have taken off the hole's energy and is added back.

A hole in F10's 1s shell, on a 2×2×2 mesh. The settings with the hole are below, and then the last cycles without it and with it.

```
ENCUT = 450
LREAL = Auto
NBANDS = 416
ISMEAR = 0
SIGMA = 0.03
METAGGA = R2SCAN
ICORELEVEL = 2
CLNT = 1
CLN = 1
CLL = 0
CLZ = 1
NELECT = 800.0

       N       E                     dE             d eps       ncg     rms          rms(c)
DAV:   8    -0.106755309557E+04    0.11280E-03   -0.32311E-04  4890   0.536E-02    0.541E-02
DAV:   9    -0.106755313542E+04   -0.39852E-04   -0.36167E-04  5580   0.567E-02
   1 F= -.10675531E+04 E0= -.10675531E+04  d E =-.165407E-26
the core state eigenenergies are
   1-  1s   -669.0988

       N       E                     dE             d eps       ncg     rms          rms(c)
DAV:  16    -0.124411038895E+04    0.13012E-03   -0.77724E-04  6945   0.762E-02    0.994E-02
DAV:  17    -0.124411029968E+04    0.89269E-04   -0.47397E-04  6015   0.576E-02
   1 F= -.12441103E+04 E0= -.12441103E+04  d E =-.348789E-19
```

VASP's list of core levels for the supercell without the hole has it at -669.0988 eV. So the hole adds (-1244.110) − (-1067.553) + (-669.099) + 0.585 = -845.071 eV to the level's depth.

A hole in F11's 1s shell, on a 2×2×2 mesh. The settings with the hole are below, and then the last cycles without it and with it.

```
ENCUT = 450
LREAL = Auto
NBANDS = 416
ISMEAR = 0
SIGMA = 0.03
METAGGA = R2SCAN
ICORELEVEL = 2
CLNT = 1
CLN = 1
CLL = 0
CLZ = 1
NELECT = 800.0

       N       E                     dE             d eps       ncg     rms          rms(c)
DAV:   8    -0.106753793803E+04    0.12443E-03   -0.21014E-04  4080   0.414E-02    0.738E-02
DAV:   9    -0.106753792137E+04    0.16658E-04   -0.50197E-04  6105   0.641E-02
   1 F= -.10675379E+04 E0= -.10675379E+04  d E =-.209445E-25
the core state eigenenergies are
   1-  1s   -670.1620

       N       E                     dE             d eps       ncg     rms          rms(c)
DAV:  16    -0.124286883025E+04    0.13948E-03   -0.38603E-04  5970   0.807E-02    0.382E-02
DAV:  17    -0.124286883726E+04   -0.70022E-05   -0.15231E-04  4140   0.307E-02
   1 F= -.12428688E+04 E0= -.12428688E+04  d E =-.760178E-12
```

VASP's list of core levels for the supercell without the hole has it at -670.1620 eV. So the hole adds (-1242.869) − (-1067.538) + (-670.162) + 0.585 = -844.908 eV to the level's depth.

A hole in F19's 1s shell, on a 2×2×2 mesh. The settings with the hole are below, and then the last cycles without it and with it.

```
ENCUT = 450
LREAL = Auto
NBANDS = 416
ISMEAR = 0
SIGMA = 0.03
METAGGA = R2SCAN
ICORELEVEL = 2
CLNT = 1
CLN = 1
CLL = 0
CLZ = 1
NELECT = 800.0

       N       E                     dE             d eps       ncg     rms          rms(c)
DAV:   8    -0.106756192852E+04    0.12713E-03   -0.24247E-04  4530   0.442E-02    0.822E-02
DAV:   9    -0.106756191738E+04    0.11139E-04   -0.61867E-04  6135   0.692E-02
   1 F= -.10675619E+04 E0= -.10675619E+04  d E =-.371566E-28
the core state eigenenergies are
   1-  1s   -670.5058

       N       E                     dE             d eps       ncg     rms          rms(c)
DAV:  13    -0.124340403934E+04    0.19445E-03   -0.27052E-03  7560   0.138E-01    0.146E-01
DAV:  14    -0.124340395436E+04    0.84981E-04   -0.29399E-04  5550   0.412E-02
   1 F= -.12434040E+04 E0= -.12434040E+04  d E =-.245692E-38
```

VASP's list of core levels for the supercell without the hole has it at -670.5058 eV. So the hole adds (-1243.404) − (-1067.562) + (-670.506) + 0.585 = -845.763 eV to the level's depth.

A hole in Mo3's 3d shell, on a 2×2×2 mesh. The settings with the hole are below, and then the last cycles without it and with it.

```
ENCUT = 450
LREAL = Auto
NBANDS = 417
ISMEAR = 0
SIGMA = 0.03
NELECT = 802.0
METAGGA = R2SCAN
ICORELEVEL = 2
CLNT = 2
CLN = 3
CLL = 2
CLZ = 1

       N       E                     dE             d eps       ncg     rms          rms(c)
DAV:   8    -0.106846099650E+04   -0.14391E-03   -0.89585E-04  7156   0.849E-02    0.792E-02
DAV:   9    -0.106846104523E+04   -0.48728E-04   -0.14156E-04  3856   0.406E-02
   1 F= -.10684610E+04 E0= -.10684610E+04  d E =-.348625E-13
the core state eigenenergies are
  89-  1s -19916.8413  2s  -2835.1825  2p  -2540.2016  3s   -493.2029  3p   -395.2539
       3d   -235.6913

       N       E                     dE             d eps       ncg     rms          rms(c)
DAV:  77    -0.129647677831E+04    0.14024E-03   -0.13020E-03  6908   0.128E-01    0.276E-01
DAV:  78    -0.129647678630E+04   -0.79811E-05   -0.51210E-04  5744   0.616E-02
   1 F= -.12964768E+04 E0= -.12964768E+04  d E =-.186588E-04
```

VASP's list of core levels for the supercell without the hole has it at -235.6913 eV. So the hole adds (-1296.477) − (-1068.461) + (-235.691) + 0.585 = -463.122 eV to the level's depth.

A hole in Hf1's 4f shell, on a 2×2×2 mesh. The settings with the hole are below, and then the last cycles without it and with it.

```
ENCUT = 450
LREAL = Auto
NBANDS = 417
ISMEAR = 0
SIGMA = 0.03
NELECT = 802.0
METAGGA = R2SCAN
ICORELEVEL = 2
CLNT = 3
CLN = 4
CLL = 3
CLZ = 1

       N       E                     dE             d eps       ncg     rms          rms(c)
DAV:   6    -0.107013388400E+04    0.17550E-03   -0.10815E-02  7824   0.213E-01    0.200E-01
DAV:   7    -0.107013379040E+04    0.93598E-04   -0.99879E-04  5756   0.712E-02
   1 F= -.10701338E+04 E0= -.10701338E+04  d E =-.463598E-32
the core state eigenenergies are
 101-  1s -65443.2249  2s -11226.5732  2p  -9865.3133  3s  -2571.6340  3p  -2163.5931
       3d  -1681.8552  4s   -524.6552  4p   -389.9399  4d   -215.3461  4f    -21.7931

       N       E                     dE             d eps       ncg     rms          rms(c)
DAV:  18    -0.123927433787E+04    0.78141E-03   -0.66077E-03  6208   0.870E-02    0.406E-01
DAV:  19    -0.123927427033E+04    0.67549E-04   -0.20949E-04  4212   0.428E-02
   1 F= -.12392743E+04 E0= -.12392743E+04  d E =-.123097E-16
```

VASP's list of core levels for the supercell without the hole has it at -21.7931 eV. So the hole adds (-1239.274) − (-1070.134) + (-21.793) + 0.585 = -190.349 eV to the level's depth.

| Site | Depth (eV) | Hole taken from | What it adds (eV) | Sum (eV) |
| --- | --- | --- | --- | --- |
| F1 | 666.920 | F19 | -845.763 | -178.843 |
| F2 | 666.944 | F19 | -845.763 | -178.819 |
| F3 | 666.975 | F19 | -845.763 | -178.788 |
| F4 | 666.933 | F19 | -845.763 | -178.830 |
| F5 | 666.914 | F19 | -845.763 | -178.850 |
| F6 | 666.999 | F19 | -845.763 | -178.765 |
| F7 | 665.605 | F10 | -845.071 | -179.467 |
| F8 | 666.975 | F19 | -845.763 | -178.788 |
| F9 | 666.895 | F19 | -845.763 | -178.868 |
| F10 | 665.604 | F10 | -845.071 | -179.468 |
| F11 | 666.642 | F11 | -844.908 | -178.267 |
| F12 | 666.925 | F19 | -845.763 | -178.839 |
| F13 | 666.987 | F19 | -845.763 | -178.777 |
| F14 | 666.910 | F19 | -845.763 | -178.853 |
| F15 | 666.938 | F19 | -845.763 | -178.825 |
| F16 | 666.917 | F19 | -845.763 | -178.847 |
| F17 | 666.985 | F19 | -845.763 | -178.779 |
| F18 | 666.930 | F19 | -845.763 | -178.833 |
| F19 | 667.000 | F19 | -845.763 | -178.763 |
| F20 | 666.644 | F11 | -844.908 | -178.264 |
| F21 | 666.940 | F19 | -845.763 | -178.823 |
| F22 | 666.918 | F19 | -845.763 | -178.846 |
| Mo1 | 232.465 | Mo3 | -463.122 | -230.657 |
| Mo2 | 232.538 | Mo3 | -463.122 | -230.584 |
| Mo3 | 232.478 | Mo3 | -463.122 | -230.644 |
| Hf1 | 18.605 | Hf1 | -190.349 | -171.744 |

### MoF6, a competing phase

Within 0.02 Å its space group is R-3, and its cell of 7 atoms has these vectors in Å, which fix x, y and z: a₁ = (-4.8948, 0.0000, 0.0000); a₂ = (2.4474, -4.2390, 0.0000); a₃ = (2.4474, 1.4130, 4.5011). Each atom's number in VASP's tables for this cell (a supercell has its own), its site and its fractional coordinates are:

```
  1 F1    0.53761 0.61689 0.76550
  2 F1    0.14861 0.92072 0.76550
  3 F1    0.15523 0.77211 0.23450
  4 F1    0.85139 0.07928 0.23450
  5 F1    0.46239 0.38311 0.23450
  6 F1    0.84477 0.22789 0.76550
  7 Mo1   0.00000 0.00000 0.00000
```

| Site | Atoms in the cell | Neighbours (within 1.2 times either atom's nearest, as they are or scaled by covalent radii, with no atom but hydrogen between; a cation among anions lists only those) |
| --- | --- | --- |
| F1 | 6 | 1 Mo at 1.83 Å |
| Mo1 | 1 | 6 F at 1.83 Å |

The ground state in r²SCAN, on a 7×6×5 mesh, where the highest filled level is at -2.8700 and the lowest empty one at 1.6842 eV. Its core levels, by atom, are:

```
       N       E                     dE             d eps       ncg     rms          rms(c)
DAV:   8    -0.643400376637E+02    0.72059E-06   -0.59013E-07  4693   0.961E-03
   1 F= -.64340038E+02 E0= -.64340038E+02  d E =-.552718E-50

the core state eigenenergies are
   1-  1s   -669.4023
   2-  1s   -669.4023
   3-  1s   -669.4023
   4-  1s   -669.4023
   5-  1s   -669.4023
   6-  1s   -669.4023
   7-  1s -19916.1142  2s  -2834.4527  2p  -2539.4728  3s   -492.4565  3p   -394.5075
       3d   -234.9460
```

The ground state in LAK, on a 7×6×5 mesh, where the highest filled level is at -2.8613 and the lowest empty one at 1.7156 eV. Its core levels, by atom, are:

```
       N       E                     dE             d eps       ncg     rms          rms(c)
DAV:   8    -0.126220600196E+02   -0.11911E-05   -0.88307E-07  4691   0.114E-02
   1 F= -.12622060E+02 E0= -.12622060E+02  d E =-.192927E-35

the core state eigenenergies are
   1-  1s   -670.3526
   2-  1s   -670.3527
   3-  1s   -670.3526
   4-  1s   -670.3527
   5-  1s   -670.3526
   6-  1s   -670.3526
   7-  1s -19935.1655  2s  -2844.8166  2p  -2550.8339  3s   -497.1416  3p   -399.0654
       3d   -239.3052
```

A level's depth is the highest filled level less its own energy:

| Site | Shell | Depth in r²SCAN (eV) | Depth in LAK (eV) |
| --- | --- | --- | --- |
| F1 | 1s | 666.532 | 667.491 |
| Mo1 | 3d | 232.076 | 236.444 |

Its holes are made in a supercell of 42 atoms, in which a hole's images lie at least 8.7 Å away. The electron leaves the cell, whose charge a uniform background cancels.

The charge's images are screened by the electrons' permittivity, which r²SCAN gives, for independent particles and at zero frequency, as:

```
  frequency dependent      REAL DIELECTRIC FUNCTION (independent particle, no local field effects) density-density
     E(ev)        X           Y           Z          XY          YZ          ZX
  --------------------------------------------------------------------------------------------------------------
    0.000000    3.304000    3.304000    3.304200   -0.001306    0.000000    0.000000
```

With it, Ewald's sum for a point charge in this supercell gives 0.760 eV, which the images have taken off the hole's energy and is added back.

A hole in F1's 1s shell, on a 2×3×2 mesh. The settings with the hole are below, and then the last cycles without it and with it.

```
ENCUT = 450
LREAL = Auto
NBANDS = 170
ISMEAR = 0
SIGMA = 0.03
METAGGA = R2SCAN
ICORELEVEL = 2
CLNT = 1
CLN = 1
CLL = 0
CLZ = 1
NELECT = 324.0

       N       E                     dE             d eps       ncg     rms          rms(c)
DAV:   8    -0.379362833250E+03   -0.55774E-04   -0.44477E-05  1608   0.419E-02    0.166E-02
DAV:   9    -0.379362852265E+03   -0.19015E-04   -0.18483E-05  1566   0.198E-02
   1 F= -.37936285E+03 E0= -.37936285E+03  d E =-.529995E-22
the core state eigenenergies are
   1-  1s   -670.3112

       N       E                     dE             d eps       ncg     rms          rms(c)
DAV:  12    -0.555661650410E+03   -0.45244E-04   -0.13215E-03  3360   0.158E-01    0.670E-02
DAV:  13    -0.555661639149E+03    0.11261E-04   -0.22199E-04  2648   0.623E-02
   1 F= -.55566164E+03 E0= -.55566164E+03  d E =-.169962E-31
```

VASP's list of core levels for the supercell without the hole has it at -670.3112 eV. So the hole adds (-555.662) − (-379.363) + (-670.311) + 0.760 = -845.850 eV to the level's depth.

A hole in Mo1's 3d shell, on a 2×3×2 mesh. The settings with the hole are below, and then the last cycles without it and with it.

```
ENCUT = 450
LREAL = Auto
NBANDS = 171
ISMEAR = 0
SIGMA = 0.03
NELECT = 326.0
METAGGA = R2SCAN
ICORELEVEL = 2
CLNT = 2
CLN = 3
CLL = 2
CLZ = 1

       N       E                     dE             d eps       ncg     rms          rms(c)
DAV:   7    -0.380265482307E+03    0.66076E-05   -0.80649E-04  2812   0.105E-01    0.266E-02
DAV:   8    -0.380265523668E+03   -0.41360E-04   -0.79581E-05  2084   0.402E-02
   1 F= -.38026552E+03 E0= -.38026552E+03  d E =-.578416E-35
the core state eigenenergies are
  37-  1s -19916.7152  2s  -2835.0570  2p  -2540.0760  3s   -493.0777  3p   -395.1288
       3d   -235.5661

       N       E                     dE             d eps       ncg     rms          rms(c)
DAV:  14    -0.608637893086E+03    0.87069E-04   -0.40999E-04  3104   0.980E-02    0.464E-02
DAV:  15    -0.608637875911E+03    0.17176E-04   -0.89778E-05  1952   0.538E-02
   1 F= -.60863788E+03 E0= -.60863788E+03  d E =-.242451E-12
```

VASP's list of core levels for the supercell without the hole has it at -235.5661 eV. So the hole adds (-608.638) − (-380.266) + (-235.566) + 0.760 = -463.179 eV to the level's depth.

| Site | Depth (eV) | Hole taken from | What it adds (eV) | Sum (eV) |
| --- | --- | --- | --- | --- |
| F1 | 666.532 | F1 | -845.850 | -179.318 |
| Mo1 | 232.076 | Mo1 | -463.179 | -231.103 |

### HfF4, a competing phase

Within 0.02 Å its space group is P42/m, and its cell of 40 atoms has these vectors in Å, which fix x, y and z: a₁ = (0.0000, 0.0000, 7.6378); a₂ = (7.8188, 0.0000, 0.0000); a₃ = (0.0000, 7.8188, 0.0000). Each atom's number in VASP's tables for this cell (a supercell has its own), its site and its fractional coordinates are:

```
  1 F1    0.50000 0.32976 0.70898
  2 F2    0.19137 0.55981 0.28860
  3 F3    0.78953 0.93839 0.79737
  4 F2    0.80863 0.44019 0.71140
  5 F3    0.71046 0.20263 0.93839
  6 F2    0.30863 0.71140 0.55981
  7 F4    0.30038 0.50000 0.00000
  8 F3    0.28953 0.79737 0.06161
  9 F5    0.00000 0.33530 0.03730
 10 F3    0.21047 0.93839 0.79737
 11 F4    0.19962 0.00000 0.50000
 12 F3    0.21047 0.06161 0.20263
 13 F3    0.71046 0.79737 0.06161
 14 F4    0.80038 0.00000 0.50000
 15 F5    0.00000 0.66470 0.96270
 16 F2    0.30863 0.28860 0.44019
 17 F3    0.28953 0.20263 0.93839
 18 F2    0.19137 0.44019 0.71140
 19 F6    0.00000 0.81792 0.30335
 20 F5    0.50000 0.03730 0.66470
 21 F1    0.00000 0.29102 0.32976
 22 F5    0.50000 0.96270 0.33530
 23 F6    0.50000 0.69665 0.81792
 24 F3    0.78953 0.06161 0.20263
 25 F6    0.00000 0.18208 0.69665
 26 F2    0.69137 0.71140 0.55981
 27 F1    0.00000 0.70898 0.67024
 28 F4    0.69962 0.50000 0.00000
 29 F2    0.69137 0.28860 0.44019
 30 F6    0.50000 0.30335 0.18208
 31 F2    0.80863 0.55981 0.28860
 32 F1    0.50000 0.67024 0.29102
 33 Hf1   0.23024 0.68084 0.81742
 34 Hf1   0.76976 0.31916 0.18258
 35 Hf1   0.76976 0.68084 0.81742
 36 Hf1   0.26976 0.18258 0.68084
 37 Hf1   0.23024 0.31916 0.18258
 38 Hf1   0.26976 0.81742 0.31916
 39 Hf1   0.73024 0.81742 0.31916
 40 Hf1   0.73024 0.18258 0.68084
```

(This table is printed above, under “NMR shieldings of HfMo3F22, polymorph S2”.)

The ground state in r²SCAN, on a 3×3×3 mesh, where the highest filled level is at 0.7501 and the lowest empty one at 7.4221 eV. Its core levels, by atom, are:

```
       N       E                     dE             d eps       ncg     rms          rms(c)
DAV:   9    -0.646917372013E+03    0.41559E-05   -0.25366E-06  1680   0.864E-03
   1 F= -.64691737E+03 E0= -.64691737E+03  d E =-.353209E-12

the core state eigenenergies are
   1-  1s   -665.8559
   2-  1s   -666.0547
   3-  1s   -665.9250
   4-  1s   -666.0547
   5-  1s   -665.9250
   6-  1s   -666.0547
   7-  1s   -665.9173
   8-  1s   -665.9250
   9-  1s   -666.4254
  10-  1s   -665.9250
  11-  1s   -665.9173
  12-  1s   -665.9250
  13-  1s   -665.9250
  14-  1s   -665.9173
  15-  1s   -666.4254
  16-  1s   -666.0547
  17-  1s   -665.9250
  18-  1s   -666.0547
  19-  1s   -666.4433
  20-  1s   -666.4254
  21-  1s   -665.8559
  22-  1s   -666.4254
  23-  1s   -666.4433
  24-  1s   -665.9250
  25-  1s   -666.4433
  26-  1s   -666.0547
  27-  1s   -665.8559
  28-  1s   -665.9173
  29-  1s   -666.0547
  30-  1s   -666.4433
  31-  1s   -666.0547
  32-  1s   -665.8559
  33-  1s -65440.7695  2s -11224.1223  2p  -9862.8636  3s  -2569.1510  3p  -2161.1098
       3d  -1679.3781  4s   -522.0913  4p   -387.3676  4d   -212.7644  4f    -19.1600
  34-  1s -65440.7695  2s -11224.1223  2p  -9862.8636  3s  -2569.1510  3p  -2161.1098
       3d  -1679.3781  4s   -522.0913  4p   -387.3676  4d   -212.7644  4f    -19.1600
  35-  1s -65440.7695  2s -11224.1223  2p  -9862.8636  3s  -2569.1510  3p  -2161.1098
       3d  -1679.3781  4s   -522.0913  4p   -387.3676  4d   -212.7644  4f    -19.1600
  36-  1s -65440.7695  2s -11224.1223  2p  -9862.8636  3s  -2569.1510  3p  -2161.1098
       3d  -1679.3781  4s   -522.0913  4p   -387.3676  4d   -212.7644  4f    -19.1600
  37-  1s -65440.7695  2s -11224.1223  2p  -9862.8636  3s  -2569.1510  3p  -2161.1098
       3d  -1679.3781  4s   -522.0913  4p   -387.3676  4d   -212.7644  4f    -19.1600
  38-  1s -65440.7695  2s -11224.1223  2p  -9862.8636  3s  -2569.1510  3p  -2161.1098
       3d  -1679.3781  4s   -522.0913  4p   -387.3676  4d   -212.7644  4f    -19.1600
  39-  1s -65440.7695  2s -11224.1223  2p  -9862.8636  3s  -2569.1510  3p  -2161.1098
       3d  -1679.3781  4s   -522.0913  4p   -387.3676  4d   -212.7644  4f    -19.1600
  40-  1s -65440.7695  2s -11224.1223  2p  -9862.8636  3s  -2569.1510  3p  -2161.1098
       3d  -1679.3781  4s   -522.0913  4p   -387.3676  4d   -212.7644  4f    -19.1600
```

The ground state in LAK, on a 3×3×3 mesh, where the highest filled level is at 0.8094 and the lowest empty one at 7.6020 eV. Its core levels, by atom, are:

```
       N       E                     dE             d eps       ncg     rms          rms(c)
DAV:   9     0.157922984161E+03    0.31052E-05   -0.29994E-06  1704   0.979E-03
   1 F= 0.15792298E+03 E0= 0.15792298E+03  d E =-.158204E-22

the core state eigenenergies are
   1-  1s   -666.7219
   2-  1s   -666.9355
   3-  1s   -666.7999
   4-  1s   -666.9355
   5-  1s   -666.7999
   6-  1s   -666.9355
   7-  1s   -666.7820
   8-  1s   -666.7999
   9-  1s   -667.3174
  10-  1s   -666.7999
  11-  1s   -666.7820
  12-  1s   -666.7999
  13-  1s   -666.7999
  14-  1s   -666.7820
  15-  1s   -667.3174
  16-  1s   -666.9355
  17-  1s   -666.7999
  18-  1s   -666.9355
  19-  1s   -667.3390
  20-  1s   -667.3174
  21-  1s   -666.7219
  22-  1s   -667.3174
  23-  1s   -667.3390
  24-  1s   -666.7999
  25-  1s   -667.3390
  26-  1s   -666.9355
  27-  1s   -666.7219
  28-  1s   -666.7820
  29-  1s   -666.9355
  30-  1s   -667.3390
  31-  1s   -666.9355
  32-  1s   -666.7219
  33-  1s -65473.0406  2s -11243.4951  2p  -9884.0438  3s  -2577.4791  3p  -2169.9060
       3d  -1689.4477  4s   -526.1001  4p   -391.3568  4d   -216.6918  4f    -21.9911
  34-  1s -65473.0406  2s -11243.4951  2p  -9884.0438  3s  -2577.4791  3p  -2169.9060
       3d  -1689.4477  4s   -526.1001  4p   -391.3568  4d   -216.6918  4f    -21.9911
  35-  1s -65473.0406  2s -11243.4951  2p  -9884.0438  3s  -2577.4791  3p  -2169.9060
       3d  -1689.4477  4s   -526.1001  4p   -391.3568  4d   -216.6918  4f    -21.9911
  36-  1s -65473.0406  2s -11243.4951  2p  -9884.0438  3s  -2577.4791  3p  -2169.9060
       3d  -1689.4477  4s   -526.1001  4p   -391.3568  4d   -216.6918  4f    -21.9911
  37-  1s -65473.0406  2s -11243.4951  2p  -9884.0438  3s  -2577.4791  3p  -2169.9060
       3d  -1689.4477  4s   -526.1001  4p   -391.3568  4d   -216.6918  4f    -21.9911
  38-  1s -65473.0406  2s -11243.4951  2p  -9884.0438  3s  -2577.4791  3p  -2169.9060
       3d  -1689.4477  4s   -526.1001  4p   -391.3568  4d   -216.6918  4f    -21.9911
  39-  1s -65473.0406  2s -11243.4951  2p  -9884.0438  3s  -2577.4791  3p  -2169.9060
       3d  -1689.4477  4s   -526.1001  4p   -391.3568  4d   -216.6918  4f    -21.9911
  40-  1s -65473.0406  2s -11243.4951  2p  -9884.0438  3s  -2577.4791  3p  -2169.9060
       3d  -1689.4477  4s   -526.1001  4p   -391.3568  4d   -216.6918  4f    -21.9911
```

A level's depth is the highest filled level less its own energy:

| Site | Shell | Depth in r²SCAN (eV) | Depth in LAK (eV) |
| --- | --- | --- | --- |
| F1 | 1s | 666.606 | 667.531 |
| F2 | 1s | 666.805 | 667.745 |
| F3 | 1s | 666.675 | 667.609 |
| F4 | 1s | 666.667 | 667.591 |
| F5 | 1s | 667.175 | 668.127 |
| F6 | 1s | 667.193 | 668.148 |
| Hf1 | 4f | 19.910 | 22.800 |

Its holes are made in a supercell of 80 atoms, in which a hole's images lie at least 10.9 Å away. The electron leaves the cell, whose charge a uniform background cancels.

The charge's images are screened by the electrons' permittivity, which r²SCAN gives, for independent particles and at zero frequency, as:

```
  frequency dependent      REAL DIELECTRIC FUNCTION (independent particle, no local field effects) density-density
     E(ev)        X           Y           Z          XY          YZ          ZX
  --------------------------------------------------------------------------------------------------------------
    0.000000    2.616437    2.616437    2.599126   -0.004910    0.000000    0.000000
```

With it, Ewald's sum for a point charge in this supercell gives 0.815 eV, which the images have taken off the hole's energy and is added back.

A hole in F1's 1s shell, on a 2×2×2 mesh. The settings with the hole are below, and then the last cycles without it and with it.

```
ENCUT = 450
LREAL = Auto
NBANDS = 316
ISMEAR = 0
SIGMA = 0.03
METAGGA = R2SCAN
ICORELEVEL = 2
CLNT = 1
CLN = 1
CLL = 0
CLZ = 1
NELECT = 608.0

       N       E                     dE             d eps       ncg     rms          rms(c)
DAV:  23    -0.125095379770E+04    0.13331E-03   -0.81913E-03  5384   0.184E-01    0.490E-01
DAV:  24    -0.125095375898E+04    0.38720E-04   -0.20912E-04  2388   0.352E-02
   1 F= -.12509538E+04 E0= -.12509538E+04  d E =-.109829E-16
the core state eigenenergies are
   1-  1s   -668.2504

       N       E                     dE             d eps       ncg     rms          rms(c)
DAV:  13    -0.142834925238E+04   -0.19530E-03   -0.14137E-03  3792   0.788E-02    0.730E-02
DAV:  14    -0.142834923538E+04    0.17000E-04   -0.54238E-05  2200   0.277E-02
   1 F= -.14283492E+04 E0= -.14283492E+04  d E =-.239412E-12
```

VASP's list of core levels for the supercell without the hole has it at -668.2504 eV. So the hole adds (-1428.349) − (-1250.954) + (-668.250) + 0.815 = -844.831 eV to the level's depth.

A hole in F2's 1s shell, on a 2×2×2 mesh. The settings with the hole are below, and then the last cycles without it and with it.

```
ENCUT = 450
LREAL = Auto
NBANDS = 316
ISMEAR = 0
SIGMA = 0.03
METAGGA = R2SCAN
ICORELEVEL = 2
CLNT = 1
CLN = 1
CLL = 0
CLZ = 1
NELECT = 608.0

       N       E                     dE             d eps       ncg     rms          rms(c)
DAV:  28    -0.125094545731E+04    0.13855E-03   -0.94010E-04  4896   0.623E-02    0.144E-01
DAV:  29    -0.125094545061E+04    0.67020E-05   -0.22450E-04  3080   0.394E-02
   1 F= -.12509455E+04 E0= -.12509455E+04  d E =-.409999E-16
the core state eigenenergies are
   1-  1s   -668.4694

       N       E                     dE             d eps       ncg     rms          rms(c)
DAV:  13    -0.142812951388E+04    0.17982E-03   -0.15612E-03  4904   0.160E-01    0.648E-02
DAV:  14    -0.142812954846E+04   -0.34577E-04   -0.32650E-04  4056   0.538E-02
   1 F= -.14281295E+04 E0= -.14281295E+04  d E =-.504979E-28
```

VASP's list of core levels for the supercell without the hole has it at -668.4694 eV. So the hole adds (-1428.130) − (-1250.945) + (-668.469) + 0.815 = -844.839 eV to the level's depth.

A hole in F6's 1s shell, on a 2×2×2 mesh. The settings with the hole are below, and then the last cycles without it and with it.

```
ENCUT = 450
LREAL = Auto
NBANDS = 316
ISMEAR = 0
SIGMA = 0.03
METAGGA = R2SCAN
ICORELEVEL = 2
CLNT = 1
CLN = 1
CLL = 0
CLZ = 1
NELECT = 608.0

       N       E                     dE             d eps       ncg     rms          rms(c)
DAV:  26    -0.125094211800E+04   -0.18296E-03   -0.52594E-04  3384   0.470E-02    0.468E-01
DAV:  27    -0.125094210810E+04    0.99019E-05   -0.18042E-05  2112   0.158E-02
   1 F= -.12509421E+04 E0= -.12509421E+04  d E =-.316039E-15
the core state eigenenergies are
   1-  1s   -668.8532

       N       E                     dE             d eps       ncg     rms          rms(c)
DAV:  10    -0.142771083548E+04   -0.19843E-03   -0.48992E-03  3944   0.203E-01    0.427E-01
DAV:  11    -0.142771089117E+04   -0.55691E-04   -0.66351E-04  3448   0.832E-02
   1 F= -.14277109E+04 E0= -.14277109E+04  d E =-.406911E-20
```

VASP's list of core levels for the supercell without the hole has it at -668.8532 eV. So the hole adds (-1427.711) − (-1250.942) + (-668.853) + 0.815 = -844.807 eV to the level's depth.

A hole in Hf1's 4f shell, on a 2×2×2 mesh. The settings with the hole are below, and then the last cycles without it and with it.

```
ENCUT = 450
LREAL = Auto
NBANDS = 317
ISMEAR = 0
SIGMA = 0.03
NELECT = 610.0
METAGGA = R2SCAN
ICORELEVEL = 2
CLNT = 2
CLN = 4
CLL = 3
CLZ = 1

       N       E                     dE             d eps       ncg     rms          rms(c)
DAV:   6    -0.125362227977E+04    0.11085E-03   -0.48749E-04  4528   0.674E-02    0.110E-01
DAV:   7    -0.125362220715E+04    0.72621E-04   -0.28748E-04  4128   0.531E-02
   1 F= -.12536222E+04 E0= -.12536222E+04  d E =-.314717E-59
the core state eigenenergies are
  65-  1s -65442.8434  2s -11226.1924  2p  -9864.9341  3s  -2571.2162  3p  -2163.1750
       3d  -1681.4438  4s   -524.1494  4p   -389.4250  4d   -214.8208  4f    -21.2129

       N       E                     dE             d eps       ncg     rms          rms(c)
DAV:  12    -0.142372155758E+04   -0.23003E-03   -0.83297E-04  4872   0.952E-02    0.752E-01
DAV:  13    -0.142372155964E+04   -0.20651E-05   -0.14730E-04  2912   0.330E-02
   1 F= -.14237216E+04 E0= -.14237216E+04  d E =-.268666E-43
```

VASP's list of core levels for the supercell without the hole has it at -21.2129 eV. So the hole adds (-1423.722) − (-1253.622) + (-21.213) + 0.815 = -190.497 eV to the level's depth.

| Site | Depth (eV) | Hole taken from | What it adds (eV) | Sum (eV) |
| --- | --- | --- | --- | --- |
| F1 | 666.606 | F1 | -844.831 | -178.225 |
| F2 | 666.805 | F2 | -844.839 | -178.034 |
| F3 | 666.675 | F1 | -844.831 | -178.156 |
| F4 | 666.667 | F1 | -844.831 | -178.164 |
| F5 | 667.175 | F6 | -844.807 | -177.632 |
| F6 | 667.193 | F6 | -844.807 | -177.614 |
| Hf1 | 19.910 | Hf1 | -190.497 | -170.587 |

### Shifts

The mean of F's sums in MoF6, weighted by atoms, is -179.318 eV. So F1's line lies at -178.843 − (-179.318) = +0.48 eV from it. The column without the hole is the same difference of the depths alone, and the error bar is how much that changes in LAK.

| Element | Reference | Mean of its sums (eV) |
| --- | --- | --- |
| F | MoF6 | -179.318 |
| Mo | MoF6 | -231.103 |
| Hf | HfF4 | -170.587 |

| Line | Phase | Site | Atoms | Reference | Shift (eV) | That shell's level, without the hole (eV) | Own hole |
| --- | --- | --- | --- | --- | --- | --- | --- |
| F 1s | S2 | F1 | 2 | MoF6 | +0.48 ± 0.01 | +0.39 | no |
| F 1s | S2 | F2 | 2 | MoF6 | +0.50 ± 0.01 | +0.41 | no |
| F 1s | S2 | F3 | 2 | MoF6 | +0.53 ± 0.01 | +0.44 | no |
| F 1s | S2 | F4 | 2 | MoF6 | +0.49 ± 0.01 | +0.40 | no |
| F 1s | S2 | F5 | 2 | MoF6 | +0.47 ± 0.01 | +0.38 | no |
| F 1s | S2 | F6 | 2 | MoF6 | +0.55 ± 0.01 | +0.47 | no |
| F 1s | S2 | F7 | 2 | MoF6 | -0.15 ± 0.01 | -0.93 | no |
| F 1s | S2 | F8 | 2 | MoF6 | +0.53 ± 0.01 | +0.44 | no |
| F 1s | S2 | F9 | 2 | MoF6 | +0.45 ± 0.01 | +0.36 | no |
| F 1s | S2 | F10 | 2 | MoF6 | -0.15 ± 0.01 | -0.93 | yes |
| F 1s | S2 | F11 | 2 | MoF6 | +1.05 ± <0.01 | +0.11 | yes |
| F 1s | S2 | F12 | 2 | MoF6 | +0.48 ± 0.01 | +0.39 | no |
| F 1s | S2 | F13 | 2 | MoF6 | +0.54 ± 0.01 | +0.45 | no |
| F 1s | S2 | F14 | 2 | MoF6 | +0.46 ± 0.01 | +0.38 | no |
| F 1s | S2 | F15 | 2 | MoF6 | +0.49 ± 0.01 | +0.41 | no |
| F 1s | S2 | F16 | 2 | MoF6 | +0.47 ± 0.01 | +0.38 | no |
| F 1s | S2 | F17 | 2 | MoF6 | +0.54 ± 0.01 | +0.45 | no |
| F 1s | S2 | F18 | 2 | MoF6 | +0.48 ± 0.01 | +0.40 | no |
| F 1s | S2 | F19 | 2 | MoF6 | +0.55 ± 0.01 | +0.47 | yes |
| F 1s | S2 | F20 | 2 | MoF6 | +1.05 ± <0.01 | +0.11 | no |
| F 1s | S2 | F21 | 2 | MoF6 | +0.50 ± 0.01 | +0.41 | no |
| F 1s | S2 | F22 | 2 | MoF6 | +0.47 ± 0.01 | +0.39 | no |
| F 1s | HfF4 | F1 | 4 | MoF6 | +1.09 ± 0.03 | +0.07 | yes |
| F 1s | HfF4 | F2 | 8 | MoF6 | +1.28 ± 0.02 | +0.27 | yes |
| F 1s | HfF4 | F3 | 8 | MoF6 | +1.16 ± 0.02 | +0.14 | no |
| F 1s | HfF4 | F4 | 4 | MoF6 | +1.15 ± 0.04 | +0.14 | no |
| F 1s | HfF4 | F5 | 4 | MoF6 | +1.69 ± 0.01 | +0.64 | no |
| F 1s | HfF4 | F6 | 4 | MoF6 | +1.70 ± <0.01 | +0.66 | yes |
| Mo 3d | S2 | Mo1 | 2 | MoF6 | +0.45 ± 0.01 | +0.39 | no |
| Mo 3d | S2 | Mo2 | 2 | MoF6 | +0.52 ± 0.01 | +0.46 | no |
| Mo 3d | S2 | Mo3 | 2 | MoF6 | +0.46 ± 0.01 | +0.40 | yes |
| Hf 4f | S2 | Hf1 | 2 | HfF4 | -1.16 ± 0.03 | -1.31 | yes |

The spacing of two elements' lines needs no valence top, and no correction for images while both holes stay compact, so its change from a competing phase is the surer mark. Its error bar is how much the same change, taken from the depths alone, differs in LAK.

| Lines | Phase | Competing phase | Difference of the mean sums (eV) | The same in the competing phase (eV) | Change (eV) |
| --- | --- | --- | --- | --- | --- |
| Mo 3d − F 1s | S2 | MoF6 | -51.801 | -51.785 | -0.02 ± <0.01 |
| Hf 4f − F 1s | S2 | HfF4 | 7.083 | 7.414 | -0.33 ± 0.05 |

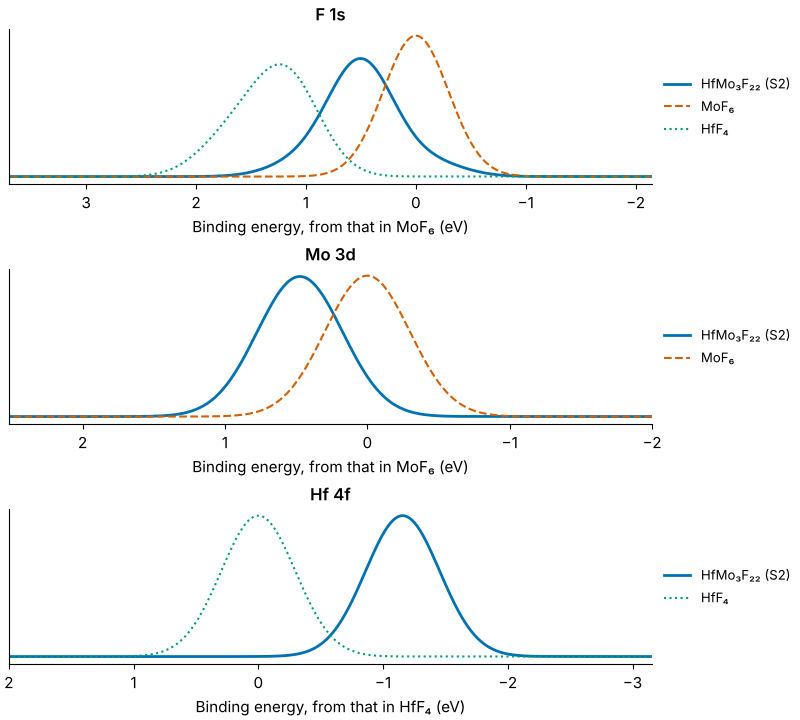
The core-level photoemission lines of HfMo3F22 (S2) and of its competing phases, with a core hole, in r²SCAN. Each crystal's energies are counted from its own valence top, or Fermi level if it has no gap, so unless both are metals, an offset between two crystals' lines includes the difference between those zeros. Each panel's zero is the mean line of the phase that its axis names. Lines are drawn 0.7 eV wide, without spin–orbit partners or satellites.


Each is the whole time from the start to the converged result. Like runs can differ several times over from one machine to another.

```
```

## Valence photoemission of HfMo3F22, polymorph S2

An X-ray ejects a valence electron from close to a nucleus, where its orbital is much as in the free atom. So the spectrum is the density of filled states, with each element's s, p, d and f parts weighted by that atomic shell's cross-section: I(E) = Σ (σ/s) × D(E), with s the share that is explained below. The weights fall at different rates as the photons harden, so two photon energies tell the orbitals apart.

The states are from r²SCAN, at a cutoff of 500 eV, on the structure that r²SCAN+rVV10 relaxed, and are repeated in LAK, a meta-GGA of another design, for an error bar. Their energies are Kohn–Sham levels, which put localised bands at too small a binding energy. Spin–orbit splitting, satellites, lifetimes and the angle of emission are left out. Spectra are broadened to 0.6 eV at half height.

A cross-section is for a whole electron, while D(E) counts only the part of each state that lies inside the atoms' spheres. So each cross-section is divided by the share of the free atom's orbital that lies inside the same sphere. That is rough where the share is small, as for a cation's empty outer shells.

Nothing bound by more than 34 eV is shown. The line of Hf 4f is missing too, since that shell is frozen, though it would lie among these bands and could be the tallest.

Polymorph S2 has the space group P-1 and 52 atoms in its cell.

For reference, MoF6 and HfF4 are relaxed in the same way and put through the same calculation. They made up the lowest mixture of competing phases at 0 K in the learned potential of the structure search. DFT may favour another mixture, so a sample that split could hold other phases, with other spectra.

The cross-sections are calculated for free atoms in their ground configurations, in the Hartree–Fock–Slater model, without relativity. For each electron of a shell l they are σ = (4π²αω/3)[l R(l − 1)² + (l + 1) R(l + 1)²]/(2l + 1), with R the radial dipole integral to the continuum. Each orbital is given the cross-section of the element's outermost shell of that kind. Where the filled s or p shell beneath is in the valence too, states within 6 eV of that deep band's peak are given the deep shell's cross-section instead. A d or f part with no such shell in the valence is mostly the neighbours' tails, and gets no weight.

| Shell | Level in the free atom (eV) | Barns per electron at 1.5 keV | Barns per electron at 6 keV | Radius set for the sphere (Å) | Share inside it |
| --- | --- | --- | --- | --- | --- |
| F 2s | -35.9 | 1400 | 29.8 | 0.85 | 0.908 |
| F 2p | -17.0 | 126 | 0.679 | 0.85 | 0.846 |
| Mo 5s | -5.7 | 219 | 14.3 | 1.45 | 0.252 |
| Mo 5p | -3.1 | 79.4 | 2.8 | 1.45 | 0.0633 |
| Mo 4d | -7.2 | 862 | 7.92 | 1.45 | 0.874 |
| Hf 6s | -6.1 | 230 | 17.5 | 1.45 | 0.241 |
| Hf 6p | -3.2 | 97.7 | 6.38 | 1.45 | 0.0646 |
| Hf 5p | -38.7 | 2380 | 156 | 1.45 | 0.989 |
| Hf 5d | -6.7 | 1160 | 34.4 | 1.45 | 0.795 |

### HfMo3F22, polymorph S2

In r²SCAN, on a 6×3×3 mesh, the highest filled level is at -2.3603 eV. The settings and the last cycles are below, and then, as a sample of VASP's projections, those of the highest filled band at the first k-point. The atoms are 44 F, 6 Mo, 2 Hf, in that order.

```
ENCUT = 500
ISMEAR = 0
SIGMA = 0.03
METAGGA = R2SCAN
LORBIT = 1
RWIGS = 0.85 1.45 1.45

       N       E                     dE             d eps       ncg     rms          rms(c)
DAV:  10    -0.545739574740E+03    0.83786E-04   -0.31861E-05  8760   0.333E-02    0.350E-02
DAV:  11    -0.545739540054E+03    0.34685E-04   -0.29636E-05  8112   0.270E-02
   1 F= -.54573954E+03 E0= -.54573954E+03  d E =-.217679E-42

band   208 # energy   -2.37053964 # occ.  2.00000000
ion      s     py     pz     px    dxy    dyz    dz2    dxz  x2-y2  fy3x2   fxyz   fyz2    fz3   fxz2   fzx2    fx3    tot
    1  0.000  0.001  0.000  0.000  0.000  0.000  0.000  0.000  0.000  0.000  0.000  0.000  0.000  0.000  0.000  0.000  0.001
    2  0.000  0.000  0.000  0.000  0.000  0.000  0.000  0.000  0.000  0.000  0.000  0.000  0.000  0.000  0.000  0.000  0.000
    3  0.000  0.009  0.001  0.001  0.000  0.000  0.000  0.000  0.000  0.000  0.000  0.000  0.000  0.000  0.000  0.000  0.011
    4  0.000  0.000  0.000  0.000  0.000  0.000  0.000  0.000  0.000  0.000  0.000  0.000  0.000  0.000  0.000  0.000  0.001
    5  0.000  0.000  0.000  0.000  0.000  0.000  0.000  0.000  0.000  0.000  0.000  0.000  0.000  0.000  0.000  0.000  0.000
    6  0.000  0.001  0.000  0.003  0.000  0.000  0.000  0.000  0.000  0.000  0.000  0.000  0.000  0.000  0.000  0.000  0.004
    7  0.000  0.086  0.083  0.017  0.000  0.000  0.000  0.000  0.000  0.000  0.000  0.000  0.000  0.000  0.000  0.000  0.186
    8  0.000  0.008  0.001  0.001  0.000  0.000  0.000  0.000  0.000  0.000  0.000  0.000  0.000  0.000  0.000  0.000  0.009
    9  0.000  0.001  0.002  0.001  0.000  0.000  0.000  0.000  0.000  0.000  0.000  0.000  0.000  0.000  0.000  0.000  0.003
   10  0.000  0.165  0.000  0.018  0.000  0.000  0.000  0.000  0.000  0.000  0.000  0.000  0.000  0.000  0.000  0.000  0.184
   11  0.000  0.120  0.000  0.015  0.000  0.000  0.000  0.000  0.000  0.000  0.000  0.000  0.000  0.000  0.000  0.000  0.135
   12  0.000  0.003  0.002  0.000  0.000  0.000  0.000  0.000  0.000  0.000  0.000  0.000  0.000  0.000  0.000  0.000  0.005
   13  0.000  0.064  0.058  0.014  0.000  0.000  0.000  0.000  0.000  0.000  0.000  0.000  0.000  0.000  0.000  0.000  0.135
   14  0.000  0.000  0.000  0.000  0.000  0.000  0.000  0.000  0.000  0.000  0.000  0.000  0.000  0.000  0.000  0.000  0.000
   15  0.000  0.000  0.001  0.002  0.000  0.000  0.000  0.000  0.000  0.000  0.000  0.000  0.000  0.000  0.000  0.000  0.004
   16  0.000  0.000  0.000  0.000  0.000  0.000  0.000  0.000  0.000  0.000  0.000  0.000  0.000  0.000  0.000  0.000  0.000
   17  0.000  0.001  0.007  0.002  0.000  0.000  0.000  0.000  0.000  0.000  0.000  0.000  0.000  0.000  0.000  0.000  0.009
   18  0.000  0.004  0.001  0.001  0.000  0.000  0.000  0.000  0.000  0.000  0.000  0.000  0.000  0.000  0.000  0.000  0.006
   19  0.000  0.001  0.000  0.002  0.000  0.000  0.000  0.000  0.000  0.000  0.000  0.000  0.000  0.000  0.000  0.000  0.003
   20  0.000  0.007  0.001  0.001  0.000  0.000  0.000  0.000  0.000  0.000  0.000  0.000  0.000  0.000  0.000  0.000  0.009
   21  0.000  0.000  0.002  0.000  0.000  0.000  0.000  0.000  0.000  0.000  0.000  0.000  0.000  0.000  0.000  0.000  0.003
   22  0.000  0.000  0.000  0.000  0.000  0.000  0.000  0.000  0.000  0.000  0.000  0.000  0.000  0.000  0.000  0.000  0.000
   23  0.000  0.006  0.001  0.000  0.000  0.000  0.000  0.000  0.000  0.000  0.000  0.000  0.000  0.000  0.000  0.000  0.007
   24  0.000  0.000  0.001  0.002  0.000  0.000  0.000  0.000  0.000  0.000  0.000  0.000  0.000  0.000  0.000  0.000  0.004
   25  0.000  0.000  0.000  0.000  0.000  0.000  0.000  0.000  0.000  0.000  0.000  0.000  0.000  0.000  0.000  0.000  0.001
   26  0.000  0.000  0.006  0.000  0.000  0.000  0.000  0.000  0.000  0.000  0.000  0.000  0.000  0.000  0.000  0.000  0.006
   27  0.000  0.001  0.001  0.004  0.000  0.000  0.000  0.000  0.000  0.000  0.000  0.000  0.000  0.000  0.000  0.000  0.005
   28  0.000  0.000  0.002  0.003  0.000  0.000  0.000  0.000  0.000  0.000  0.000  0.000  0.000  0.000  0.000  0.000  0.005
   29  0.000  0.000  0.000  0.000  0.000  0.000  0.000  0.000  0.000  0.000  0.000  0.000  0.000  0.000  0.000  0.000  0.000
   30  0.000  0.005  0.002  0.001  0.000  0.000  0.000  0.000  0.000  0.000  0.000  0.000  0.000  0.000  0.000  0.000  0.008
   31  0.000  0.002  0.001  0.002  0.000  0.000  0.000  0.000  0.000  0.000  0.000  0.000  0.000  0.000  0.000  0.000  0.004
   32  0.000  0.000  0.002  0.003  0.000  0.000  0.000  0.000  0.000  0.000  0.000  0.000  0.000  0.000  0.000  0.000  0.004
   33  0.000  0.000  0.000  0.000  0.000  0.000  0.000  0.000  0.000  0.000  0.000  0.000  0.000  0.000  0.000  0.000  0.000
   34  0.000  0.000  0.000  0.000  0.000  0.000  0.000  0.000  0.000  0.000  0.000  0.000  0.000  0.000  0.000  0.000  0.000
   35  0.000  0.001  0.000  0.001  0.000  0.000  0.000  0.000  0.000  0.000  0.000  0.000  0.000  0.000  0.000  0.000  0.002
   36  0.000  0.000  0.000  0.000  0.000  0.000  0.000  0.000  0.000  0.000  0.000  0.000  0.000  0.000  0.000  0.000  0.000
   37  0.000  0.001  0.006  0.001  0.000  0.000  0.000  0.000  0.000  0.000  0.000  0.000  0.000  0.000  0.000  0.000  0.007
   38  0.000  0.003  0.000  0.001  0.000  0.000  0.000  0.000  0.000  0.000  0.000  0.000  0.000  0.000  0.000  0.000  0.004
   39  0.000  0.000  0.000  0.000  0.000  0.000  0.000  0.000  0.000  0.000  0.000  0.000  0.000  0.000  0.000  0.000  0.000
   40  0.000  0.003  0.000  0.001  0.000  0.000  0.000  0.000  0.000  0.000  0.000  0.000  0.000  0.000  0.000  0.000  0.004
   41  0.000  0.001  0.000  0.001  0.000  0.000  0.000  0.000  0.000  0.000  0.000  0.000  0.000  0.000  0.000  0.000  0.002
   42  0.000  0.001  0.000  0.000  0.000  0.000  0.000  0.000  0.000  0.000  0.000  0.000  0.000  0.000  0.000  0.000  0.001
   43  0.000  0.004  0.002  0.000  0.000  0.000  0.000  0.000  0.000  0.000  0.000  0.000  0.000  0.000  0.000  0.000  0.007
   44  0.000  0.000  0.005  0.000  0.000  0.000  0.000  0.000  0.000  0.000  0.000  0.000  0.000  0.000  0.000  0.000  0.005
   45  0.000  0.000  0.000  0.000  0.000  0.000  0.000  0.000  0.000  0.000  0.000  0.000  0.000  0.000  0.000  0.000  0.000
   46  0.000  0.000  0.000  0.000  0.001  0.000  0.000  0.000  0.000  0.000  0.000  0.000  0.000  0.000  0.000  0.000  0.001
   47  0.000  0.000  0.000  0.000  0.000  0.000  0.000  0.000  0.000  0.000  0.000  0.000  0.000  0.000  0.000  0.000  0.000
   48  0.000  0.000  0.000  0.000  0.001  0.000  0.000  0.000  0.000  0.000  0.000  0.000  0.000  0.000  0.000  0.000  0.002
   49  0.000  0.000  0.000  0.000  0.000  0.000  0.000  0.000  0.000  0.000  0.000  0.000  0.000  0.000  0.000  0.000  0.000
   50  0.000  0.000  0.000  0.000  0.000  0.000  0.000  0.000  0.000  0.000  0.000  0.000  0.000  0.000  0.000  0.000  0.000
   51  0.000  0.000  0.001  0.000  0.000  0.000  0.000  0.000  0.000  0.000  0.001  0.001  0.000  0.001  0.001  0.000  0.006
   52  0.000  0.000  0.002  0.000  0.000  0.000  0.000  0.000  0.000  0.000  0.001  0.002  0.000  0.001  0.001  0.000  0.008
tot    0.000  0.500  0.192  0.099  0.002  0.001  0.000  0.000  0.000  0.001  0.002  0.003  0.000  0.003  0.002  0.000  0.807
```

In LAK, on a 6×3×3 mesh, the highest filled level is at -2.3513 eV. The settings and the last cycles are below, and then, as a sample of VASP's projections, those of the highest filled band at the first k-point. The atoms are 44 F, 6 Mo, 2 Hf, in that order.

```
ENCUT = 500
ISMEAR = 0
SIGMA = 0.03
METAGGA = LAK
LORBIT = 1
RWIGS = 0.85 1.45 1.45

       N       E                     dE             d eps       ncg     rms          rms(c)
DAV:   7    -0.340069756444E+02    0.39115E-03   -0.16310E-03 21504   0.229E-01    0.264E-01
DAV:   8    -0.340069979163E+02   -0.22272E-04   -0.69436E-05 10352   0.103E-01
   1 F= -.34006998E+02 E0= -.34006998E+02  d E =-.130396E-44

band   208 # energy   -2.36183828 # occ.  2.00000000
ion      s     py     pz     px    dxy    dyz    dz2    dxz  x2-y2  fy3x2   fxyz   fyz2    fz3   fxz2   fzx2    fx3    tot
    1  0.000  0.001  0.000  0.000  0.000  0.000  0.000  0.000  0.000  0.000  0.000  0.000  0.000  0.000  0.000  0.000  0.001
    2  0.000  0.000  0.000  0.000  0.000  0.000  0.000  0.000  0.000  0.000  0.000  0.000  0.000  0.000  0.000  0.000  0.000
    3  0.000  0.009  0.001  0.001  0.000  0.000  0.000  0.000  0.000  0.000  0.000  0.000  0.000  0.000  0.000  0.000  0.011
    4  0.000  0.000  0.000  0.000  0.000  0.000  0.000  0.000  0.000  0.000  0.000  0.000  0.000  0.000  0.000  0.000  0.001
    5  0.000  0.000  0.000  0.000  0.000  0.000  0.000  0.000  0.000  0.000  0.000  0.000  0.000  0.000  0.000  0.000  0.000
    6  0.000  0.001  0.000  0.003  0.000  0.000  0.000  0.000  0.000  0.000  0.000  0.000  0.000  0.000  0.000  0.000  0.004
    7  0.000  0.084  0.083  0.017  0.000  0.000  0.000  0.000  0.000  0.000  0.000  0.000  0.000  0.000  0.000  0.000  0.185
    8  0.000  0.008  0.001  0.001  0.000  0.000  0.000  0.000  0.000  0.000  0.000  0.000  0.000  0.000  0.000  0.000  0.010
    9  0.000  0.001  0.002  0.001  0.000  0.000  0.000  0.000  0.000  0.000  0.000  0.000  0.000  0.000  0.000  0.000  0.003
   10  0.000  0.164  0.000  0.019  0.000  0.000  0.000  0.000  0.000  0.000  0.000  0.000  0.000  0.000  0.000  0.000  0.184
   11  0.000  0.119  0.000  0.015  0.000  0.000  0.000  0.000  0.000  0.000  0.000  0.000  0.000  0.000  0.000  0.000  0.134
   12  0.000  0.003  0.002  0.000  0.000  0.000  0.000  0.000  0.000  0.000  0.000  0.000  0.000  0.000  0.000  0.000  0.005
   13  0.000  0.063  0.057  0.014  0.000  0.000  0.000  0.000  0.000  0.000  0.000  0.000  0.000  0.000  0.000  0.000  0.134
   14  0.000  0.000  0.000  0.000  0.000  0.000  0.000  0.000  0.000  0.000  0.000  0.000  0.000  0.000  0.000  0.000  0.000
   15  0.000  0.000  0.001  0.002  0.000  0.000  0.000  0.000  0.000  0.000  0.000  0.000  0.000  0.000  0.000  0.000  0.004
   16  0.000  0.000  0.000  0.000  0.000  0.000  0.000  0.000  0.000  0.000  0.000  0.000  0.000  0.000  0.000  0.000  0.000
   17  0.000  0.001  0.007  0.002  0.000  0.000  0.000  0.000  0.000  0.000  0.000  0.000  0.000  0.000  0.000  0.000  0.010
   18  0.000  0.004  0.001  0.001  0.000  0.000  0.000  0.000  0.000  0.000  0.000  0.000  0.000  0.000  0.000  0.000  0.007
   19  0.000  0.001  0.000  0.002  0.000  0.000  0.000  0.000  0.000  0.000  0.000  0.000  0.000  0.000  0.000  0.000  0.004
   20  0.000  0.007  0.001  0.001  0.000  0.000  0.000  0.000  0.000  0.000  0.000  0.000  0.000  0.000  0.000  0.000  0.009
   21  0.000  0.000  0.002  0.000  0.000  0.000  0.000  0.000  0.000  0.000  0.000  0.000  0.000  0.000  0.000  0.000  0.003
   22  0.000  0.000  0.000  0.000  0.000  0.000  0.000  0.000  0.000  0.000  0.000  0.000  0.000  0.000  0.000  0.000  0.000
   23  0.000  0.006  0.001  0.000  0.000  0.000  0.000  0.000  0.000  0.000  0.000  0.000  0.000  0.000  0.000  0.000  0.007
   24  0.000  0.000  0.001  0.002  0.000  0.000  0.000  0.000  0.000  0.000  0.000  0.000  0.000  0.000  0.000  0.000  0.004
   25  0.000  0.000  0.000  0.000  0.000  0.000  0.000  0.000  0.000  0.000  0.000  0.000  0.000  0.000  0.000  0.000  0.001
   26  0.000  0.000  0.006  0.000  0.000  0.000  0.000  0.000  0.000  0.000  0.000  0.000  0.000  0.000  0.000  0.000  0.006
   27  0.000  0.001  0.001  0.004  0.000  0.000  0.000  0.000  0.000  0.000  0.000  0.000  0.000  0.000  0.000  0.000  0.005
   28  0.000  0.000  0.002  0.003  0.000  0.000  0.000  0.000  0.000  0.000  0.000  0.000  0.000  0.000  0.000  0.000  0.005
   29  0.000  0.000  0.000  0.000  0.000  0.000  0.000  0.000  0.000  0.000  0.000  0.000  0.000  0.000  0.000  0.000  0.000
   30  0.000  0.006  0.002  0.001  0.000  0.000  0.000  0.000  0.000  0.000  0.000  0.000  0.000  0.000  0.000  0.000  0.009
   31  0.000  0.002  0.001  0.002  0.000  0.000  0.000  0.000  0.000  0.000  0.000  0.000  0.000  0.000  0.000  0.000  0.004
   32  0.000  0.000  0.002  0.003  0.000  0.000  0.000  0.000  0.000  0.000  0.000  0.000  0.000  0.000  0.000  0.000  0.005
   33  0.000  0.000  0.000  0.000  0.000  0.000  0.000  0.000  0.000  0.000  0.000  0.000  0.000  0.000  0.000  0.000  0.000
   34  0.000  0.000  0.000  0.000  0.000  0.000  0.000  0.000  0.000  0.000  0.000  0.000  0.000  0.000  0.000  0.000  0.000
   35  0.000  0.001  0.000  0.001  0.000  0.000  0.000  0.000  0.000  0.000  0.000  0.000  0.000  0.000  0.000  0.000  0.002
   36  0.000  0.000  0.000  0.000  0.000  0.000  0.000  0.000  0.000  0.000  0.000  0.000  0.000  0.000  0.000  0.000  0.000
   37  0.000  0.001  0.006  0.001  0.000  0.000  0.000  0.000  0.000  0.000  0.000  0.000  0.000  0.000  0.000  0.000  0.008
   38  0.000  0.003  0.000  0.001  0.000  0.000  0.000  0.000  0.000  0.000  0.000  0.000  0.000  0.000  0.000  0.000  0.004
   39  0.000  0.000  0.000  0.000  0.000  0.000  0.000  0.000  0.000  0.000  0.000  0.000  0.000  0.000  0.000  0.000  0.000
   40  0.000  0.003  0.000  0.001  0.000  0.000  0.000  0.000  0.000  0.000  0.000  0.000  0.000  0.000  0.000  0.000  0.004
   41  0.000  0.001  0.000  0.001  0.000  0.000  0.000  0.000  0.000  0.000  0.000  0.000  0.000  0.000  0.000  0.000  0.002
   42  0.000  0.001  0.000  0.000  0.000  0.000  0.000  0.000  0.000  0.000  0.000  0.000  0.000  0.000  0.000  0.000  0.001
   43  0.000  0.004  0.002  0.000  0.000  0.000  0.000  0.000  0.000  0.000  0.000  0.000  0.000  0.000  0.000  0.000  0.006
   44  0.000  0.000  0.005  0.000  0.000  0.000  0.000  0.000  0.000  0.000  0.000  0.000  0.000  0.000  0.000  0.000  0.005
   45  0.000  0.000  0.000  0.000  0.000  0.000  0.000  0.000  0.000  0.000  0.000  0.000  0.000  0.000  0.000  0.000  0.000
   46  0.000  0.000  0.000  0.000  0.001  0.000  0.000  0.000  0.000  0.000  0.000  0.000  0.000  0.000  0.000  0.000  0.001
   47  0.000  0.000  0.000  0.000  0.000  0.000  0.000  0.000  0.000  0.000  0.000  0.000  0.000  0.000  0.000  0.000  0.000
   48  0.000  0.000  0.000  0.000  0.001  0.000  0.000  0.000  0.000  0.000  0.000  0.000  0.000  0.000  0.000  0.000  0.002
   49  0.000  0.000  0.000  0.000  0.000  0.000  0.000  0.000  0.000  0.000  0.000  0.000  0.000  0.000  0.000  0.000  0.000
   50  0.000  0.000  0.000  0.000  0.000  0.000  0.000  0.000  0.000  0.000  0.000  0.000  0.000  0.000  0.000  0.000  0.000
   51  0.000  0.000  0.001  0.000  0.000  0.000  0.000  0.000  0.000  0.000  0.001  0.001  0.000  0.001  0.001  0.000  0.006
   52  0.000  0.000  0.002  0.000  0.000  0.000  0.000  0.000  0.000  0.000  0.001  0.002  0.000  0.001  0.001  0.000  0.008
tot    0.000  0.498  0.192  0.101  0.002  0.001  0.000  0.000  0.000  0.001  0.002  0.003  0.000  0.003  0.002  0.000  0.806
```

The filled states of r²SCAN, per eV and atom, summed from VASP's projections with a Gaussian of standard deviation 0.15 eV, and the two spectra in barns per eV and atom, are below. Rows with next to no filled states are left out.

| Binding energy (eV) | F s | F p | Mo s | Mo p | Mo d | Mo f | Hf s | Hf p | Hf d | Hf f | At 1.5 keV | At 6 keV |
| --- | --- | --- | --- | --- | --- | --- | --- | --- | --- | --- | --- | --- |
| -0.4 | 0.000 | 0.004 | 0.000 | 0.000 | 0.000 | 0.000 | 0.000 | 0.000 | 0.000 | 0.000 | 5.59 | 0.0564 |
| -0.2 | 0.000 | 0.063 | 0.000 | 0.000 | 0.000 | 0.000 | 0.000 | 0.000 | 0.000 | 0.001 | 20.5 | 0.22 |
| 0.0 | 0.000 | 0.230 | 0.000 | 0.000 | 0.001 | 0.000 | 0.000 | 0.002 | 0.001 | 0.003 | 55.2 | 0.616 |
| 0.2 | 0.000 | 0.521 | 0.000 | 0.001 | 0.001 | 0.002 | 0.001 | 0.004 | 0.006 | 0.004 | 118 | 1.31 |
| 0.4 | 0.001 | 1.255 | 0.000 | 0.001 | 0.002 | 0.005 | 0.002 | 0.006 | 0.012 | 0.005 | 195 | 2.13 |
| 0.6 | 0.001 | 1.618 | 0.000 | 0.002 | 0.002 | 0.011 | 0.002 | 0.007 | 0.014 | 0.005 | 248 | 2.75 |
| 0.8 | 0.002 | 1.351 | 0.000 | 0.007 | 0.003 | 0.036 | 0.002 | 0.007 | 0.016 | 0.005 | 272 | 3.11 |
| 1.0 | 0.002 | 1.633 | 0.000 | 0.018 | 0.005 | 0.072 | 0.002 | 0.005 | 0.013 | 0.004 | 289 | 3.39 |
| 1.2 | 0.002 | 1.664 | 0.001 | 0.026 | 0.007 | 0.074 | 0.001 | 0.004 | 0.012 | 0.003 | 295 | 3.65 |
| 1.4 | 0.003 | 1.315 | 0.001 | 0.037 | 0.007 | 0.059 | 0.001 | 0.003 | 0.011 | 0.002 | 285 | 3.96 |
| 1.6 | 0.004 | 1.077 | 0.001 | 0.055 | 0.006 | 0.041 | 0.001 | 0.002 | 0.011 | 0.002 | 275 | 4.41 |
| 1.8 | 0.006 | 1.065 | 0.001 | 0.078 | 0.007 | 0.021 | 0.001 | 0.002 | 0.009 | 0.001 | 264 | 4.65 |
| 2.0 | 0.006 | 0.892 | 0.001 | 0.071 | 0.005 | 0.009 | 0.001 | 0.002 | 0.009 | 0.001 | 222 | 4.14 |
| 2.2 | 0.003 | 0.463 | 0.000 | 0.034 | 0.003 | 0.003 | 0.001 | 0.002 | 0.009 | 0.001 | 154 | 3.04 |
| 2.4 | 0.001 | 0.206 | 0.001 | 0.009 | 0.001 | 0.000 | 0.002 | 0.003 | 0.012 | 0.001 | 103 | 2.39 |
| 2.6 | 0.003 | 0.177 | 0.015 | 0.001 | 0.002 | 0.000 | 0.002 | 0.002 | 0.010 | 0.001 | 103 | 2.95 |
| 2.8 | 0.010 | 0.406 | 0.063 | 0.000 | 0.008 | 0.000 | 0.003 | 0.002 | 0.011 | 0.001 | 140 | 4.21 |
| 3.0 | 0.010 | 0.470 | 0.064 | 0.000 | 0.013 | 0.000 | 0.004 | 0.002 | 0.018 | 0.001 | 170 | 4.64 |
| 3.2 | 0.004 | 0.305 | 0.018 | 0.000 | 0.043 | 0.000 | 0.004 | 0.002 | 0.020 | 0.001 | 203 | 4.08 |
| 3.4 | 0.002 | 0.466 | 0.003 | 0.000 | 0.159 | 0.000 | 0.005 | 0.002 | 0.023 | 0.001 | 266 | 3.66 |
| 3.6 | 0.002 | 0.617 | 0.003 | 0.001 | 0.266 | 0.000 | 0.003 | 0.001 | 0.011 | 0.000 | 314 | 3.42 |
| 3.8 | 0.001 | 0.550 | 0.002 | 0.001 | 0.251 | 0.000 | 0.001 | 0.000 | 0.003 | 0.000 | 283 | 2.74 |
| 4.0 | 0.001 | 0.262 | 0.001 | 0.000 | 0.119 | 0.000 | 0.000 | 0.000 | 0.001 | 0.000 | 201 | 1.86 |
| 4.2 | 0.002 | 0.083 | 0.000 | 0.000 | 0.043 | 0.000 | 0.000 | 0.000 | 0.000 | 0.000 | 183 | 1.72 |
| 4.4 | 0.018 | 0.356 | 0.000 | 0.000 | 0.208 | 0.000 | 0.000 | 0.000 | 0.000 | 0.000 | 271 | 2.61 |
| 4.6 | 0.032 | 0.632 | 0.000 | 0.000 | 0.368 | 0.000 | 0.000 | 0.000 | 0.000 | 0.000 | 320 | 3.09 |
| 4.8 | 0.012 | 0.255 | 0.000 | 0.000 | 0.148 | 0.000 | 0.000 | 0.000 | 0.000 | 0.000 | 223 | 2.15 |
| 5.0 | 0.001 | 0.023 | 0.000 | 0.000 | 0.014 | 0.000 | 0.000 | 0.000 | 0.000 | 0.000 | 87.8 | 0.846 |
| 5.2 | 0.000 | 0.000 | 0.000 | 0.000 | 0.000 | 0.000 | 0.000 | 0.000 | 0.000 | 0.000 | 19.4 | 0.187 |
| 19.4 | 0.002 | 0.000 | 0.000 | 0.000 | 0.000 | 0.000 | 0.000 | 0.000 | 0.000 | 0.000 | 40.3 | 1.01 |
| 19.6 | 0.041 | 0.000 | 0.000 | 0.000 | 0.000 | 0.000 | 0.000 | 0.004 | 0.001 | 0.000 | 135 | 3.36 |
| 19.8 | 0.193 | 0.001 | 0.000 | 0.000 | 0.000 | 0.000 | 0.001 | 0.017 | 0.006 | 0.002 | 260 | 6.46 |
| 20.0 | 0.251 | 0.001 | 0.000 | 0.000 | 0.000 | 0.000 | 0.002 | 0.019 | 0.006 | 0.003 | 295 | 7.3 |
| 20.2 | 0.107 | 0.000 | 0.000 | 0.000 | 0.000 | 0.000 | 0.002 | 0.007 | 0.002 | 0.002 | 207 | 5.06 |
| 20.4 | 0.011 | 0.000 | 0.000 | 0.000 | 0.000 | 0.000 | 0.000 | 0.001 | 0.000 | 0.000 | 157 | 3.65 |
| 20.6 | 0.039 | 0.000 | 0.000 | 0.003 | 0.000 | 0.001 | 0.000 | 0.000 | 0.000 | 0.000 | 396 | 8.8 |
| 20.8 | 0.519 | 0.001 | 0.000 | 0.037 | 0.000 | 0.016 | 0.000 | 0.001 | 0.000 | 0.000 | 1020 | 22.5 |
| 21.0 | 1.448 | 0.003 | 0.000 | 0.100 | 0.000 | 0.044 | 0.000 | 0.006 | 0.001 | 0.000 | 1530 | 34 |
| 21.2 | 0.953 | 0.002 | 0.000 | 0.058 | 0.000 | 0.025 | 0.000 | 0.011 | 0.003 | 0.001 | 1350 | 30 |
| 21.4 | 0.211 | 0.001 | 0.000 | 0.008 | 0.000 | 0.003 | 0.001 | 0.004 | 0.002 | 0.001 | 870 | 19.3 |
| 21.6 | 0.263 | 0.002 | 0.004 | 0.000 | 0.010 | 0.000 | 0.001 | 0.002 | 0.004 | 0.001 | 890 | 19.3 |
| 21.8 | 1.002 | 0.011 | 0.024 | 0.000 | 0.078 | 0.000 | 0.002 | 0.002 | 0.002 | 0.000 | 1350 | 29 |
| 22.0 | 1.348 | 0.015 | 0.035 | 0.000 | 0.113 | 0.000 | 0.001 | 0.001 | 0.000 | 0.000 | 1460 | 31.1 |
| 22.2 | 0.413 | 0.004 | 0.013 | 0.000 | 0.032 | 0.000 | 0.000 | 0.000 | 0.000 | 0.000 | 913 | 19.5 |
| 22.4 | 0.028 | 0.000 | 0.001 | 0.000 | 0.002 | 0.000 | 0.000 | 0.000 | 0.000 | 0.000 | 323 | 6.9 |
| 28.2 | 0.000 | 0.000 | 0.000 | 0.000 | 0.000 | 0.000 | 0.000 | 0.007 | 0.000 | 0.000 | 114 | 7.32 |
| 28.4 | 0.003 | 0.001 | 0.000 | 0.000 | 0.000 | 0.000 | 0.000 | 0.096 | 0.000 | 0.000 | 338 | 21.7 |
| 28.6 | 0.012 | 0.003 | 0.000 | 0.000 | 0.000 | 0.000 | 0.000 | 0.312 | 0.000 | 0.000 | 610 | 39.1 |
| 28.8 | 0.019 | 0.004 | 0.000 | 0.000 | 0.000 | 0.000 | 0.000 | 0.369 | 0.000 | 0.000 | 693 | 44.4 |
| 29.0 | 0.014 | 0.002 | 0.000 | 0.000 | 0.000 | 0.000 | 0.000 | 0.217 | 0.000 | 0.000 | 503 | 32.1 |
| 29.2 | 0.003 | 0.000 | 0.000 | 0.000 | 0.000 | 0.000 | 0.000 | 0.039 | 0.000 | 0.000 | 229 | 14.6 |
| 29.4 | 0.000 | 0.000 | 0.000 | 0.000 | 0.000 | 0.000 | 0.000 | 0.001 | 0.000 | 0.000 | 62.4 | 3.97 |

The peaks at 1.5 keV are below. A peak's place in LAK is the energy that has the same share of the electrons above it.

| Phase | Binding energy (eV) | In LAK (eV) | Height (b/eV per atom) | Made of |
| --- | --- | --- | --- | --- |
| S2 | 1.2 ± <0.1 | 1.2 | 295 | F p 76%, Mo p 12% |
| S2 | 3.6 ± <0.1 | 3.6 | 314 | Mo d 67%, F p 25% |
| S2 | 4.6 ± 0.1 | 4.7 | 320 | Mo d 72%, F p 19% |
| S2 | 19.9 ± 0.6 | 20.5 | 296 | F s 90% |
| S2 | 21.0 ± 0.6 | 21.6 | 1530 | F s 94% |
| S2 | 21.9 ± 0.6 | 22.5 | 1500 | F s 94% |
| S2 | 28.8 ± <0.1 | 28.8 | 693 | Hf p 97% |

### MoF6, a competing phase

In r²SCAN, on a 8×7×6 mesh, the highest filled level is at -2.8706 eV. The settings and the last cycles are below, and then, as a sample of VASP's projections, those of the highest filled band at the first k-point. The atoms are 6 F, 1 Mo, in that order.

```
ENCUT = 500
ISMEAR = 0
SIGMA = 0.03
METAGGA = R2SCAN
LORBIT = 1
RWIGS = 0.85 1.45

       N       E                     dE             d eps       ncg     rms          rms(c)
DAV:   6    -0.643388099905E+02   -0.29202E-04   -0.32419E-05 14324   0.816E-02    0.967E-03
DAV:   7    -0.643388069039E+02    0.30866E-05   -0.29415E-06  7570   0.195E-02
   1 F= -.64338807E+02 E0= -.64338807E+02  d E =-.608790E-56

band    28 # energy   -3.05503447 # occ.  2.00000000
ion      s     py     pz     px    dxy    dyz    dz2    dxz  x2-y2  fy3x2   fxyz   fyz2    fz3   fxz2   fzx2    fx3    tot
    1  0.000  0.049  0.121  0.012  0.000  0.000  0.000  0.000  0.000  0.000  0.000  0.000  0.000  0.000  0.000  0.000  0.182
    2  0.000  0.071  0.030  0.016  0.000  0.000  0.000  0.000  0.000  0.000  0.000  0.000  0.000  0.000  0.000  0.000  0.117
    3  0.000  0.052  0.030  0.024  0.000  0.000  0.000  0.000  0.000  0.000  0.000  0.000  0.000  0.000  0.000  0.000  0.107
    4  0.000  0.071  0.030  0.016  0.000  0.000  0.000  0.000  0.000  0.000  0.000  0.000  0.000  0.000  0.000  0.000  0.117
    5  0.000  0.049  0.121  0.012  0.000  0.000  0.000  0.000  0.000  0.000  0.000  0.000  0.000  0.000  0.000  0.000  0.182
    6  0.000  0.052  0.030  0.024  0.000  0.000  0.000  0.000  0.000  0.000  0.000  0.000  0.000  0.000  0.000  0.000  0.107
    7  0.000  0.000  0.000  0.000  0.004  0.002  0.000  0.000  0.000  0.000  0.000  0.000  0.000  0.000  0.000  0.000  0.006
tot    0.000  0.344  0.362  0.105  0.004  0.002  0.000  0.000  0.000  0.000  0.000  0.000  0.000  0.000  0.000  0.000  0.818
```

In LAK, on a 8×7×6 mesh, the highest filled level is at -2.8607 eV. The settings and the last cycles are below, and then, as a sample of VASP's projections, those of the highest filled band at the first k-point. The atoms are 6 F, 1 Mo, in that order.

```
ENCUT = 500
ISMEAR = 0
SIGMA = 0.03
METAGGA = LAK
LORBIT = 1
RWIGS = 0.85 1.45

       N       E                     dE             d eps       ncg     rms          rms(c)
DAV:   5    -0.126210061848E+02   -0.26829E-04   -0.19791E-04 19130   0.179E-01    0.367E-02
DAV:   6    -0.126210120689E+02   -0.58841E-05   -0.26775E-05 13185   0.551E-02
   1 F= -.12621012E+02 E0= -.12621012E+02  d E =-.853849E-48

band    28 # energy   -3.05008094 # occ.  2.00000000
ion      s     py     pz     px    dxy    dyz    dz2    dxz  x2-y2  fy3x2   fxyz   fyz2    fz3   fxz2   fzx2    fx3    tot
    1  0.000  0.061  0.115  0.003  0.000  0.000  0.000  0.000  0.000  0.000  0.000  0.000  0.000  0.000  0.000  0.000  0.179
    2  0.000  0.083  0.012  0.007  0.000  0.000  0.000  0.000  0.000  0.000  0.000  0.000  0.000  0.000  0.000  0.000  0.102
    3  0.000  0.060  0.052  0.011  0.000  0.000  0.000  0.000  0.000  0.000  0.000  0.000  0.000  0.000  0.000  0.000  0.124
    4  0.000  0.083  0.012  0.007  0.000  0.000  0.000  0.000  0.000  0.000  0.000  0.000  0.000  0.000  0.000  0.000  0.102
    5  0.000  0.061  0.115  0.003  0.000  0.000  0.000  0.000  0.000  0.000  0.000  0.000  0.000  0.000  0.000  0.000  0.179
    6  0.000  0.060  0.052  0.011  0.000  0.000  0.000  0.000  0.000  0.000  0.000  0.000  0.000  0.000  0.000  0.000  0.124
    7  0.000  0.000  0.000  0.000  0.005  0.002  0.000  0.000  0.000  0.000  0.000  0.000  0.000  0.000  0.000  0.000  0.007
tot    0.000  0.409  0.359  0.042  0.005  0.002  0.000  0.000  0.000  0.000  0.000  0.000  0.000  0.000  0.000  0.000  0.817
```

The filled states of r²SCAN, per eV and atom, summed from VASP's projections with a Gaussian of standard deviation 0.15 eV, and the two spectra in barns per eV and atom, are below. Rows with next to no filled states are left out.

| Binding energy (eV) | F s | F p | F d | Mo s | Mo p | Mo d | Mo f | At 1.5 keV | At 6 keV |
| --- | --- | --- | --- | --- | --- | --- | --- | --- | --- |
| -0.4 | 0.000 | 0.008 | 0.000 | 0.000 | 0.000 | 0.000 | 0.000 | 20.2 | 0.115 |
| -0.2 | 0.000 | 0.207 | 0.000 | 0.000 | 0.000 | 0.000 | 0.001 | 73.1 | 0.42 |
| 0.0 | 0.000 | 1.209 | 0.000 | 0.000 | 0.001 | 0.002 | 0.004 | 157 | 0.933 |
| 0.2 | 0.000 | 1.711 | 0.000 | 0.000 | 0.003 | 0.003 | 0.016 | 223 | 1.45 |
| 0.4 | 0.001 | 1.418 | 0.001 | 0.000 | 0.011 | 0.003 | 0.057 | 260 | 1.97 |
| 0.6 | 0.002 | 1.855 | 0.001 | 0.001 | 0.024 | 0.007 | 0.098 | 291 | 2.6 |
| 0.8 | 0.003 | 1.779 | 0.001 | 0.001 | 0.036 | 0.009 | 0.090 | 302 | 3.2 |
| 1.0 | 0.003 | 1.344 | 0.001 | 0.001 | 0.050 | 0.009 | 0.068 | 292 | 3.76 |
| 1.2 | 0.005 | 1.106 | 0.001 | 0.001 | 0.071 | 0.009 | 0.044 | 284 | 4.37 |
| 1.4 | 0.007 | 1.145 | 0.001 | 0.001 | 0.094 | 0.010 | 0.024 | 274 | 4.66 |
| 1.6 | 0.006 | 0.937 | 0.000 | 0.001 | 0.081 | 0.007 | 0.012 | 225 | 3.99 |
| 1.8 | 0.003 | 0.441 | 0.000 | 0.000 | 0.040 | 0.003 | 0.004 | 142 | 2.64 |
| 2.0 | 0.001 | 0.124 | 0.000 | 0.001 | 0.011 | 0.001 | 0.000 | 83 | 1.87 |
| 2.2 | 0.003 | 0.125 | 0.000 | 0.022 | 0.002 | 0.003 | 0.000 | 86 | 2.62 |
| 2.4 | 0.012 | 0.420 | 0.001 | 0.085 | 0.000 | 0.010 | 0.001 | 125 | 3.98 |
| 2.6 | 0.010 | 0.382 | 0.001 | 0.074 | 0.000 | 0.016 | 0.001 | 153 | 4.05 |
| 2.8 | 0.002 | 0.227 | 0.001 | 0.017 | 0.000 | 0.076 | 0.000 | 193 | 3.16 |
| 3.0 | 0.002 | 0.449 | 0.004 | 0.003 | 0.001 | 0.220 | 0.001 | 276 | 2.9 |
| 3.2 | 0.003 | 0.654 | 0.005 | 0.003 | 0.001 | 0.313 | 0.001 | 342 | 3.12 |
| 3.4 | 0.003 | 0.608 | 0.004 | 0.003 | 0.001 | 0.283 | 0.001 | 318 | 2.84 |
| 3.6 | 0.001 | 0.318 | 0.002 | 0.002 | 0.000 | 0.145 | 0.000 | 238 | 2.14 |
| 3.8 | 0.003 | 0.118 | 0.001 | 0.000 | 0.000 | 0.061 | 0.000 | 231 | 2.16 |
| 4.0 | 0.023 | 0.461 | 0.004 | 0.000 | 0.000 | 0.268 | 0.000 | 341 | 3.27 |
| 4.2 | 0.038 | 0.772 | 0.006 | 0.000 | 0.000 | 0.449 | 0.000 | 393 | 3.8 |
| 4.4 | 0.014 | 0.300 | 0.002 | 0.000 | 0.000 | 0.174 | 0.000 | 269 | 2.6 |
| 4.6 | 0.001 | 0.028 | 0.000 | 0.000 | 0.000 | 0.016 | 0.000 | 105 | 1.01 |
| 4.8 | 0.000 | 0.001 | 0.000 | 0.000 | 0.000 | 0.000 | 0.000 | 23 | 0.221 |
| 20.0 | 0.001 | 0.000 | 0.000 | 0.000 | 0.000 | 0.000 | 0.000 | 109 | 2.39 |
| 20.2 | 0.059 | 0.000 | 0.000 | 0.000 | 0.004 | 0.000 | 0.002 | 495 | 10.9 |
| 20.4 | 0.715 | 0.002 | 0.000 | 0.000 | 0.052 | 0.000 | 0.023 | 1250 | 27.5 |
| 20.6 | 1.726 | 0.005 | 0.000 | 0.000 | 0.126 | 0.000 | 0.056 | 1750 | 38.4 |
| 20.8 | 0.887 | 0.003 | 0.000 | 0.000 | 0.065 | 0.000 | 0.028 | 1390 | 30.5 |
| 21.0 | 0.105 | 0.000 | 0.000 | 0.000 | 0.007 | 0.000 | 0.003 | 793 | 17.3 |
| 21.2 | 0.182 | 0.002 | 0.000 | 0.006 | 0.000 | 0.014 | 0.000 | 893 | 19.1 |
| 21.4 | 1.186 | 0.014 | 0.000 | 0.032 | 0.000 | 0.102 | 0.000 | 1540 | 32.6 |
| 21.6 | 1.599 | 0.019 | 0.000 | 0.042 | 0.000 | 0.139 | 0.000 | 1700 | 36.2 |
| 21.8 | 0.456 | 0.005 | 0.000 | 0.015 | 0.000 | 0.035 | 0.000 | 1060 | 22.6 |
| 22.0 | 0.030 | 0.000 | 0.000 | 0.001 | 0.000 | 0.002 | 0.000 | 368 | 7.85 |
| 22.2 | 0.000 | 0.000 | 0.000 | 0.000 | 0.000 | 0.000 | 0.000 | 71.4 | 1.53 |

The peaks at 1.5 keV are below. A peak's place in LAK is the energy that has the same share of the electrons above it.

| Phase | Binding energy (eV) | In LAK (eV) | Height (b/eV per atom) | Made of |
| --- | --- | --- | --- | --- |
| MoF6 | 0.8 ± <0.1 | 0.8 | 302 | F p 80%, Mo p 16% |
| MoF6 | 3.3 ± <0.1 | 3.3 | 342 | Mo d 74%, F p 24% |
| MoF6 | 4.2 ± 0.1 | 4.3 | 393 | Mo d 72%, F p 19% |
| MoF6 | 20.6 ± 0.7 | 21.3 | 1750 | F s 94% |
| MoF6 | 21.5 ± 0.6 | 22.1 | 1740 | F s 93% |

### HfF4, a competing phase

In r²SCAN, on a 4×4×4 mesh, the highest filled level is at 0.7956 eV. The settings and the last cycles are below, and then, as a sample of VASP's projections, those of the highest filled band at the first k-point. The atoms are 32 F, 8 Hf, in that order.

```
ENCUT = 500
ISMEAR = 0
SIGMA = 0.03
METAGGA = R2SCAN
LORBIT = 1
RWIGS = 0.85 1.45

       N       E                     dE             d eps       ncg     rms          rms(c)
DAV:   6    -0.646906887604E+03    0.78187E-04   -0.38822E-04  9056   0.984E-02    0.277E-01
DAV:   7    -0.646906853439E+03    0.34164E-04   -0.14652E-05  5344   0.269E-02
   1 F= -.64690685E+03 E0= -.64690685E+03  d E =-.735557E-28

band   160 # energy    0.52036678 # occ.  2.00000000
ion      s     py     pz     px    dxy    dyz    dz2    dxz  x2-y2  fy3x2   fxyz   fyz2    fz3   fxz2   fzx2    fx3    tot
    1  0.000  0.000  0.000  0.000  0.000  0.000  0.000  0.000  0.000  0.000  0.000  0.000  0.000  0.000  0.000  0.000  0.000
    2  0.000  0.007  0.000  0.000  0.000  0.000  0.000  0.000  0.000  0.000  0.000  0.000  0.000  0.000  0.000  0.000  0.007
    3  0.000  0.071  0.005  0.001  0.000  0.000  0.000  0.000  0.000  0.000  0.000  0.000  0.000  0.000  0.000  0.000  0.077
    4  0.000  0.007  0.000  0.000  0.000  0.000  0.000  0.000  0.000  0.000  0.000  0.000  0.000  0.000  0.000  0.000  0.007
    5  0.000  0.007  0.000  0.006  0.000  0.000  0.000  0.000  0.000  0.000  0.000  0.000  0.000  0.000  0.000  0.000  0.014
    6  0.000  0.002  0.009  0.009  0.000  0.000  0.000  0.000  0.000  0.000  0.000  0.000  0.000  0.000  0.000  0.000  0.020
    7  0.000  0.008  0.000  0.023  0.000  0.000  0.000  0.000  0.000  0.000  0.000  0.000  0.000  0.000  0.000  0.000  0.031
    8  0.000  0.007  0.000  0.006  0.000  0.000  0.000  0.000  0.000  0.000  0.000  0.000  0.000  0.000  0.000  0.000  0.014
    9  0.000  0.000  0.000  0.000  0.000  0.000  0.000  0.000  0.000  0.000  0.000  0.000  0.000  0.000  0.000  0.000  0.000
   10  0.000  0.071  0.005  0.001  0.000  0.000  0.000  0.000  0.000  0.000  0.000  0.000  0.000  0.000  0.000  0.000  0.077
   11  0.000  0.090  0.000  0.049  0.000  0.000  0.000  0.000  0.000  0.000  0.000  0.000  0.000  0.000  0.000  0.000  0.140
   12  0.000  0.071  0.005  0.001  0.000  0.000  0.000  0.000  0.000  0.000  0.000  0.000  0.000  0.000  0.000  0.000  0.077
   13  0.000  0.007  0.000  0.006  0.000  0.000  0.000  0.000  0.000  0.000  0.000  0.000  0.000  0.000  0.000  0.000  0.014
   14  0.000  0.090  0.000  0.049  0.000  0.000  0.000  0.000  0.000  0.000  0.000  0.000  0.000  0.000  0.000  0.000  0.140
   15  0.000  0.000  0.000  0.000  0.000  0.000  0.000  0.000  0.000  0.000  0.000  0.000  0.000  0.000  0.000  0.000  0.000
   16  0.000  0.002  0.009  0.009  0.000  0.000  0.000  0.000  0.000  0.000  0.000  0.000  0.000  0.000  0.000  0.000  0.020
   17  0.000  0.007  0.000  0.006  0.000  0.000  0.000  0.000  0.000  0.000  0.000  0.000  0.000  0.000  0.000  0.000  0.014
   18  0.000  0.007  0.000  0.000  0.000  0.000  0.000  0.000  0.000  0.000  0.000  0.000  0.000  0.000  0.000  0.000  0.007
   19  0.000  0.000  0.000  0.000  0.000  0.000  0.000  0.000  0.000  0.000  0.000  0.000  0.000  0.000  0.000  0.000  0.000
   20  0.000  0.000  0.001  0.000  0.000  0.000  0.000  0.000  0.000  0.000  0.000  0.000  0.000  0.000  0.000  0.000  0.001
   21  0.000  0.000  0.007  0.000  0.000  0.000  0.000  0.000  0.000  0.000  0.000  0.000  0.000  0.000  0.000  0.000  0.007
   22  0.000  0.000  0.001  0.000  0.000  0.000  0.000  0.000  0.000  0.000  0.000  0.000  0.000  0.000  0.000  0.000  0.001
   23  0.000  0.000  0.001  0.000  0.000  0.000  0.000  0.000  0.000  0.000  0.000  0.000  0.000  0.000  0.000  0.000  0.001
   24  0.000  0.071  0.005  0.001  0.000  0.000  0.000  0.000  0.000  0.000  0.000  0.000  0.000  0.000  0.000  0.000  0.077
   25  0.000  0.000  0.000  0.000  0.000  0.000  0.000  0.000  0.000  0.000  0.000  0.000  0.000  0.000  0.000  0.000  0.000
   26  0.000  0.002  0.009  0.009  0.000  0.000  0.000  0.000  0.000  0.000  0.000  0.000  0.000  0.000  0.000  0.000  0.020
   27  0.000  0.000  0.007  0.000  0.000  0.000  0.000  0.000  0.000  0.000  0.000  0.000  0.000  0.000  0.000  0.000  0.007
   28  0.000  0.008  0.000  0.023  0.000  0.000  0.000  0.000  0.000  0.000  0.000  0.000  0.000  0.000  0.000  0.000  0.031
   29  0.000  0.002  0.009  0.009  0.000  0.000  0.000  0.000  0.000  0.000  0.000  0.000  0.000  0.000  0.000  0.000  0.020
   30  0.000  0.000  0.001  0.000  0.000  0.000  0.000  0.000  0.000  0.000  0.000  0.000  0.000  0.000  0.000  0.000  0.001
   31  0.000  0.007  0.000  0.000  0.000  0.000  0.000  0.000  0.000  0.000  0.000  0.000  0.000  0.000  0.000  0.000  0.007
   32  0.000  0.000  0.000  0.000  0.000  0.000  0.000  0.000  0.000  0.000  0.000  0.000  0.000  0.000  0.000  0.000  0.000
   33  0.000  0.000  0.000  0.000  0.000  0.000  0.000  0.000  0.000  0.000  0.000  0.000  0.000  0.000  0.000  0.000  0.001
   34  0.000  0.000  0.000  0.000  0.000  0.000  0.000  0.000  0.000  0.000  0.000  0.000  0.000  0.000  0.000  0.000  0.001
   35  0.000  0.000  0.000  0.000  0.000  0.000  0.000  0.000  0.000  0.000  0.000  0.000  0.000  0.000  0.000  0.000  0.001
   36  0.000  0.000  0.000  0.000  0.000  0.000  0.000  0.000  0.000  0.000  0.000  0.000  0.000  0.000  0.000  0.000  0.001
   37  0.000  0.000  0.000  0.000  0.000  0.000  0.000  0.000  0.000  0.000  0.000  0.000  0.000  0.000  0.000  0.000  0.001
   38  0.000  0.000  0.000  0.000  0.000  0.000  0.000  0.000  0.000  0.000  0.000  0.000  0.000  0.000  0.000  0.000  0.001
   39  0.000  0.000  0.000  0.000  0.000  0.000  0.000  0.000  0.000  0.000  0.000  0.000  0.000  0.000  0.000  0.000  0.001
   40  0.000  0.000  0.000  0.000  0.000  0.000  0.000  0.000  0.000  0.000  0.000  0.000  0.000  0.000  0.000  0.000  0.001
tot    0.000  0.543  0.077  0.214  0.002  0.000  0.000  0.000  0.002  0.002  0.000  0.001  0.000  0.000  0.000  0.002  0.843
```

In LAK, on a 4×4×4 mesh, the highest filled level is at 0.8553 eV. The settings and the last cycles are below, and then, as a sample of VASP's projections, those of the highest filled band at the first k-point. The atoms are 32 F, 8 Hf, in that order.

```
ENCUT = 500
ISMEAR = 0
SIGMA = 0.03
METAGGA = LAK
LORBIT = 1
RWIGS = 0.85 1.45

       N       E                     dE             d eps       ncg     rms          rms(c)
DAV:   7     0.157931656849E+03   -0.56452E-04   -0.59760E-05  5592   0.370E-02    0.319E-01
DAV:   8     0.157931633773E+03   -0.23075E-04   -0.70065E-05  5648   0.478E-02
   1 F= 0.15793163E+03 E0= 0.15793163E+03  d E =-.247715E-25

band   160 # energy    0.57440497 # occ.  2.00000000
ion      s     py     pz     px    dxy    dyz    dz2    dxz  x2-y2  fy3x2   fxyz   fyz2    fz3   fxz2   fzx2    fx3    tot
    1  0.000  0.000  0.002  0.000  0.000  0.000  0.000  0.000  0.000  0.000  0.000  0.000  0.000  0.000  0.000  0.000  0.002
    2  0.000  0.001  0.002  0.001  0.000  0.000  0.000  0.000  0.000  0.000  0.000  0.000  0.000  0.000  0.000  0.000  0.004
    3  0.000  0.070  0.004  0.000  0.000  0.000  0.000  0.000  0.000  0.000  0.000  0.000  0.000  0.000  0.000  0.000  0.074
    4  0.000  0.001  0.002  0.001  0.000  0.000  0.000  0.000  0.000  0.000  0.000  0.000  0.000  0.000  0.000  0.000  0.004
    5  0.000  0.008  0.001  0.008  0.000  0.000  0.000  0.000  0.000  0.000  0.000  0.000  0.000  0.000  0.000  0.000  0.016
    6  0.000  0.001  0.007  0.015  0.000  0.000  0.000  0.000  0.000  0.000  0.000  0.000  0.000  0.000  0.000  0.000  0.023
    7  0.000  0.004  0.000  0.005  0.000  0.000  0.000  0.000  0.000  0.000  0.000  0.000  0.000  0.000  0.000  0.000  0.009
    8  0.000  0.008  0.001  0.008  0.000  0.000  0.000  0.000  0.000  0.000  0.000  0.000  0.000  0.000  0.000  0.000  0.016
    9  0.000  0.000  0.000  0.000  0.000  0.000  0.000  0.000  0.000  0.000  0.000  0.000  0.000  0.000  0.000  0.000  0.000
   10  0.000  0.070  0.004  0.000  0.000  0.000  0.000  0.000  0.000  0.000  0.000  0.000  0.000  0.000  0.000  0.000  0.074
   11  0.000  0.109  0.000  0.054  0.000  0.000  0.000  0.000  0.000  0.000  0.000  0.000  0.000  0.000  0.000  0.000  0.163
   12  0.000  0.070  0.004  0.000  0.000  0.000  0.000  0.000  0.000  0.000  0.000  0.000  0.000  0.000  0.000  0.000  0.074
   13  0.000  0.008  0.001  0.008  0.000  0.000  0.000  0.000  0.000  0.000  0.000  0.000  0.000  0.000  0.000  0.000  0.016
   14  0.000  0.109  0.000  0.054  0.000  0.000  0.000  0.000  0.000  0.000  0.000  0.000  0.000  0.000  0.000  0.000  0.163
   15  0.000  0.000  0.000  0.000  0.000  0.000  0.000  0.000  0.000  0.000  0.000  0.000  0.000  0.000  0.000  0.000  0.000
   16  0.000  0.001  0.007  0.015  0.000  0.000  0.000  0.000  0.000  0.000  0.000  0.000  0.000  0.000  0.000  0.000  0.023
   17  0.000  0.008  0.001  0.008  0.000  0.000  0.000  0.000  0.000  0.000  0.000  0.000  0.000  0.000  0.000  0.000  0.016
   18  0.000  0.001  0.002  0.001  0.000  0.000  0.000  0.000  0.000  0.000  0.000  0.000  0.000  0.000  0.000  0.000  0.004
   19  0.000  0.000  0.000  0.000  0.000  0.000  0.000  0.000  0.000  0.000  0.000  0.000  0.000  0.000  0.000  0.000  0.000
   20  0.000  0.000  0.001  0.000  0.000  0.000  0.000  0.000  0.000  0.000  0.000  0.000  0.000  0.000  0.000  0.000  0.001
   21  0.000  0.000  0.005  0.000  0.000  0.000  0.000  0.000  0.000  0.000  0.000  0.000  0.000  0.000  0.000  0.000  0.005
   22  0.000  0.000  0.001  0.000  0.000  0.000  0.000  0.000  0.000  0.000  0.000  0.000  0.000  0.000  0.000  0.000  0.001
   23  0.000  0.000  0.001  0.000  0.000  0.000  0.000  0.000  0.000  0.000  0.000  0.000  0.000  0.000  0.000  0.000  0.001
   24  0.000  0.070  0.004  0.000  0.000  0.000  0.000  0.000  0.000  0.000  0.000  0.000  0.000  0.000  0.000  0.000  0.074
   25  0.000  0.000  0.000  0.000  0.000  0.000  0.000  0.000  0.000  0.000  0.000  0.000  0.000  0.000  0.000  0.000  0.000
   26  0.000  0.001  0.007  0.015  0.000  0.000  0.000  0.000  0.000  0.000  0.000  0.000  0.000  0.000  0.000  0.000  0.023
   27  0.000  0.000  0.005  0.000  0.000  0.000  0.000  0.000  0.000  0.000  0.000  0.000  0.000  0.000  0.000  0.000  0.005
   28  0.000  0.004  0.000  0.005  0.000  0.000  0.000  0.000  0.000  0.000  0.000  0.000  0.000  0.000  0.000  0.000  0.009
   29  0.000  0.001  0.007  0.015  0.000  0.000  0.000  0.000  0.000  0.000  0.000  0.000  0.000  0.000  0.000  0.000  0.023
   30  0.000  0.000  0.001  0.000  0.000  0.000  0.000  0.000  0.000  0.000  0.000  0.000  0.000  0.000  0.000  0.000  0.001
   31  0.000  0.001  0.002  0.001  0.000  0.000  0.000  0.000  0.000  0.000  0.000  0.000  0.000  0.000  0.000  0.000  0.004
   32  0.000  0.000  0.002  0.000  0.000  0.000  0.000  0.000  0.000  0.000  0.000  0.000  0.000  0.000  0.000  0.000  0.002
   33  0.000  0.000  0.000  0.000  0.000  0.000  0.000  0.000  0.000  0.000  0.000  0.000  0.000  0.000  0.000  0.000  0.001
   34  0.000  0.000  0.000  0.000  0.000  0.000  0.000  0.000  0.000  0.000  0.000  0.000  0.000  0.000  0.000  0.000  0.001
   35  0.000  0.000  0.000  0.000  0.000  0.000  0.000  0.000  0.000  0.000  0.000  0.000  0.000  0.000  0.000  0.000  0.001
   36  0.000  0.000  0.000  0.000  0.000  0.000  0.000  0.000  0.000  0.000  0.000  0.000  0.000  0.000  0.000  0.000  0.001
   37  0.000  0.000  0.000  0.000  0.000  0.000  0.000  0.000  0.000  0.000  0.000  0.000  0.000  0.000  0.000  0.000  0.001
   38  0.000  0.000  0.000  0.000  0.000  0.000  0.000  0.000  0.000  0.000  0.000  0.000  0.000  0.000  0.000  0.000  0.001
   39  0.000  0.000  0.000  0.000  0.000  0.000  0.000  0.000  0.000  0.000  0.000  0.000  0.000  0.000  0.000  0.000  0.001
   40  0.000  0.000  0.000  0.000  0.000  0.000  0.000  0.000  0.000  0.000  0.000  0.000  0.000  0.000  0.000  0.000  0.001
tot    0.000  0.544  0.075  0.214  0.002  0.000  0.000  0.000  0.002  0.002  0.000  0.001  0.000  0.000  0.000  0.001  0.842
```

The filled states of r²SCAN, per eV and atom, summed from VASP's projections with a Gaussian of standard deviation 0.15 eV, and the two spectra in barns per eV and atom, are below. Rows with next to no filled states are left out.

| Binding energy (eV) | F s | F p | Hf s | Hf p | Hf d | Hf f | At 1.5 keV | At 6 keV |
| --- | --- | --- | --- | --- | --- | --- | --- | --- |
| -0.4 | 0.000 | 0.001 | 0.000 | 0.000 | 0.000 | 0.000 | 2.99 | 0.0237 |
| -0.2 | 0.000 | 0.027 | 0.000 | 0.000 | 0.000 | 0.000 | 11.5 | 0.0917 |
| 0.0 | 0.000 | 0.160 | 0.000 | 0.000 | 0.001 | 0.001 | 28.2 | 0.227 |
| 0.2 | 0.000 | 0.313 | 0.000 | 0.001 | 0.002 | 0.001 | 50.5 | 0.418 |
| 0.4 | 0.000 | 0.409 | 0.000 | 0.001 | 0.002 | 0.002 | 80.7 | 0.713 |
| 0.6 | 0.001 | 0.716 | 0.000 | 0.003 | 0.005 | 0.003 | 125 | 1.2 |
| 0.8 | 0.001 | 1.083 | 0.000 | 0.005 | 0.012 | 0.006 | 175 | 1.8 |
| 1.0 | 0.002 | 1.268 | 0.001 | 0.006 | 0.017 | 0.010 | 209 | 2.25 |
| 1.2 | 0.002 | 1.284 | 0.001 | 0.006 | 0.018 | 0.013 | 217 | 2.44 |
| 1.4 | 0.002 | 1.141 | 0.001 | 0.006 | 0.019 | 0.013 | 203 | 2.4 |
| 1.6 | 0.003 | 0.898 | 0.002 | 0.005 | 0.017 | 0.011 | 176 | 2.25 |
| 1.8 | 0.003 | 0.725 | 0.002 | 0.006 | 0.016 | 0.011 | 152 | 2.11 |
| 2.0 | 0.003 | 0.637 | 0.002 | 0.006 | 0.016 | 0.011 | 138 | 2.11 |
| 2.2 | 0.003 | 0.575 | 0.002 | 0.007 | 0.016 | 0.011 | 138 | 2.41 |
| 2.4 | 0.003 | 0.631 | 0.002 | 0.013 | 0.020 | 0.013 | 157 | 3.21 |
| 2.6 | 0.003 | 0.697 | 0.002 | 0.024 | 0.028 | 0.015 | 188 | 4.46 |
| 2.8 | 0.003 | 0.754 | 0.002 | 0.036 | 0.039 | 0.015 | 218 | 5.66 |
| 3.0 | 0.003 | 0.738 | 0.003 | 0.037 | 0.048 | 0.013 | 234 | 6.31 |
| 3.2 | 0.003 | 0.675 | 0.004 | 0.032 | 0.053 | 0.010 | 237 | 6.44 |
| 3.4 | 0.003 | 0.605 | 0.005 | 0.027 | 0.061 | 0.008 | 240 | 6.5 |
| 3.6 | 0.003 | 0.605 | 0.007 | 0.023 | 0.078 | 0.007 | 255 | 6.81 |
| 3.8 | 0.003 | 0.648 | 0.009 | 0.019 | 0.101 | 0.007 | 275 | 7.24 |
| 4.0 | 0.002 | 0.633 | 0.009 | 0.016 | 0.114 | 0.006 | 282 | 7.36 |
| 4.2 | 0.002 | 0.566 | 0.009 | 0.011 | 0.113 | 0.004 | 266 | 7 |
| 4.4 | 0.002 | 0.438 | 0.014 | 0.007 | 0.090 | 0.003 | 238 | 6.53 |
| 4.6 | 0.002 | 0.421 | 0.028 | 0.006 | 0.077 | 0.002 | 211 | 6.24 |
| 4.8 | 0.002 | 0.410 | 0.042 | 0.005 | 0.062 | 0.002 | 172 | 5.5 |
| 5.0 | 0.001 | 0.222 | 0.030 | 0.002 | 0.026 | 0.001 | 110 | 3.71 |
| 5.2 | 0.000 | 0.052 | 0.008 | 0.000 | 0.005 | 0.000 | 48.3 | 1.71 |
| 5.4 | 0.000 | 0.004 | 0.001 | 0.000 | 0.000 | 0.000 | 13.8 | 0.506 |
| 20.8 | 0.002 | 0.000 | 0.000 | 0.000 | 0.000 | 0.000 | 111 | 2.67 |
| 21.0 | 0.073 | 0.000 | 0.000 | 0.006 | 0.001 | 0.000 | 472 | 11.3 |
| 21.2 | 0.676 | 0.000 | 0.000 | 0.048 | 0.007 | 0.004 | 1170 | 27.8 |
| 21.4 | 1.446 | 0.001 | 0.000 | 0.087 | 0.019 | 0.010 | 1760 | 41.7 |
| 21.6 | 1.150 | 0.001 | 0.001 | 0.052 | 0.020 | 0.008 | 1840 | 43.1 |
| 21.8 | 0.981 | 0.001 | 0.004 | 0.036 | 0.020 | 0.007 | 1580 | 36.6 |
| 22.0 | 0.785 | 0.001 | 0.005 | 0.025 | 0.017 | 0.004 | 1240 | 28.4 |
| 22.2 | 0.481 | 0.001 | 0.006 | 0.014 | 0.009 | 0.002 | 892 | 20.5 |
| 22.4 | 0.366 | 0.001 | 0.008 | 0.008 | 0.005 | 0.001 | 632 | 14.5 |
| 22.6 | 0.296 | 0.001 | 0.008 | 0.005 | 0.004 | 0.000 | 435 | 9.99 |
| 22.8 | 0.129 | 0.000 | 0.004 | 0.002 | 0.001 | 0.000 | 246 | 5.65 |
| 23.0 | 0.028 | 0.000 | 0.001 | 0.000 | 0.000 | 0.000 | 99.9 | 2.29 |
| 23.2 | 0.002 | 0.000 | 0.000 | 0.000 | 0.000 | 0.000 | 27.1 | 0.622 |
| 29.0 | 0.000 | 0.000 | 0.000 | 0.001 | 0.000 | 0.000 | 158 | 10.3 |
| 29.2 | 0.001 | 0.000 | 0.000 | 0.060 | 0.000 | 0.000 | 744 | 48.3 |
| 29.4 | 0.009 | 0.005 | 0.000 | 0.668 | 0.000 | 0.000 | 2060 | 133 |
| 29.6 | 0.043 | 0.011 | 0.000 | 1.865 | 0.000 | 0.000 | 3430 | 222 |
| 29.8 | 0.074 | 0.008 | 0.000 | 1.910 | 0.000 | 0.000 | 3560 | 229 |
| 30.0 | 0.043 | 0.003 | 0.000 | 0.859 | 0.000 | 0.000 | 2320 | 149 |
| 30.2 | 0.007 | 0.000 | 0.000 | 0.125 | 0.000 | 0.000 | 942 | 60.4 |
| 30.4 | 0.000 | 0.000 | 0.000 | 0.004 | 0.000 | 0.000 | 232 | 14.9 |

The peaks at 1.5 keV are below. A peak's place in LAK is the energy that has the same share of the electrons above it.

| Phase | Binding energy (eV) | In LAK (eV) | Height (b/eV per atom) | Made of |
| --- | --- | --- | --- | --- |
| HfF4 | 1.2 ± <0.1 | 1.2 | 217 | F p 82%, Hf d 12% |
| HfF4 | 4.0 ± <0.1 | 4.0 | 282 | Hf d 55%, F p 32% |
| HfF4 | 21.5 ± 0.6 | 22.1 | 1870 | F s 94% |
| HfF4 | 29.7 ± <0.1 | 29.7 | 3710 | Hf p 98% |

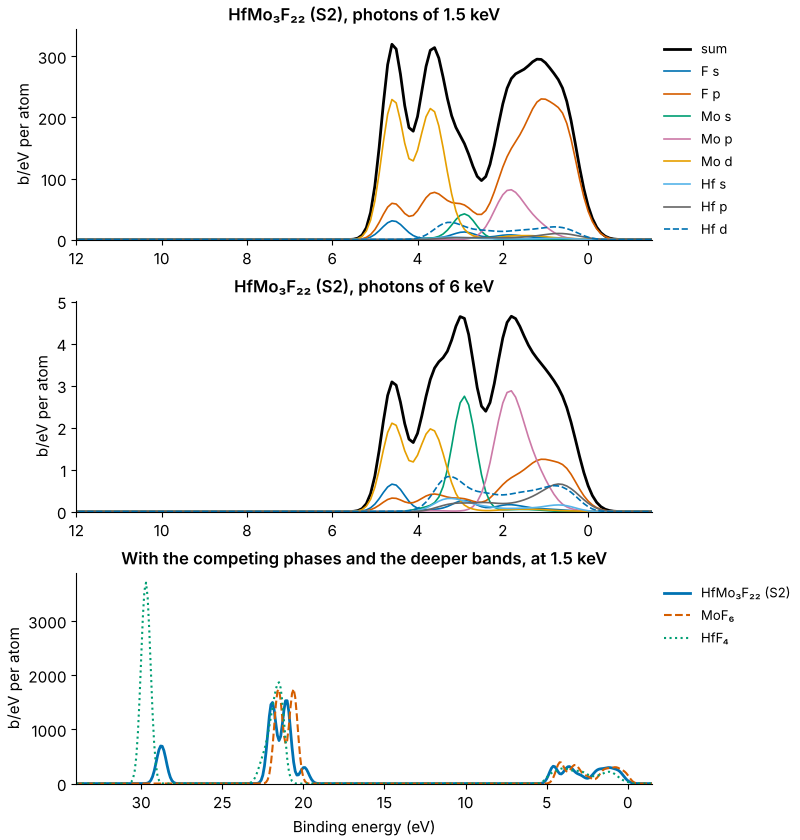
The valence photoemission of HfMo3F22 (S2) in r²SCAN without spin–orbit coupling, by orbital at two photon energies, and beside its competing phases. Each crystal's energies are counted from its own valence top, or Fermi level if it has no gap, and lines are drawn 0.6 eV wide. The first two panels are scaled to the upper band, so a deeper peak may run off them.


Each is the whole time from the start to the converged result. Like runs can differ several times over from one machine to another.

```
```

